# Simulated properties of Mn3Sn2SO9, polymorph S1 (part 1 of 2)

The nominal charges in Mn3Sn2SO9 are Mn +4, Sn +4, S -2 and O -2. A structure search gave the polymorphs and their orderings their names. “The learned potential” is the interatomic potential of that search. PET-MAD and PET-OMat are open learned potentials, and are named wherever they're used. Our DFT code, like VASP, is a plane-wave DFT code. These logs supplement a report on the compound, whose other calculations supply the inputs that aren't derived here.

S1, an ordered state, as relaxed in r²SCAN+rVV10 with no U, in fractional coordinates:
C2; a 16.096, b 5.346, c 8.696, α 90.0, β 97.5, γ 90.0
Mn 4c 0.743 0.523 0.379
Mn 4c 0.592 0.151 0.975
Mn 4c 0.593 0.608 0.573
Sn 4c 0.932 0.132 0.821
Sn 4c 0.921 0.630 0.635
S 4c 0.802 0.151 0.105
O 4c 0.644 0.793 0.370
O 4c 0.510 0.458 0.346
O 4c 0.985 0.476 0.837
O 4c 0.829 0.791 0.481
O 2b 0.000 0.455 0.500
O 2a 0.000 0.952 0.000
O 4c 0.674 0.812 0.746
O 4c 0.656 0.405 0.851
O 4c 0.643 0.329 0.201
O 4c 0.644 0.784 0.011
Mn has 5 or 6 O at 2.04–2.41 Å; Sn has 6 O at 2.02–2.19 Å; S–O contacts of 1.51–1.59 Å.
By those neighbours, the Mn polyhedra share corners, edges and faces with one another and form a three-dimensional network; the Sn polyhedra share corners and edges with one another and form sheets. All the bonds between cations and anions together form isolated groups and a three-dimensional network.

A calculation below may use another cell or other axes, or relax the structure again.

## Magnetism of Mn3Sn2SO9, polymorph S1

The report has this polymorph's magnetic study, which fixed its Hubbard U as follows.

Our DFT code, linear response in r²SCAN+U, polymorph S1, in a first state, with U in = Mn 4.0 eV, cell repeated 2×1×1
Crystal: 60 atoms, lattice volume = 741.940 Å³
Mn (atom 20 and its equivalents): n₀ = 5.1765, χ₀ = -0.0414 eV⁻¹, χ = -0.0368 eV⁻¹, U = 3.026 eV
Mn (atom 21 and its equivalents): n₀ = 5.1784, χ₀ = -0.0397 eV⁻¹, χ = -0.0354 eV⁻¹, U = 3.120 eV
Mn (atom 22 and its equivalents): n₀ = 5.1784, χ₀ = -0.0397 eV⁻¹, χ = -0.0354 eV⁻¹, U = 3.119 eV
Mn (atom 23 and its equivalents): n₀ = 5.1765, χ₀ = -0.0414 eV⁻¹, χ = -0.0368 eV⁻¹, U = 3.027 eV
Mn (atom 24 and its equivalents): n₀ = 5.1881, χ₀ = -0.0411 eV⁻¹, χ = -0.0365 eV⁻¹, U = 3.067 eV
Mn (atom 25 and its equivalents): n₀ = 5.1881, χ₀ = -0.0411 eV⁻¹, χ = -0.0365 eV⁻¹, U = 3.066 eV

Our DFT code, linear response in r²SCAN+U, polymorph S1, in the lowest state of that study, with U in = Mn 3.07 eV, cell repeated 2×1×1
Crystal: 60 atoms, lattice volume = 741.940 Å³
Mn (atom 20 and its equivalents): n₀ = 5.1896, χ₀ = -0.0464 eV⁻¹, χ = -0.0405 eV⁻¹, U = 3.173 eV
Mn (atom 21 and its equivalents): n₀ = 5.1911, χ₀ = -0.0445 eV⁻¹, χ = -0.0388 eV⁻¹, U = 3.276 eV
Mn (atom 22 and its equivalents): n₀ = 5.1911, χ₀ = -0.0445 eV⁻¹, χ = -0.0388 eV⁻¹, U = 3.276 eV
Mn (atom 23 and its equivalents): n₀ = 5.1896, χ₀ = -0.0464 eV⁻¹, χ = -0.0405 eV⁻¹, U = 3.173 eV
Mn (atom 24 and its equivalents): n₀ = 5.2017, χ₀ = -0.0459 eV⁻¹, χ = -0.0400 eV⁻¹, U = 3.211 eV
Mn (atom 25 and its equivalents): n₀ = 5.2017, χ₀ = -0.0459 eV⁻¹, χ = -0.0400 eV⁻¹, U = 3.209 eV

U by element, polymorph S1. The U used comes from the state before the last search, as the mean over that element's sites, and the last column is how far it moves when recalculated in that search's lowest state
element  U used (eV)  from             change (eV)
Mn       3.07         linear response  0.15

## The Hubbard U of Mn3Sn2SO9, polymorph S1

Semilocal functionals spread the electrons of a partly filled d or f shell too far, because each electron partly repels itself. DFT+U adds a penalty on fractional occupations of that shell, and its strength U has to come from somewhere. Here it is calculated in two ways, in VASP 6.6.1 with r²SCAN.

The structure is polymorph S1. These are its lattice vectors in Å, and its atoms with their fractional coordinates:

```
   0.0000   -5.3464    0.0000
  -8.0479    2.6732    0.0241
   1.1116    0.0000   -8.6250
1 O 0.5626 0.7112 0.6296
2 O 0.0316 0.9796 0.6536
3 O 0.5393 0.0308 0.1628
4 O 0.3801 0.3418 0.5195
5 O 0.5450 0.0000 0.5000
6 O 0.8514 0.2888 0.3704
7 O 0.0479 0.0000 0.0000
8 O 0.5085 0.9692 0.8372
9 O 0.0382 0.6582 0.4805
10 O 0.0520 0.0204 0.3464
11 O 0.5139 0.6525 0.2539
12 O 0.8614 0.3475 0.7461
13 O 0.9390 0.6884 0.1488
14 O 0.2506 0.3116 0.8512
15 O 0.0280 0.7131 0.7988
16 O 0.5716 0.7113 0.9891
17 O 0.8603 0.2887 0.0109
18 O 0.3149 0.2869 0.2012
19 S 0.0474 0.3966 0.8946
20 S 0.6508 0.6034 0.1054
21 Mn 0.7333 0.5135 0.6206
22 Mn 0.2576 0.8166 0.0249
23 Mn 0.4410 0.1834 0.9751
24 Mn 0.2199 0.4865 0.3794
25 Mn 0.7994 0.8150 0.4273
26 Mn 0.9845 0.1850 0.5727
27 Sn 0.9351 0.1352 0.1789
28 Sn 0.4490 0.1588 0.3655
29 Sn 0.2902 0.8412 0.6345
30 Sn 0.7999 0.8648 0.8211
```

### The U that matches a hybrid functional

A hybrid functional removes part of the same self-interaction error as a U does, with no parameter for each element. So one way to fix U is to ask at which value r²SCAN+U leaves the same moment on the open shell as HSE06 does. That moment measures how far the shell's electrons are shared with its neighbours. All these runs have the cell of 30 atoms, a 3×2×2 k-mesh and a cutoff of 500 eV, so that they can be compared directly. The U has Dudarev's form, in which it stands for U − J. Every run starts from the orbitals at U = 4 eV, directly or through its neighbours in U, and is restarted if it doesn't settle, sometimes from free atoms. The inputs shown are excerpts, and the cycles shown are the last start's last. HSE06 has PRECFOCK = Fast. In the tables of moments, ion 21 is Mn, ion 22 is Mn, ion 23 is Mn, ion 24 is Mn, ion 25 is Mn, ion 26 is Mn.

#### r²SCAN+U at U = 0 eV

```
DAV:  12    -0.373535817864E+03   -0.35779E-04   -0.51723E-05  4080   0.653E-02    0.217E-02
DAV:  13    -0.373535815130E+03    0.27342E-05   -0.21116E-05  3608   0.987E-02
   1 F= -.37353582E+03 E0= -.37353582E+03  d E =-.179979E-58  mag=    30.0000

 magnetization (x)
# of ion       s       p       d       f       tot
   21        0.023   0.023   4.365   0.001   4.412
   22        0.017   0.019   4.388   0.001   4.425
   23        0.017   0.019   4.388   0.001   4.425
   24        0.023   0.023   4.365   0.001   4.412
   25        0.019   0.021   4.378   0.001   4.418
   26        0.019   0.021   4.378   0.001   4.418
```

| Spin | Highest filled level (eV) | Lowest empty level (eV) |
| --- | --- | --- |
| 1 | 5.7130 | 7.2715 |
| 2 | 3.9335 | 7.3909 |

The gap is 7.2715 − (5.7130) = 1.5585 eV.

#### r²SCAN+U at U = 2 eV

```
DAV:  10    -0.370338257903E+03   -0.29014E-03   -0.15028E-03  9736   0.427E-01    0.714E-02
DAV:  11    -0.370338273641E+03   -0.15738E-04   -0.68004E-05  5400   0.215E-01
   1 F= -.37033827E+03 E0= -.37033827E+03  d E =-.625357E-15  mag=    30.0000

 magnetization (x)
# of ion       s       p       d       f       tot
   21        0.022   0.023   4.426   0.001   4.472
   22        0.017   0.019   4.445   0.001   4.483
   23        0.017   0.019   4.445   0.001   4.483
   24        0.022   0.023   4.426   0.001   4.472
   25        0.019   0.021   4.435   0.001   4.476
   26        0.019   0.021   4.435   0.001   4.476
```

| Spin | Highest filled level (eV) | Lowest empty level (eV) |
| --- | --- | --- |
| 1 | 5.2967 | 7.2725 |
| 2 | 3.9468 | 7.4649 |

The gap is 7.2725 − (5.2967) = 1.9758 eV.

#### r²SCAN+U at U = 4 eV

```
ENCUT = 500
LASPH = True
LMAXMIX = 6
EDIFF = 2.9999999999999997e-05
ISMEAR = 0
SIGMA = 0.03
ISPIN = 2
LDAU = True
LDAUTYPE = 2
LDAUL = -1 -1 2 -1
LDAUU = 0 0 4 0
LDAUJ = 0 0 0 0
METAGGA = R2SCAN
ISTART = 0
ICHARG = 2
```

```
DAV:  20    -0.367419551651E+03   -0.57763E-04   -0.34945E-05  5008   0.164E-01    0.429E-02
DAV:  21    -0.367419544847E+03    0.68034E-05   -0.39912E-05  5088   0.762E-02
   1 F= -.36741954E+03 E0= -.36741954E+03  d E =-.614790E-12  mag=    30.0000

 magnetization (x)
# of ion       s       p       d       f       tot
   21        0.022   0.023   4.475   0.001   4.521
   22        0.017   0.019   4.492   0.001   4.529
   23        0.017   0.019   4.492   0.001   4.529
   24        0.022   0.023   4.475   0.001   4.521
   25        0.019   0.021   4.483   0.001   4.524
   26        0.019   0.021   4.483   0.001   4.524
```

| Spin | Highest filled level (eV) | Lowest empty level (eV) |
| --- | --- | --- |
| 1 | 4.9473 | 7.2764 |
| 2 | 3.9548 | 7.5097 |

The gap is 7.2764 − (4.9473) = 2.3291 eV.

#### r²SCAN+U at U = 6 eV

```
DAV:  16    -0.364734249684E+03   -0.51743E-04   -0.15154E-04  5448   0.175E-01    0.869E-02
DAV:  17    -0.364734252461E+03   -0.27767E-05   -0.18653E-05  3960   0.106E-01
   1 F= -.36473425E+03 E0= -.36473425E+03  d E =-.151789E-28  mag=    30.0000

 magnetization (x)
# of ion       s       p       d       f       tot
   21        0.022   0.022   4.517   0.001   4.562
   22        0.017   0.019   4.531   0.001   4.569
   23        0.017   0.019   4.531   0.001   4.569
   24        0.022   0.022   4.517   0.001   4.562
   25        0.019   0.021   4.523   0.001   4.564
   26        0.019   0.021   4.523   0.001   4.564
```

| Spin | Highest filled level (eV) | Lowest empty level (eV) |
| --- | --- | --- |
| 1 | 4.6738 | 7.2837 |
| 2 | 3.9632 | 7.5423 |

The gap is 7.2837 − (4.6738) = 2.6099 eV.

#### r²SCAN+U at U = 8 eV

```
DAV:   8    -0.362252495643E+03    0.10593E-02   -0.16099E-03  9984   0.354E-01    0.580E-01
DAV:   9    -0.362252505081E+03   -0.94379E-05   -0.12416E-04  6048   0.155E-01
   1 F= -.36225251E+03 E0= -.36225251E+03  d E =-.297628E-24  mag=    30.0000

 magnetization (x)
# of ion       s       p       d       f       tot
   21        0.022   0.022   4.554   0.001   4.598
   22        0.017   0.019   4.566   0.001   4.603
   23        0.017   0.019   4.566   0.001   4.603
   24        0.022   0.022   4.554   0.001   4.598
   25        0.019   0.021   4.559   0.001   4.600
   26        0.019   0.021   4.559   0.001   4.600
```

| Spin | Highest filled level (eV) | Lowest empty level (eV) |
| --- | --- | --- |
| 1 | 4.4231 | 7.2682 |
| 2 | 3.9455 | 7.5454 |

The gap is 7.2682 − (4.4231) = 2.8451 eV.

#### r²SCAN+U at U = 10 eV

```
DAV:  12    -0.359931853756E+03    0.25403E-04   -0.63182E-04  7808   0.445E-01    0.581E-02
DAV:  13    -0.359931833238E+03    0.20518E-04   -0.26861E-04  6344   0.188E-01
   1 F= -.35993183E+03 E0= -.35993183E+03  d E =-.149456E-11  mag=    30.0000

 magnetization (x)
# of ion       s       p       d       f       tot
   21        0.021   0.022   4.583   0.001   4.627
   22        0.017   0.019   4.593   0.001   4.631
   23        0.017   0.019   4.593   0.001   4.631
   24        0.021   0.022   4.583   0.001   4.627
   25        0.019   0.021   4.587   0.001   4.628
   26        0.019   0.021   4.587   0.001   4.628
```

| Spin | Highest filled level (eV) | Lowest empty level (eV) |
| --- | --- | --- |
| 1 | 4.3039 | 7.2966 |
| 2 | 3.9712 | 7.5822 |

The gap is 7.2966 − (4.3039) = 2.9927 eV.

#### HSE06

```
ENCUT = 500
LASPH = True
LMAXMIX = 6
EDIFF = 0.00011999999999999999
ISMEAR = 0
SIGMA = 0.03
ISPIN = 2
GGA = PE
LHFCALC = True
HFSCREEN = 0.20787
PRECFOCK = Fast
ISTART = 1
ICHARG = 0
```

```
DAV:   6    -0.288750056077E+03   -0.20204E-03   -0.10051E-03  6528   0.504E-01    0.262E-01
DAV:   7    -0.288750174877E+03   -0.11880E-03   -0.95502E-04  6472   0.246E-01
   1 F= -.28875017E+03 E0= -.28875017E+03  d E =-.197991E-23  mag=    30.0000

 magnetization (x)
# of ion       s       p       d       f       tot
   21        0.017   0.021   4.418   0.001   4.457
   22        0.013   0.018   4.438   0.001   4.469
   23        0.013   0.018   4.438   0.001   4.469
   24        0.017   0.021   4.418   0.001   4.457
   25        0.014   0.019   4.428   0.001   4.461
   26        0.014   0.019   4.428   0.001   4.461
```

| Spin | Highest filled level (eV) | Lowest empty level (eV) |
| --- | --- | --- |
| 1 | 4.5647 | 7.4919 |
| 2 | 3.2366 | 7.6362 |

The gap is 7.4919 − (4.5647) = 2.9272 eV.

#### Matching

The gap matches HSE06's at U = 8 + 2 × (2.9272 − 2.8451) / (2.9927 − 2.8451) = 9.11 eV. Between those runs, 0.1 eV of gap is worth 1.36 eV of U.

Mn's mean moment is 4.4280 μB in HSE06, and 4.3770 and 4.4353 at U = 0 and 2 eV. So U = 0 + 2 × (4.4280 − 4.3770) / (4.4353 − 4.3770) = 1.75 eV. Atom by atom the same working gives 1.74, 1.75, 1.75, 1.74, 1.75, 1.75, and those that match have a standard deviation of 0.01 eV. The moment changes by 0.0291 μB per eV there, so its last printed digit is worth 0.03 eV. In quadrature these give ± 0.04 eV, which is numerical only.

### Linear response

The exact energy is straight between whole numbers of electrons, and a semilocal functional's is curved. DFT+U assumes that the same should hold for one shell. Linear response measures that curvature. The levels of one atom's shell are lowered by a small amount α, and the shell's electrons N are counted. With the density held the answer is χ₀ = dN/dα, which comes from the orbitals mixing anew, and in a metal also from their refilling. Once the density is self-consistent it is χ, which the electrons' repulsion has made smaller. Then U = 1/χ − 1/χ₀. In VASP the shift is LDAUTYPE = 3, whose LDAUU and LDAUJ lower the two spins' levels. It can't be joined with a U, so the state that answers is plain r²SCAN's. A meta-GGA's potential depends on the kinetic-energy density too, so that is held along with the density. The occupation matrices are held with them, which is why the bare count is read from the table of charges. Only the shifted atom's own answer is inverted, and not the matrix over all sites.

#### Mn (atom 22), in a cell of 30 atoms

The cell is the primitive one, which puts the shifted atom's nearest image 5.35 Å away, and the k-mesh is 3×2×2. The shifted atom is made a species of its own, so these outputs number the ions anew, with it as ion 1. Of the other Mn, ion 26 lies 4.48 Å from it, ion 27 lies 3.04 Å from it, ion 28 lies 4.38 Å from it, ion 29 lies 4.27 Å from it, ion 30 lies 5.77 Å from it.

The main lines of the ground state's input and its cycles, both from its last start if it needed several, the shell's occupation matrix for each spin, and the charges and moments:

```
ENCUT = 500
LASPH = True
LMAXMIX = 6
EDIFF = 6e-07
ISMEAR = 0
SIGMA = 0.03
ISPIN = 2
METAGGA = R2SCAN
LDAU = True
LDAUTYPE = 3
LDAUL = 2 -1 -1 -1 2
LDAUU = 0 0 0 0 0
LDAUJ = 0 0 0 0 0
ISTART = 0
ICHARG = 2
```

```
       N       E                     dE             d eps       ncg     rms          rms(c)
DAV:   1     0.769530042513E+04    0.76953E+04   -0.76881E+04 10392   0.783E+03
DAV:   2     0.289679869720E+04   -0.47985E+04   -0.41711E+04  8072   0.213E+03
DAV:   3     0.502140739521E+03   -0.23947E+04   -0.22231E+04  9248   0.860E+02
DAV:   4    -0.238080613362E+03   -0.74022E+03   -0.66870E+03 10856   0.605E+02
DAV:   5    -0.430210821226E+03   -0.19213E+03   -0.18039E+03 11032   0.438E+02
DAV:   6    -0.481283802721E+03   -0.51073E+02   -0.48397E+02 11264   0.236E+02    0.675E+01
DAV:   7    -0.372511557895E+03    0.10877E+03   -0.14427E+02  9824   0.192E+02    0.366E+01
DAV:   8    -0.371454033198E+03    0.10575E+01   -0.81666E+01 11264   0.100E+02    0.271E+01
DAV:   9    -0.372161337943E+03   -0.70730E+00   -0.28528E+01 11216   0.741E+01    0.170E+01
DAV:  10    -0.373281013368E+03   -0.11197E+01   -0.83850E+00 10336   0.347E+01    0.103E+01
DAV:  11    -0.373557117363E+03   -0.27610E+00   -0.26387E+00 11104   0.187E+01    0.415E+00
DAV:  12    -0.373531762816E+03    0.25355E-01   -0.48779E-01 11120   0.848E+00    0.294E+00
DAV:  13    -0.373539626162E+03   -0.78633E-02   -0.19991E-01 10632   0.489E+00    0.125E+00
DAV:  14    -0.373537202502E+03    0.24237E-02   -0.86367E-02 10880   0.422E+00    0.108E+00
DAV:  15    -0.373532466734E+03    0.47358E-02   -0.13395E-02 10416   0.258E+00    0.223E-01
DAV:  16    -0.373533837973E+03   -0.13712E-02   -0.77774E-03 11264   0.102E+00    0.171E-01
DAV:  17    -0.373533934018E+03   -0.96045E-04   -0.10800E-03 11104   0.398E-01    0.628E-02
DAV:  18    -0.373534050529E+03   -0.11651E-03   -0.26564E-04 11248   0.203E-01    0.167E-01
DAV:  19    -0.373534018987E+03    0.31542E-04   -0.83244E-05 10080   0.149E-01    0.492E-02
DAV:  20    -0.373534038936E+03   -0.19949E-04   -0.31595E-05 10160   0.718E-02    0.409E-02
DAV:  21    -0.373534045551E+03   -0.66148E-05   -0.87985E-06  7312   0.410E-02    0.131E-02
DAV:  22    -0.373534043076E+03    0.24754E-05   -0.30750E-06  6112   0.259E-02    0.699E-03
DAV:  23    -0.373534043828E+03   -0.75218E-06   -0.13195E-06  5256   0.139E-02    0.470E-03
DAV:  24    -0.373534043621E+03    0.20696E-06   -0.47104E-07  4864   0.120E-02
   1 F= -.37353404E+03 E0= -.37353404E+03  d E =-.321381E-15  mag=    30.0000
```

```
spin component  1
  0.9250  0.0007  0.0108 -0.0017  0.0087
  0.0007  0.9130  0.0039  0.0122 -0.0017
  0.0108  0.0039  0.9093  0.0025  0.0009
 -0.0017  0.0122  0.0025  0.9154  0.0006
  0.0087 -0.0017  0.0009  0.0006  0.9048
spin component  2
  0.0482 -0.0022  0.0127 -0.0010  0.0090
 -0.0022  0.0319  0.0078  0.0197  0.0024
  0.0127  0.0078  0.0276  0.0043  0.0041
 -0.0010  0.0197  0.0043  0.0323  0.0015
  0.0090  0.0024  0.0041  0.0015  0.0227
```

```
 total charge
# of ion       s       p       d       f       tot
    1        2.076   6.039   4.708   0.011  12.834
   26        2.084   6.040   4.694   0.010  12.828
   27        2.076   6.039   4.708   0.011  12.834
   28        2.084   6.040   4.693   0.010  12.828
   29        2.080   6.042   4.710   0.010  12.843
   30        2.080   6.042   4.710   0.010  12.843

 magnetization (x)
# of ion       s       p       d       f       tot
    1        0.017   0.019   4.388   0.001   4.425
   26        0.023   0.023   4.365   0.001   4.412
   27        0.017   0.019   4.388   0.001   4.426
   28        0.023   0.023   4.365   0.001   4.412
   29        0.019   0.021   4.378   0.001   4.418
   30        0.019   0.021   4.378   0.001   4.418
```

The two traces add to 4.5675 + 0.1627 = 4.7302 d electrons. The table of charges is a slightly different projection, and has 4.708. A run with the density held has this input, and a self-consistent one ICHARG = 1 in place of 11:

```
ENCUT = 500
LASPH = True
LMAXMIX = 6
EDIFF = 6e-07
ISMEAR = 0
SIGMA = 0.03
ISPIN = 2
METAGGA = R2SCAN
LDAU = True
LDAUTYPE = 3
LDAUL = 2 -1 -1 -1 2
LDAUU = 0.4 0.0 0.0 0.0 0.0
LDAUJ = 0.4 0.0 0.0 0.0 0.0
ISTART = 1
ICHARG = 11
```

With the density held, and LDAUU = 0 and LDAUJ = 0, which should give back the ground state:

```
DAV:   5    -0.373534044159E+03   -0.16524E-07   -0.16319E-07  3928   0.599E-03
DAV:   6    -0.373534044173E+03   -0.14421E-07   -0.14345E-07  3832   0.690E-03
   1 F= -.37353404E+03 E0= -.37353404E+03  d E =-.239588E-19  mag=    30.0000

 total charge
# of ion       s       p       d       f       tot
    1        2.076   6.039   4.708   0.011  12.834
   26        2.084   6.040   4.694   0.010  12.828
   27        2.076   6.039   4.708   0.011  12.834
   28        2.084   6.040   4.693   0.010  12.828
   29        2.080   6.042   4.710   0.010  12.843
   30        2.080   6.042   4.710   0.010  12.843

 magnetization (x)
# of ion       s       p       d       f       tot
    1        0.017   0.019   4.388   0.001   4.425
   26        0.023   0.023   4.365   0.001   4.412
   27        0.017   0.019   4.388   0.001   4.426
   28        0.023   0.023   4.365   0.001   4.412
   29        0.019   0.021   4.378   0.001   4.418
   30        0.019   0.021   4.378   0.001   4.418
```

With the density held, and LDAUU = 0.4 and LDAUJ = 0.4:

```
DAV:   5    -0.375431835355E+03   -0.54295E-06   -0.54330E-06  5216   0.244E-02
DAV:   6    -0.375431835512E+03   -0.15718E-06   -0.15701E-06  4664   0.168E-02
   1 F= -.37543184E+03 E0= -.37543184E+03  d E =-.776084E-22  mag=    30.0000

 total charge
# of ion       s       p       d       f       tot
    1        2.076   6.039   4.737   0.011  12.862
   26        2.084   6.040   4.693   0.010  12.828
   27        2.076   6.039   4.708   0.011  12.833
   28        2.084   6.040   4.693   0.010  12.828
   29        2.080   6.042   4.710   0.010  12.843
   30        2.080   6.042   4.710   0.010  12.843

 magnetization (x)
# of ion       s       p       d       f       tot
    1        0.017   0.019   4.391   0.001   4.429
   26        0.023   0.023   4.365   0.001   4.412
   27        0.017   0.019   4.388   0.001   4.425
   28        0.023   0.023   4.365   0.001   4.412
   29        0.019   0.021   4.378   0.001   4.418
   30        0.019   0.021   4.378   0.001   4.418
```

With the density held, and LDAUU = -0.4 and LDAUJ = -0.4:

```
DAV:   5    -0.371647805941E+03   -0.77372E-06   -0.77359E-06  5160   0.252E-02
DAV:   6    -0.371647806120E+03   -0.17898E-06   -0.17905E-06  4600   0.173E-02
   1 F= -.37164781E+03 E0= -.37164781E+03  d E =-.569131E-13  mag=    30.0000

 total charge
# of ion       s       p       d       f       tot
    1        2.076   6.039   4.679   0.011  12.805
   26        2.084   6.040   4.694   0.010  12.828
   27        2.076   6.039   4.708   0.011  12.834
   28        2.084   6.040   4.694   0.010  12.828
   29        2.080   6.042   4.710   0.010  12.843
   30        2.080   6.042   4.710   0.010  12.843

 magnetization (x)
# of ion       s       p       d       f       tot
    1        0.017   0.019   4.382   0.001   4.419
   26        0.023   0.023   4.365   0.001   4.412
   27        0.017   0.019   4.388   0.001   4.426
   28        0.023   0.023   4.365   0.001   4.412
   29        0.019   0.021   4.378   0.001   4.418
   30        0.019   0.021   4.378   0.001   4.418
```

Self-consistent, with LDAUU = 0.4 and LDAUJ = 0.4:

```
DAV:  11    -0.375429359619E+03   -0.15607E-05   -0.36972E-07  4040   0.107E-02    0.518E-04
DAV:  12    -0.375429359923E+03   -0.30398E-06   -0.29610E-07  3776   0.774E-03
   1 F= -.37542936E+03 E0= -.37542936E+03  d E =-.320622E-15  mag=    30.0000

spin component  1
  0.9265  0.0006  0.0105 -0.0017  0.0085
  0.0006  0.9148  0.0039  0.0120 -0.0014
  0.0105  0.0039  0.9112  0.0025  0.0011
 -0.0017  0.0120  0.0025  0.9172  0.0006
  0.0085 -0.0014  0.0011  0.0006  0.9069
spin component  2
  0.0504 -0.0023  0.0133 -0.0010  0.0094
 -0.0023  0.0334  0.0082  0.0207  0.0025
  0.0133  0.0082  0.0289  0.0045  0.0042
 -0.0010  0.0207  0.0045  0.0338  0.0015
  0.0094  0.0025  0.0042  0.0015  0.0238
```

The traces are 4.5766 + 0.1703 = 4.7469.

Self-consistent, with LDAUU = -0.4 and LDAUJ = -0.4:

```
DAV:  11    -0.371645465506E+03    0.71992E-06   -0.35020E-07  3920   0.110E-02    0.754E-04
DAV:  12    -0.371645465743E+03   -0.23739E-06   -0.30532E-07  3736   0.768E-03
   1 F= -.37164547E+03 E0= -.37164547E+03  d E =-.316776E-72  mag=    30.0000

spin component  1
  0.9233  0.0008  0.0111 -0.0018  0.0090
  0.0008  0.9111  0.0039  0.0124 -0.0019
  0.0111  0.0039  0.9072  0.0025  0.0008
 -0.0018  0.0124  0.0025  0.9136  0.0005
  0.0090 -0.0019  0.0008  0.0005  0.9026
spin component  2
  0.0462 -0.0021  0.0122 -0.0010  0.0087
 -0.0021  0.0305  0.0075  0.0189  0.0023
  0.0122  0.0075  0.0263  0.0041  0.0039
 -0.0010  0.0189  0.0041  0.0308  0.0014
  0.0087  0.0023  0.0039  0.0014  0.0217
```

The traces are 4.5578 + 0.1555 = 4.7133.

With the density held, and LDAUU = 0.2 and LDAUJ = 0.2:

```
DAV:   5    -0.374481492933E+03   -0.17518E-06   -0.17527E-06  4688   0.196E-02
DAV:   6    -0.374481493051E+03   -0.11815E-06   -0.11802E-06  3880   0.150E-02
   1 F= -.37448149E+03 E0= -.37448149E+03  d E =-.654912E-21  mag=    30.0000

 total charge
# of ion       s       p       d       f       tot
    1        2.076   6.039   4.722   0.011  12.848
   26        2.084   6.040   4.693   0.010  12.828
   27        2.076   6.039   4.708   0.011  12.833
   28        2.084   6.040   4.693   0.010  12.828
   29        2.080   6.042   4.710   0.010  12.843
   30        2.080   6.042   4.710   0.010  12.843

 magnetization (x)
# of ion       s       p       d       f       tot
    1        0.017   0.019   4.390   0.001   4.427
   26        0.023   0.023   4.365   0.001   4.412
   27        0.017   0.019   4.388   0.001   4.426
   28        0.023   0.023   4.365   0.001   4.412
   29        0.019   0.021   4.378   0.001   4.418
   30        0.019   0.021   4.378   0.001   4.418
```

With the density held, and LDAUU = -0.2 and LDAUJ = -0.2:

```
DAV:   5    -0.372589479225E+03   -0.17951E-06   -0.17962E-06  4656   0.198E-02
DAV:   6    -0.372589479344E+03   -0.11861E-06   -0.11836E-06  4152   0.147E-02
   1 F= -.37258948E+03 E0= -.37258948E+03  d E =-.524133E-17  mag=    30.0000

 total charge
# of ion       s       p       d       f       tot
    1        2.076   6.039   4.694   0.011  12.819
   26        2.084   6.040   4.694   0.010  12.828
   27        2.076   6.039   4.708   0.011  12.834
   28        2.084   6.040   4.694   0.010  12.828
   29        2.080   6.042   4.710   0.010  12.843
   30        2.080   6.042   4.710   0.010  12.843

 magnetization (x)
# of ion       s       p       d       f       tot
    1        0.017   0.019   4.386   0.001   4.423
   26        0.023   0.023   4.365   0.001   4.412
   27        0.017   0.019   4.388   0.001   4.426
   28        0.023   0.023   4.365   0.001   4.412
   29        0.019   0.021   4.378   0.001   4.418
   30        0.019   0.021   4.378   0.001   4.418
```

Self-consistent, with LDAUU = 0.2 and LDAUJ = 0.2:

```
DAV:  11    -0.374480858448E+03   -0.70264E-06   -0.32538E-07  3800   0.729E-03    0.355E-04
DAV:  12    -0.374480858683E+03   -0.23573E-06   -0.21592E-07  3728   0.743E-03
   1 F= -.37448086E+03 E0= -.37448086E+03  d E =-.142305E-14  mag=    30.0000

spin component  1
  0.9258  0.0006  0.0107 -0.0017  0.0086
  0.0006  0.9139  0.0039  0.0121 -0.0015
  0.0107  0.0039  0.9103  0.0025  0.0010
 -0.0017  0.0121  0.0025  0.9163  0.0006
  0.0086 -0.0015  0.0010  0.0006  0.9058
spin component  2
  0.0493 -0.0022  0.0130 -0.0010  0.0092
 -0.0022  0.0326  0.0080  0.0202  0.0024
  0.0130  0.0080  0.0282  0.0044  0.0041
 -0.0010  0.0202  0.0044  0.0330  0.0015
  0.0092  0.0024  0.0041  0.0015  0.0232
```

The traces are 4.5721 + 0.1663 = 4.7384.

Self-consistent, with LDAUU = -0.2 and LDAUJ = -0.2:

```
DAV:  11    -0.372588913851E+03    0.83909E-06   -0.30316E-07  3776   0.681E-03    0.333E-04
DAV:  12    -0.372588913733E+03    0.11810E-06   -0.20341E-07  3696   0.733E-03
   1 F= -.37258891E+03 E0= -.37258891E+03  d E =-.402510E-12  mag=    30.0000

spin component  1
  0.9241  0.0007  0.0109 -0.0018  0.0088
  0.0007  0.9120  0.0039  0.0123 -0.0018
  0.0109  0.0039  0.9083  0.0025  0.0009
 -0.0018  0.0123  0.0025  0.9145  0.0005
  0.0088 -0.0018  0.0009  0.0005  0.9037
spin component  2
  0.0472 -0.0022  0.0124 -0.0010  0.0089
 -0.0022  0.0311  0.0076  0.0193  0.0024
  0.0124  0.0076  0.0269  0.0042  0.0040
 -0.0010  0.0193  0.0042  0.0315  0.0014
  0.0089  0.0024  0.0040  0.0014  0.0222
```

The traces are 4.5626 + 0.1589 = 4.7215.

With the density held, and LDAUU = 0.4 and LDAUJ = -0.4:

```
DAV:   5    -0.375301549873E+03   -0.53975E-06   -0.53959E-06  5144   0.244E-02
DAV:   6    -0.375301550027E+03   -0.15403E-06   -0.15401E-06  4576   0.166E-02
   1 F= -.37530155E+03 E0= -.37530155E+03  d E =-.713843E-90  mag=    30.0000

 total charge
# of ion       s       p       d       f       tot
    1        2.076   6.039   4.713   0.011  12.838
   26        2.084   6.040   4.694   0.010  12.828
   27        2.076   6.039   4.708   0.011  12.833
   28        2.084   6.040   4.693   0.010  12.828
   29        2.080   6.042   4.710   0.010  12.843
   30        2.080   6.042   4.710   0.010  12.843

 magnetization (x)
# of ion       s       p       d       f       tot
    1        0.017   0.019   4.416   0.001   4.453
   26        0.023   0.023   4.365   0.001   4.412
   27        0.017   0.019   4.388   0.001   4.425
   28        0.023   0.023   4.365   0.001   4.412
   29        0.019   0.021   4.378   0.001   4.418
   30        0.019   0.021   4.378   0.001   4.418
```

With the density held, and LDAUU = -0.4 and LDAUJ = 0.4:

```
DAV:   5    -0.371778091424E+03   -0.77749E-06   -0.77730E-06  5232   0.252E-02
DAV:   6    -0.371778091606E+03   -0.18223E-06   -0.18204E-06  4688   0.175E-02
   1 F= -.37177809E+03 E0= -.37177809E+03  d E =-.819255E-12  mag=    30.0000

 total charge
# of ion       s       p       d       f       tot
    1        2.076   6.039   4.703   0.011  12.829
   26        2.084   6.040   4.693   0.010  12.828
   27        2.076   6.039   4.708   0.011  12.834
   28        2.084   6.040   4.693   0.010  12.828
   29        2.080   6.042   4.710   0.010  12.843
   30        2.080   6.042   4.710   0.010  12.843

 magnetization (x)
# of ion       s       p       d       f       tot
    1        0.017   0.019   4.358   0.001   4.395
   26        0.023   0.023   4.365   0.001   4.412
   27        0.017   0.019   4.388   0.001   4.426
   28        0.023   0.023   4.365   0.001   4.412
   29        0.019   0.021   4.378   0.001   4.418
   30        0.019   0.021   4.378   0.001   4.418
```

Self-consistent, with LDAUU = 0.4 and LDAUJ = -0.4:

```
DAV:   9    -0.375301652902E+03   -0.81810E-06   -0.16909E-06  5376   0.240E-02    0.144E-03
DAV:  10    -0.375301652907E+03   -0.44602E-08   -0.69573E-07  4816   0.100E-02
   1 F= -.37530165E+03 E0= -.37530165E+03  d E =-.132412E-18  mag=    30.0000

spin component  1
  0.9276  0.0006  0.0104 -0.0016  0.0084
  0.0006  0.9160  0.0039  0.0120 -0.0013
  0.0104  0.0039  0.9124  0.0025  0.0012
 -0.0016  0.0120  0.0025  0.9183  0.0007
  0.0084 -0.0013  0.0012  0.0007  0.9081
spin component  2
  0.0446 -0.0021  0.0117 -0.0010  0.0084
 -0.0021  0.0293  0.0072  0.0182  0.0023
  0.0117  0.0072  0.0253  0.0040  0.0038
 -0.0010  0.0182  0.0040  0.0297  0.0014
  0.0084  0.0023  0.0038  0.0014  0.0209
```

The traces are 4.5824 + 0.1498 = 4.7322.

Self-consistent, with LDAUU = -0.4 and LDAUJ = 0.4:

```
DAV:   9    -0.371778283028E+03    0.31055E-06   -0.12752E-06  4968   0.215E-02    0.132E-03
DAV:  10    -0.371778283285E+03   -0.25747E-06   -0.81787E-07  4616   0.106E-02
   1 F= -.37177828E+03 E0= -.37177828E+03  d E =-.249769E-71  mag=    30.0000

spin component  1
  0.9220  0.0008  0.0112 -0.0018  0.0090
  0.0008  0.9097  0.0038  0.0123 -0.0022
  0.0112  0.0038  0.9058  0.0024  0.0006
 -0.0018  0.0123  0.0024  0.9122  0.0004
  0.0090 -0.0022  0.0006  0.0004  0.9011
spin component  2
  0.0524 -0.0023  0.0138 -0.0010  0.0097
 -0.0023  0.0348  0.0085  0.0215  0.0025
  0.0138  0.0085  0.0302  0.0047  0.0043
 -0.0010  0.0215  0.0047  0.0352  0.0016
  0.0097  0.0025  0.0043  0.0016  0.0248
```

The traces are 4.5508 + 0.1774 = 4.7282.

For shifts of ±0.4 eV, χ₀ = (4.737 − 4.679) / 0.8 = 0.07250 and χ = (4.7469 − 4.7133) / 0.8 = 0.04200 electrons per eV. So U = 1/χ − 1/χ₀ = 23.81 − 13.79 = 10.02 eV, which the rounding of the printed numbers leaves uncertain by 0.13.

The energy falls by Nα + χα²/2, so the last cycles' energies give the same quantities by another road: χ₀ = (2 × (-373.5340442) − (-375.4318355) − (-371.6478061)) / 0.4² = 0.07221, and χ = (2 × (-373.5340436) − (-375.4293599) − (-371.6454657)) / 0.4² = 0.04212. From these U = 9.90 eV.

For shifts of ±0.2 eV, χ₀ = (4.722 − 4.694) / 0.4 = 0.07000 and χ = (4.7384 − 4.7215) / 0.4 = 0.04225 electrons per eV. So U = 1/χ − 1/χ₀ = 23.67 − 14.29 = 9.38 eV, which the rounding of the printed numbers leaves uncertain by 0.28.

The energy falls by Nα + χα²/2, so the last cycles' energies give the same quantities by another road: χ₀ = (2 × (-373.5340442) − (-374.4814931) − (-372.5894793)) / 0.2² = 0.07210, and χ = (2 × (-373.5340436) − (-374.4808587) − (-372.5889137)) / 0.2² = 0.04213. From these U = 9.87 eV.

For Hund's J the two spins are counted apart. With the density held they are half the sum and half the difference of the charge and the moment.

| Run | Lowering of ↑ (eV) | Of ↓ (eV) | ↑ electrons | ↓ electrons |
| --- | --- | --- | --- | --- |
| bare | 0.4 | 0.4 | 4.5640 | 0.1730 |
| bare | -0.4 | -0.4 | 4.5305 | 0.1485 |
| bare | 0.4 | -0.4 | 4.5645 | 0.1485 |
| bare | -0.4 | 0.4 | 4.5305 | 0.1725 |
| screened | 0.4 | 0.4 | 4.5766 | 0.1703 |
| screened | -0.4 | -0.4 | 4.5578 | 0.1555 |
| screened | 0.4 | -0.4 | 4.5824 | 0.1498 |
| screened | -0.4 | 0.4 | 4.5508 | 0.1774 |

Half the sum of the two kinds of shift's slopes is the answer to ↑ alone, and half their difference that to ↓ alone. With a row for each spin that answers and a column for each that is shifted, χ₀ = [[0.0422, -0.0003], [0.0003, 0.0303]] and χ = [[0.0315, -0.0080], [-0.0080, 0.0265]]. Then f = χ⁻¹ − χ₀⁻¹ = [[10.68, 10.14], [10.62, 7.88]] eV, and J = (f↑↓ + f↓↑ − f↑↑ − f↓↓) / 4 = 0.55 eV. With no numerical error f↑↓ and f↓↑ would be equal. That formula weighs the two spins equally. Under opposite shifts they really change by a = 0.0395 and b = -0.0345 per eV, and with those weights J = −((f↑↑ − f↓↑)a + (f↑↓ − f↓↓)b) / (2(a − b)) = 0.51 eV. The latter is the one quoted, and moving the printed numbers at random by their rounding moves it by 0.108 eV.

#### Mn (atom 22), in a cell of 60 atoms

The cell is the primitive one repeated 2×1×1, which puts the shifted atom's nearest image 8.48 Å away, and the k-mesh is 2×2×2. The shifted atom is made a species of its own, so these outputs number the ions anew, with it as ion 1. Of the other Mn, ion 50 lies 5.23 Å from it, ion 51 lies 3.04 Å from it, ion 52 lies 4.38 Å from it, ion 53 lies 4.55 Å from it, ion 54 lies 5.98 Å from it, ion 55 lies 4.48 Å from it, ion 56 lies 5.35 Å from it, ion 57 lies 5.72 Å from it, ion 58 lies 6.36 Å from it, ion 59 lies 4.27 Å from it, ion 60 lies 5.77 Å from it.

The main lines of the ground state's input and its cycles, both from its last start if it needed several, the shell's occupation matrix for each spin, and the charges and moments:

```
ENCUT = 500
LASPH = True
LMAXMIX = 6
EDIFF = 1.2e-06
ISMEAR = 0
SIGMA = 0.03
ISPIN = 2
METAGGA = R2SCAN
LDAU = True
LDAUTYPE = 3
LDAUL = 2 -1 -1 -1 2
LDAUU = 0 0 0 0 0
LDAUJ = 0 0 0 0 0
ISTART = 0
ICHARG = 2
```

```
       N       E                     dE             d eps       ncg     rms          rms(c)
DAV:   1     0.198984875476E+05    0.19898E+05   -0.98161E+04 19168   0.786E+03
DAV:   2     0.776351375507E+04   -0.12135E+05   -0.10209E+05 14120   0.191E+03
DAV:   3     0.166378869574E+04   -0.60997E+04   -0.56774E+04 15864   0.853E+02
DAV:   4    -0.218325750577E+03   -0.18821E+04   -0.16777E+04 21744   0.666E+02
DAV:   5    -0.766590435005E+03   -0.54826E+03   -0.49744E+03 22200   0.488E+02
DAV:   6    -0.926952772494E+03   -0.16036E+03   -0.14929E+03 22528   0.273E+02    0.882E+01
DAV:   7    -0.744407268088E+03    0.18255E+03   -0.45353E+02 19784   0.209E+02    0.511E+01
DAV:   8    -0.742054881506E+03    0.23524E+01   -0.18668E+02 22528   0.113E+02    0.375E+01
DAV:   9    -0.743033324395E+03   -0.97844E+00   -0.88768E+01 22520   0.944E+01    0.204E+01
DAV:  10    -0.745453338690E+03   -0.24200E+01   -0.28084E+01 20144   0.633E+01    0.182E+01
DAV:  11    -0.746837046553E+03   -0.13837E+01   -0.11136E+01 22200   0.195E+01    0.932E+00
DAV:  12    -0.747048337578E+03   -0.21129E+00   -0.13347E+00 20608   0.114E+01    0.541E+00
DAV:  13    -0.747072461203E+03   -0.24124E-01   -0.71152E-01 22152   0.508E+00    0.365E+00
DAV:  14    -0.747073945896E+03   -0.14847E-02   -0.13990E-01 22504   0.265E+00    0.185E+00
DAV:  15    -0.747071576120E+03    0.23698E-02   -0.43342E-02 21144   0.263E+00    0.929E-01
DAV:  16    -0.747070464700E+03    0.11114E-02   -0.16741E-02 22160   0.125E+00    0.170E-01
DAV:  17    -0.747070699433E+03   -0.23473E-03   -0.40892E-03 19360   0.739E-01    0.976E-02
DAV:  18    -0.747070990808E+03   -0.29137E-03   -0.25224E-03 22304   0.280E-01    0.851E-02
DAV:  19    -0.747071044756E+03   -0.53948E-04   -0.39492E-04 21712   0.170E-01    0.464E-02
DAV:  20    -0.747071101894E+03   -0.57138E-04   -0.14713E-04 20576   0.979E-02    0.236E-02
DAV:  21    -0.747071118308E+03   -0.16414E-04   -0.48361E-05 19432   0.594E-02    0.131E-02
DAV:  22    -0.747071135735E+03   -0.17426E-04   -0.88295E-06 12456   0.325E-02    0.898E-03
DAV:  23    -0.747071134856E+03    0.87876E-06   -0.44848E-06 11368   0.198E-02
   1 F= -.74707113E+03 E0= -.74707113E+03  d E =-.296356E-37  mag=    60.0000
```

```
spin component  1
  0.9249  0.0007  0.0108 -0.0017  0.0087
  0.0007  0.9130  0.0039  0.0122 -0.0016
  0.0108  0.0039  0.9093  0.0025  0.0009
 -0.0017  0.0122  0.0025  0.9154  0.0006
  0.0087 -0.0016  0.0009  0.0006  0.9048
spin component  2
  0.0482 -0.0022  0.0127 -0.0010  0.0090
 -0.0022  0.0319  0.0078  0.0197  0.0024
  0.0127  0.0078  0.0276  0.0043  0.0041
 -0.0010  0.0197  0.0043  0.0323  0.0015
  0.0090  0.0024  0.0041  0.0015  0.0227
```

```
 total charge
# of ion       s       p       d       f       tot
    1        2.076   6.039   4.708   0.011  12.834
   50        2.084   6.040   4.693   0.010  12.828
   51        2.076   6.039   4.708   0.011  12.834
   52        2.084   6.040   4.693   0.010  12.828
   53        2.080   6.042   4.710   0.010  12.843
   54        2.080   6.042   4.710   0.010  12.843
   55        2.084   6.040   4.693   0.010  12.828
   56        2.076   6.039   4.708   0.011  12.834
   57        2.076   6.039   4.708   0.011  12.834
   58        2.084   6.040   4.693   0.010  12.828
   59        2.080   6.042   4.710   0.010  12.843
   60        2.080   6.042   4.710   0.010  12.843

 magnetization (x)
# of ion       s       p       d       f       tot
    1        0.017   0.019   4.388   0.001   4.425
   50        0.023   0.023   4.365   0.001   4.412
   51        0.017   0.019   4.388   0.001   4.426
   52        0.023   0.023   4.365   0.001   4.412
   53        0.019   0.021   4.378   0.001   4.418
   54        0.019   0.021   4.378   0.001   4.418
   55        0.023   0.023   4.365   0.001   4.412
   56        0.017   0.019   4.388   0.001   4.425
   57        0.017   0.019   4.388   0.001   4.426
   58        0.023   0.023   4.365   0.001   4.412
   59        0.019   0.021   4.378   0.001   4.418
   60        0.019   0.021   4.378   0.001   4.418
```

The two traces add to 4.5674 + 0.1627 = 4.7301 d electrons. The table of charges is a slightly different projection, and has 4.708. A run with the density held has this input, and a self-consistent one ICHARG = 1 in place of 11:

```
ENCUT = 500
LASPH = True
LMAXMIX = 6
EDIFF = 1.2e-06
ISMEAR = 0
SIGMA = 0.03
ISPIN = 2
METAGGA = R2SCAN
LDAU = True
LDAUTYPE = 3
LDAUL = 2 -1 -1 -1 2
LDAUU = 0.4 0.0 0.0 0.0 0.0
LDAUJ = 0.4 0.0 0.0 0.0 0.0
ISTART = 1
ICHARG = 11
```

With the density held, and LDAUU = 0 and LDAUJ = 0, which should give back the ground state:

```
DAV:   5    -0.747071141930E+03   -0.90615E-07   -0.90570E-07  8152   0.116E-02
DAV:   6    -0.747071142009E+03   -0.78871E-07   -0.78408E-07  8024   0.960E-03
   1 F= -.74707114E+03 E0= -.74707114E+03  d E =-.127336E-16  mag=    60.0000

 total charge
# of ion       s       p       d       f       tot
    1        2.076   6.039   4.708   0.011  12.834
   50        2.084   6.040   4.693   0.010  12.828
   51        2.076   6.039   4.708   0.011  12.834
   52        2.084   6.040   4.693   0.010  12.828
   53        2.080   6.042   4.710   0.010  12.843
   54        2.080   6.042   4.710   0.010  12.843
   55        2.084   6.040   4.693   0.010  12.828
   56        2.076   6.039   4.708   0.011  12.834
   57        2.076   6.039   4.708   0.011  12.834
   58        2.084   6.040   4.693   0.010  12.828
   59        2.080   6.042   4.710   0.010  12.843
   60        2.080   6.042   4.710   0.010  12.843

 magnetization (x)
# of ion       s       p       d       f       tot
    1        0.017   0.019   4.388   0.001   4.425
   50        0.023   0.023   4.365   0.001   4.412
   51        0.017   0.019   4.388   0.001   4.426
   52        0.023   0.023   4.365   0.001   4.412
   53        0.019   0.021   4.378   0.001   4.418
   54        0.019   0.021   4.378   0.001   4.418
   55        0.023   0.023   4.365   0.001   4.412
   56        0.017   0.019   4.388   0.001   4.425
   57        0.017   0.019   4.388   0.001   4.426
   58        0.023   0.023   4.365   0.001   4.412
   59        0.019   0.021   4.378   0.001   4.418
   60        0.019   0.021   4.378   0.001   4.418
```

With the density held, and LDAUU = 0.4 and LDAUJ = 0.4:

```
DAV:   5    -0.748968949561E+03   -0.99980E-06   -0.99981E-06 10264   0.245E-02
DAV:   6    -0.748968949910E+03   -0.34949E-06   -0.34878E-06  9528   0.184E-02
   1 F= -.74896895E+03 E0= -.74896895E+03  d E =-.726280E-18  mag=    60.0000

 total charge
# of ion       s       p       d       f       tot
    1        2.076   6.039   4.737   0.011  12.862
   50        2.084   6.040   4.693   0.010  12.828
   51        2.076   6.039   4.708   0.011  12.833
   52        2.084   6.040   4.693   0.010  12.828
   53        2.080   6.042   4.710   0.010  12.843
   54        2.080   6.042   4.710   0.010  12.843
   55        2.084   6.040   4.693   0.010  12.828
   56        2.076   6.039   4.708   0.011  12.834
   57        2.076   6.039   4.708   0.011  12.834
   58        2.084   6.040   4.693   0.010  12.828
   59        2.080   6.042   4.710   0.010  12.843
   60        2.080   6.042   4.710   0.010  12.843

 magnetization (x)
# of ion       s       p       d       f       tot
    1        0.017   0.019   4.391   0.001   4.429
   50        0.023   0.023   4.365   0.001   4.412
   51        0.017   0.019   4.388   0.001   4.426
   52        0.023   0.023   4.365   0.001   4.412
   53        0.019   0.021   4.378   0.001   4.418
   54        0.019   0.021   4.378   0.001   4.418
   55        0.023   0.023   4.365   0.001   4.412
   56        0.017   0.019   4.388   0.001   4.425
   57        0.017   0.019   4.388   0.001   4.426
   58        0.023   0.023   4.365   0.001   4.412
   59        0.019   0.021   4.378   0.001   4.418
   60        0.019   0.021   4.378   0.001   4.418
```

With the density held, and LDAUU = -0.4 and LDAUJ = -0.4:

```
DAV:   5    -0.745184887084E+03   -0.13939E-05   -0.13935E-05 10376   0.263E-02
DAV:   6    -0.745184887510E+03   -0.42601E-06   -0.42581E-06  9360   0.193E-02
   1 F= -.74518489E+03 E0= -.74518489E+03  d E =-.123862E-12  mag=    60.0000

 total charge
# of ion       s       p       d       f       tot
    1        2.076   6.039   4.679   0.011  12.805
   50        2.084   6.040   4.693   0.010  12.828
   51        2.076   6.039   4.708   0.011  12.834
   52        2.084   6.040   4.693   0.010  12.828
   53        2.080   6.042   4.710   0.010  12.843
   54        2.080   6.042   4.710   0.010  12.843
   55        2.084   6.040   4.694   0.010  12.828
   56        2.076   6.039   4.708   0.011  12.834
   57        2.076   6.039   4.708   0.011  12.834
   58        2.084   6.040   4.694   0.010  12.828
   59        2.080   6.042   4.710   0.010  12.843
   60        2.080   6.042   4.710   0.010  12.843

 magnetization (x)
# of ion       s       p       d       f       tot
    1        0.017   0.019   4.382   0.001   4.420
   50        0.023   0.023   4.365   0.001   4.412
   51        0.017   0.019   4.388   0.001   4.426
   52        0.023   0.023   4.365   0.001   4.412
   53        0.019   0.021   4.378   0.001   4.418
   54        0.019   0.021   4.378   0.001   4.418
   55        0.023   0.023   4.365   0.001   4.412
   56        0.017   0.019   4.388   0.001   4.426
   57        0.017   0.019   4.388   0.001   4.426
   58        0.023   0.023   4.365   0.001   4.412
   59        0.019   0.021   4.378   0.001   4.418
   60        0.019   0.021   4.378   0.001   4.418
```

Self-consistent, with LDAUU = 0.4 and LDAUJ = 0.4:

```
DAV:  11    -0.748966464760E+03   -0.16428E-05   -0.66876E-07  7984   0.724E-03    0.667E-04
DAV:  12    -0.748966465092E+03   -0.33260E-06   -0.41838E-07  7832   0.776E-03
   1 F= -.74896647E+03 E0= -.74896647E+03  d E =-.771638E-11  mag=    60.0000

spin component  1
  0.9265  0.0006  0.0105 -0.0017  0.0084
  0.0006  0.9148  0.0039  0.0120 -0.0014
  0.0105  0.0039  0.9112  0.0024  0.0011
 -0.0017  0.0120  0.0024  0.9172  0.0006
  0.0084 -0.0014  0.0011  0.0006  0.9069
spin component  2
  0.0504 -0.0023  0.0133 -0.0010  0.0094
 -0.0023  0.0334  0.0082  0.0207  0.0025
  0.0133  0.0082  0.0289  0.0045  0.0042
 -0.0010  0.0207  0.0045  0.0338  0.0015
  0.0094  0.0025  0.0042  0.0015  0.0238
```

The traces are 4.5766 + 0.1703 = 4.7469.

Self-consistent, with LDAUU = -0.4 and LDAUJ = -0.4:

```
DAV:  11    -0.745182547538E+03    0.13183E-05   -0.83141E-07  8168   0.732E-03    0.635E-04
DAV:  12    -0.745182547641E+03   -0.10329E-06   -0.40664E-07  7808   0.730E-03
   1 F= -.74518255E+03 E0= -.74518255E+03  d E =-.144449E-19  mag=    60.0000

spin component  1
  0.9233  0.0008  0.0111 -0.0018  0.0089
  0.0008  0.9111  0.0039  0.0124 -0.0019
  0.0111  0.0039  0.9072  0.0025  0.0008
 -0.0018  0.0124  0.0025  0.9136  0.0005
  0.0089 -0.0019  0.0008  0.0005  0.9026
spin component  2
  0.0462 -0.0021  0.0122 -0.0010  0.0087
 -0.0021  0.0305  0.0075  0.0189  0.0023
  0.0122  0.0075  0.0263  0.0041  0.0039
 -0.0010  0.0189  0.0041  0.0308  0.0014
  0.0087  0.0023  0.0039  0.0014  0.0217
```

The traces are 4.5578 + 0.1555 = 4.7133.

With the density held, and LDAUU = 0.4 and LDAUJ = -0.4:

```
DAV:   5    -0.748838665019E+03   -0.10043E-05   -0.10041E-05 10168   0.253E-02
DAV:   6    -0.748838665370E+03   -0.35118E-06   -0.35054E-06  9296   0.182E-02
   1 F= -.74883867E+03 E0= -.74883867E+03  d E =-.498643E-18  mag=    60.0000

 total charge
# of ion       s       p       d       f       tot
    1        2.076   6.039   4.713   0.011  12.838
   50        2.084   6.040   4.693   0.010  12.828
   51        2.076   6.039   4.708   0.011  12.834
   52        2.084   6.040   4.693   0.010  12.828
   53        2.080   6.042   4.710   0.010  12.843
   54        2.080   6.042   4.710   0.010  12.843
   55        2.084   6.040   4.694   0.010  12.828
   56        2.076   6.039   4.708   0.011  12.834
   57        2.076   6.039   4.708   0.011  12.834
   58        2.084   6.040   4.693   0.010  12.828
   59        2.080   6.042   4.710   0.010  12.843
   60        2.080   6.042   4.710   0.010  12.843

 magnetization (x)
# of ion       s       p       d       f       tot
    1        0.017   0.019   4.416   0.001   4.453
   50        0.023   0.023   4.365   0.001   4.412
   51        0.017   0.019   4.388   0.001   4.425
   52        0.023   0.023   4.365   0.001   4.412
   53        0.019   0.021   4.378   0.001   4.418
   54        0.019   0.021   4.378   0.001   4.418
   55        0.023   0.023   4.365   0.001   4.412
   56        0.017   0.019   4.388   0.001   4.425
   57        0.017   0.019   4.388   0.001   4.426
   58        0.023   0.023   4.365   0.001   4.412
   59        0.019   0.021   4.378   0.001   4.418
   60        0.019   0.021   4.378   0.001   4.418
```

With the density held, and LDAUU = -0.4 and LDAUJ = 0.4:

```
DAV:   5    -0.745315171626E+03   -0.13894E-05   -0.13891E-05 10472   0.256E-02
DAV:   6    -0.745315172050E+03   -0.42432E-06   -0.42405E-06  9592   0.195E-02
   1 F= -.74531517E+03 E0= -.74531517E+03  d E =-.168162E-12  mag=    60.0000

 total charge
# of ion       s       p       d       f       tot
    1        2.076   6.039   4.703   0.011  12.829
   50        2.084   6.040   4.693   0.010  12.828
   51        2.076   6.039   4.708   0.011  12.834
   52        2.084   6.040   4.693   0.010  12.828
   53        2.080   6.042   4.710   0.010  12.843
   54        2.080   6.042   4.710   0.010  12.843
   55        2.084   6.040   4.693   0.010  12.828
   56        2.076   6.039   4.708   0.011  12.834
   57        2.076   6.039   4.708   0.011  12.834
   58        2.084   6.040   4.693   0.010  12.828
   59        2.080   6.042   4.710   0.010  12.843
   60        2.080   6.042   4.710   0.010  12.843

 magnetization (x)
# of ion       s       p       d       f       tot
    1        0.017   0.019   4.358   0.001   4.396
   50        0.023   0.023   4.365   0.001   4.412
   51        0.017   0.019   4.388   0.001   4.426
   52        0.023   0.023   4.365   0.001   4.412
   53        0.019   0.021   4.378   0.001   4.418
   54        0.019   0.021   4.378   0.001   4.418
   55        0.023   0.023   4.365   0.001   4.412
   56        0.017   0.019   4.388   0.001   4.426
   57        0.017   0.019   4.388   0.001   4.426
   58        0.023   0.023   4.365   0.001   4.412
   59        0.019   0.021   4.378   0.001   4.418
   60        0.019   0.021   4.378   0.001   4.418
```

Self-consistent, with LDAUU = 0.4 and LDAUJ = -0.4:

```
DAV:   9    -0.748838765063E+03   -0.40382E-06   -0.17683E-06  9936   0.187E-02    0.137E-03
DAV:  10    -0.748838765182E+03   -0.11850E-06   -0.12143E-06  9584   0.756E-03
   1 F= -.74883877E+03 E0= -.74883877E+03  d E =-.122772E-12  mag=    60.0000

spin component  1
  0.9276  0.0006  0.0104 -0.0017  0.0083
  0.0006  0.9160  0.0039  0.0120 -0.0013
  0.0104  0.0039  0.9124  0.0025  0.0012
 -0.0017  0.0120  0.0025  0.9183  0.0007
  0.0083 -0.0013  0.0012  0.0007  0.9082
spin component  2
  0.0446 -0.0021  0.0117 -0.0010  0.0084
 -0.0021  0.0293  0.0072  0.0182  0.0023
  0.0117  0.0072  0.0253  0.0040  0.0038
 -0.0010  0.0182  0.0040  0.0297  0.0014
  0.0084  0.0023  0.0038  0.0014  0.0209
```

The traces are 4.5825 + 0.1498 = 4.7323.

Self-consistent, with LDAUU = -0.4 and LDAUJ = 0.4:

```
DAV:   9    -0.745315357288E+03    0.38730E-06   -0.22091E-06 10288   0.187E-02    0.163E-03
DAV:  10    -0.745315357379E+03   -0.90644E-07   -0.12709E-06  9816   0.812E-03
   1 F= -.74531536E+03 E0= -.74531536E+03  d E =-.161121E-21  mag=    60.0000

spin component  1
  0.9220  0.0008  0.0112 -0.0019  0.0090
  0.0008  0.9097  0.0038  0.0124 -0.0021
  0.0112  0.0038  0.9058  0.0024  0.0006
 -0.0019  0.0124  0.0024  0.9122  0.0004
  0.0090 -0.0021  0.0006  0.0004  0.9011
spin component  2
  0.0524 -0.0023  0.0138 -0.0010  0.0097
 -0.0023  0.0348  0.0085  0.0215  0.0025
  0.0138  0.0085  0.0302  0.0047  0.0043
 -0.0010  0.0215  0.0047  0.0352  0.0016
  0.0097  0.0025  0.0043  0.0016  0.0248
```

The traces are 4.5508 + 0.1774 = 4.7282.

For shifts of ±0.4 eV, χ₀ = (4.737 − 4.679) / 0.8 = 0.07250 and χ = (4.7469 − 4.7133) / 0.8 = 0.04200 electrons per eV. So U = 1/χ − 1/χ₀ = 23.81 − 13.79 = 10.02 eV, which the rounding of the printed numbers leaves uncertain by 0.13.

The energy falls by Nα + χα²/2, so the last cycles' energies give the same quantities by another road: χ₀ = (2 × (-747.0711420) − (-748.9689499) − (-745.1848875)) / 0.4² = 0.07221, and χ = (2 × (-747.0711349) − (-748.9664651) − (-745.1825476)) / 0.4² = 0.04214. From these U = 9.88 eV.

For Hund's J the two spins are counted apart. With the density held they are half the sum and half the difference of the charge and the moment.

| Run | Lowering of ↑ (eV) | Of ↓ (eV) | ↑ electrons | ↓ electrons |
| --- | --- | --- | --- | --- |
| bare | 0.4 | 0.4 | 4.5640 | 0.1730 |
| bare | -0.4 | -0.4 | 4.5305 | 0.1485 |
| bare | 0.4 | -0.4 | 4.5645 | 0.1485 |
| bare | -0.4 | 0.4 | 4.5305 | 0.1725 |
| screened | 0.4 | 0.4 | 4.5766 | 0.1703 |
| screened | -0.4 | -0.4 | 4.5578 | 0.1555 |
| screened | 0.4 | -0.4 | 4.5825 | 0.1498 |
| screened | -0.4 | 0.4 | 4.5508 | 0.1774 |

Half the sum of the two kinds of shift's slopes is the answer to ↑ alone, and half their difference that to ↓ alone. With a row for each spin that answers and a column for each that is shifted, χ₀ = [[0.0422, -0.0003], [0.0003, 0.0303]] and χ = [[0.0316, -0.0081], [-0.0080, 0.0265]]. Then f = χ⁻¹ − χ₀⁻¹ = [[10.63, 10.20], [10.61, 7.90]] eV, and J = (f↑↓ + f↓↑ − f↑↑ − f↓↓) / 4 = 0.57 eV. With no numerical error f↑↓ and f↓↑ would be equal. That formula weighs the two spins equally. Under opposite shifts they really change by a = 0.0396 and b = -0.0345 per eV, and with those weights J = −((f↑↑ − f↓↑)a + (f↑↓ − f↓↓)b) / (2(a − b)) = 0.53 eV. The latter is the one quoted, and moving the printed numbers at random by their rounding moves it by 0.108 eV.

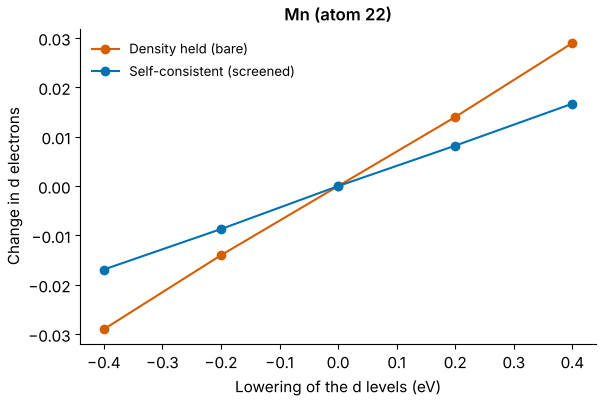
The electrons that one atom's shell gains as its levels are lowered, in the cell of 30 atoms. U is the inverse slope of the screened line less that of the bare one.

#### Results of the linear response

Mn (atom 22) has U = 10.02 eV in the cell of 60 atoms, from the counts. Its errors are 0.13 eV from the printed digits, 0.14 eV from the difference between counts and energies, 0.03 eV from halving the shift (by the energies), 0.00 eV from the change from the smaller cell, or 0.19 eV in quadrature. Its J is 0.53 ± 0.12 eV, with 0.11 from the printed digits, 0.04 from the weighting of the spins, 0.02 from the cell.

### The U that is adopted

All of this crystal's polymorphs share one U for each element, so that their results can be compared. It was fixed on polymorph S1, and is rounded to 0.1 eV. Mn takes the U that matches HSE06's moment, since a d shell's sharing of electrons with its neighbours sets bond lengths and magnetic couplings.

| Element | U (eV) | Fixed by |
| --- | --- | --- |
| Mn | 1.7 | HSE06's moment |


```
```

### Limits

The open shells' moments start parallel. That need not be the lowest spin order, so gaps in another order or on another k-mesh will differ. There is no spin–orbit coupling, and the atoms are held where r²SCAN+rVV10 put them. The runs leave out rVV10. A U belongs to the projectors on which it acts, here those of VASP's Mn_sv_GW, and doesn't carry over to another code or another PAW file. Only the atoms named were shifted. Any other kind of site may answer differently, which the errors leave out. A matched U is a fit to HSE06, and the linear response's is a curvature of r²SCAN's energy, so the two need not agree, and neither's error covers their difference.

## Charges and bonding of Mn3Sn2SO9 in polymorph S1

It is one ordered structure, in space group C2.

Bader's analysis divides space at the surfaces across which the electron density has no gradient, so that each nucleus has a basin. The basins were found in the density of all electrons, rebuilt from the projector-augmented waves, with the weights of Yu and Trinkle in critic2. The smooth valence density was then added up in them, since a grid can't resolve the cusps at the nuclei.

The cell has 30 atoms, and these vectors in Å, which fix the axes x, y and z and all fractional coordinates: a₁ = (0.0000, -5.3464, 0.0000); a₂ = (-8.0479, 2.6732, 0.0241); a₃ = (1.1116, 0.0000, -8.6250). The density is that of r²SCAN+rVV10 in VASP at 600 eV, on a 4×2×2 mesh of k-points, and is tabulated on a grid of 90×144×150 points. A Hubbard U − J of 1.7 eV on the d shell of Mn is added, as calculated in VASP for this composition, chosen within the range tried to match HSE06's moment, and the structure is kept as it was relaxed, without a U and with the relaxation's own spins. The spins are in the lowest collinear order that was found for a cell of 30 atoms, with opposed sublattices.

```
       N       E                     dE             d eps       ncg     rms          rms(c)
DAV:   1     0.900874601158E+04    0.90087E+04   -0.84729E+04 13888   0.951E+03
DAV:   2     0.382281386828E+04   -0.51859E+04   -0.45927E+04 11320   0.265E+03
DAV:   3     0.875130026385E+03   -0.29477E+04   -0.28151E+04 12976   0.119E+03
DAV:   4    -0.590438182186E+02   -0.93417E+03   -0.87111E+03 14472   0.784E+02
DAV:   5    -0.350593199592E+03   -0.29155E+03   -0.27132E+03 14936   0.604E+02
DAV:   6    -0.442232829251E+03   -0.91640E+02   -0.87721E+02 15344   0.384E+02    0.573E+01
DAV:   7    -0.358611785647E+03    0.83621E+02   -0.30863E+02 15152   0.255E+02    0.371E+01
DAV:   8    -0.359026376413E+03   -0.41459E+00   -0.98697E+01 15360   0.147E+02    0.259E+01
DAV:   9    -0.360684683467E+03   -0.16583E+01   -0.64353E+01 15360   0.133E+02    0.150E+01
DAV:  10    -0.362174675263E+03   -0.14900E+01   -0.24723E+01 15088   0.106E+02    0.125E+01
DAV:  11    -0.363112399637E+03   -0.93772E+00   -0.64703E+00 15104   0.344E+01    0.398E+00
DAV:  12    -0.363221505154E+03   -0.10911E+00   -0.28270E+00 14976   0.251E+01    0.439E+00
DAV:  13    -0.363321603689E+03   -0.10010E+00   -0.99211E-01 15360   0.126E+01    0.441E+00
DAV:  14    -0.363325269458E+03   -0.36658E-02   -0.32405E-01 15360   0.645E+00    0.266E+00
DAV:  15    -0.363327659899E+03   -0.23904E-02   -0.25076E-01 14976   0.702E+00    0.126E+00
DAV:  16    -0.363338361881E+03   -0.10702E-01   -0.10400E-01 15336   0.392E+00    0.774E-01
DAV:  17    -0.363336534718E+03    0.18272E-02   -0.28749E-02 15048   0.211E+00    0.600E-01
DAV:  18    -0.363333970207E+03    0.25645E-02   -0.32720E-02 15024   0.223E+00    0.305E-01
DAV:  19    -0.363334928526E+03   -0.95832E-03   -0.95849E-03 14440   0.133E+00    0.102E-01
DAV:  20    -0.363335263551E+03   -0.33502E-03   -0.31837E-03 14976   0.708E-01    0.131E-01
DAV:  21    -0.363335447323E+03   -0.18377E-03   -0.13686E-03 13616   0.436E-01    0.849E-02
DAV:  22    -0.363335472373E+03   -0.25049E-04   -0.62808E-04 12176   0.260E-01    0.801E-02
DAV:  23    -0.363335483715E+03   -0.11343E-04   -0.27133E-04  7960   0.214E-01    0.252E-02
DAV:  24    -0.363335508529E+03   -0.24814E-04   -0.17084E-04  9264   0.109E-01    0.110E-02
DAV:  25    -0.363335525666E+03   -0.17137E-04   -0.66216E-05  6968   0.940E-02    0.642E-03
DAV:  26    -0.363335526169E+03   -0.50274E-06   -0.33612E-05  6696   0.628E-02
   1 F= -.36333553E+03 E0= -.36333553E+03  d E =-.173649E-64  mag=     0.0000
```

This is critic2's table, with the atoms in order of atomic number. Volumes are in bohr³, each of 0.14818 Å³. The last column has the valence electrons in each basin, and the columns cp, ncp and mult, which label the sites, aren't used. Nor are Pop and Lap, the sums of the whole density and its Laplacian, which the cusps spoil.

```
* Integrated atomic properties
# Integrable properties 1 to 4
# Id   cp   ncp   Name  Z   mult     Volume            Pop             Lap          electrons
  1    1    1      O    8   --   9.18111261E+01  9.34160025E+00 -2.45888476E+00  7.36888430E+00
  2    2    2      O    8   --   8.59246519E+01  9.42119982E+00  1.11945102E+00  7.35061637E+00
  3    3    3      O    8   --   8.79872692E+01  9.29646702E+00  5.10480706E-02  7.32397452E+00
  4    4    4      O    8   --   9.75764664E+01  9.39743457E+00 -3.34509309E-02  7.36136287E+00
  5    5    5      O    8   --   9.85815611E+01  9.48120859E+00 -5.24944517E-01  7.33529943E+00
  6    6    1      O    8   --   9.15344066E+01  9.34334663E+00 -1.64869063E-01  7.36762612E+00
  7    7    6      O    8   --   8.16525436E+01  9.36443591E+00  1.47545759E-01  7.33571594E+00
  8    8    3      O    8   --   8.80778338E+01  9.30609408E+00 -2.55350722E-01  7.32506994E+00
  9    9    4      O    8   --   9.79540086E+01  9.35656557E+00  1.46662411E-01  7.36286375E+00
  10   10   2      O    8   --   8.56671881E+01  9.37790119E+00 -2.46581244E-02  7.34915270E+00
  11   11   7      O    8   --   9.71395265E+01  9.39045589E+00  5.47089875E-02  7.35400185E+00
  12   12   7      O    8   --   9.75139171E+01  9.35663458E+00 -2.56201861E-01  7.35408930E+00
  13   13   8      O    8   --   9.84564377E+01  9.34007648E+00  7.95438435E-02  7.35311947E+00
  14   14   8      O    8   --   9.86536123E+01  9.34900365E+00  2.46110128E-01  7.35955624E+00
  15   15   9      O    8   --   8.77626479E+01  9.32547622E+00  8.61426237E-01  7.33563084E+00
  16   16   10     O    8   --   8.79249402E+01  9.31908293E+00 -2.41689772E-02  7.34260383E+00
  17   17   10     O    8   --   8.78215841E+01  9.31405492E+00 -1.74782798E-01  7.33904531E+00
  18   18   9      O    8   --   8.77924295E+01  9.33698620E+00  1.74350297E-01  7.33500515E+00
  19   19   11     S    16  --   7.36479757E+01  1.37878409E+01 -9.07042316E-01  3.52721232E+00
  20   20   11     S    16  --   7.37264183E+01  1.34677737E+01  6.38499193E-02  3.52812511E+00
  21   21   12     Mn   25  --   7.77600622E+01  2.91932934E+01  1.46641552E+00  1.34661617E+01
  22   22   13     Mn   25  --   6.90999359E+01  2.28197168E+01 -2.22325366E-02  1.34243552E+01
  23   23   13     Mn   25  --   6.92579910E+01  2.26429586E+01 -1.46417677E-01  1.34250689E+01
  24   24   12     Mn   25  --   7.79261631E+01  2.50999864E+01  6.05550719E-01  1.34676374E+01
  25   25   14     Mn   25  --   6.87630736E+01  2.36979393E+01 -4.19118157E-02  1.34621278E+01
  26   26   14     Mn   25  --   6.87434901E+01  2.31354252E+01 -4.73538605E-01  1.34619251E+01
  27   27   15     Sn   50  --   6.80193017E+01  4.60049338E+01 -1.16491162E-01  1.14892487E+01
  28   28   16     Sn   50  --   6.94720805E+01  4.60214135E+01 -4.22073872E-02  1.15037126E+01
  29   29   16     Sn   50  --   6.91912054E+01  5.48487594E+01  4.46447469E-01  1.15017093E+01
  30   30   15     Sn   50  --   6.79895792E+01  4.60314106E+01  2.04042876E-01  1.14890970E+01
------------------------------------------------------------------------------------------------
  Sum                            2.50342943E+03  5.35169476E+02 -7.92474419E-12  2.65999999E+02
```

critic2 took 5.3 s, reading the grids included, with 16 threads (Intel(R) Xeon(R) Processor @ 2.80GHz).

The basins hold 266.000 of the cell's 266 valence electrons, and fill 370.97 of its 370.97 Å³. An atom's charge is the valence count that the calculation gives it, less the electrons N in its basin. Its radius is that of a sphere of the basin's volume.

The moments are sums of VASP's spin density in soft-edged spheres round the atoms, as large as can be without overlapping (radii Mn 0.93 Å). They miss the spin between the spheres, so they can lie below VASP's projected moments.

| Site | Atoms | Fractional position | Valence | N | Charge (e) | Volume (Å³) | Radius (Å) | Moment in a sphere (μB) |
| --- | --- | --- | --- | --- | --- | --- | --- | --- |
| Mn1 | 2 | 0.733 0.513 0.621 | 15 | 13.467 | +1.533 | 11.54 | 1.40 | +4.12, -4.12 |
| Mn2 | 2 | 0.258 0.817 0.025 | 15 | 13.425 | +1.575 | 10.25 | 1.35 | -4.15, +4.15 |
| Mn3 | 2 | 0.799 0.815 0.427 | 15 | 13.462 | +1.538 | 10.19 | 1.34 | +4.14, -4.14 |
| Sn1 | 2 | 0.935 0.135 0.179 | 14 | 11.489 | +2.511 | 10.08 | 1.34 | 0.00, 0.00 |
| Sn2 | 2 | 0.449 0.159 0.365 | 14 | 11.503 | +2.497 | 10.27 | 1.35 | 0.00, 0.00 |
| S | 2 | 0.047 0.397 0.895 | 6 | 3.528 | +2.472 | 10.92 | 1.38 | 0.00, 0.00 |
| O1 | 2 | 0.563 0.711 0.630 | 6 | 7.368 | -1.368 | 13.58 | 1.48 | +0.04, -0.04 |
| O2 | 2 | 0.032 0.980 0.654 | 6 | 7.350 | -1.350 | 12.71 | 1.45 | 0.00, 0.00 |
| O3 | 2 | 0.539 0.031 0.163 | 6 | 7.325 | -1.325 | 13.05 | 1.46 | 0.00, 0.00 |
| O4 | 2 | 0.380 0.342 0.519 | 6 | 7.362 | -1.362 | 14.49 | 1.51 | -0.03, +0.03 |
| O5 | 1 | 0.545 0.000 0.500 | 6 | 7.335 | -1.335 | 14.61 | 1.52 | 0.00 |
| O6 | 1 | 0.048 0.000 0.000 | 6 | 7.336 | -1.336 | 12.10 | 1.42 | 0.00 |
| O7 | 2 | 0.514 0.652 0.254 | 6 | 7.354 | -1.354 | 14.42 | 1.51 | -0.01, +0.01 |
| O8 | 2 | 0.939 0.688 0.149 | 6 | 7.356 | -1.356 | 14.60 | 1.52 | -0.02, +0.02 |
| O9 | 2 | 0.028 0.713 0.799 | 6 | 7.335 | -1.335 | 13.01 | 1.46 | -0.01, +0.01 |
| O10 | 2 | 0.572 0.711 0.989 | 6 | 7.341 | -1.341 | 13.02 | 1.46 | -0.01, +0.01 |

For an error bar the charges were found again in r²SCAN+U with lighter settings: 500 eV, a 2×2×1 mesh, a grid of 80×120×120 points and no rVV10.

```
* Integrated atomic properties
# Integrable properties 1 to 4
# Id   cp   ncp   Name  Z   mult     Volume            Pop             Lap          electrons
  1    1    1      O    8   --   9.19486297E+01  9.33563013E+00 -2.88887917E+00  7.37281915E+00
  2    2    2      O    8   --   8.58393842E+01  9.29771492E+00  3.50160050E+00  7.35388864E+00
  3    3    3      O    8   --   8.78004031E+01  9.28739128E+00 -1.30181914E-01  7.32579844E+00
  4    4    4      O    8   --   9.75764282E+01  9.33999677E+00 -4.46673156E-01  7.36281202E+00
  5    5    5      O    8   --   9.87235704E+01  9.37465152E+00 -1.51607630E+00  7.34019279E+00
  6    6    1      O    8   --   9.17137593E+01  9.32969928E+00 -5.98378692E-01  7.37165837E+00
  7    7    6      O    8   --   8.16739011E+01  9.49821502E+00  1.66137396E-01  7.33965723E+00
  8    8    3      O    8   --   8.78880131E+01  9.27706222E+00  2.97434856E-01  7.32665187E+00
  9    9    4      O    8   --   9.78867656E+01  9.38993179E+00 -5.95862451E-01  7.36406976E+00
  10   10   2      O    8   --   8.56156500E+01  9.30633870E+00 -4.69261960E-01  7.35250553E+00
  11   11   7      O    8   --   9.69034513E+01  9.31986571E+00 -2.03443262E-01  7.34986337E+00
  12   12   7      O    8   --   9.72058901E+01  9.31999733E+00 -2.87316986E-02  7.34974476E+00
  13   13   8      O    8   --   9.86530225E+01  9.35556276E+00  2.70809320E-01  7.35267331E+00
  14   14   8      O    8   --   9.87726929E+01  9.37483007E+00 -2.63449279E-01  7.35767374E+00
  15   15   9      O    8   --   8.75396711E+01  9.32052521E+00  1.05772578E+00  7.33512998E+00
  16   16   10     O    8   --   8.77953845E+01  9.30133924E+00  8.89611262E-02  7.33862345E+00
  17   17   10     O    8   --   8.76706204E+01  9.31256046E+00 -8.15583902E-01  7.33592743E+00
  18   18   9      O    8   --   8.75606125E+01  9.33956945E+00 -9.11890747E-01  7.33452309E+00
  19   19   11     S    16  --   7.37100586E+01  1.31263981E+01  5.02341596E-01  3.53722859E+00
  20   20   11     S    16  --   7.37815246E+01  1.31574628E+01 -6.07062091E-03  3.53802356E+00
  21   21   12     Mn   25  --   7.78582667E+01  2.22636529E+01 -3.06772526E-01  1.34638583E+01
  22   22   13     Mn   25  --   6.93075930E+01  2.38092473E+01 -1.31872753E-01  1.34213615E+01
  23   23   13     Mn   25  --   6.94392148E+01  2.57377602E+01  4.67789948E-01  1.34219722E+01
  24   24   12     Mn   25  --   7.79905892E+01  2.21647098E+01  1.63342619E-01  1.34649493E+01
  25   25   14     Mn   25  --   6.85055399E+01  2.36754596E+01  1.10026408E+00  1.34563594E+01
  26   26   14     Mn   25  --   6.84802638E+01  2.28068306E+01  8.19183796E-01  1.34561515E+01
  27   27   15     Sn   50  --   6.81055222E+01  4.55460687E+01  4.03470353E-02  1.14863065E+01
  28   28   16     Sn   50  --   6.98319282E+01  5.91941408E+01  3.04136644E+00  1.15026346E+01
  29   29   16     Sn   50  --   6.95803358E+01  4.92275697E+01 -1.08156878E+00  1.15008086E+01
  30   30   15     Sn   50  --   6.80707407E+01  4.56782997E+01 -1.12260728E+00  1.14861290E+01
------------------------------------------------------------------------------------------------
  Sum                            2.50342943E+03  5.34468482E+02 -3.21520588E-13  2.65999996E+02
```

critic2 took 5.0 s, reading the grids included, with 16 threads (AMD EPYC).

Then they were found with those settings in the hybrid HSE06, with no U.

```
       N       E                     dE             d eps       ncg     rms          rms(c)
DAV:   1    -0.288699226929E+03   -0.28870E+03   -0.37544E+00  2992   0.225E+01    0.129E+00
DAV:   2    -0.288759584532E+03   -0.60358E-01   -0.45408E-01  3456   0.654E+00    0.848E-01
DAV:   3    -0.288763092465E+03   -0.35079E-02   -0.67377E-02  3456   0.322E+00    0.626E-01
DAV:   4    -0.288764308966E+03   -0.12165E-02   -0.23111E-02  2736   0.177E+00    0.431E-01
DAV:   5    -0.288764979827E+03   -0.67086E-03   -0.75668E-03  2240   0.112E+00    0.317E-01
DAV:   6    -0.288765115482E+03   -0.13565E-03   -0.20930E-03  1440   0.747E-01    0.238E-01
DAV:   7    -0.288765144330E+03   -0.28848E-04   -0.98593E-04  1152   0.499E-01    0.179E-01
DAV:   8    -0.288765164024E+03   -0.19695E-04   -0.66750E-04  1152   0.507E-01    0.134E-01
DAV:   9    -0.288765188515E+03   -0.24491E-04   -0.52760E-04  1152   0.398E-01    0.102E-01
DAV:  10    -0.288765218443E+03   -0.29928E-04   -0.43275E-04  1152   0.419E-01    0.772E-02
DAV:  11    -0.288765251602E+03   -0.33159E-04   -0.38700E-04  1152   0.358E-01    0.594E-02
DAV:  12    -0.288765285659E+03   -0.34057E-04   -0.34142E-04  1152   0.374E-01    0.457E-02
DAV:  13    -0.288765319748E+03   -0.34089E-04   -0.31914E-04  1152   0.320E-01    0.358E-02
DAV:  14    -0.288765352036E+03   -0.32288E-04   -0.28598E-04  1152   0.342E-01
   1 F= -.28876535E+03 E0= -.28876535E+03  d E =-.484581E-57  mag=     0.0000
```

```
* Integrated atomic properties
# Integrable properties 1 to 4
# Id   cp   ncp   Name  Z   mult     Volume            Pop             Lap          electrons
  1    1    1      O    8   --   9.21062287E+01  9.34348506E+00 -2.77564880E+00  7.38038665E+00
  2    2    2      O    8   --   8.59174343E+01  9.30374484E+00  3.62731308E+00  7.35952754E+00
  3    3    3      O    8   --   8.78925201E+01  9.29361332E+00 -1.08210704E-01  7.33175108E+00
  4    4    4      O    8   --   9.76502719E+01  9.34686328E+00 -3.08305686E-01  7.36972818E+00
  5    5    5      O    8   --   9.88625103E+01  9.38223051E+00 -1.59444350E+00  7.34746651E+00
  6    6    1      O    8   --   9.18735053E+01  9.33767371E+00 -5.35567676E-01  7.37934003E+00
  7    7    6      O    8   --   8.17362351E+01  9.50367173E+00  1.67807724E-01  7.34487626E+00
  8    8    3      O    8   --   8.79767566E+01  9.28328032E+00  3.34455954E-01  7.33259479E+00
  9    9    4      O    8   --   9.79677056E+01  9.39673641E+00 -5.62460584E-01  7.37094887E+00
  10   10   2      O    8   --   8.56999549E+01  9.31245636E+00 -5.16503568E-01  7.35823385E+00
  11   11   7      O    8   --   9.71927693E+01  9.32942011E+00 -2.09561568E-01  7.35960917E+00
  12   12   7      O    8   --   9.75070326E+01  9.32948201E+00 -2.90783127E-02  7.35942166E+00
  13   13   8      O    8   --   9.90822203E+01  9.36658968E+00  1.78817602E-01  7.36397015E+00
  14   14   8      O    8   --   9.91870736E+01  9.38569091E+00 -2.17913731E-01  7.36881351E+00
  15   15   9      O    8   --   8.77340072E+01  9.32963185E+00  1.11641079E+00  7.34401247E+00
  16   16   10     O    8   --   8.81120986E+01  9.31247406E+00  1.05241197E-01  7.34974528E+00
  17   17   10     O    8   --   8.79615201E+01  9.32352050E+00 -6.70003150E-01  7.34688040E+00
  18   18   9      O    8   --   8.77640415E+01  9.34877705E+00 -9.47746059E-01  7.34351478E+00
  19   19   11     S    16  --   7.29729515E+01  1.30993651E+01  5.45512009E-01  3.51087706E+00
  20   20   11     S    16  --   7.30303958E+01  1.31301166E+01 -1.61629784E-01  3.51135932E+00
  21   21   12     Mn   25  --   7.76842567E+01  2.22566178E+01 -3.03239719E-01  1.34567868E+01
  22   22   13     Mn   25  --   6.92700058E+01  2.38055838E+01 -1.21274186E-01  1.34177163E+01
  23   23   13     Mn   25  --   6.94125884E+01  2.57342098E+01  4.64084938E-01  1.34184092E+01
  24   24   12     Mn   25  --   7.78129188E+01  2.21576074E+01  6.34043861E-02  1.34578197E+01
  25   25   14     Mn   25  --   6.84683681E+01  2.36700856E+01  1.08286488E+00  1.34508618E+01
  26   26   14     Mn   25  --   6.84370275E+01  2.28014237E+01  7.98068866E-01  1.34506401E+01
  27   27   15     Sn   50  --   6.77480608E+01  4.55310104E+01 -7.98252180E-03  1.14714297E+01
  28   28   16     Sn   50  --   6.94519024E+01  5.91781307E+01  3.10602775E+00  1.14867815E+01
  29   29   16     Sn   50  --   6.91986620E+01  4.92118521E+01 -1.33063986E+00  1.14851309E+01
  30   30   15     Sn   50  --   6.77184039E+01  4.56633724E+01 -1.18979977E+00  1.14713626E+01
------------------------------------------------------------------------------------------------
  Sum                            2.50342943E+03  5.34468717E+02 -1.16868737E-11  2.65999996E+02
```

The error bar is the root of the sum of the squares of the two changes in each element's mean. It covers the settings and the choice between these two functionals, and not the choice of how to divide space.

| Element | First run (e) | Lighter settings (e) | HSE06 (e) | ± |
| --- | --- | --- | --- | --- |
| Mn | +1.549 | +1.553 | +1.558 | 0.007 |
| Sn | +2.504 | +2.506 | +2.521 | 0.015 |
| S | +2.472 | +2.462 | +2.489 | 0.028 |
| O | -1.347 | -1.348 | -1.356 | 0.008 |

Hirshfeld's rule divides space otherwise. It shares the density at each point among the atoms in proportion to their free, neutral densities, and usually gives smaller charges. Here it was applied to the smooth valence density of the first run.

```
* Integrated atomic properties
# Integrable properties 1 to 4
# Id   cp   ncp   Name  Z   mult     Volume            Pop             Lap          electrons
  1    1    1      O    8   --   5.27828201E+01  8.29601753E+00 -2.64976529E+00  6.32119797E+00
  2    2    2      O    8   --   5.08865940E+01  8.39022660E+00 -2.62225786E+00  6.31701525E+00
  3    3    3      O    8   --   5.24482921E+01  8.29117648E+00 -2.58437026E+00  6.31532956E+00
  4    4    4      O    8   --   5.52462155E+01  8.37343690E+00 -2.54295805E+00  6.33795294E+00
  5    5    5      O    8   --   5.57430021E+01  8.48118364E+00 -2.58050905E+00  6.33156056E+00
  6    6    1      O    8   --   5.27828465E+01  8.29903087E+00 -2.65409552E+00  6.32119590E+00
  7    7    6      O    8   --   4.96156812E+01  8.34349825E+00 -2.63066353E+00  6.31102756E+00
  8    8    3      O    8   --   5.24482928E+01  8.29969795E+00 -2.58299686E+00  6.31533138E+00
  9    9    4      O    8   --   5.52462201E+01  8.33105845E+00 -2.53934044E+00  6.33795118E+00
  10   10   2      O    8   --   5.08865957E+01  8.34841911E+00 -2.62162587E+00  6.31702803E+00
  11   11   7      O    8   --   5.69279694E+01  8.25482692E+00 -2.60072454E+00  6.21389302E+00
  12   12   7      O    8   --   5.69280145E+01  8.22092594E+00 -2.59621051E+00  6.21389098E+00
  13   13   8      O    8   --   6.08241344E+01  8.21509609E+00 -2.43834130E+00  6.22169802E+00
  14   14   8      O    8   --   6.08241943E+01  8.21751453E+00 -2.43945461E+00  6.22168463E+00
  15   15   9      O    8   --   5.38157901E+01  8.33740344E+00 -2.52667894E+00  6.34467689E+00
  16   16   10     O    8   --   5.43782152E+01  8.21165270E+00 -2.63896033E+00  6.22856119E+00
  17   17   10     O    8   --   5.43782166E+01  8.21016680E+00 -2.63907559E+00  6.22855361E+00
  18   18   9      O    8   --   5.38157862E+01  8.34955164E+00 -2.52992299E+00  6.34468213E+00
  19   19   11     S    16  --   1.11941127E+02  1.58404164E+01  3.73879472E+00  5.60329612E+00
  20   20   11     S    16  --   1.11941023E+02  1.55193758E+01  3.73895758E+00  5.60328967E+00
  21   21   12     Mn   25  --   1.37805866E+02  3.03686504E+01  3.12824703E+00  1.46326638E+01
  22   22   13     Mn   25  --   1.26696452E+02  2.40687540E+01  3.51792518E+00  1.46625222E+01
  23   23   13     Mn   25  --   1.26696345E+02  2.38913115E+01  3.51854854E+00  1.46625502E+01
  24   24   12     Mn   25  --   1.37806001E+02  2.62738981E+01  3.15473074E+00  1.46326944E+01
  25   25   14     Mn   25  --   1.21756081E+02  2.49132109E+01  3.30661056E+00  1.46667519E+01
  26   26   14     Mn   25  --   1.21756126E+02  2.43508971E+01  3.30759337E+00  1.46667489E+01
  27   27   15     Sn   50  --   1.29009029E+02  4.79009493E+01  4.79218493E+00  1.34046613E+01
  28   28   16     Sn   50  --   1.34516722E+02  4.79070660E+01  4.71694718E+00  1.34084626E+01
  29   29   16     Sn   50  --   1.34516833E+02  5.67364619E+01  4.69871796E+00  1.34084713E+01
  30   30   15     Sn   50  --   1.29008942E+02  4.79276010E+01  4.79869373E+00  1.34046560E+01
------------------------------------------------------------------------------------------------
  Sum                            2.50342943E+03  5.35169476E+02 -9.72723235E-10  2.65999999E+02
```

critic2 took 19.1 s, reading the grids included, with 16 threads (Intel(R) Xeon(R) Processor @ 2.80GHz).

| Element | Valence | Mean N | Hirshfeld charge (e) | Bader charge (e) |
| --- | --- | --- | --- | --- |
| Mn | 15 | 14.654 | +0.346 | +1.549 |
| Sn | 14 | 13.407 | +0.593 | +2.504 |
| S | 6 | 5.603 | +0.397 | +2.472 |
| O | 6 | 6.291 | -0.291 | -1.347 |

The nominal charges are oxidation states that were assumed with the composition, and not calculated, so they need not be this structure's. Against them the mean Bader charges are Mn +1.55 for +4 (39%), Sn +2.50 for +4 (63%), S +2.47 for -2 (the opposite sign) and O -1.35 for -2 (67%).

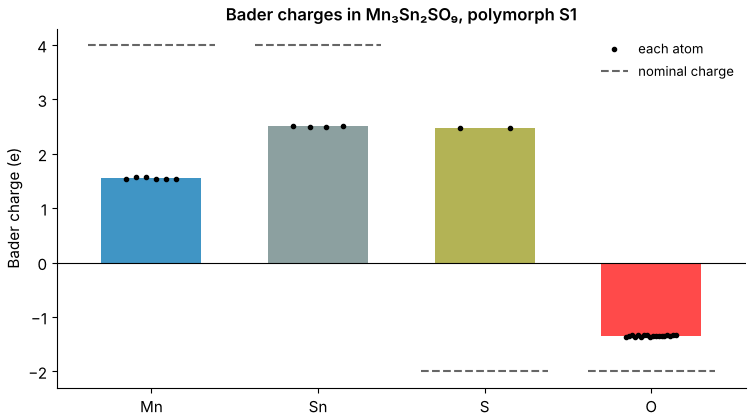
The Bader charge of each atom (dots) and each element's mean (bars), with the assumed nominal charges (dashed).

Neighbours are pairs with no third atom in the sphere that they span, and within 1.2 times either atom's nearest distance, with each distance scaled by the two covalent radii. A contact with under a fifth of the density of the densest one between the same elements is left out, as is one whose line dips twice. Along each pair's straight line the density of all electrons was interpolated, and its least value found. That lies close to the bond critical point of an unbent bond. It is low where closed shells touch, and higher where electrons are shared. Its place divides the distance into two radii.

| Pair | Distance (Å) | In the cell | Least density (e/Å³) | First radius (Å) | Second radius (Å) |
| --- | --- | --- | --- | --- | --- |
| S–O8 | 1.506 | 2 | 1.918 | 0.60 | 0.90 |
| S–O7 | 1.561 | 2 | 1.737 | 0.62 | 0.94 |
| S–O10 | 1.585 | 2 | 1.640 | 0.63 | 0.95 |
| Sn1–O3 | 2.018 | 2 | 0.757 | 1.03 | 0.99 |
| Sn1–O6 | 2.023 | 2 | 0.735 | 1.03 | 0.99 |
| Sn1–O9 | 2.026 | 2 | 0.751 | 1.03 | 0.99 |
| Sn2–O4 | 2.045 | 2 | 0.715 | 1.04 | 1.00 |
| Sn1–O2 | 2.048 | 2 | 0.702 | 1.04 | 1.00 |
| Sn2–O5 | 2.067 | 2 | 0.671 | 1.05 | 1.01 |
| Sn2–O2 | 2.072 | 2 | 0.661 | 1.06 | 1.02 |
| Sn2–O1 | 2.083 | 2 | 0.645 | 1.06 | 1.02 |
| Sn2–O3 | 2.091 | 2 | 0.640 | 1.07 | 1.02 |
| Sn1–O1 | 2.121 | 2 | 0.604 | 1.08 | 1.04 |
| Sn2–O9 | 2.147 | 2 | 0.573 | 1.09 | 1.05 |
| Sn1–O10 | 2.188 | 2 | 0.478 | 1.12 | 1.07 |
| Mn3–O2 | 2.044 | 2 | 0.514 | 1.00 | 1.04 |
| Mn2–O8 | 2.090 | 2 | 0.439 | 1.02 | 1.07 |
| Mn1–O4 | 2.100 | 2 | 0.462 | 1.03 | 1.07 |
| Mn1–O1 | 2.141 | 2 | 0.407 | 1.05 | 1.09 |
| Mn2–O10 | 2.142 | 2 | 0.397 | 1.05 | 1.09 |
| Mn1–O7 | 2.151 | 2 | 0.385 | 1.05 | 1.10 |
| Mn3–O7 | 2.159 | 2 | 0.390 | 1.06 | 1.10 |
| Mn2–O3 | 2.178 | 2 | 0.372 | 1.07 | 1.11 |
| Mn1–O4 | 2.181 | 2 | 0.389 | 1.07 | 1.11 |
| Mn3–O4 | 2.199 | 2 | 0.372 | 1.08 | 1.12 |
| Mn2–O6 | 2.215 | 2 | 0.352 | 1.09 | 1.13 |
| Mn2–O9 | 2.244 | 2 | 0.337 | 1.10 | 1.14 |
| Mn3–O1 | 2.270 | 2 | 0.319 | 1.11 | 1.16 |
| Mn1–O9 | 2.328 | 2 | 0.282 | 1.12 | 1.21 |
| Mn2–O3 | 2.360 | 2 | 0.263 | 1.13 | 1.23 |
| Mn3–O2 | 2.364 | 2 | 0.264 | 1.13 | 1.23 |
| Mn3–O5 | 2.411 | 2 | 0.232 | 1.18 | 1.23 |
| Mn2–Mn2 | 3.039 | 1 | 0.108 | 1.52 | 1.52 |
| Mn3–Mn3 | 3.079 | 1 | 0.108 | 1.54 | 1.54 |

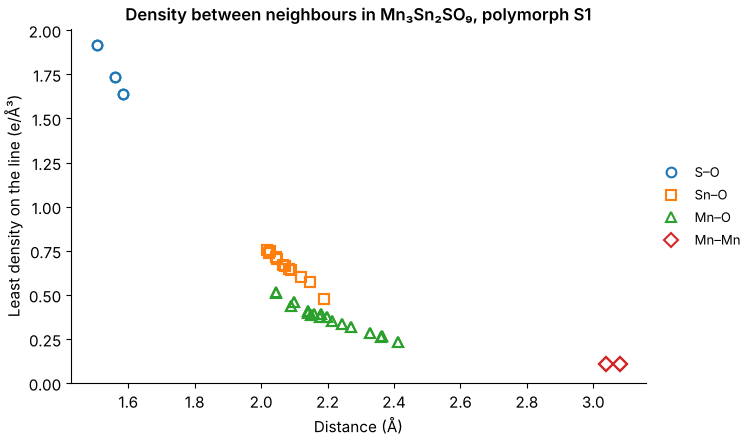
The least electron density on the straight line between each pair of neighbours, against their distance.

This is the density in e/Å³ along the densest contact of each pair of elements, against the share of the way from the first atom to the second.

| Share | S–O, 1.51 Å | Sn–O, 2.02 Å | Mn–O, 2.04 Å | Mn–Mn, 3.04 Å |
| --- | --- | --- | --- | --- |
| 0.15 | 46.9 | 33.5 | 21.5 | 10.1 |
| 0.20 | 16.8 | 22.1 | 13.6 | 3.49 |
| 0.25 | 6.1 | 12.3 | 7.07 | 1.18 |
| 0.30 | 2.87 | 5.89 | 3.39 | 0.451 |
| 0.35 | 2.05 | 2.79 | 1.64 | 0.219 |
| 0.40 | 1.92 | 1.45 | 0.876 | 0.142 |
| 0.45 | 1.98 | 0.919 | 0.577 | 0.115 |
| 0.50 | 2.12 | 0.762 | 0.514 | 0.108 |
| 0.55 | 2.37 | 0.804 | 0.599 | 0.115 |
| 0.60 | 2.74 | 1 | 0.822 | 0.142 |
| 0.65 | 3.26 | 1.38 | 1.23 | 0.219 |
| 0.70 | 3.98 | 2.01 | 1.9 | 0.451 |
| 0.75 | 4.86 | 2.98 | 2.96 | 1.18 |
| 0.80 | 5.92 | 4.38 | 4.51 | 3.49 |
| 0.85 | 8.64 | 6.14 | 6.48 | 10.1 |

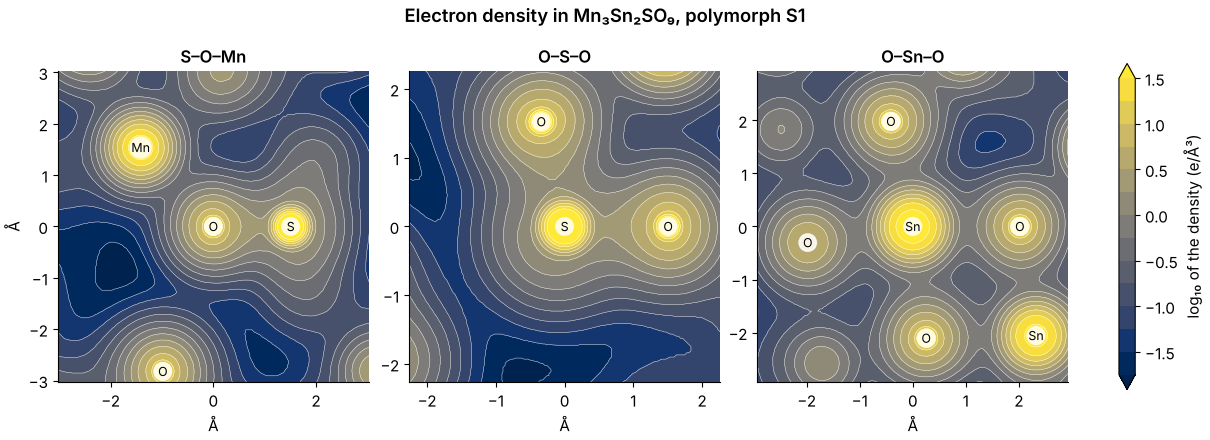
The density of all electrons in planes through S–O–Mn, O–S–O and O–Sn–O, with contours a quarter of a decade apart. Atoms within 0.35 Å of a plane are labelled.

The electron localisation function, ELF, is near 1 where electrons pair, 0.5 in a uniform gas, and near 0 between closed shells. It was found from the smooth valence orbitals, as the mean of the two spins', on a grid of 32×54×54 points, so it is only qualitative near a nucleus, and means nothing inside the cores. These are its values along the same lines.

| Share | S–O | Sn–O | Mn–O | Mn–Mn |
| --- | --- | --- | --- | --- |
| 0.25 | 0.41 | 0.04 | 0.71 | 0.38 |
| 0.30 | 0.59 | 0.10 | 0.59 | 0.15 |
| 0.35 | 0.72 | 0.18 | 0.37 | 0.08 |
| 0.40 | 0.79 | 0.24 | 0.17 | 0.06 |
| 0.45 | 0.81 | 0.26 | 0.10 | 0.06 |
| 0.50 | 0.82 | 0.31 | 0.19 | 0.06 |
| 0.55 | 0.83 | 0.43 | 0.40 | 0.06 |
| 0.60 | 0.81 | 0.63 | 0.65 | 0.06 |
| 0.65 | 0.79 | 0.78 | 0.81 | 0.08 |
| 0.70 | 0.72 | 0.81 | 0.85 | 0.15 |
| 0.75 | 0.63 | 0.80 | 0.85 | 0.38 |

| Pair | Mean ELF where the density is least |
| --- | --- |
| S–O | 0.80 |
| Sn–O | 0.29 |
| Mn–O | 0.14 |
| Mn–Mn | 0.06 |

Its maxima above 0.6 that lie over 0.45 Å from every nucleus mark bonding pairs, lone pairs, or the closed outer shell of an anion or a cation. One this close to a heavy atom can lie inside its core. In a void with almost no density the function is unreliable. Those over 0.5 Å beyond the nearest atom's covalent radius aren't listed. This is the highest beside each site.

| Nearest site | ELF | Fractional position | Distance (Å) | Next nearest | Its distance (Å) |
| --- | --- | --- | --- | --- | --- |
| S | 0.99 | 0.594 0.500 0.074 | 0.84 | O7 | 2.04 |
| O10 | 0.88 | 0.812 0.333 0.056 | 0.62 | S | 1.89 |
| O8 | 0.88 | 0.344 0.370 0.833 | 0.62 | S | 1.74 |
| O7 | 0.88 | 0.438 0.685 0.241 | 0.58 | S | 1.86 |
| O9 | 0.87 | 0.969 0.648 0.759 | 0.60 | Mn1 | 1.76 |
| O3 | 0.87 | 0.562 0.037 0.833 | 0.56 | Mn2 | 1.90 |
| O5 | 0.86 | 0.625 0.037 0.556 | 0.63 | Mn3 | 1.93 |
| O1 | 0.86 | 0.500 0.648 0.648 | 0.58 | Mn1 | 1.94 |
| O2 | 0.86 | 0.031 0.944 0.333 | 0.61 | Mn3 | 1.67 |
| O6 | 0.86 | 0.062 0.944 0.037 | 0.63 | Mn2 | 1.72 |
| O4 | 0.86 | 0.094 0.630 0.426 | 0.62 | Mn1 | 1.58 |
| Mn3 | 0.72 | 0.750 0.852 0.426 | 0.47 | O5 | 1.97 |
| Mn2 | 0.72 | 0.469 0.148 0.000 | 0.45 | O3 | 1.93 |
| Mn1 | 0.72 | 0.219 0.519 0.426 | 0.46 | O4 | 1.77 |

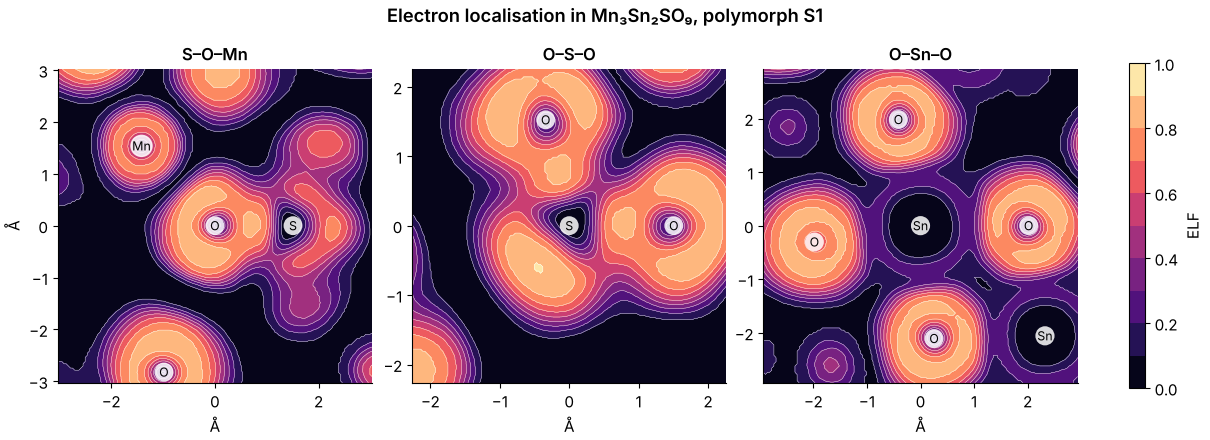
The electron localisation function of the valence electrons in planes through S–O–Mn, O–S–O and O–Sn–O. Atoms within 0.35 Å of a plane are labelled, and values inside their cores mean nothing. Any specks or ragged edges where the density is low are numerical noise.

VASP averages an electron's electrostatic energy in the smooth density over a small sphere round each nucleus. Between atoms of one element, a lower energy tends to bind the core electrons more tightly. It isn't a core level, which also feels exchange and correlation, and the true shape of the atom's own shells inside its sphere. So calculated core levels can split by more or less. These are VASP's values in eV, with the atoms in order of atomic number.

```
 average (electrostatic) potential at core
       1-118.4837       2-118.4022       3-118.5260       4-118.0134       5-118.2128
       6-118.4837       7-118.6894       8-118.5260       9-118.0134      10-118.4019
      11-119.6587      12-119.6587      13-119.3809      14-119.3810      15-118.0690
      16-119.7330      17-119.7331      18-118.0688      19-142.5989      20-142.5989
      21 -92.5725      22 -92.4879      23 -92.4873      24 -92.5721      25 -92.4042
      26 -92.4042      27 -80.5944      28 -80.3567      29 -80.3568      30 -80.5944
```

| Site | Energy at the core (eV) | Below the element's mean (eV) | Madelung potential of the Bader charges (V) | Of the nominal charges (V) |
| --- | --- | --- | --- | --- |
| Mn1 | -92.572 | +0.08 | -17.39 | -32.55 |
| Mn2 | -92.488 | 0.00 | -17.84 | -45.46 |
| Mn3 | -92.404 | -0.08 | -18.23 | -29.51 |
| Sn1 | -80.594 | +0.12 | -26.13 | -38.12 |
| Sn2 | -80.357 | -0.12 | -26.41 | -29.49 |
| S | -142.599 | 0.00 | -28.85 | -20.51 |
| O1 | -118.484 | -0.26 | +16.50 | +37.51 |
| O2 | -118.402 | -0.34 | +15.85 | +38.55 |
| O3 | -118.526 | -0.22 | +15.54 | +30.46 |
| O4 | -118.013 | -0.73 | +15.03 | +37.91 |
| O5 | -118.213 | -0.53 | +14.68 | +38.42 |
| O6 | -118.689 | -0.06 | +16.28 | +27.45 |
| O7 | -119.659 | +0.91 | +17.19 | +6.58 |
| O8 | -119.381 | +0.63 | +17.44 | -2.63 |
| O9 | -118.069 | -0.68 | +16.88 | +24.71 |
| O10 | -119.733 | +0.99 | +18.81 | -0.61 |

The Madelung potentials are Ewald sums over point charges at the other nuclei. A higher one binds electrons more tightly, but it leaves out the atom's own charge and the shapes of its neighbours, so it need not follow small shifts. Their energy, E = ½ Σ qV, is -16.20 eV per atom with the Bader charges and -35.68 with the nominal ones.

## Elastic constants of Mn3Sn2SO9, polymorph S1

The elastic tensor says how hard the crystal is to deform in each way, and so whether it is mechanically stable, how stiff a polycrystal or a film of it would be, and how fast sound travels in it. It is found here by straining the cell a little, relaxing the atoms and reading the stress.

### The set-up

The calculations are in VASP, with the projector augmented-wave method, plane waves up to 600 eV and r²SCAN+rVV10 with a Hubbard U of 1.7 eV on Mn's d shell (fitted to HSE06's moment). The cell has 30 atoms, and its k-mesh is 4×3×2, centred on Γ. There is no spin–orbit coupling. Every distorted cell keeps that mesh and the same Fourier grids, of which the finer is 108×180×180, so that the errors of the grids cancel between cells. VASP calculates one fixed geometry at a time, which is called a point, and a quasi-Newton optimiser outside it moves the atoms between points, with a first guess at the curvatures that it corrects as it goes. The U comes from a separate calculation on this compound, and is held fixed as the cell is strained. No error bar here covers its uncertainty. The spins are in the lowest collinear order that was found for this structure. The cell's moment is 0.00 μB, and the moments within the atoms' spheres are -4.13, 4.16, -4.16, 4.13, -4.15, 4.15 μB on Mn.

The U and these settings move the minimum a little, so the cell was relaxed again, from where an earlier relaxation had ended, and then the atoms alone. The points' volumes were 370.97, 371.80, 371.80, 371.80, 371.80, 371.80, 371.80 and 371.80 Å³. A soft crystal's stress depends strongly on where its atoms sit, so the limit on forces is 3 meV/Å, or 6 after eight points. VASP's input for the last of these points was:

```
ENCUT = 600
PREC = Normal
LASPH = True
GGA_COMPAT = False
LMAXMIX = 6
LREAL = False
ISIF = 2
ALGO = Normal
EDIFF = 1.5e-06
NELM = 100
NELMIN = 14
NBANDS = 160
ISMEAR = 0
SIGMA = 0.03
NGXF = 108
NGYF = 180
NGZF = 180
NGX = 36
NGY = 54
NGZ = 54
AMIX = 0.2
AMIX_MAG = 0.6
BMIX_MAG = 0.3
AMIN = 0.03
ISPIN = 2
MAGMOM = 0.0 0.0 0.0 0.0 0.0 0.0 0.0 0.0 0.0 0.0 0.0 0.0 0.0 0.0 0.0 0.0 0.0 0.0 0.0 0.0 -4.404 4.417 -4.417 4.404 -4.409 4.409 0.0 0.0 0.0 0.0
LDAU = True
LDAUTYPE = 2
LDAUL = -1 -1 2 -1
LDAUU = 0.0 0.0 1.7 0.0
LDAUJ = 0 0 0 0
METAGGA = R2SCAN
LUSE_VDW = True
IVDW_NL = 2
BPARAM = 11.95
CPARAM = 0.0093
```

At the first point the electrons settled in these cycles, whose columns are the step, the energy in eV, its change, the change of the band energy, the number of evaluations, and the residuals of the orbitals and of the density:

```
DAV:   1     0.900624737738E+04    0.90062E+04   -0.85015E+04 16256   0.951E+03
DAV:   2     0.382298016246E+04   -0.51833E+04   -0.45842E+04 13088   0.267E+03
DAV:   3     0.873399796437E+03   -0.29496E+04   -0.28158E+04 14936   0.119E+03
DAV:   4    -0.613449945407E+02   -0.93474E+03   -0.87090E+03 16880   0.784E+02
DAV:   5    -0.352048322123E+03   -0.29070E+03   -0.27041E+03 17424   0.605E+02
DAV:   6    -0.442785171464E+03   -0.90737E+02   -0.87023E+02 17920   0.382E+02    0.571E+01
DAV:   7    -0.358842372177E+03    0.83943E+02   -0.30278E+02 17656   0.255E+02    0.370E+01
DAV:   8    -0.358967882104E+03   -0.12551E+00   -0.99280E+01 17920   0.147E+02    0.257E+01
DAV:   9    -0.360722752508E+03   -0.17549E+01   -0.63572E+01 17920   0.130E+02    0.150E+01
DAV:  10    -0.362192706839E+03   -0.14700E+01   -0.24371E+01 17488   0.107E+02    0.122E+01
DAV:  11    -0.363112026362E+03   -0.91932E+00   -0.63819E+00 17688   0.349E+01    0.386E+00
DAV:  12    -0.363223238586E+03   -0.11121E+00   -0.28977E+00 17472   0.254E+01    0.435E+00
DAV:  13    -0.363325439640E+03   -0.10220E+00   -0.10034E+00 17920   0.126E+01    0.445E+00
DAV:  14    -0.363329919452E+03   -0.44798E-02   -0.31790E-01 17920   0.633E+00    0.288E+00
DAV:  15    -0.363327699195E+03    0.22203E-02   -0.27525E-01 17472   0.761E+00    0.124E+00
DAV:  16    -0.363341337460E+03   -0.13638E-01   -0.12173E-01 17904   0.406E+00    0.915E-01
DAV:  17    -0.363336133188E+03    0.52043E-02   -0.33391E-02 17320   0.306E+00    0.683E-01
DAV:  18    -0.363334417041E+03    0.17161E-02   -0.34058E-02 17888   0.172E+00    0.204E-01
DAV:  19    -0.363335197446E+03   -0.78040E-03   -0.84516E-03 16264   0.135E+00    0.212E-01
DAV:  20    -0.363335653362E+03   -0.45592E-03   -0.34812E-03 16728   0.801E-01    0.105E-01
DAV:  21    -0.363335840981E+03   -0.18762E-03   -0.15169E-03 17584   0.576E-01    0.115E-01
DAV:  22    -0.363335905386E+03   -0.64405E-04   -0.73709E-04 16464   0.277E-01    0.771E-02
DAV:  23    -0.363335916270E+03   -0.10884E-04   -0.35041E-04 16112   0.223E-01    0.412E-02
DAV:  24    -0.363335952474E+03   -0.36204E-04   -0.18057E-04 15416   0.120E-01    0.123E-02
DAV:  25    -0.363335983164E+03   -0.30690E-04   -0.74328E-05 10528   0.838E-02    0.575E-03
DAV:  26    -0.363335988281E+03   -0.51169E-05   -0.36462E-05  9336   0.571E-02    0.127E-02
DAV:  27    -0.363335989647E+03   -0.13658E-05   -0.18251E-05  8576   0.370E-02    0.979E-03
DAV:  28    -0.363335992246E+03   -0.25996E-05   -0.86925E-06  7896   0.311E-02    0.646E-03
DAV:  29    -0.363335994837E+03   -0.25908E-05   -0.46581E-06  7712   0.209E-02    0.132E-03
DAV:  30    -0.363335995141E+03   -0.30362E-06   -0.23653E-06  7376   0.228E-02
```

For each point the next listing has VASP's last cycle, its energy in eV and its stress, and then the largest force. The stress is in kbar, in the order xx, yy, zz, xy, yz, zx, and is positive in compression. Below, stresses are multiplied by −0.1, to be in GPa and positive in tension, and are put in the order xx, yy, zz, yz, xz, xy.

```
point 1
DAV:  30    -0.363335995141E+03   -0.30362E-06   -0.23653E-06  7376   0.228E-02
   1 F= -.36333600E+03 E0= -.36333600E+03  d E =-.213570E-20  mag=     0.0000
  in kB      -3.61324    -5.25899    -4.79274    -0.00000    -0.00000    -1.08072
  largest force 110.2 meV/Å
point 2
DAV:  13    -0.363342057411E+03   -0.52931E-06   -0.61209E-06  9440   0.335E-02
   1 F= -.36334206E+03 E0= -.36334206E+03  d E =-.114847E-44  mag=     0.0000
  in kB      -7.54304    -7.56176    -7.64352    -0.00000    -0.00000    -0.22370
  largest force 12.7 meV/Å
point 3
DAV:   5    -0.363342055651E+03   -0.26644E-06   -0.61697E-07  7168   0.117E-02
   1 F= -.36334206E+03 E0= -.36334206E+03  d E =-.149432E-34  mag=     0.0000
  in kB      -7.60743    -7.62255    -7.70635     0.00000     0.00000    -0.23812
  largest force 13.0 meV/Å
point 4
DAV:   9    -0.363342105794E+03   -0.36915E-06   -0.22618E-06  8496   0.221E-02
   1 F= -.36334211E+03 E0= -.36334211E+03  d E =-.454147E-25  mag=     0.0000
  in kB      -7.60134    -7.46357    -7.76806     0.00000     0.00000    -0.28722
  largest force 5.3 meV/Å
point 5
DAV:  10    -0.363342102415E+03   -0.94148E-06   -0.10095E-06  7040   0.183E-02
   1 F= -.36334210E+03 E0= -.36334210E+03  d E =-.769194E-21  mag=     0.0000
  in kB      -7.63794    -7.43735    -7.59967     0.00000     0.00000    -0.16210
  largest force 7.9 meV/Å
point 6
DAV:   9    -0.363342113169E+03    0.83048E-06   -0.10056E-06  6944   0.196E-02
   1 F= -.36334211E+03 E0= -.36334211E+03  d E =-.379159E-19  mag=     0.0000
  in kB      -7.60223    -7.51318    -7.73085     0.00000     0.00000    -0.28446
  largest force 4.1 meV/Å
point 7
DAV:  14    -0.363342121114E+03    0.16618E-06   -0.32016E-07  5536   0.100E-02
   1 F= -.36334212E+03 E0= -.36334212E+03  d E =-.257556E-17  mag=     0.0000
  in kB      -7.63039    -7.46330    -7.72458     0.00000     0.00000    -0.27299
  largest force 2.7 meV/Å
point 8
DAV:  14    -0.363342121250E+03   -0.12034E-07   -0.79976E-08  5200   0.559E-03
   1 F= -.36334212E+03 E0= -.36334212E+03  d E =-.108253E-15  mag=     0.0000
  in kB      -7.62157    -7.45784    -7.71327     0.00000     0.00000    -0.27280
  largest force 2.1 meV/Å
```

The last point's cell, and its atoms' positions in Å and forces in eV/Å, follow. The atoms are in the order 18 O, 2 S, 6 Mn and 4 Sn.

```
  volume of cell :      371.80
      direct lattice vectors                 reciprocal lattice vectors
     0.000000000 -5.349015011  0.000000000    -0.062077662 -0.186950307 -0.008302781
    -8.056377329  2.674507506  0.014581325    -0.124155323 -0.000000000 -0.016605563
     1.154220380  0.000000000 -8.629795086    -0.000209779 -0.000000000 -0.115905664

 POSITION                                       TOTAL-FORCE (eV/Angst)
 -----------------------------------------------------------------------------------
     -5.00021     -1.10382     -5.41859        -0.000693      0.000619      0.000136
     -7.13322      2.44835     -5.62900         0.000784     -0.000543     -0.000153
     -0.06286     -2.80531     -1.40773        -0.000549      0.000215     -0.000184
     -2.15187     -1.12379     -4.48614        -0.000168     -0.000371      0.000419
      0.57711     -2.91229     -4.31490        -0.000000     -0.000087     -0.000000
     -1.90195     -3.77833     -3.19663         0.000693      0.000619     -0.000136
      0.00000     -0.24836      0.00000         0.000000      0.000113     -0.000000
     -6.83929     -0.13080     -7.20748         0.000549      0.000215      0.000184
     -4.75029      1.55072     -4.12907         0.000168     -0.000371     -0.000419
      0.23106     -0.22615     -2.98622        -0.000784     -0.000543      0.000153
     -4.97588     -0.99337     -2.16962         0.000074      0.000600      0.000041
     -1.92627     -3.66787     -6.44559        -0.000074      0.000600     -0.000041
     -5.36798     -3.17601     -1.27063         0.000476      0.000494      0.000278
     -1.53418     -0.50150     -7.34458        -0.000476      0.000494     -0.000278
     -4.82066      1.75797     -6.87447         0.000382      0.000050      0.000268
     -4.58559     -1.15759     -8.51501         0.000297     -0.000139      0.000253
     -2.31656     -3.83210     -0.10020        -0.000297     -0.000139     -0.000253
     -2.08150     -0.91654     -1.74074        -0.000382      0.000050     -0.000268
     -2.16106      0.81388     -7.72160        -0.000161      0.001642     -0.000384
     -4.74110     -1.86063     -0.89361         0.000161      0.001642      0.000384
     -3.41596     -2.56933     -5.33918        -0.000092     -0.001583      0.000458
     -6.55426      0.80860     -0.19663        -0.000167      0.000576     -0.001630
     -0.34789     -1.86591     -8.41858         0.000167      0.000576      0.001630
     -3.48619      0.10518     -3.27603         0.000092     -0.001583     -0.000458
     -6.07205     -2.09635     -3.67397         0.000656     -0.000549      0.001830
     -0.83011     -4.77086     -4.94125        -0.000656     -0.000549     -0.001830
     -0.88646     -4.64073     -1.54678        -0.000347     -0.000769     -0.001902
     -0.85677     -1.97809     -3.15389        -0.000632     -0.000255     -0.000612
     -6.04539      0.69641     -5.46132         0.000632     -0.000255      0.000612
     -6.01570     -1.96622     -7.06844         0.000347     -0.000769      0.001902
 -----------------------------------------------------------------------------------
    total drift:                               -0.000119     -0.001713     -0.000034
```

This is the unstrained structure of polymorph S1. Reduced by its symmetry, with the conventional cell in Å and degrees and one atom of each site, it is:

```
C2; a 16.113, b 5.349, c 8.707, α 90.0, β 97.7, γ 90.0
Mn 4c 0.744 0.520 0.380
Mn 4c 0.591 0.151 0.976
Mn 4c 0.593 0.608 0.573
Sn 4c 0.932 0.132 0.821
Sn 4c 0.921 0.630 0.634
S 4c 0.802 0.152 0.105
O 4c 0.645 0.794 0.371
O 4c 0.510 0.458 0.346
O 4c 0.984 0.476 0.837
O 4c 0.829 0.790 0.480
O 2b 0.000 0.456 0.500
O 2a 0.000 0.954 0.000
O 4c 0.673 0.814 0.747
O 4c 0.656 0.406 0.852
O 4c 0.644 0.329 0.202
O 4c 0.645 0.784 0.012
Mn has 5 or 6 O at 2.05–2.41 Å; Sn has 6 O at 2.02–2.19 Å; S–O contacts of 1.51–1.58 Å.
```

Tensors and directions refer to the frame that has x along a and y along b. In it the conventional cell's vectors, in Å, are:

```
a = 16.1128 0.0000 -0.0292
b = 0.0000 5.3490 0.0000
c = -1.1542 0.0000 8.6298
```

### The strained cells

Hooke's law in Voigt's notation is σ = C ε, where the indices 1 to 6 stand for xx, yy, zz, yz, xz and xy, and a shear is the engineering strain, twice the tensor's entry. The symmetry of this cell leaves 13 independent constants. Each strain gives six stresses, and 4 strains fix them all. Each is taken with both signs, and half the difference of the two stresses is used, which cancels the stress at rest and the term of second order. In each run the first point has the atoms carried along by the strain, and the later ones relax them at a fixed cell. The last geometry is calculated again, from its own orbitals, since the stress settles later than the energy. The forces' change between such repeats is their noise, and can take them a little over the limit.

Strain 1 is ε₁ = 1%.

```
point 1
DAV:  28    -0.363313891580E+03   -0.13622E-05   -0.70994E-06  7856   0.260E-02
   1 F= -.36331389E+03 E0= -.36331389E+03  d E =-.144857E-70  mag=     0.0000
  in kB     -30.64852   -17.80782   -17.34336     0.00000     0.00000     0.25957
  largest force 279.9 meV/Å
point 2
DAV:  13    -0.363324488232E+03   -0.14708E-06   -0.52536E-06  9152   0.330E-02
   1 F= -.36332449E+03 E0= -.36332449E+03  d E =-.247135E-30  mag=     0.0000
  in kB     -21.41690   -13.37795   -16.19440     0.00000     0.00000    -0.18422
  largest force 12.8 meV/Å
point 3
DAV:   9    -0.363324545918E+03   -0.10162E-05   -0.39068E-06  8520   0.284E-02
   1 F= -.36332455E+03 E0= -.36332455E+03  d E =-.359970E-20  mag=     0.0000
  in kB     -21.74923   -13.40279   -15.86543     0.00000     0.00000    -0.05573
  largest force 8.6 meV/Å
point 4
DAV:   9    -0.363324534313E+03    0.57985E-06   -0.30738E-06  8912   0.262E-02
   1 F= -.36332453E+03 E0= -.36332453E+03  d E =-.713170E-14  mag=     0.0000
  in kB     -21.72558   -13.44518   -16.12478     0.00000     0.00000    -0.26496
  largest force 9.0 meV/Å
point 5
DAV:  14    -0.363324548581E+03   -0.71836E-07   -0.52412E-07  5896   0.124E-02
   1 F= -.36332455E+03 E0= -.36332455E+03  d E =-.302380E-84  mag=     0.0000
  in kB     -21.57458   -13.40179   -16.06708     0.00000     0.00000    -0.09285
  largest force 4.1 meV/Å
point 6
DAV:  14    -0.363324560752E+03    0.27139E-08   -0.31150E-07  5680   0.886E-03
   1 F= -.36332456E+03 E0= -.36332456E+03  d E =-.801748E-82  mag=     0.0000
  in kB     -21.61552   -13.38566   -16.02259     0.00000     0.00000    -0.11678
  largest force 3.9 meV/Å
point 7
DAV:  14    -0.363324554097E+03   -0.44573E-07   -0.27410E-07  5368   0.895E-03
   1 F= -.36332455E+03 E0= -.36332455E+03  d E =-.568244E-80  mag=     0.0000
  in kB     -21.64875   -13.41259   -16.02830     0.00000     0.00000    -0.09455
  largest force 3.3 meV/Å
point 8
DAV:  14    -0.363324558498E+03   -0.16917E-07   -0.25035E-07  5152   0.942E-03
   1 F= -.36332456E+03 E0= -.36332456E+03  d E =-.768420E-20  mag=     0.0000
  in kB     -21.64145   -13.40108   -16.03352     0.00000     0.00000    -0.09077
  largest force 4.5 meV/Å
point 9
DAV:  14    -0.363324560529E+03   -0.26397E-07   -0.28111E-07  5152   0.861E-03
   1 F= -.36332456E+03 E0= -.36332456E+03  d E =-.267639E-19  mag=     0.0000
  in kB     -21.58716   -13.38445   -16.02396     0.00000     0.00000    -0.06600
  largest force 7.7 meV/Å
point 10
DAV:  14    -0.363324559531E+03    0.17186E-07   -0.32330E-07  5152   0.103E-02
   1 F= -.36332456E+03 E0= -.36332456E+03  d E =-.776379E-19  mag=     0.0000
  in kB     -21.63535   -13.39562   -15.98994     0.00000     0.00000    -0.09804
  largest force 3.9 meV/Å
point 11
DAV:  14    -0.363324559684E+03   -0.58790E-08   -0.97170E-08  5152   0.604E-03
   1 F= -.36332456E+03 E0= -.36332456E+03  d E =-.221982E-18  mag=     0.0000
  in kB     -21.64212   -13.39923   -15.99512     0.00000     0.00000    -0.09907
  largest force 2.8 meV/Å
```

The last point's cell, positions and forces are:

```
  volume of cell :      375.52
      direct lattice vectors                 reciprocal lattice vectors
    -0.000000000 -5.349015000  0.000000000    -0.061463031 -0.186950308 -0.008302782
    -8.136941100  2.674507500  0.014581300    -0.122926063  0.000000000 -0.016605563
     1.165762600 -0.000000000 -8.629795100    -0.000207702  0.000000000 -0.115905664

 POSITION                                       TOTAL-FORCE (eV/Angst)
 -----------------------------------------------------------------------------------
     -5.05811     -1.10763     -5.41265         0.000167      0.000143     -0.000008
     -7.19309      2.44962     -5.62455         0.000562      0.000133      0.000413
     -0.07450     -2.80418     -1.40964         0.000277     -0.000192     -0.000204
     -2.17407     -1.12930     -4.48821        -0.000059     -0.000192      0.000232
      0.58288     -2.90717     -4.31490         0.000000     -0.000083     -0.000000
     -1.91307     -3.78214     -3.20257        -0.000167      0.000143      0.000008
      0.00000     -0.24335      0.00000        -0.000000      0.000016     -0.000000
     -6.89668     -0.12967     -7.20557        -0.000277     -0.000192      0.000204
     -4.79710      1.54521     -4.12700         0.000059     -0.000192     -0.000232
      0.22192     -0.22489     -2.99067        -0.000562      0.000133     -0.000413
     -5.01675     -0.99737     -2.17767         0.000008      0.000671     -0.000412
     -1.95442     -3.67188     -6.43754        -0.000008      0.000671      0.000412
     -5.44047     -3.17112     -1.27275        -0.001483      0.000646     -0.001058
     -1.53071     -0.49662     -7.34246         0.001483      0.000646      0.001058
     -4.87663      1.75874     -6.87566        -0.000055     -0.000348     -0.000416
     -4.64309     -1.14980     -8.52540        -0.000109      0.000238      0.000013
     -2.32809     -3.82431     -0.08982         0.000109      0.000238     -0.000013
     -2.09455     -0.91576     -1.73956         0.000055     -0.000348      0.000416
     -2.16748      0.81520     -7.72074         0.000253      0.000079      0.000847
     -4.80370     -1.85931     -0.89447        -0.000253      0.000079     -0.000847
     -3.46187     -2.57254     -5.33502        -0.000423      0.000743     -0.000210
     -6.63413      0.81240     -0.20049        -0.000500     -0.000482     -0.002703
     -0.33705     -1.86211     -8.41473         0.000500     -0.000482      0.002703
     -3.50931      0.10197     -3.28020         0.000423      0.000743      0.000210
     -6.14335     -2.10400     -3.66723        -0.001048     -0.001228     -0.001292
     -0.82783     -4.77850     -4.94798         0.001048     -0.001228      0.001292
     -0.89850     -4.64077     -1.54753        -0.001199      0.000073      0.000335
     -0.86789     -1.97992     -3.16038         0.000137     -0.000251      0.000341
     -6.10328      0.69459     -5.45484        -0.000137     -0.000251     -0.000341
     -6.07268     -1.96627     -7.06769         0.001199      0.000073     -0.000335
 -----------------------------------------------------------------------------------
    total drift:                               -0.000168     -0.003469     -0.000035
```

Strain 1 reversed is ε₁ = −1%.

```
point 1
DAV:  30    -0.363315737386E+03   -0.53206E-06   -0.21070E-06  7440   0.209E-02
   1 F= -.36331574E+03 E0= -.36331574E+03  d E =-.154455E-48  mag=     0.0000
  in kB      16.31549     3.73173     2.69783     0.00000    -0.00000    -0.97039
  largest force 283.2 meV/Å
point 2
DAV:  13    -0.363326199792E+03    0.11987E-06   -0.50245E-06  8464   0.313E-02
   1 F= -.36332620E+03 E0= -.36332620E+03  d E =-.488368E-22  mag=     0.0000
  in kB       6.96980    -0.93456     1.27497     0.00000    -0.00000    -0.74206
  largest force 13.2 meV/Å
point 3
DAV:   9    -0.363326324930E+03    0.14403E-05   -0.76212E-06 10424   0.365E-02
   1 F= -.36332632E+03 E0= -.36332632E+03  d E =-.376118E-17  mag=     0.0000
  in kB       7.33911    -0.71501     1.15332     0.00000    -0.00000    -0.64667
  largest force 8.3 meV/Å
point 4
DAV:   8    -0.363326335099E+03    0.11652E-05   -0.71978E-06 11016   0.349E-02
   1 F= -.36332634E+03 E0= -.36332634E+03  d E =-.248995E-15  mag=     0.0000
  in kB       7.16711    -0.84706     1.08525     0.00000    -0.00000    -0.72907
  largest force 4.1 meV/Å
point 5
DAV:  14    -0.363326337243E+03   -0.82342E-07   -0.30296E-07  5824   0.959E-03
   1 F= -.36332634E+03 E0= -.36332634E+03  d E =-.647546E-13  mag=     0.0000
  in kB       7.07389    -0.89467     1.10334     0.00000    -0.00000    -0.68992
  largest force 4.4 meV/Å
point 6
DAV:  14    -0.363326338208E+03    0.10623E-07   -0.38227E-07  5536   0.988E-03
   1 F= -.36332634E+03 E0= -.36332634E+03  d E =-.198376E-11  mag=     0.0000
  in kB       7.04555    -0.89225     1.12591     0.00000    -0.00000    -0.69266
  largest force 5.1 meV/Å
point 7
DAV:  14    -0.363326340732E+03   -0.14916E-06   -0.33837E-07  5272   0.935E-03
   1 F= -.36332634E+03 E0= -.36332634E+03  d E =-.164347E-86  mag=     0.0000
  in kB       7.05986    -0.88742     1.11148     0.00000    -0.00000    -0.65928
  largest force 5.9 meV/Å
point 8
DAV:  14    -0.363326324845E+03   -0.84525E-07   -0.36575E-07  5416   0.124E-02
   1 F= -.36332632E+03 E0= -.36332632E+03  d E =-.671989E-84  mag=     0.0000
  in kB       7.08557    -0.80765     1.11458     0.00000    -0.00000    -0.57187
  largest force 10.6 meV/Å
point 9
DAV:  14    -0.363326342780E+03   -0.21093E-07   -0.34696E-07  5152   0.109E-02
   1 F= -.36332634E+03 E0= -.36332634E+03  d E =-.343902E-82  mag=     0.0000
  in kB       7.10122    -0.84296     1.09625     0.00000    -0.00000    -0.67617
  largest force 3.6 meV/Å
point 10
DAV:  14    -0.363326342953E+03   -0.98516E-08   -0.10152E-07  5152   0.615E-03
   1 F= -.36332634E+03 E0= -.36332634E+03  d E =-.183920E-80  mag=     0.0000
  in kB       7.08724    -0.85202     1.08440     0.00000    -0.00000    -0.67528
  largest force 2.4 meV/Å
```

The last point's cell, positions and forces are:

```
  volume of cell :      368.08
      direct lattice vectors                 reciprocal lattice vectors
    -0.000000000 -5.349015000  0.000000000    -0.062704709 -0.186950308 -0.008302782
    -7.975813500  2.674507500  0.014581300    -0.125409418 -0.000000000 -0.016605563
     1.142678200  0.000000000 -8.629795100    -0.000211898 -0.000000000 -0.115905664

 POSITION                                       TOTAL-FORCE (eV/Angst)
 -----------------------------------------------------------------------------------
     -4.94286     -1.10033     -5.42476        -0.000201      0.000399     -0.000004
     -7.07313      2.44659     -5.63289        -0.000862     -0.000050      0.000256
     -0.05163     -2.80578     -1.40545         0.001095     -0.000024     -0.000215
     -2.13041     -1.11929     -4.48378         0.000456     -0.000036      0.000613
      0.57134     -2.91775     -4.31490        -0.000000      0.000089     -0.000000
     -1.89027     -3.77483     -3.19045         0.000201      0.000399      0.000004
      0.00000     -0.25302      0.00000        -0.000000      0.000025     -0.000000
     -6.78151     -0.13128     -7.20976        -0.001095     -0.000024      0.000215
     -4.70272      1.55522     -4.13144        -0.000456     -0.000036     -0.000613
      0.24000     -0.22791     -2.98232         0.000862     -0.000050     -0.000256
     -4.93545     -0.98901     -2.16095        -0.000959     -0.000393     -0.000097
     -1.89768     -3.66351     -6.45426         0.000959     -0.000393      0.000097
     -5.29703     -3.17988     -1.26936         0.000403     -0.000945     -0.000206
     -1.53611     -0.50537     -7.34585        -0.000403     -0.000945      0.000206
     -4.76494      1.75793     -6.87297        -0.000403      0.000530     -0.000069
     -4.52811     -1.16501     -8.50416        -0.000804     -0.001031     -0.001542
     -2.30503     -3.83952     -0.11105         0.000804     -0.001031      0.001542
     -2.06820     -0.91658     -1.74224         0.000403      0.000530      0.000069
     -2.15367      0.81306     -7.72266        -0.000694     -0.000804      0.000104
     -4.67947     -1.86145     -0.89255         0.000694     -0.000804     -0.000104
     -3.37090     -2.56688     -5.34421         0.000205      0.002208     -0.000854
     -6.47348      0.80566     -0.19158        -0.000600     -0.001584     -0.000143
     -0.35966     -1.86884     -8.42363         0.000600     -0.001584      0.000143
     -3.46223      0.10763     -3.27100        -0.000205      0.002208      0.000854
     -6.00020     -2.09028     -3.68010        -0.001085      0.000322     -0.000888
     -0.83294     -4.76479     -4.93511         0.001085      0.000322      0.000888
     -0.87341     -4.64050     -1.54654         0.000675      0.000474      0.000581
     -0.84566     -1.97682     -3.14761         0.000453      0.000878     -0.000346
     -5.98748      0.69769     -5.46761        -0.000453      0.000878      0.000346
     -5.95973     -1.96600     -7.06867        -0.000675      0.000474     -0.000581
 -----------------------------------------------------------------------------------
    total drift:                               -0.000077      0.000352     -0.000032
```

Strain 2 is ε₂ = 1%.

```
point 1
DAV:  30    -0.363301076794E+03   -0.71425E-06   -0.21189E-06  7312   0.162E-02
   1 F= -.36330108E+03 E0= -.36330108E+03  d E =-.851097E-16  mag=    -0.0000
  in kB     -18.02923   -41.54773   -19.03730    -0.00000    -0.00000    -0.49057
  largest force 468.6 meV/Å
point 2
DAV:  15    -0.363315378372E+03    0.45024E-07   -0.13155E-06  7168   0.177E-02
   1 F= -.36331538E+03 E0= -.36331538E+03  d E =-.514951E-36  mag=    -0.0000
  in kB     -13.54777   -28.92205   -14.80881    -0.00000    -0.00000     0.00121
  largest force 27.6 meV/Å
point 3
DAV:  11    -0.363315403439E+03    0.10211E-06   -0.24899E-06  7744   0.297E-02
   1 F= -.36331540E+03 E0= -.36331540E+03  d E =-.165534E-25  mag=    -0.0000
  in kB     -13.66694   -29.61427   -15.03322    -0.00000    -0.00000    -0.06937
  largest force 6.3 meV/Å
point 4
DAV:  10    -0.363315438467E+03   -0.13791E-05   -0.97806E-07  7000   0.186E-02
   1 F= -.36331544E+03 E0= -.36331544E+03  d E =-.393094E-20  mag=    -0.0000
  in kB     -13.60474   -29.50527   -14.84670    -0.00000    -0.00000    -0.02757
  largest force 9.5 meV/Å
point 5
DAV:  14    -0.363315437815E+03   -0.67666E-07   -0.28748E-07  5752   0.921E-03
   1 F= -.36331544E+03 E0= -.36331544E+03  d E =-.799114E-15  mag=    -0.0000
  in kB     -13.56871   -29.40298   -14.95751    -0.00000    -0.00000    -0.11531
  largest force 3.9 meV/Å
point 6
DAV:  14    -0.363315438656E+03   -0.24025E-07   -0.32772E-07  5520   0.105E-02
   1 F= -.36331544E+03 E0= -.36331544E+03  d E =-.364365E-11  mag=    -0.0000
  in kB     -13.57540   -29.41114   -14.90000    -0.00000    -0.00000    -0.01758
  largest force 4.3 meV/Å
point 7
DAV:  14    -0.363315443380E+03    0.26361E-07   -0.28842E-07  5248   0.101E-02
   1 F= -.36331544E+03 E0= -.36331544E+03  d E =-.203434E-20  mag=    -0.0000
  in kB     -13.54907   -29.38695   -14.90735    -0.00000    -0.00000    -0.06517
  largest force 4.4 meV/Å
point 8
DAV:  14    -0.363315449333E+03   -0.90076E-08   -0.20157E-07  5176   0.790E-03
   1 F= -.36331545E+03 E0= -.36331545E+03  d E =-.112701E-16  mag=    -0.0000
  in kB     -13.52787   -29.34685   -14.88524    -0.00000    -0.00000    -0.04977
  largest force 4.8 meV/Å
point 9
DAV:  14    -0.363315445937E+03   -0.22701E-07   -0.33962E-07  5152   0.974E-03
   1 F= -.36331545E+03 E0= -.36331545E+03  d E =-.102496E-15  mag=    -0.0000
  in kB     -13.50717   -29.30294   -14.90450    -0.00000    -0.00000    -0.05104
  largest force 3.7 meV/Å
point 10
DAV:  14    -0.363315446135E+03   -0.54279E-08   -0.76167E-08  5152   0.539E-03
   1 F= -.36331545E+03 E0= -.36331545E+03  d E =-.658072E-15  mag=    -0.0000
  in kB     -13.50910   -29.30784   -14.90820    -0.00000    -0.00000    -0.05077
  largest force 3.0 meV/Å
```

The last point's cell, positions and forces are:

```
  volume of cell :      375.52
      direct lattice vectors                 reciprocal lattice vectors
     0.000000000 -5.402505200 -0.000000000    -0.062077662 -0.185099313 -0.008302782
    -8.056377300  2.701252600  0.014581300    -0.124155324  0.000000000 -0.016605563
     1.154220400 -0.000000000 -8.629795100    -0.000209779  0.000000000 -0.115905664

 POSITION                                       TOTAL-FORCE (eV/Angst)
 -----------------------------------------------------------------------------------
     -5.00449     -1.11445     -5.41901        -0.001055      0.000511     -0.000974
     -7.12706      2.47286     -5.62419        -0.001136      0.000263     -0.001044
     -0.07263     -2.83182     -1.40438         0.000838     -0.000988     -0.000308
     -2.15573     -1.14493     -4.48205        -0.000354      0.001917      0.001682
      0.57711     -2.92863     -4.31490        -0.000000      0.000100      0.000000
     -1.89767     -3.81570     -3.19620         0.001055      0.000511      0.000974
      0.00000     -0.24315     -0.00000        -0.000000     -0.001644     -0.000000
     -6.82953     -0.13057     -7.21083        -0.000838     -0.000988      0.000308
     -4.74643      1.55633     -4.13316         0.000354      0.001917     -0.001682
      0.22490     -0.22839     -2.99102         0.001136      0.000263      0.001044
     -4.97256     -1.02447     -2.18239        -0.000859      0.000385      0.001475
     -1.92960     -3.72572     -6.43283         0.000859      0.000385     -0.001475
     -5.37926     -3.19783     -1.26291         0.000073     -0.001052     -0.000924
     -1.52290     -0.49658     -7.35231        -0.000073     -0.001052      0.000924
     -4.82535      1.78805     -6.87508        -0.000458     -0.000771     -0.001375
     -4.59482     -1.16457     -8.52643         0.000823     -0.001231      0.000223
     -2.30733     -3.86583     -0.08878        -0.000823     -0.001231     -0.000223
     -2.07680     -0.91320     -1.74013         0.000458     -0.000771      0.001375
     -2.15297      0.82077     -7.71916         0.000225      0.000810     -0.000291
     -4.74919     -1.88049     -0.89605        -0.000225      0.000810      0.000291
     -3.41735     -2.59888     -5.33733        -0.000125     -0.001342     -0.002655
     -6.55504      0.82163     -0.18652        -0.000379      0.001778      0.000961
     -0.34711     -1.87963     -8.42869         0.000379      0.001778     -0.000961
     -3.48481      0.10237     -3.27789         0.000125     -0.001342      0.002655
     -6.07217     -2.12972     -3.68381        -0.000411     -0.001105      0.001084
     -0.82999     -4.83097     -4.93140         0.000411     -0.001105     -0.001084
     -0.88364     -4.68277     -1.54868        -0.000583      0.001587      0.000318
     -0.85757     -1.99786     -3.15046        -0.000608      0.000009      0.000171
     -6.04458      0.70340     -5.46475         0.000608      0.000009     -0.000171
     -6.01851     -1.98152     -7.06653         0.000583      0.001587     -0.000318
 -----------------------------------------------------------------------------------
    total drift:                               -0.000112     -0.010118     -0.000036
```

Strain 2 reversed is ε₂ = −1%.

```
point 1
DAV:  29    -0.363301783694E+03   -0.82984E-06   -0.42024E-06  7584   0.234E-02
   1 F= -.36330178E+03 E0= -.36330178E+03  d E =-.171393E-48  mag=     0.0000
  in kB       3.68621    28.73098     4.45005     0.00000    -0.00000    -0.01183
  largest force 507.2 meV/Å
point 2
DAV:  15    -0.363316427077E+03   -0.12246E-05   -0.12308E-06  7168   0.195E-02
   1 F= -.36331643E+03 E0= -.36331643E+03  d E =-.331131E-14  mag=     0.0000
  in kB      -1.31331    15.08912    -0.25480     0.00000    -0.00000    -0.71341
  largest force 21.6 meV/Å
point 3
DAV:  11    -0.363316502958E+03    0.13530E-05   -0.41536E-06  8912   0.293E-02
   1 F= -.36331650E+03 E0= -.36331650E+03  d E =-.118371E-60  mag=     0.0000
  in kB      -0.86481    15.89208    -0.23471     0.00000    -0.00000    -0.87517
  largest force 14.1 meV/Å
point 4
DAV:  11    -0.363316559766E+03   -0.72194E-06   -0.11881E-05 11960   0.343E-02
   1 F= -.36331656E+03 E0= -.36331656E+03  d E =-.140975E-24  mag=     0.0000
  in kB      -1.04265    15.89471     0.12701     0.00000    -0.00000    -0.68782
  largest force 8.0 meV/Å
point 5
DAV:  14    -0.363316580394E+03   -0.37203E-06   -0.44101E-07  6240   0.112E-02
   1 F= -.36331658E+03 E0= -.36331658E+03  d E =-.205521E-22  mag=     0.0000
  in kB      -1.11289    15.57257    -0.20421     0.00000    -0.00000    -0.84575
  largest force 9.0 meV/Å
point 6
DAV:  14    -0.363316579367E+03   -0.94384E-07   -0.36254E-07  5608   0.110E-02
   1 F= -.36331658E+03 E0= -.36331658E+03  d E =-.999207E-21  mag=     0.0000
  in kB      -1.07088    15.68277    -0.03795     0.00000    -0.00000    -0.74618
  largest force 6.0 meV/Å
point 7
DAV:  14    -0.363316590589E+03   -0.74164E-07   -0.29117E-07  5152   0.854E-03
   1 F= -.36331659E+03 E0= -.36331659E+03  d E =-.196957E-19  mag=     0.0000
  in kB      -1.09217    15.67737    -0.08769     0.00000    -0.00000    -0.78172
  largest force 3.9 meV/Å
point 8
DAV:  14    -0.363316584959E+03    0.26739E-07   -0.26963E-07  5152   0.952E-03
   1 F= -.36331658E+03 E0= -.36331658E+03  d E =-.270340E-18  mag=     0.0000
  in kB      -1.10447    15.65471    -0.10080     0.00000    -0.00000    -0.78542
  largest force 3.5 meV/Å
point 9
DAV:  14    -0.363316584886E+03    0.63301E-08   -0.26440E-07  5152   0.104E-02
   1 F= -.36331658E+03 E0= -.36331658E+03  d E =-.298562E-17  mag=     0.0000
  in kB      -1.11061    15.63461    -0.10097     0.00000    -0.00000    -0.77419
  largest force 3.9 meV/Å
point 10
DAV:  14    -0.363316584871E+03    0.39799E-08   -0.55611E-08  5128   0.479E-03
   1 F= -.36331658E+03 E0= -.36331658E+03  d E =-.369324E-16  mag=     0.0000
  in kB      -1.11895    15.63067    -0.10660     0.00000    -0.00000    -0.77474
  largest force 3.1 meV/Å
```

The last point's cell, positions and forces are:

```
  volume of cell :      368.08
      direct lattice vectors                 reciprocal lattice vectors
    -0.000000000 -5.295524800  0.000000000    -0.062077662 -0.188838696 -0.008302782
    -8.056377300  2.647762400  0.014581300    -0.124155324 -0.000000000 -0.016605563
     1.154220400  0.000000000 -8.629795100    -0.000209779 -0.000000000 -0.115905664

 POSITION                                       TOTAL-FORCE (eV/Angst)
 -----------------------------------------------------------------------------------
     -4.99555     -1.09389     -5.41713        -0.000215     -0.000934      0.000060
     -7.13865      2.42443     -5.63391        -0.000816     -0.001203     -0.000451
     -0.05442     -2.77770     -1.41094         0.000280     -0.000456     -0.000406
     -2.14812     -1.10463     -4.49104        -0.000093     -0.000280      0.000337
      0.57711     -2.89430     -4.31490         0.000000     -0.000453      0.000000
     -1.90660     -3.74165     -3.19808         0.000215     -0.000934     -0.000060
      0.00000     -0.25150      0.00000         0.000000     -0.000526      0.000000
     -6.84774     -0.12993     -7.20427        -0.000280     -0.000456      0.000406
     -4.75404      1.54313     -4.12418         0.000093     -0.000280     -0.000337
      0.23649     -0.22333     -2.98130         0.000816     -0.001203      0.000451
     -4.97982     -0.96226     -2.15743        -0.000764      0.000653      0.000064
     -1.92234     -3.61002     -6.45779         0.000764      0.000653     -0.000064
     -5.35518     -3.15336     -1.27789        -0.002705      0.001532      0.000448
     -1.54698     -0.50560     -7.33732         0.002705      0.001532     -0.000448
     -4.81510      1.72817     -6.87311         0.000105     -0.000352      0.000124
     -4.57603     -1.14957     -8.50404        -0.000107      0.000494      0.000479
     -2.32613     -3.79733     -0.11118         0.000107      0.000494     -0.000479
     -2.08705     -0.91959     -1.74210        -0.000105     -0.000352     -0.000124
     -2.16962      0.80843     -7.72392         0.000161      0.000031     -0.000001
     -4.73254     -1.83933     -0.89130        -0.000161      0.000031      0.000001
     -3.41427     -2.54276     -5.33945        -0.000269      0.000226      0.001995
     -6.55346      0.79734     -0.20730         0.000052      0.000036      0.000796
     -0.34870     -1.85042     -8.40791        -0.000052      0.000036     -0.000796
     -3.48789      0.10500     -3.27576         0.000269      0.000226     -0.001995
     -6.07115     -2.06640     -3.66354        -0.000196      0.000930      0.000734
     -0.83101     -4.71417     -4.95168         0.000196      0.000930     -0.000734
     -0.89059     -4.59813     -1.54510        -0.000131      0.000022     -0.000877
     -0.85589     -1.95872     -3.15771         0.000992     -0.000210     -0.000452
     -6.04627      0.68904     -5.45750        -0.000992     -0.000210      0.000452
     -6.01156     -1.95037     -7.07011         0.000131      0.000022      0.000877
 -----------------------------------------------------------------------------------
    total drift:                                0.000182     -0.007055     -0.000009
```

Strain 3 is ε₃ = 1%, ε₄ = 1.5%.

```
point 1
DAV:  29    -0.363286031705E+03   -0.14614E-05   -0.39052E-06  7640   0.244E-02
   1 F= -.36328603E+03 E0= -.36328603E+03  d E =-.760232E-43  mag=     0.0000
  in kB     -17.10448   -18.27005   -32.83079     0.26263   -13.84318    -0.17204
  largest force 455.3 meV/Å
point 2
DAV:  14    -0.363308688546E+03   -0.47189E-06   -0.97264E-06 10800   0.354E-02
   1 F= -.36330869E+03 E0= -.36330869E+03  d E =-.919428E-18  mag=    -0.0000
  in kB     -15.92041   -14.31854   -22.96622    -0.01265    -7.40148     1.76908
  largest force 31.1 meV/Å
point 3
DAV:  11    -0.363309018519E+03    0.74315E-06   -0.23269E-06  7840   0.225E-02
   1 F= -.36330902E+03 E0= -.36330902E+03  d E =-.541060E-13  mag=    -0.0000
  in kB     -15.75241   -14.49291   -23.64487    -0.17089    -7.44883     1.79077
  largest force 8.8 meV/Å
point 4
DAV:   9    -0.363309097661E+03   -0.78484E-06   -0.79770E-06 10448   0.348E-02
   1 F= -.36330910E+03 E0= -.36330910E+03  d E =-.415932E-11  mag=    -0.0000
  in kB     -15.73684   -14.41446   -23.49949    -0.26457    -7.31906     1.91816
  largest force 7.3 meV/Å
point 5
DAV:  14    -0.363309074958E+03   -0.84030E-07   -0.39570E-07  5840   0.118E-02
   1 F= -.36330907E+03 E0= -.36330907E+03  d E =-.762664E-85  mag=    -0.0000
  in kB     -15.80701   -14.48872   -23.58051    -0.21509    -7.37028     1.82286
  largest force 8.8 meV/Å
point 6
DAV:  14    -0.363309096478E+03   -0.55967E-07   -0.34785E-07  5720   0.102E-02
   1 F= -.36330910E+03 E0= -.36330910E+03  d E =-.539032E-21  mag=    -0.0000
  in kB     -15.76382   -14.47718   -23.56645    -0.27166    -7.30514     1.88781
  largest force 5.1 meV/Å
point 7
DAV:  14    -0.363309097488E+03    0.51921E-07   -0.31723E-07  5600   0.107E-02
   1 F= -.36330910E+03 E0= -.36330910E+03  d E =-.215442E-19  mag=    -0.0000
  in kB     -15.79315   -14.46191   -23.52291    -0.24305    -7.30463     1.90800
  largest force 7.9 meV/Å
point 8
DAV:  14    -0.363309097460E+03   -0.56112E-07   -0.29787E-07  5200   0.974E-03
   1 F= -.36330910E+03 E0= -.36330910E+03  d E =-.178567E-18  mag=    -0.0000
  in kB     -15.79302   -14.47668   -23.55434    -0.26875    -7.29740     1.85739
  largest force 4.2 meV/Å
point 9
DAV:  14    -0.363309102119E+03   -0.49302E-07   -0.38136E-07  5152   0.106E-02
   1 F= -.36330910E+03 E0= -.36330910E+03  d E =-.203701E-17  mag=    -0.0000
  in kB     -15.78069   -14.46623   -23.52094    -0.26287    -7.28612     1.91993
  largest force 3.9 meV/Å
point 10
DAV:  14    -0.363309102425E+03   -0.95970E-08   -0.10664E-07  5152   0.650E-03
   1 F= -.36330910E+03 E0= -.36330910E+03  d E =-.196712E-16  mag=    -0.0000
  in kB     -15.78408   -14.47018   -23.52402    -0.26284    -7.28562     1.91931
  largest force 2.5 meV/Å
```

The last point's cell, positions and forces are:

```
  volume of cell :      375.50
      direct lattice vectors                 reciprocal lattice vectors
     0.000000000 -5.349015000 -0.040117600    -0.062077663 -0.186899062 -0.006832711
    -8.056377300  2.674616900  0.034785900    -0.124155324  0.000123315 -0.016442067
     1.154220400 -0.064723500 -8.716093100    -0.000209778  0.000860733 -0.114764474

 POSITION                                       TOTAL-FORCE (eV/Angst)
 -----------------------------------------------------------------------------------
     -5.00515     -1.15559     -5.49921         0.000093      0.000263     -0.000289
     -7.13734      2.40384     -5.66485        -0.000277      0.000197      0.000168
     -0.06552     -2.81178     -1.44137         0.000001      0.000124      0.000477
     -2.14872     -1.14314     -4.52606         0.000040     -0.000226     -0.000276
      0.57213     -2.93620     -4.37905        -0.000320      0.000077     -0.000033
     -1.89561     -3.78949     -3.24183         0.000697     -0.000011     -0.000217
      1.14644     -0.31003     -8.70723        -0.000458      0.000247      0.000399
     -6.83837     -0.17759     -7.27993        -0.000333      0.000201      0.000391
     -4.74178      1.50557     -4.18073         0.000599      0.000285      0.000565
      0.23616     -0.23632     -3.00936         0.000318      0.000377      0.000222
     -4.98087     -1.01770     -2.21811         0.000307      0.000308      0.000218
     -1.91994     -3.74408     -6.53527         0.000071     -0.000869      0.000662
     -5.37959     -3.18592     -1.30201        -0.000876     -0.000068     -0.000384
     -1.55558     -0.58352     -7.43022        -0.000938     -0.000539     -0.001094
     -4.82553      1.71349     -6.92809         0.000039      0.000078     -0.000070
     -4.60195     -1.22330     -8.63965        -0.000512      0.000482      0.000358
     -2.31186     -3.84184     -0.11411        -0.001019     -0.000402     -0.000463
     -2.07612     -0.92371     -1.76608        -0.000301      0.000341     -0.000284
     -2.16302      0.74703     -7.78100        -0.000132     -0.000803     -0.000748
     -4.75567     -1.86561     -0.92862        -0.000399      0.001043      0.000335
     -3.39777     -2.59265     -5.42917         0.000460     -0.000735     -0.001160
     -6.56843      0.81646     -0.17573         0.000587      0.002000      0.000804
     -0.36268     -1.93392     -8.52372        -0.000074     -0.001845     -0.001322
     -3.47201      0.08344     -3.30211         0.000988     -0.000127     -0.000267
     -6.04563     -2.15846     -3.73135         0.000990      0.000479      0.002244
     -0.80504     -4.77102     -4.99694        -0.000138     -0.000331      0.000031
     -0.88119     -4.65069     -1.59413         0.000322     -0.000382     -0.000345
     -0.84884     -1.98928     -3.19322        -0.000253     -0.000477     -0.000375
     -6.04245      0.64800     -5.51833         0.000709      0.000070      0.000078
     -6.02717     -2.01843     -7.15687        -0.000192      0.000243      0.000376
 -----------------------------------------------------------------------------------
    total drift:                               -0.010151      0.003742      0.003790
```

Strain 3 reversed is ε₃ = −1%, ε₄ = −1.5%.

```
point 1
DAV:  28    -0.363286635209E+03   -0.13351E-05   -0.69834E-06  7800   0.294E-02
   1 F= -.36328664E+03 E0= -.36328664E+03  d E =-.393048E-85  mag=     0.0000
  in kB       2.90295     5.00877    19.68925    -0.24771    14.74939    -0.31114
  largest force 536.9 meV/Å
point 2
DAV:  18    -0.363309055109E+03    0.26198E-06   -0.10720E-06  7280   0.169E-02
   1 F= -.36330906E+03 E0= -.36330906E+03  d E =-.284506E-20  mag=    -0.0000
  in kB       1.51716    -0.50719     7.08813     0.49410     6.80935    -3.17118
  largest force 88.1 meV/Å
point 3
DAV:  16    -0.363304918717E+03   -0.76193E-06   -0.64030E-06 10320   0.302E-02
   1 F= -.36330492E+03 E0= -.36330492E+03  d E =-.129767E-84  mag=    -0.0000
  in kB       0.70298    -1.03390     6.16190     0.24236     6.31764    -2.91518
  largest force 108.4 meV/Å
point 4
DAV:  16    -0.363312151607E+03   -0.42167E-06   -0.50652E-06  8872   0.280E-02
   1 F= -.36331215E+03 E0= -.36331215E+03  d E =-.176237E-84  mag=     0.0000
  in kB       1.42370     0.40025     8.03641     0.29533     7.07742    -3.15233
  largest force 40.5 meV/Å
point 5
DAV:  14    -0.363312556913E+03    0.12683E-05   -0.11410E-06  7184   0.208E-02
   1 F= -.36331256E+03 E0= -.36331256E+03  d E =-.396645E-79  mag=     0.0000
  in kB       1.37147     0.35289     8.27043     0.29091     7.40074    -2.93479
  largest force 11.3 meV/Å
point 6
DAV:  14    -0.363312568891E+03   -0.57611E-07   -0.59304E-07  6720   0.122E-02
   1 F= -.36331257E+03 E0= -.36331257E+03  d E =-.253292E-19  mag=     0.0000
  in kB       1.29491     0.23873     8.19831     0.33692     7.24172    -2.90775
  largest force 12.2 meV/Å
point 7
DAV:  14    -0.363312591355E+03   -0.14392E-07   -0.36089E-07  5968   0.108E-02
   1 F= -.36331259E+03 E0= -.36331259E+03  d E =-.199752E-18  mag=     0.0000
  in kB       1.28837     0.23409     8.10973     0.28044     7.29741    -2.96443
  largest force 7.1 meV/Å
point 8
DAV:  14    -0.363312598840E+03    0.46159E-07   -0.32774E-07  5392   0.109E-02
   1 F= -.36331260E+03 E0= -.36331260E+03  d E =-.665671E-18  mag=     0.0000
  in kB       1.28086     0.27528     8.24854     0.29344     7.29168    -2.86137
  largest force 6.6 meV/Å
point 9
DAV:  14    -0.363312590601E+03   -0.11871E-06   -0.30734E-07  5152   0.970E-03
   1 F= -.36331259E+03 E0= -.36331259E+03  d E =-.176101E-17  mag=     0.0000
  in kB       1.27982     0.23306     8.13494     0.30099     7.28487    -2.95252
  largest force 4.2 meV/Å
point 10
DAV:  14    -0.363312590885E+03   -0.17128E-07   -0.95408E-08  5152   0.553E-03
   1 F= -.36331259E+03 E0= -.36331259E+03  d E =-.484185E-17  mag=     0.0000
  in kB       1.28622     0.23945     8.13982     0.30055     7.28494    -2.95155
  largest force 3.0 meV/Å
```

The last point's cell, positions and forces are:

```
  volume of cell :      368.06
      direct lattice vectors                 reciprocal lattice vectors
    -0.000000000 -5.349015000  0.040117600    -0.062077661 -0.187023834 -0.009803496
    -8.056377300  2.674398100 -0.005623300    -0.124155324 -0.000125807 -0.016774249
     1.154220400  0.064723500 -8.543497100    -0.000209779 -0.000878123 -0.117083081

 POSITION                                       TOTAL-FORCE (eV/Angst)
 -----------------------------------------------------------------------------------
     -4.99569     -1.05313     -5.33532         0.000122      0.000563     -0.000590
     -7.12877      2.49139     -5.59428         0.000334      0.000724     -0.000120
     -0.05994     -2.80070     -1.37660         0.000195      0.000217      0.000163
     -2.15550     -1.10616     -4.44629         0.000000      0.000184      0.000644
     -7.47550     -0.21470     -4.25833         0.000255      0.000488      0.000114
     -1.90859     -3.76909     -3.15329         0.000157      0.000296      0.000958
     -8.04832      2.42266     -0.01586        -0.000014     -0.000208      0.000318
     -6.84029     -0.08575     -7.13640         0.000056      0.000571     -0.000125
     -4.75970      1.59340     -4.07674         0.000367      0.000830     -0.000345
      0.22585     -0.21886     -2.96400        -0.000145      0.000551     -0.000432
     -4.97293     -0.96708     -2.12066         0.001074     -0.001406     -0.000384
     -1.93069     -3.58471     -6.35686        -0.000306     -0.001993      0.001042
     -5.35372     -3.16368     -1.23563        -0.001187     -0.001068     -0.001153
     -1.51013     -0.41297     -7.25529        -0.001657     -0.002264     -0.000644
     -4.81604      1.80133     -6.82081        -0.000029      0.000840     -0.000049
     -4.56734     -1.08935     -8.38818         0.000227     -0.000791     -0.001600
     -2.32218     -3.81920     -0.08750         0.000485     -0.001054      0.001108
     -2.08720     -0.91031     -1.71455         0.000048      0.000017      0.000448
     -2.15817      0.88609     -7.66097        -0.000555     -0.000534     -0.000015
     -4.72551     -1.85178     -0.85744        -0.000155     -0.000416     -0.000374
     -3.43641     -2.54766     -5.24544         0.000035      0.001613     -0.001561
     -6.54002      0.80137     -0.22100        -0.000306     -0.000572      0.001377
     -0.33541     -1.79554     -8.31084        -0.000518     -0.000297     -0.000591
     -3.50001      0.12346     -3.25345         0.000700      0.001384      0.000100
     -6.09944     -2.03933     -3.61426        -0.000237      0.001030     -0.001353
     -0.85388     -4.77214     -4.88777         0.000839      0.000770      0.002810
     -0.89208     -4.63183     -1.50082         0.000166      0.000098      0.000103
     -0.86562     -1.96889     -3.11556         0.000283     -0.000116      0.000240
     -6.04903      0.74320     -5.40467        -0.000048      0.000227     -0.000032
     -6.00382     -1.91507     -6.97999        -0.000186      0.000317     -0.000056
 -----------------------------------------------------------------------------------
    total drift:                               -0.002063     -0.013717      0.006381
```

Strain 4 is ε₅ = 1.5%, ε₆ = 1.5%.

```
point 1
DAV:  30    -0.363291833423E+03   -0.78750E-06   -0.20163E-06  7344   0.206E-02
   1 F= -.36329183E+03 E0= -.36329183E+03  d E =-.136336E-13  mag=     0.0000
  in kB      -5.82617    -7.02021    -7.00758   -14.18561     0.47601   -14.46962
  largest force 670.3 meV/Å
point 2
DAV:  17    -0.363327078350E+03   -0.21895E-06   -0.12032E-05 12232   0.279E-02
   1 F= -.36332708E+03 E0= -.36332708E+03  d E =-.453181E-25  mag=    -0.0000
  in kB      -6.80136    -6.50117    -4.09724    -3.96764     0.16872    -4.47218
  largest force 32.9 meV/Å
point 3
DAV:  11    -0.363327682616E+03    0.83265E-06   -0.14306E-05 11536   0.480E-02
   1 F= -.36332768E+03 E0= -.36332768E+03  d E =-.376720E-19  mag=    -0.0000
  in kB      -6.87821    -6.41929    -4.40886    -3.65278    -0.20803    -4.38188
  largest force 10.0 meV/Å
point 4
DAV:   9    -0.363327725427E+03   -0.58405E-06   -0.11293E-05 10896   0.406E-02
   1 F= -.36332773E+03 E0= -.36332773E+03  d E =-.387417E-16  mag=    -0.0000
  in kB      -6.94669    -6.54741    -4.28698    -3.75694    -0.17917    -4.34423
  largest force 13.2 meV/Å
point 5
DAV:  14    -0.363327749442E+03   -0.39188E-07   -0.40834E-07  5864   0.110E-02
   1 F= -.36332775E+03 E0= -.36332775E+03  d E =-.449407E-12  mag=    -0.0000
  in kB      -6.95863    -6.57688    -4.39319    -3.70280    -0.26126    -4.37994
  largest force 11.2 meV/Å
point 6
DAV:  14    -0.363327747913E+03   -0.48349E-07   -0.32972E-07  6040   0.101E-02
   1 F= -.36332775E+03 E0= -.36332775E+03  d E =-.680274E-83  mag=    -0.0000
  in kB      -6.94862    -6.54192    -4.32133    -3.65629    -0.25717    -4.30555
  largest force 10.4 meV/Å
point 7
DAV:  14    -0.363327756025E+03   -0.51470E-07   -0.34247E-07  5400   0.979E-03
   1 F= -.36332776E+03 E0= -.36332776E+03  d E =-.365208E-18  mag=    -0.0000
  in kB      -6.97121    -6.56303    -4.34673    -3.66098    -0.24263    -4.32078
  largest force 9.0 meV/Å
point 8
DAV:  14    -0.363327758932E+03   -0.46639E-08   -0.33733E-07  5176   0.930E-03
   1 F= -.36332776E+03 E0= -.36332776E+03  d E =-.399977E-15  mag=    -0.0000
  in kB      -6.97449    -6.54383    -4.31564    -3.70287    -0.26258    -4.30537
  largest force 4.1 meV/Å
point 9
DAV:  14    -0.363327758546E+03   -0.42390E-07   -0.38238E-07  5152   0.109E-02
   1 F= -.36332776E+03 E0= -.36332776E+03  d E =-.184552E-14  mag=    -0.0000
  in kB      -6.97319    -6.55654    -4.34001    -3.61938    -0.26983    -4.29717
  largest force 6.2 meV/Å
point 10
DAV:  14    -0.363327760889E+03   -0.35980E-07   -0.37913E-07  5152   0.109E-02
   1 F= -.36332776E+03 E0= -.36332776E+03  d E =-.289229E-14  mag=    -0.0000
  in kB      -6.97212    -6.55116    -4.33199    -3.67184    -0.23361    -4.30096
  largest force 3.6 meV/Å
point 11
DAV:  14    -0.363327761150E+03   -0.82655E-08   -0.10557E-07  5152   0.650E-03
   1 F= -.36332776E+03 E0= -.36332776E+03  d E =-.378203E-14  mag=    -0.0000
  in kB      -6.97406    -6.55259    -4.33382    -3.67296    -0.23415    -4.30091
  largest force 2.3 meV/Å
```

The last point's cell, positions and forces are:

```
  volume of cell :      371.76
      direct lattice vectors                 reciprocal lattice vectors
    -0.040117600 -5.349015000  0.000000000    -0.060620084 -0.186495657 -0.007848132
    -8.036209100  2.614084700 -0.045841500    -0.124044738  0.000930335 -0.015675227
     1.089496900  0.008656700 -8.621138400     0.000659588 -0.000004947 -0.115910612

 POSITION                                       TOTAL-FORCE (eV/Angst)
 -----------------------------------------------------------------------------------
     -5.05055     -1.15614     -5.49015        -0.000220      0.000184     -0.000336
     -7.15981      2.40347     -5.68639        -0.000223      0.000030     -0.000675
     -0.09821     -2.80918     -1.40890         0.000559      0.000139     -0.000566
     -2.19939     -1.12451     -4.47977        -0.000379      0.000006      0.000418
     -7.49904     -0.28940     -4.35409        -0.000504      0.000101     -0.000635
     -1.95906     -3.77104     -3.18860        -0.000250     -0.000054     -0.000253
     -8.03233      2.36737     -0.05102        -0.000020     -0.000069     -0.000257
     -6.89223     -0.17768     -7.26005         0.000536      0.000087     -0.000594
     -4.77382      1.51256     -4.18432        -0.000610     -0.000328      0.000494
      0.20392     -0.23106     -2.98794        -0.000548      0.000204     -0.000650
     -4.99230     -1.06844     -2.24125        -0.000190     -0.000955     -0.000130
     -2.01934     -3.68409     -6.43229         0.000489      0.000964     -0.000094
     -5.37756     -3.25020     -1.32793        -0.000188     -0.001167      0.000307
     -1.60221     -0.51362     -7.34092        -0.000577      0.000731      0.000166
     -4.86368      1.69799     -6.93859        -0.000021      0.000028      0.000490
     -4.64874     -1.21264     -8.57380         0.000978     -0.000597     -0.000333
     -2.33621     -3.83789     -0.08458         0.001408      0.000237      0.000277
     -2.10564     -0.90602     -1.73229         0.000438      0.000023      0.000738
     -2.21718      0.80755     -7.71594         0.000133      0.000597      0.000108
     -4.74827     -1.93216     -0.96331        -0.000128     -0.000672      0.000100
     -3.47300     -2.57079     -5.34060        -0.000212     -0.000366      0.001648
     -6.55015      0.74620     -0.26381         0.000514     -0.001149      0.000345
     -0.41263     -1.86389     -8.40963         0.000774      0.001553      0.000888
     -3.51517      0.11605     -3.26289        -0.000443      0.000372      0.001007
     -6.13872     -2.12456     -3.74128        -0.001564      0.001044     -0.001261
     -0.91775     -4.77882     -4.93561        -0.000674     -0.001005     -0.000155
     -0.93603     -4.64075     -1.54375         0.000711      0.000326     -0.000380
     -0.89933     -1.97689     -3.15022         0.000035      0.000012     -0.000083
     -6.06831      0.65324     -5.52063        -0.000328     -0.000090     -0.000174
     -6.08103     -2.01765     -7.12943         0.000503     -0.000188     -0.000406
 -----------------------------------------------------------------------------------
    total drift:                               -0.012321     -0.004535     -0.006866
```

Strain 4 reversed is ε₅ = −1.5%, ε₆ = −1.5%.

```
point 1
DAV:  30    -0.363293525996E+03   -0.22200E-06   -0.18427E-06  7280   0.210E-02
   1 F= -.36329353E+03 E0= -.36329353E+03  d E =-.743920E-13  mag=     0.0000
  in kB      -7.69945    -6.32875    -7.22575    14.16045    -0.03975    13.85198
  largest force 657.8 meV/Å
point 2
DAV:  18    -0.363327144957E+03   -0.66299E-06   -0.69293E-06 10328   0.461E-02
   1 F= -.36332714E+03 E0= -.36332714E+03  d E =-.299794E-46  mag=     0.0000
  in kB      -7.23032    -7.43853   -11.70590     3.92167     0.65123     3.49539
  largest force 56.7 meV/Å
point 3
DAV:  16    -0.363324416961E+03   -0.83586E-06   -0.42968E-06  9608   0.240E-02
   1 F= -.36332442E+03 E0= -.36332442E+03  d E =-.881852E-30  mag=     0.0000
  in kB      -8.13897    -8.55279   -10.91105     3.20603    -0.11880     3.77238
  largest force 121.1 meV/Å
point 4
DAV:  14    -0.363328691944E+03    0.97036E-06   -0.58350E-06  8560   0.304E-02
   1 F= -.36332869E+03 E0= -.36332869E+03  d E =-.226914E-19  mag=    -0.0000
  in kB      -7.60759    -7.46684   -11.10144     4.01348     0.44576     4.08130
  largest force 22.3 meV/Å
point 5
DAV:  14    -0.363328718804E+03    0.19907E-07   -0.64159E-07  6192   0.147E-02
   1 F= -.36332872E+03 E0= -.36332872E+03  d E =-.827758E-17  mag=    -0.0000
  in kB      -7.73749    -7.64724   -11.09524     4.02896     0.30240     4.11623
  largest force 9.7 meV/Å
point 6
DAV:  14    -0.363328734262E+03   -0.38017E-07   -0.45240E-07  6208   0.117E-02
   1 F= -.36332873E+03 E0= -.36332873E+03  d E =-.216589E-16  mag=    -0.0000
  in kB      -7.74937    -7.65909   -11.12390     3.95825     0.40508     4.11611
  largest force 11.8 meV/Å
point 7
DAV:  14    -0.363328737149E+03    0.48312E-08   -0.32804E-07  5440   0.897E-03
   1 F= -.36332874E+03 E0= -.36332874E+03  d E =-.644743E-16  mag=    -0.0000
  in kB      -7.72836    -7.68059   -11.19836     4.00042     0.38162     4.09057
  largest force 4.9 meV/Å
point 8
DAV:  14    -0.363328742024E+03    0.87384E-08   -0.31283E-07  5256   0.103E-02
   1 F= -.36332874E+03 E0= -.36332874E+03  d E =-.147909E-15  mag=    -0.0000
  in kB      -7.75440    -7.65647   -11.09513     3.96376     0.38343     4.14581
  largest force 6.8 meV/Å
point 9
DAV:  14    -0.363328740823E+03   -0.76492E-07   -0.28333E-07  5152   0.988E-03
   1 F= -.36332874E+03 E0= -.36332874E+03  d E =-.238677E-15  mag=    -0.0000
  in kB      -7.75120    -7.68127   -11.17033     3.98874     0.38881     4.09201
  largest force 3.1 meV/Å
point 10
DAV:  14    -0.363328741141E+03   -0.98516E-08   -0.97545E-08  5152   0.591E-03
   1 F= -.36332874E+03 E0= -.36332874E+03  d E =-.514653E-15  mag=    -0.0000
  in kB      -7.75106    -7.67891   -11.17124     3.98928     0.38773     4.09297
  largest force 1.9 meV/Å
```

The last point's cell, positions and forces are:

```
  volume of cell :      371.76
      direct lattice vectors                 reciprocal lattice vectors
     0.040117600 -5.349015000  0.000000000    -0.063549208 -0.187426927 -0.008779400
    -8.076545500  2.734930300  0.075004100    -0.124293848 -0.000932204 -0.017537767
     1.218943900 -0.008656700 -8.638451800    -0.001079192 -0.000008094 -0.115913757

 POSITION                                       TOTAL-FORCE (eV/Angst)
 -----------------------------------------------------------------------------------
     -4.94842     -1.05176     -5.34746         0.000137      0.000741     -0.000485
     -7.10361      2.49389     -5.56996         0.000331      0.000707      0.000411
     -0.02918     -2.80102     -1.40665        -0.000360      0.000116      0.000345
     -2.10234     -1.11987     -4.49059         0.000249     -0.000151     -0.000083
      0.61599     -2.91808     -4.32169         0.000129      0.000290      0.000011
     -1.84657     -3.78345     -3.20555         0.000221      0.000026      0.000166
      1.21344     -0.25845     -8.63381        -0.000195     -0.000068      0.000348
     -6.78728     -0.08714     -7.15492        -0.000271      0.000356      0.000386
     -4.72596      1.58771     -4.07628         0.000280      0.000326     -0.000258
      0.25658     -0.22009     -2.98306         0.000250      0.000044      0.000213
     -4.95965     -0.92352     -2.10419         0.000462     -0.000353     -0.000610
     -1.83261     -3.64650     -6.45776        -0.000602     -0.001520      0.000644
     -5.35378     -3.10705     -1.21494         0.001462     -0.000713      0.000910
     -1.46132     -0.48377     -7.34164        -0.000466     -0.001247      0.000551
     -4.78117      1.81242     -6.81649        -0.000216      0.000469     -0.000157
     -4.52344     -1.10542     -8.46194        -0.000551     -0.000099     -0.000843
     -2.29702     -3.82353     -0.11420        -0.000111     -0.000700      0.000619
     -2.06049     -0.92520     -1.74838        -0.000139     -0.000031     -0.000039
     -2.10347      0.82338     -7.72455         0.000042     -0.000932      0.000354
     -4.73327     -1.79107     -0.82862         0.000344     -0.000076     -0.000041
     -3.35220     -2.56648     -5.32593        -0.000036      0.001194     -0.001476
     -6.56072      0.87092     -0.13082        -0.000164      0.000289     -0.000150
     -0.28660     -1.86540     -8.42469        -0.000483     -0.000395     -0.000147
     -3.46082      0.09541     -3.28794         0.000027      0.001002     -0.000917
     -6.00687     -2.07434     -3.60986        -0.000302      0.000501     -0.000370
     -0.74155     -4.76402     -4.94697        -0.000082      0.000074      0.000372
     -0.83935     -4.63972     -1.54935         0.000166     -0.000121      0.000180
     -0.81436     -1.97825     -3.15577        -0.000001      0.000156      0.000090
     -6.02265      0.73771     -5.40351        -0.000009      0.000059      0.000104
     -5.94764     -1.91632     -7.00842        -0.000111      0.000059     -0.000126
 -----------------------------------------------------------------------------------
    total drift:                               -0.006279      0.012205     -0.003827
```

### From the stresses to their changes

With a finite basis, VASP's normal stresses carry an offset, which its energies don't, and which falls as one over the volume. It can be read from any strain that changes the volume, provided that both its cells settled and stayed in the same state. Between the two signs, Simpson's rule gives the work per volume as (σ₊ + 4σ₀ + σ₋)·ε/3, and the excess of that over the rise in energy per volume, divided by the change in relative volume, is the offset.

| strain | work (MPa) | rise in energy (MPa) | change in relative volume | offset (GPa) |
| --- | --- | --- | --- | --- |
| 1 | 15.01 | 0.77 | 0.020 | 0.712 |
| 2 | 14.50 | 0.49 | 0.020 | 0.701 |
| 3 | 15.41 | 1.50 | 0.020 | 0.695 |

Their median, 0.701 GPa, times the unstrained volume over the cell's own, is taken off every normal stress from here on. The values span 0.017 GPa. That leaves the unstrained cell with a stress of 0.062 0.045 0.071 0.000 0.027 0.000 GPa.

Strain 1. Less the offset, the relaxed stress is 1.471 0.646 0.906 0.000 0.010 0.000 GPa, and the opposite strain's -1.416 -0.622 -0.816 0.000 0.068 0.000. Half their difference is 1.443 0.634 0.861 0.000 -0.029 0.000 GPa. From the first points, with the atoms clamped, it is 2.355 1.084 1.009 0.000 -0.061 0.000 GPa. The atoms relaxed away from where the strain put them. Taking half the difference between the two signs, the root mean square and the largest shift of each element are, in mÅ: O 12.1 and 18.6; S 14.8 and 14.8; Mn 14.3 and 15.8; Sn 5.6 and 7.0.

Strain 2. Less the offset, the relaxed stress is 0.657 2.237 0.797 0.000 0.005 0.000 GPa, and the opposite strain's -0.596 -2.271 -0.697 0.000 0.077 0.000. Half their difference is 0.627 2.254 0.747 0.000 -0.036 0.000 GPa. From the first points, with the atoms clamped, it is 1.093 3.521 1.181 0.000 0.024 0.000 GPa. The atoms relaxed away from where the strain put them. Taking half the difference between the two signs, the root mean square and the largest shift of each element are, in mÅ: O 13.7 and 24.8; S 8.9 and 8.9; Mn 10.8 and 14.7; Sn 4.8 and 5.7.

Strain 3. Less the offset, the relaxed stress is 0.885 0.753 1.659 0.729 -0.192 0.026 GPa, and the opposite strain's -0.836 -0.732 -1.522 -0.728 0.295 -0.030. Half their difference is 0.861 0.742 1.590 0.729 -0.244 0.028 GPa. From the first points, with the atoms clamped, it is 1.007 1.171 2.633 1.430 -0.007 -0.026 GPa. The atoms relaxed away from where the strain put them. Taking half the difference between the two signs, the root mean square and the largest shift of each element are, in mÅ: O 21.1 and 39.2; S 18.1 and 19.7; Mn 34.1 and 54.3; Sn 12.4 and 17.6.

Strain 4. Less the offset, the relaxed stress is -0.003 -0.045 -0.267 0.023 0.430 0.367 GPa, and the opposite strain's 0.074 0.067 0.416 -0.039 -0.409 -0.399. Half their difference is -0.039 -0.056 -0.342 0.031 0.420 0.383 GPa. From the first points, with the atoms clamped, it is -0.094 0.035 -0.011 -0.026 1.416 1.417 GPa. The atoms relaxed away from where the strain put them. Taking half the difference between the two signs, the root mean square and the largest shift of each element are, in mÅ: O 27.6 and 47.6; S 38.2 and 49.1; Mn 32.2 and 53.3; Sn 15.0 and 18.7.

### Checks

The energies give a second estimate of each strain's stiffness, ε·Cε/|ε|², which owes nothing to the stresses. It can be much noisier, since the number of plane waves changes in steps with the cell, and so is only a check against gross errors. The sag is the work done on a cell, by the trapezoid rule, less its rise in energy, as a mean over the two signs. It is near zero if the response is linear, and large if the atoms or electrons fell into another state.

| strain | stiffness from the stresses (GPa) | from the energies (GPa) | mean sag (meV/atom) | largest shift of an atom (mÅ) | largest stress that the fit misses (GPa) |
| --- | --- | --- | --- | --- | --- |
| 1 | 144.3 | 143.7 | 0.003 | 19.5 | 0.004 |
| 2 | 225.4 | 225.0 | 0.002 | 24.9 | 0.004 |
| 3 | 82.6 | 82.9 | -0.005 | 55.1 | 0.011 |
| 4 | 26.8 | 26.6 | 0.003 | 54.2 | 0.007 |

To test the k-mesh, strain 1's relaxed cells were calculated again on a 5×4×3 mesh, without relaxing further. Less the offset, the stress came out, in GPa, as:

```
strain 1          1.4700 0.6449 0.9113 0.0000 0.0084 0.0000
strain 1 reversed -1.4162 -0.6240 -0.8103 0.0000 0.0673 0.0000
```

Divided by the strain's smallest component, 1%, the change in half their difference moves a constant by at most 0.06 GPa.

To test the strain's size, strain 4 was repeated at half of it.

For ε₅ = 0.75%, ε₆ = 0.75%, the points were:

```
point 1
DAV:  30    -0.363328940093E+03   -0.59384E-06   -0.19658E-06  7272   0.208E-02
   1 F= -.36332894E+03 E0= -.36332894E+03  d E =-.453233E-13  mag=     0.0000
  in kB      -6.92229    -7.40660    -7.48059    -7.08049     0.18400    -7.35966
  largest force 332.3 meV/Å
point 2
DAV:  13    -0.363337764160E+03   -0.10209E-06   -0.84113E-06 10576   0.365E-02
   1 F= -.36333776E+03 E0= -.36333776E+03  d E =-.180032E-45  mag=    -0.0000
  in kB      -7.26273    -7.03462    -5.92195    -1.98588     0.04886    -2.38248
  largest force 13.0 meV/Å
point 3
DAV:  11    -0.363337705951E+03   -0.13010E-05   -0.98242E-06 12144   0.354E-02
   1 F= -.36333771E+03 E0= -.36333771E+03  d E =-.700429E-30  mag=    -0.0000
  in kB      -7.29352    -7.06418    -6.39313    -1.97559    -0.09320    -2.69869
  largest force 14.5 meV/Å
point 4
DAV:  10    -0.363337866609E+03   -0.66035E-06   -0.55578E-06  9056   0.301E-02
   1 F= -.36333787E+03 E0= -.36333787E+03  d E =-.137279E-23  mag=    -0.0000
  in kB      -7.29866    -7.07474    -6.11094    -1.99664    -0.07106    -2.54674
  largest force 7.9 meV/Å
point 5
DAV:  14    -0.363337882506E+03   -0.76849E-07   -0.39848E-07  6264   0.119E-02
   1 F= -.36333788E+03 E0= -.36333788E+03  d E =-.668209E-18  mag=    -0.0000
  in kB      -7.32271    -7.10733    -6.18560    -1.84042    -0.20919    -2.46385
  largest force 12.1 meV/Å
point 6
DAV:  14    -0.363337873008E+03   -0.69165E-07   -0.36815E-07  5728   0.117E-02
   1 F= -.36333787E+03 E0= -.36333787E+03  d E =-.357030E-15  mag=    -0.0000
  in kB      -7.32300    -7.11993    -6.23557    -1.88546    -0.16416    -2.50915
  largest force 7.3 meV/Å
point 7
DAV:  14    -0.363337893393E+03   -0.19354E-08   -0.35641E-07  5464   0.108E-02
   1 F= -.36333789E+03 E0= -.36333789E+03  d E =-.357541E-13  mag=    -0.0000
  in kB      -7.35274    -7.10094    -6.15831    -1.84603    -0.18206    -2.44003
  largest force 6.0 meV/Å
point 8
DAV:  14    -0.363337890513E+03   -0.67826E-07   -0.31916E-07  5176   0.951E-03
   1 F= -.36333789E+03 E0= -.36333789E+03  d E =-.125199E-11  mag=    -0.0000
  in kB      -7.34971    -7.11665    -6.16949    -1.85984    -0.19359    -2.42280
  largest force 3.3 meV/Å
point 9
DAV:  14    -0.363337892755E+03   -0.18576E-07   -0.48883E-07  5152   0.117E-02
   1 F= -.36333789E+03 E0= -.36333789E+03  d E =-.673919E-87  mag=    -0.0000
  in kB      -7.34372    -7.11041    -6.18925    -1.84533    -0.18209    -2.46094
  largest force 3.8 meV/Å
point 10
DAV:  14    -0.363337893017E+03   -0.11896E-07   -0.11934E-07  5152   0.684E-03
   1 F= -.36333789E+03 E0= -.36333789E+03  d E =-.198116E-82  mag=    -0.0000
  in kB      -7.34620    -7.11233    -6.19006    -1.84425    -0.18149    -2.46082
  largest force 2.6 meV/Å
```

For ε₅ = −0.75%, ε₆ = −0.75%, the points were:

```
point 1
DAV:  28    -0.363330093251E+03   -0.14721E-05   -0.68984E-06  7840   0.261E-02
   1 F= -.36333009E+03 E0= -.36333009E+03  d E =-.171084E-14  mag=    -0.0000
  in kB      -7.89916    -7.11819    -7.63096     7.08141    -0.07221     6.78852
  largest force 330.7 meV/Å
point 2
DAV:  13    -0.363338774669E+03   -0.46325E-06   -0.11890E-05 11152   0.418E-02
   1 F= -.36333877E+03 E0= -.36333877E+03  d E =-.757437E-43  mag=    -0.0000
  in kB      -7.53232    -7.55931    -9.69103     1.89372     0.29839     1.59174
  largest force 27.4 meV/Å
point 3
DAV:  13    -0.363338364873E+03   -0.72202E-06   -0.12505E-05 13168   0.333E-02
   1 F= -.36333836E+03 E0= -.36333836E+03  d E =-.599580E-21  mag=    -0.0000
  in kB      -7.92660    -7.87907    -9.08874     1.69985    -0.05237     1.90521
  largest force 48.8 meV/Å
point 4
DAV:  12    -0.363339100294E+03   -0.11715E-05   -0.53916E-06  8600   0.287E-02
   1 F= -.36333910E+03 E0= -.36333910E+03  d E =-.103758E-14  mag=    -0.0000
  in kB      -7.72450    -7.62816    -9.45037     1.96139     0.21267     1.93279
  largest force 9.1 meV/Å
point 5
DAV:  14    -0.363338981504E+03    0.15264E-06   -0.53220E-07  7096   0.132E-02
   1 F= -.36333898E+03 E0= -.36333898E+03  d E =-.559198E-14  mag=    -0.0000
  in kB      -7.88278    -7.66234    -9.33906     1.93459     0.09134     1.85904
  largest force 16.0 meV/Å
point 6
DAV:  14    -0.363339113619E+03   -0.54424E-08   -0.67185E-07  6968   0.143E-02
   1 F= -.36333911E+03 E0= -.36333911E+03  d E =-.106203E-12  mag=    -0.0000
  in kB      -7.79305    -7.63346    -9.41492     1.92713     0.18800     1.87184
  largest force 9.0 meV/Å
point 7
DAV:  14    -0.363339064377E+03    0.22614E-07   -0.42856E-07  6104   0.117E-02
   1 F= -.36333906E+03 E0= -.36333906E+03  d E =-.973129E-12  mag=    -0.0000
  in kB      -7.82874    -7.67732    -9.42714     1.85491     0.16810     1.79522
  largest force 11.0 meV/Å
point 8
DAV:  14    -0.363339108053E+03   -0.42113E-07   -0.33356E-07  5192   0.984E-03
   1 F= -.36333911E+03 E0= -.36333911E+03  d E =-.111851E-86  mag=    -0.0000
  in kB      -7.81110    -7.66085    -9.43804     1.88956     0.18854     1.84699
  largest force 4.0 meV/Å
point 9
DAV:  14    -0.363339101524E+03   -0.35383E-07   -0.32099E-07  5152   0.954E-03
   1 F= -.36333910E+03 E0= -.36333910E+03  d E =-.923973E-84  mag=    -0.0000
  in kB      -7.79283    -7.64473    -9.46345     1.89189     0.20485     1.80778
  largest force 4.0 meV/Å
point 10
DAV:  14    -0.363339101753E+03   -0.10303E-07   -0.82460E-08  5128   0.543E-03
   1 F= -.36333910E+03 E0= -.36333910E+03  d E =-.930784E-83  mag=    -0.0000
  in kB      -7.79322    -7.64335    -9.46478     1.89196     0.20343     1.80830
  largest force 4.8 meV/Å
```

Less the offset, the relaxed stress is 0.034 0.011 -0.082 0.018 0.246 0.184 GPa, and the opposite strain's 0.079 0.064 0.246 -0.020 -0.181 -0.189. Half their difference is -0.022 -0.027 -0.164 0.019 0.213 0.187 GPa. Doubled, that is -0.045 -0.053 -0.327 0.038 0.427 0.374 GPa, against the whole strain's -0.039 -0.056 -0.342 0.031 0.420 0.383. The difference has a part of 0.0039 GPa that is common to the three normal stresses, and at most 0.0105 GPa besides. The first is read as noise in the pressure, which any strain would have, and over a normal strain of 1% it is 0.39 GPa in a constant. The second holds noise as well as any curvature, and over the whole strain's smallest component, 1.5%, it is 0.70 GPa.

### The tensor

A least-squares fit of a tensor with the crystal's symmetry to all these stresses has 7 to spare. It leaves at most 1.08 GPa unexplained in a constant, and a standard deviation of 0.52 GPa. With the atoms relaxed it is, in GPa:

```
   144.3     63.0     86.1      0.0     -2.7      0.0
    63.0    225.4     74.5      0.0     -3.7      0.0
    86.1     74.5    159.0      0.0    -23.3      0.0
     0.0      0.0      0.0     48.6      0.0      2.0
    -2.7     -3.7    -23.3      0.0     28.0      0.0
     0.0      0.0      0.0      2.0      0.0     25.5
```

With the atoms clamped it is:

```
   235.5    108.8    100.8      0.0     -6.2      0.0
   108.8    352.1    117.6      0.0      2.3      0.0
   100.8    117.6    263.3      0.0     -0.7      0.0
     0.0      0.0      0.0     95.3      0.0     -1.7
    -6.2      2.3     -0.7      0.0     94.4      0.0
     0.0      0.0      0.0     -1.7      0.0     94.5
```

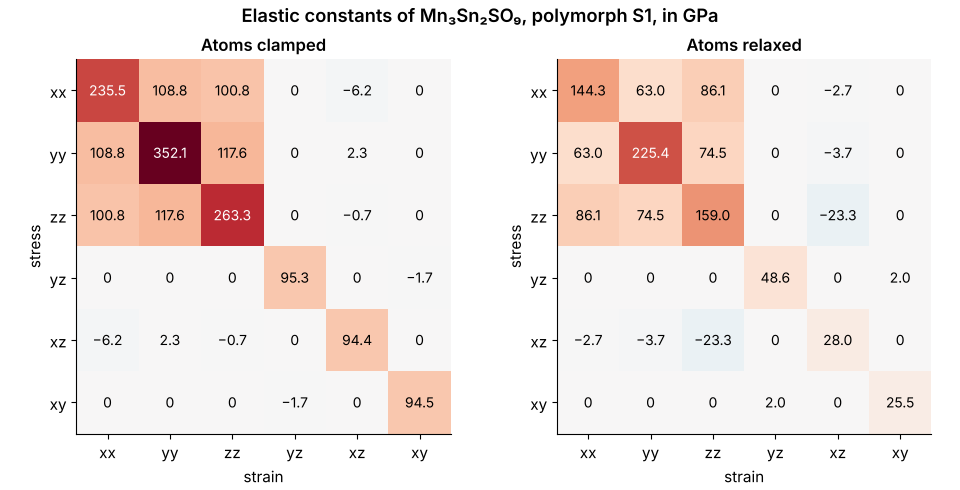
The elastic constants of polymorph S1 in GPa, with the atoms carried along by the strain (left) and after they relax (right). The atoms' own relaxation lowers the six diagonal constants by 36 to 73%.

The error bar of a constant is taken as the root of the summed squares of the fit's scatter, the change with the mesh and the change with the size of the strain, which is √(0.52² + 0.06² + 0.70²) = 0.87 GPa. A constant with an index of 1, 2 or 3 also has the noise in the pressure, which makes √(0.87² + 0.39²) = 0.96 GPa. It covers those alone, as far as the runs here test them. It leaves out the cutoff, the Fourier grids, the limit on forces, the stress left in the unstrained cell, the functional's error and the effect of temperature.

A crystal is mechanically stable if every strain costs energy, which needs all six eigenvalues to be positive in Kelvin's form, where each shear's row and column is multiplied by √2. They are 37.8, 50.7, 78.9, 97.5, 136.6 and 331.5 GPa. It is mechanically stable, since the tensor's least eigenvalue is 37.8 GPa, for a strain in the proportions ε₁ = −0.29, ε₂ = −0.05, ε₃ = 0.43, ε₅ = 1. This tests uniform strains only. The atoms relax within each strained cell's own size and symmetry, so an unstable vibration need not show.

### A polycrystal's moduli

The compliance is the tensor's inverse. In 1/TPa it is:

```
   10.91    -1.15    -5.96     0.00    -4.07     0.00
   -1.15     5.43    -2.09     0.00    -1.12     0.00
   -5.96    -2.09    11.81     0.00     8.97     0.00
    0.00     0.00     0.00    20.65     0.00    -1.60
   -4.07    -1.12     8.97     0.00    42.66     0.00
    0.00     0.00     0.00    -1.60     0.00    39.28
```

Voigt's bound gives every grain the same strain. With A = C₁₁ + C₂₂ + C₃₃ = 528.8, B = C₁₂ + C₁₃ + C₂₃ = 223.6 and D = C₄₄ + C₅₅ + C₆₆ = 102.1 GPa, the bulk modulus is (A + 2B)/9 = 108.4 GPa and the shear modulus (A − B + 3D)/15 = 40.8 GPa. Reuss's bound gives every grain the same stress. The same sums of the compliance are A′ = 28.14, B′ = -9.20 and D′ = 102.59 per TPa, so the bulk modulus is 1/(A′ + 2B′) = 102.6 GPa and the shear modulus 15/(4A′ − 4B′ + 3D′) = 32.8 GPa.

Hill's means of the two bounds are K = 105.5 GPa and G = 36.8 GPa. Young's modulus is then 9KG/(3K + G) = 98.9 GPa, and Poisson's ratio (3K − 2G)/(6K + 2G) = 0.344. The universal index of anisotropy comes from the ratios of the bounds, as 5 × 40.762/32.813 + 108.440/102.553 − 6 = 1.27, where an isotropic solid has 0.

Pugh's ratio K/G is 2.87. The larger it is, the more easily the crystal shears for its resistance to compression.

### How it depends on direction

Written with four indices, C_ijkl is the entry of Voigt's matrix, and S_ijkl is that of the compliance above, halved for each of its two pairs of indices that is a shear. Along a unit vector n, Young's modulus is 1/(S_ijkl n_i n_j n_k n_l), and the linear compressibility, by which a pressure shortens that direction, is S_ijkk n_i n_j. The shear modulus and Poisson's ratio also depend on a second direction at right angles, so the table has their ranges. The squares of the three sound speeds are the eigenvalues of C_ijkl n_j n_l over the density. The directions are those of the conventional cell.

| direction | Young's modulus (GPa) | linear compressibility (1/TPa) | shear modulus (GPa) | Poisson's ratio | sound speeds (km/s) |
| --- | --- | --- | --- | --- | --- |
| [1 0 0] | 91.5 | 3.79 | 23.5 to 25.5 | 0.10 to 0.55 | 2.22, 2.33, 5.29 |
| [0 1 0] | 184.2 | 2.19 | 25.4 to 48.7 | 0.16 to 0.43 | 2.22, 3.07, 6.61 |
| [0 0 1] | 103.8 | 3.26 | 20.5 to 46.7 | 0.20 to 0.46 | 2.00, 3.04, 5.79 |
| [1 1 0] | 81.8 | 3.63 | 24.6 to 31.5 | 0.24 to 0.46 | 2.41, 2.71, 5.21 |
| [1 0 1] | 83.9 | 5.42 | 20.8 to 30.1 | 0.16 to 0.39 | 2.05, 2.53, 5.05 |
| [1 0 −1] | 73.9 | 2.28 | 27.2 to 40.0 | 0.07 to 0.77 | 2.35, 2.78, 5.50 |
| [0 1 1] | 111.4 | 2.97 | 20.9 to 57.1 | 0.10 to 0.57 | 2.04, 3.41, 5.83 |
| [1 1 1] | 81.2 | 5.14 | 20.7 to 36.8 | 0.11 to 0.47 | 2.05, 2.89, 5.05 |
| [1 1 −1] | 71.3 | 2.27 | 30.6 to 40.4 | 0.13 to 0.70 | 2.66, 2.80, 5.44 |

Over all directions, given as Cartesian unit vectors, Young's modulus runs from 55.4 GPa along (0.48, 0.00, 0.88) to 184.2 GPa along (0.00, 1.00, 0.00), and the linear compressibility runs from 1.89 per TPa along (-0.70, 0.00, 0.71) to 5.67 per TPa along (0.71, 0.00, 0.70). The shear modulus runs from 19.1 to 62.0 GPa, and Poisson's ratio from 0.07 to 0.77.

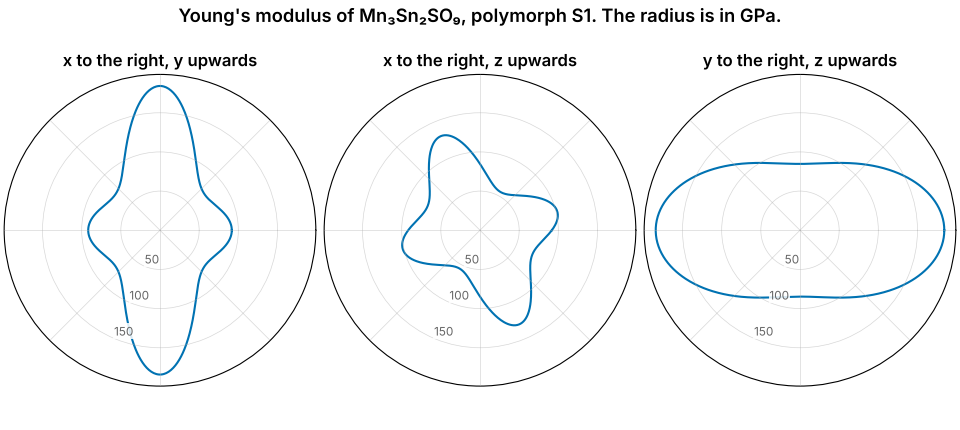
Young's modulus of polymorph S1 along each direction in the three Cartesian planes. An isotropic solid would give three equal circles. Over all directions, in these planes or not, it runs from 55.4 to 184.2 GPa.

### Sound and the Debye temperature

With the standard atomic masses, the cell's 1156.57 u in 371.80 Å³ make a density ρ of 5.165 g/cm³. In a polycrystal the longitudinal speed is √((K + 4G/3)/ρ) = 5.470 km/s and the transverse √(G/ρ) = 2.669 km/s. With these as v_l and v_t, Debye's mean speed is v = [(2/v_t³ + 1/v_l³)/3]^(−1/3) = 2.998 km/s. Averaging the single crystal's own 1/v³ over directions gives 2.928 km/s instead. With 30 atoms in the cell, Debye's wave number is k_D = (6π² N/V)^(1/3) = 1.6843 per Å, and the Debye temperature is ħ k_D v/k_B = 386 K. It governs the lattice's heat capacity at low temperatures, and ignores the optical branches.

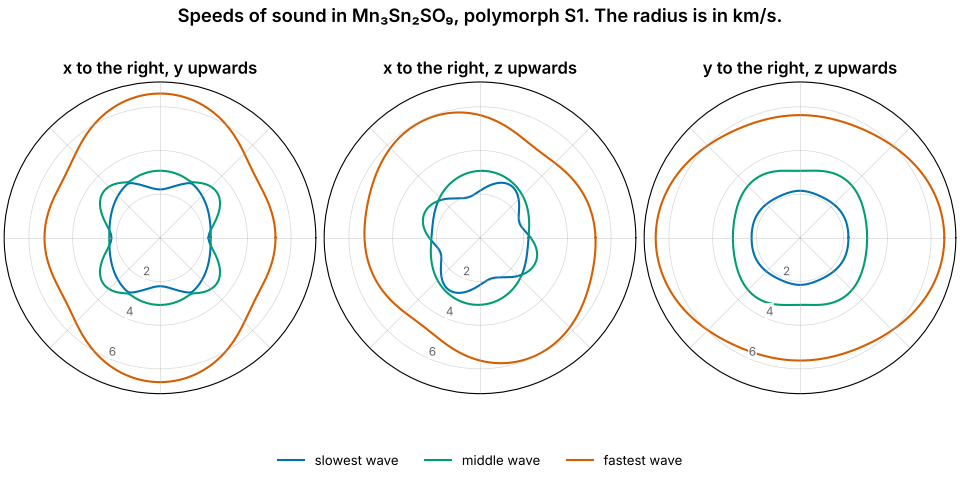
The phase speeds of the three sound waves of polymorph S1 along each direction in the three Cartesian planes. In these planes the slowest falls to 1.93 km/s, and the fastest reaches 6.61 km/s.

For error bars, the working above was repeated on 1,000 tensors. In each, every independent constant was shifted by a Gaussian draw with a standard deviation of 0.87 GPa. The noise in the pressure, 0.39 GPa, was drawn once for all the constants whose indices are both at most 3, and separately for each that has one such index. Half the range that holds the middle 68% of the results gives K = 105.5 ± 0.6 GPa, G = 36.8 ± 0.4 GPa, a Young's modulus of 98.9 ± 1.1 GPa, a Poisson's ratio of 0.344 ± 0.002, a longitudinal speed of 5.47 ± 0.01 km/s, a transverse speed of 2.67 ± 0.02 km/s and a Debye temperature of 386 ± 2 K. These leave out the uncertainty of Hill's mean itself, which the bounds put within ±2.9 GPa for K and ±4.0 GPa for G.

### Films

A film that is held to a substrate has an equal strain e in its plane and no stress on its faces. Its energy per volume is M e², where M is the plane's biaxial modulus, and its strain along the normal is proportional to e. The tensor gives these for the low-index planes:

| plane | biaxial modulus (GPa) | normal strain over e | energy at a misfit of 2% (meV/atom) |
| --- | --- | --- | --- |
| (1 0 0) | 194.5 | -0.98 | 6.0 |
| (0 1 0) | 195.8 | -0.61 | 6.1 |
| (0 0 1) | 160.8 | -1.11 | 5.0 |
| (1 1 0) | 166.6 | -0.86 | 5.2 |
| (1 0 1) | 142.6 | -1.37 | 4.4 |
| (1 0 −1) | 172.2 | -0.86 | 5.3 |
| (0 1 1) | 175.0 | -0.78 | 5.4 |
| (1 1 1) | 174.0 | -0.90 | 5.4 |
| (1 1 −1) | 146.5 | -0.93 | 4.5 |

### How far to trust it

These are the constants of a perfect crystal at 0 K without vibrations. Warming usually softens a crystal, and pores soften a polycrystal much more. No error bar here covers the functional's own error. The cell has no centre of inversion, so a strain may polarise it. These constants are at zero electric field, and the sound speeds leave out the stiffening that such a polarisation would bring.

## Compression and biaxial strain of Mn3Sn2SO9, polymorph S1

The elastic constants hold for small strains. These calculations go further, to see how the crystal stiffens under pressure, which of its bonds give way, and what it would cost to hold it to a substrate. They also follow its gap.

### The set-up

The settings and the unstrained structure are those of the elastic constants: VASP with plane waves up to 600 eV and r²SCAN+rVV10 with a Hubbard U of 1.7 eV on Mn's d shell (fitted to HSE06's moment), in a cell of 30 atoms with a 4×3×2 k-mesh. There is no spin–orbit coupling. The spins are in the lowest collinear order that was found for this structure. Normal stresses first have the finite basis's offset taken off, which the strained cells put at 0.701 GPa, with tension positive, times the unstrained volume over the cell's own. The unstrained cell keeps a stress of 0.062 0.045 0.071 0.000 0.027 0.000 GPa, with tension positive and in the order xx, yy, zz, yz, xz, xy. All pressures, stresses and energies here are counted from the unstrained cell's. A gap is the least over the k-mesh and the two k-points at which an earlier k-mesh had its band edges, so an edge that moved elsewhere, or to another k-point that was equivalent before the strain, would be missed. That earlier run had no U, so the true gap may be smaller even at rest. The k-points are in the calculated cell's reciprocal vectors. A relaxation starts from a guess in the open learned potential PET-OMat, as far as that stays near the start, and DFT takes it to forces under 10 meV/Å, or 20 after eight points. One that doesn't get there may end by repeating its best geometry. For each point the listings have VASP's last cycle, its energy in eV and its stress, and then the largest force. The stress is in kbar, in the order xx, yy, zz, xy, yz, zx, and is positive in compression, so a tenth of the mean of the first three is a pressure in GPa. The unstrained cell's last point was:

```
DAV:  14    -0.363342121250E+03   -0.12034E-07   -0.79976E-08  5200   0.559E-03
   1 F= -.36334212E+03 E0= -.36334212E+03  d E =-.108253E-15  mag=     0.0000
  in kB      -7.62157    -7.45784    -7.71327     0.00000     0.00000    -0.27280
```

The levels, in eV, are:

```
on the mesh  k = 0.5000 0.0000 0.5000  spin 2  highest filled 4.9746  lowest empty 8.9893
on the mesh  k = 0.0000 0.0000 0.0000  spin 1  highest filled 4.9162  lowest empty 7.2856
at an edge   k = 0.0000 0.5000 0.0000  spin 1  highest filled 4.9336  lowest empty 7.6274
at an edge   k = 0.0000 0.0000 0.0000  spin 1  highest filled 4.9163  lowest empty 7.2857
at an edge   k = 0.0000 0.5000 0.0000  spin 2  highest filled 4.9336  lowest empty 7.6274
at an edge   k = 0.0000 0.0000 0.0000  spin 2  highest filled 4.9163  lowest empty 7.2857
```

The gap is 7.2856 − 4.9746 = 2.3110 eV.

### Under pressure

At each pressure the cell and the atoms relax to the least enthalpy, E + PV. The cell keeps its atoms and whatever symmetry it has, so a transition that needs a larger or less symmetric one would not show. Space groups are those found within 0.01 Å.

At a target of -2.00 GPa the points were:

```
point 1
DAV:  27    -0.363296286220E+03   -0.14770E-05   -0.14575E-05  8488   0.427E-02
   1 F= -.36329629E+03 E0= -.36329629E+03  d E =-.122077E-11  mag=     0.0000
  in kB     -26.35017   -25.66426   -26.27575     0.00000     0.00000    -0.23217
  largest force 18.4 meV/Å
point 2
DAV:  15    -0.363291691201E+03   -0.17742E-06   -0.96605E-07  7168   0.186E-02
   1 F= -.36329169E+03 E0= -.36329169E+03  d E =-.846249E-25  mag=     0.0000
  in kB     -27.29365   -27.20418   -27.64839     0.00000     0.00000    -0.26259
  largest force 11.8 meV/Å
point 3
DAV:  11    -0.363289998609E+03   -0.81120E-06   -0.27807E-06  7832   0.292E-02
   1 F= -.36329000E+03 E0= -.36329000E+03  d E =-.156377E-14  mag=     0.0000
  in kB     -27.54287   -27.41700   -27.60280     0.00000     0.00000    -0.28756
  largest force 6.8 meV/Å
```

The last point's cell, positions and forces are:

```
  volume of cell :      379.46
      direct lattice vectors                 reciprocal lattice vectors
    -0.000000000 -5.374391950  0.000000000    -0.061539839 -0.186067561 -0.008031227
    -8.123119510  2.687195975 -0.013015345    -0.123079679 -0.000000000 -0.016062454
     1.134103455  0.000000000 -8.690146965     0.000184338 -0.000000000 -0.115048796

 POSITION                                       TOTAL-FORCE (eV/Angst)
 -----------------------------------------------------------------------------------
     -5.07234     -1.10958     -5.49719        -0.000413     -0.001252      0.001071
     -7.20354      2.46545     -5.69205         0.001204     -0.000060      0.001055
     -0.08455     -2.81244     -1.41776         0.000532     -0.000286     -0.000391
     -2.18926     -1.13481     -4.50439        -0.001219     -0.000276     -0.000412
      0.56705     -2.90876     -4.34507        -0.000000     -0.000661      0.000000
     -1.91667     -3.79678     -3.20597         0.000413     -0.001252     -0.001071
      0.00000     -0.23975      0.00000        -0.000000      0.000322      0.000000
     -6.90447     -0.12524     -7.28541        -0.000532     -0.000286      0.000391
     -4.79975      1.55238     -4.19877         0.001219     -0.000276      0.000412
      0.21452     -0.22175     -3.01111        -0.001204     -0.000060     -0.001055
     -5.01444     -1.03364     -2.23681        -0.001616      0.003724      0.001740
     -1.97457     -3.72084     -6.46635         0.001616      0.003724     -0.001740
     -5.42661     -3.20087     -1.29804        -0.003273      0.001696     -0.000835
     -1.56241     -0.51368     -7.40513         0.003273      0.001696      0.000835
     -4.89708      1.77831     -6.95338        -0.000193     -0.000780      0.000121
     -4.67519     -1.16158     -8.63805         0.000330      0.002716      0.006231
     -2.31382     -3.84878     -0.06511        -0.000330      0.002716     -0.006231
     -2.09194     -0.90888     -1.74978         0.000193     -0.000780     -0.000121
     -2.18833      0.80894     -7.76359         0.000549      0.000446     -0.000491
     -4.80068     -1.87826     -0.93958        -0.000549      0.000446      0.000491
     -3.47053     -2.56506     -5.39986         0.001365     -0.003802     -0.000761
     -6.62363      0.81672     -0.21491         0.000334     -0.000447     -0.001060
     -0.36539     -1.87048     -8.48825        -0.000334     -0.000447      0.001060
     -3.51849      0.12214     -3.30330        -0.001365     -0.003802      0.000761
     -6.14491     -2.11139     -3.74322         0.001320     -0.001020      0.005204
     -0.84411     -4.79859     -4.95995        -0.001320     -0.001020     -0.005204
     -0.89463     -4.65979     -1.55475        -0.000033     -0.000386     -0.000041
     -0.87893     -1.98443     -3.17313         0.000364     -0.000104     -0.000508
     -6.11009      0.70276     -5.53003        -0.000364     -0.000104      0.000508
     -6.09439     -1.97260     -7.14841         0.000033     -0.000386      0.000041
 -----------------------------------------------------------------------------------
    total drift:                               -0.000066     -0.012431     -0.000002
```

The levels, in eV, are:

```
on the mesh  k = 0.5000 0.0000 0.5000  spin 2  highest filled 4.6863  lowest empty 8.7000
on the mesh  k = 0.0000 0.0000 0.0000  spin 1  highest filled 4.6403  lowest empty 6.9632
at an edge   k = 0.0000 0.5000 0.0000  spin 1  highest filled 4.6693  lowest empty 7.3060
at an edge   k = 0.0000 0.0000 0.0000  spin 1  highest filled 4.6404  lowest empty 6.9633
at an edge   k = 0.0000 0.5000 0.0000  spin 2  highest filled 4.6693  lowest empty 7.3060
at an edge   k = 0.0000 0.0000 0.0000  spin 2  highest filled 4.6404  lowest empty 6.9633
```

The gap is 6.9632 − 4.6863 = 2.2769 eV.

At a target of 2.00 GPa the points were:

```
point 1
DAV:  30    -0.363305228598E+03    0.19457E-06   -0.21222E-06  7200   0.201E-02
   1 F= -.36330523E+03 E0= -.36330523E+03  d E =-.712207E-11  mag=    -0.0000
  in kB      10.92560    10.77789    11.07397     0.00000    -0.00000    -0.32260
  largest force 16.6 meV/Å
point 2
DAV:  12    -0.363300975477E+03   -0.24488E-06   -0.13931E-06  7168   0.254E-02
   1 F= -.36330098E+03 E0= -.36330098E+03  d E =-.903375E-36  mag=    -0.0000
  in kB      12.15688    12.28918    12.05208    -0.00000    -0.00000    -0.29603
  largest force 6.3 meV/Å
```

The last point's cell, positions and forces are:

```
  volume of cell :      364.70
      direct lattice vectors                 reciprocal lattice vectors
     0.000000017 -5.326966668  0.000000002    -0.062537110 -0.187724096 -0.008674915
    -8.002611072  2.663483309  0.053046004    -0.125074220 -0.000000000 -0.017349830
     1.187828679  0.000000000 -8.563008826    -0.000774808 -0.000000000 -0.116888860

 POSITION                                       TOTAL-FORCE (eV/Angst)
 -----------------------------------------------------------------------------------
     -4.92901     -1.10135     -5.31785        -0.002744     -0.001212     -0.001983
     -7.06358      2.43098     -5.54948         0.002859      0.000519      0.000769
     -0.04132     -2.80314     -1.39678        -0.004812      0.000684     -0.000957
     -2.10972     -1.11821     -4.46705        -0.000005      0.003786      0.002331
      0.59391     -2.91991     -4.28150        -0.000000      0.002885     -0.000000
     -1.88578     -3.76484     -3.19211         0.002744     -0.001212      0.001983
      0.00000     -0.25788      0.00000         0.000000     -0.000232      0.000000
     -6.77347     -0.13965     -7.11318         0.004812      0.000684      0.000957
     -4.70507      1.54527     -4.04291         0.000005      0.003786     -0.002331
      0.24880     -0.23251     -2.96048        -0.002859      0.000519     -0.000769
     -4.94473     -0.94318     -2.08722        -0.000614     -0.002617      0.000591
     -1.87006     -3.60666     -6.42275         0.000614     -0.002617     -0.000591
     -5.32525     -3.14092     -1.23483         0.002307     -0.002388      0.001289
     -1.48954     -0.47744     -7.27513        -0.002307     -0.002388     -0.001289
     -4.74419      1.73608     -6.77856        -0.000319      0.000537     -0.002389
     -4.49262     -1.14972     -8.37108         0.005950     -0.001647     -0.001327
     -2.32216     -3.81320     -0.13889        -0.005950     -0.001647      0.001327
     -2.07059     -0.92741     -1.73141         0.000319      0.000537      0.002389
     -2.12190      0.82745     -7.67475         0.000320     -0.000979      0.000118
     -4.69288     -1.83603     -0.83521        -0.000320     -0.000979     -0.000118
     -3.36185     -2.58703     -5.25861         0.001025      0.003465     -0.002943
     -6.49379      0.80393     -0.17006        -0.000846     -0.002872      0.000699
     -0.32100     -1.85956     -8.33991         0.000846     -0.002872     -0.000699
     -3.45293      0.07646     -3.25135        -0.001025      0.003465      0.002943
     -6.00525     -2.08756     -3.58691        -0.000840      0.001099     -0.002068
     -0.80953     -4.75104     -4.92305         0.000840      0.001099      0.002068
     -0.87928     -4.62621     -1.53974        -0.001420      0.000065     -0.000839
     -0.83003     -1.97643     -3.13383        -0.001456      0.000234      0.001168
     -5.98475      0.68705     -5.37613         0.001456      0.000234     -0.001168
     -5.93550     -1.96272     -6.97022         0.001420      0.000065      0.000839
 -----------------------------------------------------------------------------------
    total drift:                                0.000071      0.011855      0.000031
```

The levels, in eV, are:

```
on the mesh  k = 0.5000 0.0000 0.5000  spin 2  highest filled 5.2405  lowest empty 9.2512
on the mesh  k = 0.0000 0.0000 0.0000  spin 1  highest filled 5.1765  lowest empty 7.5908
at an edge   k = 0.0000 0.5000 0.0000  spin 1  highest filled 5.1766  lowest empty 7.9325
at an edge   k = 0.0000 0.0000 0.0000  spin 1  highest filled 5.1764  lowest empty 7.5907
at an edge   k = 0.0000 0.5000 0.0000  spin 2  highest filled 5.1766  lowest empty 7.9326
at an edge   k = 0.0000 0.0000 0.0000  spin 2  highest filled 5.1764  lowest empty 7.5907
```

The gap is 7.5907 − 5.2405 = 2.3502 eV.

At a target of 4.00 GPa the points were:

```
point 1
DAV:  29    -0.363184431100E+03   -0.96239E-06   -0.37261E-06  7312   0.256E-02
   1 F= -.36318443E+03 E0= -.36318443E+03  d E =-.152465E-19  mag=    -0.0000
  in kB      30.00341    28.72115    30.03456    -0.00000    -0.00000    -0.16000
  largest force 48.4 meV/Å
point 2
DAV:  12    -0.363173246376E+03    0.45897E-07   -0.19039E-06  7288   0.303E-02
   1 F= -.36317325E+03 E0= -.36317325E+03  d E =-.376374E-17  mag=    -0.0000
  in kB      31.83101    32.00220    31.91484    -0.00000    -0.00000    -0.29361
  largest force 10.0 meV/Å
point 3
DAV:  12    -0.363167401339E+03    0.49330E-06   -0.34580E-06  8112   0.251E-02
   1 F= -.36316740E+03 E0= -.36316740E+03  d E =-.120874E-68  mag=    -0.0000
  in kB      32.24207    32.57717    32.07550    -0.00000    -0.00000    -0.33587
  largest force 9.5 meV/Å
```

The last point's cell, positions and forces are:

```
  volume of cell :      357.45
      direct lattice vectors                 reciprocal lattice vectors
    -0.000000000 -5.305427711  0.000000000    -0.062916621 -0.188486217 -0.009255173
    -7.963723151  2.652713856  0.113509426    -0.125833242 -0.000000000 -0.018510345
     1.247115532  0.000000000 -8.477885526    -0.001684767 -0.000000000 -0.118201773

 POSITION                                       TOTAL-FORCE (eV/Angst)
 -----------------------------------------------------------------------------------
     -4.85199     -1.10412     -5.16678         0.001862      0.000898     -0.001396
     -6.98649      2.41056     -5.43323        -0.003468     -0.000624     -0.001478
     -0.01674     -2.80794     -1.38419         0.002223      0.000504      0.001022
     -2.05643     -1.11853     -4.44627        -0.000291     -0.000550      0.000582
      0.62356     -2.93358     -4.23894         0.000000     -0.000661      0.000000
     -1.86462     -3.75684     -3.19759        -0.001862      0.000898      0.001396
      0.00000     -0.26941      0.00000         0.000000     -0.000743      0.000000
     -6.69987     -0.15523     -6.98019        -0.002223      0.000504     -0.001022
     -4.66018      1.53419     -3.91811         0.000291     -0.000550     -0.000582
      0.26988     -0.24216     -2.93114         0.003468     -0.000624      0.001478
     -4.91876     -0.86924     -1.96365        -0.000217      0.000864     -0.003863
     -1.79785     -3.52196     -6.40072         0.000217      0.000864      0.003863
     -5.30734     -3.08319     -1.17767         0.007167     -0.004517     -0.001271
     -1.40927     -0.43048     -7.18670        -0.007167     -0.004517      0.001271
     -4.65832      1.70672     -6.64378        -0.000180      0.001762     -0.000868
     -4.37856     -1.13443     -8.16844        -0.004630      0.000053     -0.008299
     -2.33805     -3.78714     -0.19594         0.004630      0.000053      0.008299
     -2.05829     -0.94600     -1.72060         0.000180      0.001762      0.000868
     -2.06050      0.85434     -7.61952        -0.001948     -0.001892     -0.000272
     -4.65611     -1.79837     -0.74486         0.001948     -0.001892      0.000272
     -3.29877     -2.62620     -5.14107        -0.000940      0.001323     -0.001038
     -6.44380      0.80004     -0.12656         0.001537      0.003553      0.001268
     -0.27280     -1.85267     -8.23782        -0.001537      0.003553     -0.001268
     -3.41784      0.02651     -3.22331         0.000940      0.001323      0.001038
     -5.94022     -2.08450     -3.45490         0.003789     -0.002694     -0.005806
     -0.77639     -4.73721     -4.90948        -0.003789     -0.002694      0.005806
     -0.87364     -4.61595     -1.53401         0.001383      0.001446      0.000194
     -0.79394     -1.98022     -3.11202        -0.000898      0.000575      0.000862
     -5.92267      0.67249     -5.25236         0.000898      0.000575     -0.000862
     -5.84296     -1.96324     -6.83036        -0.001383      0.001446     -0.000194
 -----------------------------------------------------------------------------------
    total drift:                               -0.000074      0.020093     -0.000049
```

The levels, in eV, are:

```
on the mesh  k = 0.5000 0.0000 0.5000  spin 2  highest filled 5.5027  lowest empty 9.5066
on the mesh  k = 0.0000 0.0000 0.0000  spin 1  highest filled 5.4397  lowest empty 7.9044
at an edge   k = 0.0000 0.5000 0.0000  spin 1  highest filled 5.4326  lowest empty 8.2472
at an edge   k = 0.0000 0.0000 0.0000  spin 1  highest filled 5.4398  lowest empty 7.9044
at an edge   k = 0.0000 0.5000 0.0000  spin 2  highest filled 5.4325  lowest empty 8.2472
at an edge   k = 0.0000 0.0000 0.0000  spin 2  highest filled 5.4397  lowest empty 7.9044
```

The gap is 7.9044 − 5.5027 = 2.4017 eV.

At a target of 7.00 GPa the points were:

```
point 1
DAV:  46    -0.362884275895E+03   -0.13633E-05   -0.29967E-06  8072   0.301E-02
   1 F= -.36288428E+03 E0= -.36288428E+03  d E =-.991917E-17  mag=    -0.0000
  in kB      57.49313    56.21604    57.94631     0.00000     0.00000    -0.38069
  largest force 90.8 meV/Å
point 2
DAV:  13    -0.362840240155E+03    0.37006E-06   -0.54014E-06  8616   0.365E-02
   1 F= -.36284024E+03 E0= -.36284024E+03  d E =-.505363E-12  mag=    -0.0000
  in kB      61.44873    61.66654    61.55544     0.00000     0.00000    -0.39998
  largest force 17.5 meV/Å
point 3
DAV:  10    -0.362830469392E+03   -0.11402E-05   -0.78743E-06 10288   0.405E-02
   1 F= -.36283047E+03 E0= -.36283047E+03  d E =-.972871E-65  mag=    -0.0000
  in kB      61.75128    61.97507    61.57931     0.00000     0.00000    -0.31807
  largest force 7.5 meV/Å
```

The last point's cell, positions and forces are:

```
  volume of cell :      347.50
      direct lattice vectors                 reciprocal lattice vectors
     0.000000000 -5.277821272 -0.000000000    -0.063499204 -0.189472123 -0.010036640
    -7.904346298  2.638910636  0.191269278    -0.126998409  0.000000000 -0.020073280
     1.321653524 -0.000000000 -8.361757100    -0.002904999  0.000000000 -0.120051251

 POSITION                                       TOTAL-FORCE (eV/Angst)
 -----------------------------------------------------------------------------------
     -4.74554     -1.10924     -4.96672         0.001493     -0.000470      0.000771
     -6.88114      2.38354     -5.28108        -0.001687     -0.001849     -0.000143
      0.01683     -2.81912     -1.36612         0.002041     -0.000437      0.000500
     -1.98337     -1.12257     -4.41809        -0.000004     -0.002488     -0.000271
      0.66083     -2.95548     -4.18088         0.000000     -0.003014     -0.000000
     -1.83715     -3.74815     -3.20376        -0.001493     -0.000470     -0.000771
      0.00000     -0.28950     -0.00000         0.000000     -0.000796     -0.000000
     -6.59952     -0.18021     -6.80437        -0.002041     -0.000437     -0.000500
     -4.59932      1.51634     -3.75240         0.000004     -0.002488      0.000271
      0.29845     -0.25537     -2.88941         0.001687     -0.001849      0.000143
     -4.87595     -0.76575     -1.79928         0.000071      0.002076      0.000676
     -1.70674     -3.40466     -6.37121        -0.000071      0.002076     -0.000676
     -5.27119     -3.00089     -1.10181         0.003055     -0.001159     -0.001479
     -1.31150     -0.36198     -7.06868        -0.003055     -0.001159      0.001479
     -4.54201      1.66512     -6.46714         0.000661      0.000501      0.000915
     -4.22376     -1.11392     -7.89913        -0.001818     -0.000112     -0.000945
     -2.35893     -3.75283     -0.27136         0.001818     -0.000112      0.000945
     -2.04068     -0.97379     -1.70335        -0.000661      0.000501     -0.000915
     -1.98413      0.89710     -7.54370        -0.002478      0.001173     -0.001068
     -4.59857     -1.74181     -0.62679         0.002478      0.001173      0.001068
     -3.20677     -2.68226     -4.98297        -0.001783      0.001272     -0.001738
     -6.36443      0.79678     -0.07711         0.002379      0.007001     -0.001145
     -0.21826     -1.84213     -8.09337        -0.002379      0.007001      0.001145
     -3.37592     -0.04335     -3.18752         0.001783      0.001272      0.001738
     -5.84831     -2.07993     -3.28516         0.004191     -0.002511     -0.005407
     -0.73439     -4.71884     -4.88532        -0.004191     -0.002511      0.005407
     -0.86723     -4.60490     -1.52402         0.002771     -0.001195     -0.000150
     -0.74524     -1.98587     -3.07962         0.000478      0.000101      0.001483
     -5.83745      0.65304     -5.09086        -0.000478      0.000101     -0.001483
     -5.71547     -1.96599     -6.64647        -0.002771     -0.001195      0.000150
 -----------------------------------------------------------------------------------
    total drift:                                0.000020      0.013260     -0.000008
```

The levels, in eV, are:

```
on the mesh  k = 0.5000 0.0000 0.5000  spin 2  highest filled 5.8835  lowest empty 9.8380
on the mesh  k = 0.0000 0.0000 0.0000  spin 1  highest filled 5.8364  lowest empty 8.3426
at an edge   k = 0.0000 0.5000 0.0000  spin 1  highest filled 5.8336  lowest empty 8.6809
at an edge   k = 0.0000 0.0000 0.0000  spin 1  highest filled 5.8366  lowest empty 8.3427
at an edge   k = 0.0000 0.5000 0.0000  spin 2  highest filled 5.8336  lowest empty 8.6809
at an edge   k = 0.0000 0.0000 0.0000  spin 2  highest filled 5.8366  lowest empty 8.3427
```

The gap is 8.3426 − 5.8835 = 2.4591 eV.

At a target of 10.00 GPa the points were:

```
point 1
DAV:  29    -0.362493785747E+03   -0.39884E-06   -0.11371E-05  9896   0.583E-02
   1 F= -.36249379E+03 E0= -.36249379E+03  d E =-.236318E-21  mag=    -0.0000
  in kB      84.49464    83.80874    85.16205    -0.00000    -0.00000    -0.41238
  largest force 114.9 meV/Å
point 2
DAV:  15    -0.362396876107E+03    0.12992E-05   -0.23386E-06  7288   0.249E-02
   1 F= -.36239688E+03 E0= -.36239688E+03  d E =-.935161E-26  mag=     0.0000
  in kB      91.37209    91.86345    91.70876    -0.00000    -0.00000    -0.35696
  largest force 28.8 meV/Å
point 3
DAV:  13    -0.362384378006E+03    0.16405E-06   -0.11101E-06  7168   0.204E-02
   1 F= -.36238438E+03 E0= -.36238438E+03  d E =-.159974E-12  mag=     0.0000
  in kB      91.96052    92.12652    91.83783    -0.00000    -0.00000    -0.31122
  largest force 9.0 meV/Å
```

The last point's cell, positions and forces are:

```
  volume of cell :      338.98
      direct lattice vectors                 reciprocal lattice vectors
    -0.000000000 -5.252592888  0.000000000    -0.064099246 -0.190382164 -0.010516663
    -7.838758589  2.626296444  0.233773622    -0.128198493 -0.000000000 -0.021033327
     1.357403717  0.000000000 -8.273399330    -0.003622384 -0.000000000 -0.121463621

 POSITION                                       TOTAL-FORCE (eV/Angst)
 -----------------------------------------------------------------------------------
     -4.66587     -1.11466     -4.84033        -0.002136     -0.000235     -0.001881
     -6.80159      2.35801     -5.18438         0.000872     -0.002534     -0.001922
      0.04491     -2.82864     -1.35147        -0.002414     -0.001557     -0.000194
     -1.93189     -1.12413     -4.39473         0.001059      0.001023      0.002153
      0.67870     -2.97397     -4.13670         0.000000      0.000413     -0.000000
     -1.81549     -3.74096     -3.19929         0.002136     -0.000235      0.001881
      0.00000     -0.31257      0.00000         0.000000      0.002679     -0.000000
     -6.52626     -0.20234     -6.68816         0.002414     -0.001557      0.000194
     -4.54946      1.50217     -3.64489        -0.001059      0.001023     -0.002153
      0.32024     -0.26829     -2.85524        -0.000872     -0.002534      0.001922
     -4.83063     -0.68381     -1.68618         0.002229     -0.004882     -0.001008
     -1.65072     -3.31010     -6.35344        -0.002229     -0.004882      0.001008
     -5.22435     -2.93501     -1.05654         0.007809     -0.002459      0.003690
     -1.25700     -0.30872     -6.98309        -0.007809     -0.002459     -0.003690
     -4.45510      1.63002     -6.35130        -0.004102      0.000394     -0.002510
     -4.10620     -1.10092     -7.70693        -0.004505     -0.001042     -0.004628
     -2.37515     -3.72722     -0.33269         0.004505     -0.001042      0.004628
     -2.02626     -0.99627     -1.68832         0.004102      0.000394      0.002510
     -1.94391      0.93061     -7.48789        -0.002899      0.004151     -0.003230
     -4.53744     -1.69569     -0.55173         0.002899      0.004151      0.003230
     -3.13950     -2.70960     -4.88134        -0.000611      0.000222     -0.003564
     -6.28043      0.79100     -0.05819        -0.001367      0.005029     -0.000143
     -0.20093     -1.83530     -7.98144         0.001367      0.005029      0.000143
     -3.34185     -0.08331     -3.15829         0.000611      0.000222      0.003564
     -5.76794     -2.06802     -3.17718         0.000586     -0.000223     -0.001069
     -0.71341     -4.69432     -4.86245        -0.000586     -0.000223      0.001069
     -0.85922     -4.59556     -1.51269         0.001163     -0.000629     -0.002631
     -0.71311     -1.98836     -3.05127        -0.000489      0.001196      0.001062
     -5.76825      0.63794     -4.98835         0.000489      0.001196     -0.001062
     -5.62213     -1.96926     -6.52693        -0.001163     -0.000629      0.002631
 -----------------------------------------------------------------------------------
    total drift:                                0.000040     -0.000004      0.000009
```

The levels, in eV, are:

```
on the mesh  k = 0.5000 0.0000 0.5000  spin 2  highest filled 6.2492  lowest empty 10.1244
on the mesh  k = 0.0000 0.0000 0.0000  spin 1  highest filled 6.2091  lowest empty 8.7375
at an edge   k = 0.0000 0.5000 0.0000  spin 1  highest filled 6.2054  lowest empty 9.0672
at an edge   k = 0.0000 0.0000 0.0000  spin 1  highest filled 6.2091  lowest empty 8.7375
at an edge   k = 0.0000 0.5000 0.0000  spin 2  highest filled 6.2054  lowest empty 9.0671
at an edge   k = 0.0000 0.0000 0.0000  spin 2  highest filled 6.2090  lowest empty 8.7375
```

The gap is 8.7375 − 6.2492 = 2.4883 eV.

Together, the points are:

| pressure (GPa) | volume (Å³/atom) | energy (meV/atom) | a, b, c (Å) | space group | gap (eV) | cell's moment (μB) | largest atom's moment (μB) | Mn–O (Å) | Sn–O (Å) |
| --- | --- | --- | --- | --- | --- | --- | --- | --- | --- |
| -2.006 | 12.649 | 1.74 | 16.2463, 5.3744, 8.7638 | C2 | 2.277 | 0.00 | 4.18 | 2.2254 | 2.0856 |
| 0.000 | 12.393 | 0.00 | 16.1128, 5.3490, 8.7066 | C2 | 2.311 | 0.00 | 4.16 | 2.2148 | 2.0772 |
| 1.990 | 12.157 | 1.37 | 16.0056, 5.3270, 8.6450 | C2 | 2.350 | 0.00 | 4.15 | 2.2066 | 2.0698 |
| 4.018 | 11.915 | 5.82 | 15.9291, 5.3054, 8.5691 | C2 | 2.402 | 0.00 | 4.14 | 2.2020 | 2.0628 |
| 6.986 | 11.583 | 17.06 | 15.8133, 5.2778, 8.4656 | C2 | 2.459 | 0.00 | 4.13 | 2.1991 | 2.0541 |
| 10.025 | 11.299 | 31.92 | 15.6845, 5.2526, 8.3840 | C2 | 2.488 | 0.00 | 4.11 | 2.1967 | 2.0463 |

By 10.03 GPa the crystal's lengths have changed by -3.03% on average, and its mean bond lengths by -0.82% for Mn–O and -1.49% for Sn–O. The columns of bonds follow the same pairs of atoms at every pressure, those that at rest are within 1.2 times an atom's nearest distance and under 1 Å longer than the sum of the covalent radii, or else under 1.1 times that sum, counting only a cation's distances to anions. No kind of bond shortens nearly as much as the cell, so the volume is lost largely by bending or from the spaces between the polyhedra.

The Birch–Murnaghan equation of third order is P = (3K/2)(x⁷ − x⁵)[1 + (3/4)(K′ − 4)(x² − 1)], with x = (V₀/V)^(1/3). With V₀ held at 12.393 Å³/atom, a fit to 6 points gives K = 97.6 ± 2.2 GPa and K′ = 2.28 ± 0.52, where the error bars are the standard errors of the fit. It returns the pressures -1.946 0.000 1.923 4.016 7.106 9.965 GPa, and misses none by more than 0.120. The same equation fitted to the energies, with V₀ free, gives V₀ = 12.386 Å³/atom, K = 99.2 GPa and K′ = 1.68. A single crystal under pressure has the same stress everywhere, so K should equal Reuss's bound from the elastic tensor, which is 102.6 GPa.

The parabola through the three points nearest to zero pressure gives the gap a slope of +18.4 ± 3.7 meV/GPa. Against the logarithm of the volume the slope, which is the gap's deformation potential, is -1.86 ± 0.31 eV. The error bar is the largest change as further points join the fit.

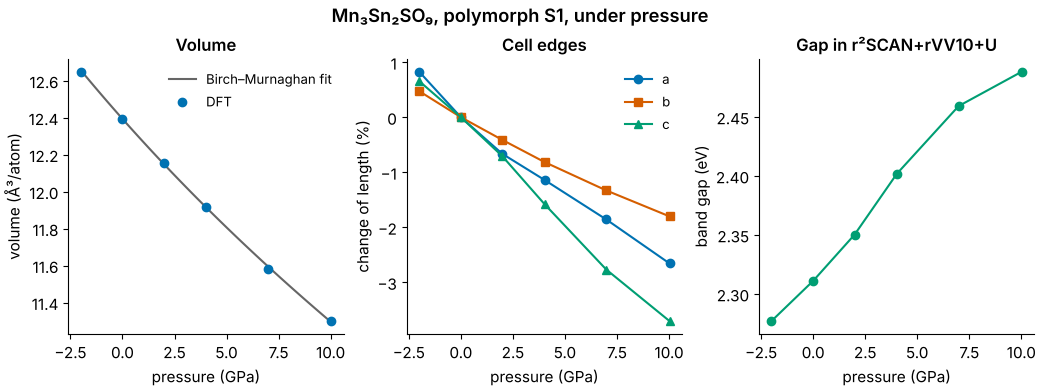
The volume of polymorph S1 against pressure (left), and the change in its cell's edges (middle) and its gap in DFT (right). That is the conventional C2 cell of these runs, whose a, b and c at rest are 16.11, 5.35 and 8.71 Å. At 10.03 GPa the volume is 8.8% smaller than at rest.

### As a strained film

The (0 0 1) planes are the lattice's most widely spaced, with the normal (0.00, 0.00, 1.00), and are the one orientation tried for a film. That plane is stretched or squeezed equally in all directions, as a substrate would hold it, with a positive misfit for a stretch, while the atoms, the thickness and the tilt of the cell's third axis relax. The cell is bulk crystal, with no surface or interface.

At a misfit of -3.0% the points were:

```
point 1
DAV:  30    -0.362983927141E+03    0.43875E-06   -0.36085E-06  7648   0.249E-02
   1 F= -.36298393E+03 E0= -.36298393E+03  d E =-.163344E-64  mag=    -0.0000
  in kB      23.30319    56.01763    -9.81186    -0.00000     0.00000    -0.10706
  largest force 86.5 meV/Å
point 2
DAV:  15    -0.362990715874E+03   -0.32379E-06   -0.49282E-06  8752   0.373E-02
   1 F= -.36299072E+03 E0= -.36299072E+03  d E =-.100357E-40  mag=    -0.0000
  in kB      28.15089    58.11299    -8.01570    -0.00000     0.00000    -0.56082
  largest force 21.6 meV/Å
point 3
DAV:  10    -0.362991136021E+03   -0.77793E-06   -0.73276E-06 10048   0.373E-02
   1 F= -.36299114E+03 E0= -.36299114E+03  d E =-.106920E-31  mag=    -0.0000
  in kB      27.74984    58.36995    -7.76699    -0.00000     0.00000    -0.37289
  largest force 10.9 meV/Å
point 4
DAV:   9    -0.362991194088E+03    0.84553E-06   -0.30762E-06  7712   0.308E-02
   1 F= -.36299119E+03 E0= -.36299119E+03  d E =-.984650E-25  mag=    -0.0000
  in kB      27.63755    57.99555    -8.05350    -0.00000     0.00000    -0.37868
  largest force 9.6 meV/Å
```

The last point's cell, positions and forces are:

```
  volume of cell :      362.04
      direct lattice vectors                 reciprocal lattice vectors
     0.000000000 -5.188544600  0.000000000    -0.063936431 -0.192732274 -0.007529517
    -7.814661681  2.594272300 -0.047601831    -0.127872863 -0.000000000 -0.015059033
     1.050772066  0.000000000 -8.922566985     0.000682201  0.000000000 -0.111995031

 POSITION                                       TOTAL-FORCE (eV/Angst)
 -----------------------------------------------------------------------------------
     -4.88008     -1.05479     -5.75145        -0.001198      0.000587     -0.001100
     -7.03619      2.39462     -5.92029        -0.002753      0.000678      0.000308
     -0.02323     -2.69417     -1.45745        -0.003169      0.003895      0.002421
     -2.13018     -1.04537     -4.58290        -0.000431      0.000377      0.000015
      0.52539     -2.83133     -4.46128        -0.000000      0.000675     -0.000000
     -1.88381     -3.64906     -3.21872         0.001198      0.000587      0.001100
      0.00000     -0.25553      0.00000        -0.000000      0.001067      0.000000
     -6.74066     -0.09990     -7.51272         0.003169      0.003895     -0.002421
     -4.63371      1.54891     -4.38727         0.000431      0.000377     -0.000015
      0.27230     -0.19965     -3.04988         0.002753      0.000678     -0.000308
     -4.88022     -0.98878     -2.28692        -0.000709     -0.006388     -0.003316
     -1.88367     -3.58305     -6.68325         0.000709     -0.006388      0.003316
     -5.10461     -3.19616     -1.37398         0.005715     -0.002773      0.003902
     -1.65928     -0.60188     -7.59619        -0.005715     -0.002773     -0.003902
     -4.71224      1.69992     -7.16340        -0.000193      0.003898      0.001633
     -4.49348     -1.19005     -8.89711        -0.005261     -0.000298     -0.004485
     -2.27041     -3.78432     -0.07306         0.005261     -0.000298      0.004485
     -2.05165     -0.89435     -1.80676         0.000193      0.003898     -0.001633
     -2.20956      0.75162     -7.95151         0.000821     -0.002374      0.000363
     -4.55433     -1.84265     -1.01866        -0.000821     -0.002374     -0.000363
     -3.29793     -2.41087     -5.62718         0.001901      0.000220     -0.005415
     -6.32121      0.76488     -0.22887         0.000211      0.002573      0.005295
     -0.44268     -1.82940     -8.74129        -0.000211      0.002573     -0.005295
     -3.46596      0.18340     -3.34299        -0.001901      0.000220      0.005415
     -5.87949     -1.96435     -3.91034         0.004290     -0.002803     -0.008102
     -0.88440     -4.55862     -5.05983        -0.004290     -0.002803      0.008102
     -0.83918     -4.50302     -1.57912         0.000764      0.000656     -0.000246
     -0.84579     -1.89410     -3.22873        -0.000445      0.000881     -0.000078
     -5.91810      0.70017     -5.74144         0.000445      0.000881      0.000078
     -5.92471     -1.90875     -7.39104        -0.000764      0.000656      0.000246
 -----------------------------------------------------------------------------------
    total drift:                               -0.000088     -0.002033     -0.000077
```

The levels, in eV, are:

```
on the mesh  k = 0.0000 0.0000 0.5000  spin 1  highest filled 5.3799  lowest empty 8.1505
on the mesh  k = 0.0000 0.0000 0.0000  spin 1  highest filled 5.3366  lowest empty 7.7000
at an edge   k = 0.0000 0.5000 0.0000  spin 1  highest filled 5.3472  lowest empty 8.0232
at an edge   k = 0.0000 0.0000 0.0000  spin 1  highest filled 5.3365  lowest empty 7.6999
at an edge   k = 0.0000 0.5000 0.0000  spin 2  highest filled 5.3473  lowest empty 8.0232
at an edge   k = 0.0000 0.0000 0.0000  spin 2  highest filled 5.3365  lowest empty 7.6999
```

The gap is 7.6999 − 5.3799 = 2.3200 eV.

At a misfit of -1.5% the points were:

```
point 1
DAV:  30    -0.363253224335E+03   -0.34999E-06   -0.19640E-06  7336   0.197E-02
   1 F= -.36325322E+03 E0= -.36325322E+03  d E =-.282586E-16  mag=     0.0000
  in kB       8.13156    23.82084    -8.76565    -0.00000     0.00000    -0.18453
  largest force 38.8 meV/Å
point 2
DAV:  13    -0.363254785914E+03   -0.10558E-05   -0.11013E-05 11656   0.433E-02
   1 F= -.36325479E+03 E0= -.36325479E+03  d E =-.373015E-36  mag=    -0.0000
  in kB       9.81618    24.57029    -8.17444    -0.00000     0.00000    -0.29026
  largest force 8.6 meV/Å
```

The last point's cell, positions and forces are:

```
  volume of cell :      366.81
      direct lattice vectors                 reciprocal lattice vectors
     0.000000000 -5.268779800 -0.000000000    -0.062987961 -0.189797266 -0.007896557
    -7.935560818  2.634389900 -0.019654643    -0.125975922  0.000000000 -0.015793113
     1.099498676 -0.000000000 -8.770301275     0.000282318  0.000000000 -0.113985775

 POSITION                                       TOTAL-FORCE (eV/Angst)
 -----------------------------------------------------------------------------------
     -4.94056     -1.07938     -5.58336         0.000164     -0.000213     -0.002444
     -7.08500      2.42028     -5.77307         0.000812      0.000032     -0.002275
     -0.04386     -2.75220     -1.43220         0.002022      0.001048     -0.000053
     -2.13995     -1.08326     -4.53380        -0.002279     -0.002676      0.002433
      0.54975     -2.87535     -4.38515        -0.000000      0.001668      0.000000
     -1.89550     -3.71377     -3.20660        -0.000164     -0.000213      0.002444
      0.00000     -0.25296     -0.00000        -0.000000     -0.001734     -0.000000
     -6.79220     -0.11781     -7.35776        -0.002022      0.001048      0.000053
     -4.69611      1.55113     -4.25616         0.002279     -0.002676     -0.002433
      0.24894     -0.21411     -3.01688        -0.000812      0.000032      0.002275
     -4.93100     -0.98656     -2.22947        -0.000223     -0.003292      0.000382
     -1.90506     -3.62095     -6.56049         0.000223     -0.003292     -0.000382
     -5.23610     -3.18426     -1.32268         0.000963     -0.003645      0.001461
     -1.59996     -0.54987     -7.46728        -0.000963     -0.003645     -0.001461
     -4.76781      1.72682     -7.01784         0.001610      0.000667      0.002103
     -4.54027     -1.17154     -8.69970        -0.002378     -0.004377     -0.003815
     -2.29579     -3.80593     -0.09026         0.002378     -0.004377      0.003815
     -2.06825     -0.90757     -1.77212        -0.001610      0.000667     -0.002103
     -2.18903      0.78447     -7.83178        -0.002788      0.008090     -0.000281
     -4.64703     -1.84992     -0.95818         0.002788      0.008090      0.000281
     -3.36148     -2.49081     -5.48010         0.000784      0.003402     -0.003139
     -6.43858      0.78566     -0.21979         0.000570      0.000215      0.002669
     -0.39748     -1.84873     -8.57016        -0.000570      0.000215     -0.002669
     -3.47458      0.14358     -3.30985        -0.000784      0.003402      0.003139
     -5.97965     -2.02963     -3.79388         0.002840      0.000255     -0.006898
     -0.85641     -4.66402     -4.99608        -0.002840      0.000255      0.006898
     -0.86550     -4.57311     -1.56168        -0.001908      0.001379      0.000173
     -0.85333     -1.93731     -3.18896         0.001192     -0.000851     -0.001115
     -5.98273      0.69708     -5.60099        -0.001192     -0.000851      0.001115
     -5.97056     -1.93872     -7.22828         0.001908      0.001379     -0.000173
 -----------------------------------------------------------------------------------
    total drift:                               -0.000098      0.000505     -0.000010
```

The levels, in eV, are:

```
on the mesh  k = 0.5000 0.0000 0.5000  spin 2  highest filled 5.1818  lowest empty 9.1738
on the mesh  k = 0.0000 0.0000 0.0000  spin 1  highest filled 5.1302  lowest empty 7.5018
at an edge   k = 0.0000 0.5000 0.0000  spin 1  highest filled 5.1442  lowest empty 7.8335
at an edge   k = 0.0000 0.0000 0.0000  spin 1  highest filled 5.1303  lowest empty 7.5019
at an edge   k = 0.0000 0.5000 0.0000  spin 2  highest filled 5.1441  lowest empty 7.8335
at an edge   k = 0.0000 0.0000 0.0000  spin 2  highest filled 5.1303  lowest empty 7.5019
```

The gap is 7.5018 − 5.1818 = 2.3200 eV.

At a misfit of +1.5% the points were:

```
point 1
DAV:  30    -0.363260262257E+03   -0.75383E-06   -0.20624E-06  7272   0.193E-02
   1 F= -.36326026E+03 E0= -.36326026E+03  d E =-.701915E-13  mag=    -0.0000
  in kB     -22.94184   -37.27144    -6.56952     0.00000    -0.00000    -0.25763
  largest force 30.8 meV/Å
point 2
DAV:  13    -0.363261292213E+03   -0.39475E-06   -0.41192E-06  8088   0.417E-02
   1 F= -.36326129E+03 E0= -.36326129E+03  d E =-.180263E-46  mag=    -0.0000
  in kB     -23.91841   -37.30440    -7.47163     0.00000    -0.00000    -0.27471
  largest force 13.0 meV/Å
point 3
DAV:   9    -0.363261302021E+03   -0.21820E-06   -0.10611E-05 10280   0.380E-02
   1 F= -.36326130E+03 E0= -.36326130E+03  d E =-.167567E-35  mag=    -0.0000
  in kB     -23.99846   -37.58435    -7.79436     0.00000    -0.00000    -0.25450
  largest force 17.0 meV/Å
point 4
DAV:   9    -0.363261360425E+03   -0.70879E-06   -0.34668E-06  8592   0.257E-02
   1 F= -.36326136E+03 E0= -.36326136E+03  d E =-.814742E-27  mag=    -0.0000
  in kB     -23.99177   -37.57796    -7.69801     0.00000    -0.00000    -0.23925
  largest force 10.0 meV/Å
point 5
DAV:   9    -0.363261347301E+03    0.95104E-06   -0.30140E-06  8528   0.278E-02
   1 F= -.36326135E+03 E0= -.36326135E+03  d E =-.114703E-21  mag=    -0.0000
  in kB     -23.80964   -37.45065    -7.63440     0.00000    -0.00000    -0.22359
  largest force 11.3 meV/Å
point 6
DAV:   8    -0.363261353891E+03    0.13589E-05   -0.30323E-06  8528   0.251E-02
   1 F= -.36326135E+03 E0= -.36326135E+03  d E =-.699970E-18  mag=    -0.0000
  in kB     -23.91815   -37.47424    -7.62679     0.00000    -0.00000    -0.24590
  largest force 5.9 meV/Å
```

The last point's cell, positions and forces are:

```
  volume of cell :      376.82
      direct lattice vectors                 reciprocal lattice vectors
     0.000000000 -5.429250200 -0.000000000    -0.061212264 -0.184187496 -0.008797360
    -8.177125910  2.714625100  0.061426448    -0.122424528  0.000000000 -0.017594720
     1.221183437  0.000000000 -8.497026589    -0.000885028  0.000000000 -0.117815423

 POSITION                                       TOTAL-FORCE (eV/Angst)
 -----------------------------------------------------------------------------------
     -5.05448     -1.12905     -5.24455        -0.000060     -0.000815     -0.000827
     -7.17392      2.47795     -5.47769         0.000042     -0.001344      0.000212
     -0.08097     -2.85401     -1.38376         0.000552      0.000078      0.000515
     -2.16259     -1.16954     -4.44015        -0.003588     -0.001831      0.002111
      0.61059     -2.94193     -4.24851         0.000000      0.000660      0.000000
     -1.90146     -3.84367     -3.19105         0.000060     -0.000815      0.000827
      0.00000     -0.23933     -0.00000         0.000000     -0.000465     -0.000000
     -6.87497     -0.13938     -7.05185        -0.000552      0.000078     -0.000515
     -4.79336      1.54508     -3.99545         0.003588     -0.001831     -0.002111
      0.21798     -0.23668     -2.95791        -0.000042     -0.001344     -0.000212
     -5.01881     -1.00222     -2.09549        -0.004652      0.003535      0.000731
     -1.93713     -3.71684     -6.34011         0.004652      0.003535     -0.000731
     -5.50640     -3.16519     -1.21384        -0.000406      0.001742      0.000068
     -1.44955     -0.45057     -7.22176         0.000406      0.001742     -0.000068
     -4.86449      1.79222     -6.72423        -0.000288     -0.000264      0.000512
     -4.61989     -1.14457     -8.32585         0.000167     -0.000276      0.002872
     -2.33605     -3.85920     -0.10975        -0.000167     -0.000276     -0.002872
     -2.09145     -0.92240     -1.71137         0.000288     -0.000264     -0.000512
     -2.11722      0.84276     -7.61884        -0.000773     -0.001440      0.000503
     -4.83873     -1.87187     -0.81676         0.000773     -0.001440     -0.000503
     -3.45780     -2.65666     -5.19755         0.000194     -0.000088     -0.002077
     -6.66932      0.83507     -0.15771         0.000703      0.000406      0.001177
     -0.28662     -1.87956     -8.27789        -0.000703      0.000406     -0.001177
     -3.49814      0.05797     -3.23805        -0.000194     -0.000088      0.002077
     -6.15499     -2.16873     -3.54176        -0.000280     -0.001893     -0.002009
     -0.80095     -4.88335     -4.89384         0.000280     -0.001893      0.002009
     -0.90307     -4.70612     -1.53525        -0.002000      0.001645     -0.000556
     -0.85412     -2.01813     -3.12298         0.000184      0.000447      0.000176
     -6.10182      0.69650     -5.31262        -0.000184      0.000447     -0.000176
     -6.05287     -1.99150     -6.90035         0.002000      0.001645      0.000556
 -----------------------------------------------------------------------------------
    total drift:                               -0.000125      0.015825     -0.000113
```

The levels, in eV, are:

```
on the mesh  k = 0.5000 0.0000 0.5000  spin 2  highest filled 4.7634  lowest empty 8.8025
on the mesh  k = 0.0000 0.0000 0.0000  spin 1  highest filled 4.7156  lowest empty 7.0639
at an edge   k = 0.0000 0.5000 0.0000  spin 1  highest filled 4.7252  lowest empty 7.4182
at an edge   k = 0.0000 0.0000 0.0000  spin 1  highest filled 4.7156  lowest empty 7.0639
at an edge   k = 0.0000 0.5000 0.0000  spin 2  highest filled 4.7252  lowest empty 7.4182
at an edge   k = 0.0000 0.0000 0.0000  spin 2  highest filled 4.7156  lowest empty 7.0638
```

The gap is 7.0638 − 4.7634 = 2.3004 eV.

At a misfit of +3.0% the points were:

```
point 1
DAV:  28    -0.363020221663E+03   -0.13109E-05   -0.81948E-06  7952   0.248E-02
   1 F= -.36302022E+03 E0= -.36302022E+03  d E =-.957880E-62  mag=     0.0000
  in kB     -36.78483   -63.88076    -5.85711    -0.00000    -0.00000    -0.03021
  largest force 88.5 meV/Å
point 2
DAV:  19    -0.363025612891E+03   -0.64132E-06   -0.56618E-06  9520   0.377E-02
   1 F= -.36302561E+03 E0= -.36302561E+03  d E =-.887014E-21  mag=     0.0000
  in kB     -39.49902   -64.48013    -7.56556    -0.00000    -0.00000    -0.26461
  largest force 20.6 meV/Å
point 3
DAV:  10    -0.363025988952E+03    0.46800E-06   -0.82289E-06  9960   0.381E-02
   1 F= -.36302599E+03 E0= -.36302599E+03  d E =-.243314E-16  mag=     0.0000
  in kB     -38.99571   -64.21673    -7.58273    -0.00000    -0.00000    -0.25610
  largest force 10.1 meV/Å
point 4
DAV:  11    -0.363025929228E+03    0.94951E-08   -0.19090E-06  7840   0.243E-02
   1 F= -.36302593E+03 E0= -.36302593E+03  d E =-.112628E-12  mag=     0.0000
  in kB     -38.97917   -64.28132    -7.44207    -0.00000    -0.00000    -0.26584
  largest force 10.7 meV/Å
point 5
DAV:   9    -0.363025994604E+03    0.31648E-06   -0.14499E-05 11840   0.464E-02
   1 F= -.36302599E+03 E0= -.36302599E+03  d E =-.105044E-10  mag=     0.0000
  in kB     -39.06611   -64.31298    -7.60273    -0.00000    -0.00000    -0.23772
  largest force 8.9 meV/Å
```

The last point's cell, positions and forces are:

```
  volume of cell :      381.94
      direct lattice vectors                 reciprocal lattice vectors
     0.000000000 -5.509485400  0.000000000    -0.060401525 -0.181505155 -0.009416377
    -8.297606081  2.754742700  0.126169909    -0.120803051 -0.000000000 -0.018832754
     1.305562097 -0.000000000 -8.374552145    -0.001820003 -0.000000000 -0.119693102

 POSITION                                       TOTAL-FORCE (eV/Angst)
 -----------------------------------------------------------------------------------
     -5.10015     -1.15074     -5.05628        -0.000146     -0.000840     -0.003088
     -7.20407      2.51257     -5.31612         0.000287     -0.000915     -0.000204
     -0.09771     -2.89642     -1.36087         0.000394     -0.000563     -0.000021
     -2.16960     -1.22046     -4.39784         0.000535      0.000187      0.001379
      0.65278     -2.95945     -4.18728         0.000000     -0.001112     -0.000000
     -1.89190     -3.90549     -3.19210         0.000146     -0.000840      0.003088
      0.00000     -0.22366      0.00000         0.000000     -0.001206     -0.000000
     -6.89433     -0.14167     -6.88751        -0.000394     -0.000563      0.000021
     -4.82245      1.53429     -3.85054        -0.000535      0.000187     -0.001379
      0.21203     -0.24217     -2.93226        -0.000287     -0.000915      0.000204
     -5.06121     -1.01764     -2.00076         0.003368     -0.002775     -0.003096
     -1.93083     -3.77239     -6.24762        -0.003368     -0.002775      0.003096
     -5.64329     -3.15773     -1.13920         0.000641     -0.001718     -0.003499
     -1.34875     -0.40298     -7.10918        -0.000641     -0.001718      0.003499
     -4.89426      1.83129     -6.56144         0.000065      0.000318     -0.001620
     -4.63852     -1.13453     -8.12885         0.000274     -0.001053     -0.005353
     -2.35353     -3.88928     -0.11953        -0.000274     -0.001053      0.005353
     -2.09778     -0.92345     -1.68694        -0.000065      0.000318      0.001620
     -2.05423      0.86908     -7.52833        -0.000048      0.000241      0.001495
     -4.93781     -1.88567     -0.72006         0.000048      0.000241     -0.001495
     -3.47592     -2.76206     -5.04958        -0.003379      0.008111     -0.001186
     -6.78498      0.86347     -0.09307        -0.000751      0.000003     -0.000915
     -0.20707     -1.89127     -8.15532         0.000751      0.000003      0.000915
     -3.51612     -0.00731     -3.19880         0.003379      0.008111      0.001186
     -6.22566     -2.24200     -3.39615        -0.000595      0.001532     -0.001567
     -0.76639     -4.99674     -4.85223         0.000595      0.001532      0.001567
     -0.91620     -4.76727     -1.52802        -0.000142     -0.000589      0.000104
     -0.84184     -2.05380     -3.09716        -0.000087     -0.000779      0.000791
     -6.15020      0.70094     -5.15122         0.000087     -0.000779     -0.000791
     -6.07584     -2.01252     -6.72036         0.000142     -0.000589     -0.000104
 -----------------------------------------------------------------------------------
    total drift:                               -0.000080      0.008734     -0.000008
```

The levels, in eV, are:

```
on the mesh  k = 0.0000 0.0000 0.0000  spin 1  highest filled 4.5370  lowest empty 6.8354
at an edge   k = 0.0000 0.5000 0.0000  spin 1  highest filled 4.5302  lowest empty 7.2052
at an edge   k = 0.0000 0.0000 0.0000  spin 1  highest filled 4.5370  lowest empty 6.8353
at an edge   k = 0.0000 0.5000 0.0000  spin 2  highest filled 4.5302  lowest empty 7.2052
at an edge   k = 0.0000 0.0000 0.0000  spin 2  highest filled 4.5370  lowest empty 6.8353
```

The gap is 6.8353 − 4.5370 = 2.2983 eV.

The stress that the unstrained cell keeps does work on any strain, which would favour one sign. So the strain energy is the energy less V₀ σ₀:ε, where ε is the whole strain of the relaxed cell. Together, the points are:

| misfit (%) | energy (meV/atom) | strain energy (meV/atom) | from the elastic tensor (meV/atom) | mean tension in the plane (GPa) | strain along the normal (%) | space group | gap (eV) | cell's moment (μB) | largest atom's moment (μB) |
| --- | --- | --- | --- | --- | --- | --- | --- | --- | --- |
| -3.0 | 11.70 | 11.72 | 11.19 | -5.055 | 3.49 | C2 | 2.320 | 0.00 | 4.13 |
| -1.5 | 2.91 | 2.92 | 2.80 | -2.483 | 1.68 | C2 | 2.320 | 0.00 | 4.14 |
| 0.0 | 0.00 | 0.00 | 0.00 | 0.000 | 0.00 | C2 | 2.311 | 0.00 | 4.16 |
| 1.5 | 2.69 | 2.68 | 2.80 | 2.325 | -1.62 | C2 | 2.300 | 0.00 | 4.18 |
| 3.0 | 10.54 | 10.52 | 11.19 | 4.434 | -3.17 | C2 | 2.298 | 0.00 | 4.21 |

The elastic tensor gives this plane a biaxial modulus M of 160.8 GPa, an energy of M e² per volume, and a strain along the normal of -1.11 e. The strain energies depart from that as the response stops being linear.

A strain can split a band edge or change which band it is, so the gap's slope is given for each side, from the unstrained point and the nearest other. For each 1% by which the misfit rises it is -6 ± 3 meV when squeezed and -7 ± 3 meV when stretched. The error bar is the change when the further point is used instead.

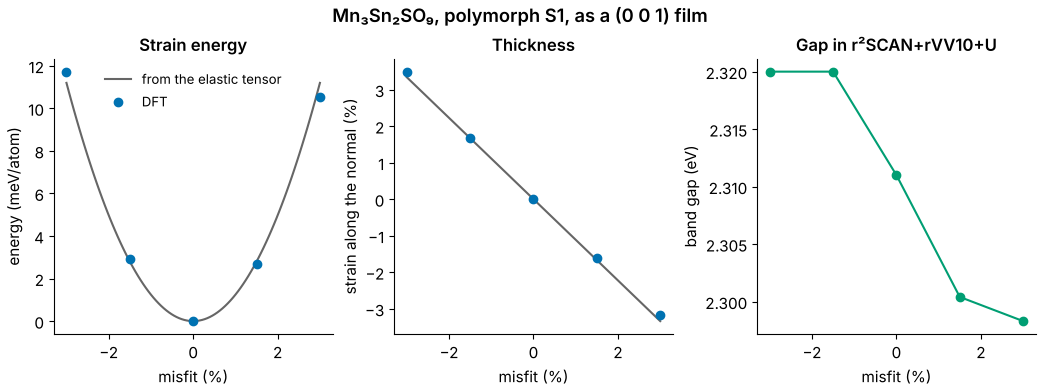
The strain energy of polymorph S1 when its (0 0 1) plane is stretched or squeezed equally in all directions (left), and its strain along the normal (middle) and its gap in DFT (right). The grey lines are what the elastic tensor predicts.

### How far to trust it

The error bars are those of the fits, and leave out the functional's error and the effect of temperature. These runs follow this polymorph alone, in its own cell and symmetry, so they would miss most transitions. These gaps are those of r²SCAN+rVV10+U, which are usually too small, so their changes mean more than their sizes.

## Ideal strength of Mn3Sn2SO9, polymorph S1

The ideal strength is the highest stress that a perfect crystal bears before it gives way. A real one fails at its flaws far sooner, but the ideal strength sets the limit, and shows which bonds go first and whether shear or tension is the easier way to fail.

The settings and the unstrained structure are those of the elastic constants: VASP with plane waves up to 600 eV and r²SCAN+rVV10 with a Hubbard U of 1.7 eV on Mn's d shell (fitted to HSE06's moment), in a cell of 30 atoms with a 4×3×2 k-mesh. There is no spin–orbit coupling. The spins are in the lowest collinear order that was found for this structure. A load is applied in steps, each to the last one's relaxed cell. One strain is imposed, and the other five and the atoms relax until those stresses match the unstrained cell's, to forces under 10 meV/Å, or 20 after eight points. A relaxation starts from a guess in the open learned potential PET-OMat, where that stays near the start. That guess could break a bond too soon, so where the stress falls by over 3% straight after its highest, the step is done again without it. A load ends once its stress has fallen by about 2% from its highest, or after twelve steps, or at a step that doesn't settle. So only the first peak is found, which may be a slip or a change of structure rather than a fracture. The first pull is across the most widely spaced planes. The shear slides the most widely spaced planes along their shortest repeat, in one sense only. The cell keeps whatever symmetry the load leaves it, so a weaker way of failing that breaks that symmetry, or needs a larger cell, would be missed. The numbers of k-points and of points in the Fourier grids stay as they were, so along a stretch the k-mesh gets finer and the grids coarser.

For each point the listings have VASP's last cycle, its energy in eV and its stress, and then the largest force. The stress is in kbar, in the order xx, yy, zz, xy, yz, zx, and is positive in compression. In the tables it is multiplied by −0.1 and resolved on the load. It is the true stress, and the strain is the engineering one. Normal stresses first have the finite basis's offset taken off, which is 0.701 GPa, with tension positive, times the unstrained volume over the cell's own. The unstrained cell keeps a stress of 0.062 0.045 0.071 0.000 0.027 0.000 GPa, with tension positive and in the order xx, yy, zz, yz, xz, xy. Indices are the conventional cell's, and Cartesian directions refer to the frame that has x along a and y along b. The unstrained cell's last point was:

```
DAV:  14    -0.363342121250E+03   -0.12034E-07   -0.79976E-08  5200   0.559E-03
   1 F= -.36334212E+03 E0= -.36334212E+03  d E =-.108253E-15  mag=     0.0000
  in kB      -7.62157    -7.45784    -7.71327     0.00000     0.00000    -0.27280
```

Gaps are followed on the k-mesh alone, whose points are in the calculated cell's reciprocal vectors, so the true one may be smaller.

The levels, in eV, are:

```
on the mesh  k = 0.5000 0.0000 0.5000  spin 2  highest filled 4.9746  lowest empty 8.9893
on the mesh  k = 0.0000 0.0000 0.0000  spin 1  highest filled 4.9162  lowest empty 7.2856
```

The gap is 7.2856 − 4.9746 = 2.3110 eV.

### The pull across (0 0 1)

In Cartesian axes the pull is along (0.00, 0.00, 1.00). Each step adds a strain of 3% to the last cell.

Step 1:

```
point 1
DAV:  28    -0.363245586059E+03   -0.13346E-05   -0.85411E-06  7856   0.303E-02
   1 F= -.36324559E+03 E0= -.36324559E+03  d E =-.944791E-48  mag=     0.0000
  in kB      -7.69182    -6.54439   -32.80781     0.00000     0.00000    -0.12827
  largest force 74.1 meV/Å
point 2
DAV:  13    -0.363247392750E+03   -0.76398E-06   -0.72498E-06  9808   0.357E-02
   1 F= -.36324739E+03 E0= -.36324739E+03  d E =-.116454E-86  mag=     0.0000
  in kB      -7.49390    -7.52035   -35.03484     0.00000     0.00000    -0.34799
  largest force 17.3 meV/Å
point 3
DAV:  11    -0.363247637304E+03   -0.13391E-05   -0.57220E-06 10024   0.324E-02
   1 F= -.36324764E+03 E0= -.36324764E+03  d E =-.214630E-41  mag=     0.0000
  in kB      -7.67576    -7.56198   -34.37858     0.00000     0.00000    -0.30848
  largest force 12.1 meV/Å
point 4
DAV:   9    -0.363247668841E+03   -0.52423E-06   -0.98049E-06 11120   0.407E-02
   1 F= -.36324767E+03 E0= -.36324767E+03  d E =-.914238E-13  mag=     0.0000
  in kB      -7.68301    -7.45387   -34.69332     0.00000     0.00000    -0.31279
  largest force 7.6 meV/Å
```

The last point's cell, positions and forces are:

```
  volume of cell :      375.03
      direct lattice vectors                 reciprocal lattice vectors
    -0.000000017 -5.319592134 -0.000000002    -0.062966722 -0.187984337 -0.007513181
    -7.934127480  2.659796092 -0.055104222    -0.125933442  0.000000000 -0.015026362
     1.059363078 -0.000000000 -8.878345592     0.000781617  0.000000000 -0.112540335

 POSITION                                       TOTAL-FORCE (eV/Angst)
 -----------------------------------------------------------------------------------
     -4.97407     -1.08620     -5.71268        -0.000332      0.000567     -0.001223
     -7.11006      2.44869     -5.87713        -0.000975      0.000561      0.000654
     -0.06308     -2.77237     -1.44739        -0.000174      0.000324     -0.000178
     -2.16711     -1.09781     -4.56452        -0.000395      0.000735      0.000973
      0.52968     -2.88334     -4.43917         0.000000      0.000166      0.000000
     -1.90069     -3.74599     -3.22077         0.000332      0.000567      0.001223
     -0.00000     -0.24603     -0.00000        -0.000000     -0.000252     -0.000000
     -6.81169     -0.11257     -7.48606         0.000174      0.000324      0.000178
     -4.70766      1.56199     -4.36893         0.000395      0.000735     -0.000973
      0.23530     -0.21111     -3.05632         0.000975      0.000561     -0.000654
     -4.93356     -1.04813     -2.31990         0.000687     -0.002266     -0.002369
     -1.94121     -3.70792     -6.61355        -0.000687     -0.002266      0.002369
     -5.23855     -3.22973     -1.35349        -0.001081     -0.003883     -0.001884
     -1.63621     -0.56993     -7.57996         0.001081     -0.003883      0.001884
     -4.81048      1.76332     -7.14264        -0.000267      0.001285     -0.000339
     -4.60016     -1.18690     -8.88564         0.001026      0.000061     -0.001387
     -2.27461     -3.84670     -0.04781        -0.001026      0.000061      0.001387
     -2.06428     -0.89648     -1.79081         0.000267      0.001285      0.000339
     -2.21471      0.77955     -7.91168        -0.000237     -0.002394      0.000600
     -4.66006     -1.88024     -1.02177         0.000237     -0.002394     -0.000600
     -3.37941     -2.48723     -5.58091         0.002220      0.004973     -0.004877
     -6.44282      0.79623     -0.23223        -0.000014     -0.000319      0.002482
     -0.43194     -1.86356     -8.70122         0.000014     -0.000319     -0.002482
     -3.49536      0.17257     -3.35254        -0.002220      0.004973      0.004877
     -5.99734     -2.05145     -3.90721         0.002035     -0.000440     -0.007256
     -0.87742     -4.71125     -5.02624        -0.002035     -0.000440      0.007256
     -0.85974     -4.61309     -1.57762         0.000408      0.000327      0.000501
     -0.87048     -1.95044     -3.21529        -0.000677      0.000514      0.000776
     -6.00428      0.70936     -5.71816         0.000677      0.000514     -0.000776
     -6.01502     -1.95329     -7.35583        -0.000408      0.000327     -0.000501
 -----------------------------------------------------------------------------------
    total drift:                               -0.000102      0.016526      0.000083
```

The levels, in eV, are:

```
on the mesh  k = 0.0000 0.0000 0.5000  spin 1  highest filled 4.8625  lowest empty 7.6142
on the mesh  k = 0.0000 0.0000 0.0000  spin 1  highest filled 4.8304  lowest empty 7.1332
```

The gap is 7.1332 − 4.8625 = 2.2707 eV.

Step 2:

```
point 1
DAV:  30    -0.362955097352E+03   -0.10492E-05   -0.23125E-06  7392   0.164E-02
   1 F= -.36295510E+03 E0= -.36295510E+03  d E =-.161015E-22  mag=     0.0000
  in kB      -6.50362    -7.08042   -61.13473    -0.00000     0.00000    -0.74190
  largest force 50.4 meV/Å
point 2
DAV:  13    -0.362957889324E+03    0.37219E-06   -0.99498E-06 11280   0.469E-02
   1 F= -.36295789E+03 E0= -.36295789E+03  d E =-.102065E-12  mag=     0.0000
  in kB      -7.23902    -7.66454   -63.04619    -0.00000     0.00000    -0.41920
  largest force 11.8 meV/Å
point 3
DAV:   9    -0.362958030963E+03    0.11990E-05   -0.10072E-05  9784   0.418E-02
   1 F= -.36295803E+03 E0= -.36295803E+03  d E =-.682814E-22  mag=     0.0000
  in kB      -7.44356    -7.36843   -62.86214     0.00000     0.00000    -0.43159
  largest force 11.7 meV/Å
point 4
DAV:   9    -0.362958024315E+03   -0.99602E-06   -0.42876E-06  9184   0.310E-02
   1 F= -.36295802E+03 E0= -.36295802E+03  d E =-.752430E-18  mag=     0.0000
  in kB      -7.47638    -7.25438   -62.95666     0.00000     0.00000    -0.34642
  largest force 9.0 meV/Å
```

The last point's cell, positions and forces are:

```
  volume of cell :      377.74
      direct lattice vectors                 reciprocal lattice vectors
    -0.000000017 -5.286706194 -0.000000002    -0.063951801 -0.189153693 -0.006957703
    -7.807658862  2.643353122 -0.098618465    -0.127903601  0.000000000 -0.013915405
     0.994273466 -0.000000000 -9.138875368     0.001380220  0.000000000 -0.109272492

 POSITION                                       TOTAL-FORCE (eV/Angst)
 -----------------------------------------------------------------------------------
     -4.92606     -1.07158     -5.97765        -0.000312      0.000958     -0.001418
     -7.06436      2.44275     -6.10588        -0.001636      0.001444      0.003966
     -0.05816     -2.74010     -1.48816         0.002329      0.001384     -0.000226
     -2.16872     -1.07546     -4.64982        -0.001781      0.000470     -0.001604
      0.49714     -2.85705     -4.56944        -0.000000     -0.000658     -0.000000
     -1.88733     -3.71493     -3.25985         0.000312      0.000958      0.001418
     -0.00000     -0.24550     -0.00000        -0.000000     -0.000336     -0.000000
     -6.75522     -0.09674     -7.74934        -0.002329      0.001384      0.000226
     -4.64467      1.56790     -4.58768         0.001781      0.000470      0.001604
      0.25098     -0.20060     -3.13161         0.001636      0.001444     -0.003966
     -4.88195     -1.08676     -2.43813        -0.004138     -0.001244      0.003356
     -1.93144     -3.73011     -6.79937         0.004138     -0.001244     -0.003356
     -5.12574     -3.26413     -1.42328        -0.001418     -0.001415      0.005609
     -1.68765     -0.62078     -7.81421         0.001418     -0.001415     -0.005609
     -4.77502      1.76624     -7.39233         0.000149      0.001896      0.003322
     -5.56913     -1.20940     -0.09661         0.002750     -0.002012      0.006245
     -1.24425     -3.85275     -9.14089        -0.002750     -0.002012     -0.006245
     -2.03836     -0.87711     -1.84516        -0.000149      0.001896     -0.003322
     -2.23428      0.75243     -8.11351         0.001773     -0.000583     -0.002333
     -4.57911     -1.89092     -1.12398        -0.001773     -0.000583      0.002333
     -3.31509     -2.41740     -5.81050         0.000921     -0.000518     -0.005747
     -6.32179      0.78500     -0.23845         0.001751     -0.001152      0.008798
     -0.49159     -1.85836     -8.99905        -0.001751     -0.001152     -0.008798
     -3.49829      0.22595     -3.42700        -0.000921     -0.000518      0.005747
     -5.90141     -2.01271     -4.10867         0.000803      0.000956     -0.001484
     -0.91197     -4.65606     -5.12883        -0.000803      0.000956      0.001484
     -0.82159     -4.58530     -1.61641        -0.001561      0.000044     -0.001188
     -0.87063     -1.92560     -3.28504         0.000116      0.000268     -0.001475
     -5.94275      0.71775     -5.95245        -0.000116      0.000268      0.001475
     -5.99180     -1.94194     -7.62108         0.001561      0.000044      0.001188
 -----------------------------------------------------------------------------------
    total drift:                                0.000011      0.007588      0.000004
```

The levels, in eV, are:

```
on the mesh  k = 0.0000 0.0000 0.5000  spin 2  highest filled 4.7715  lowest empty 7.4474
on the mesh  k = 0.0000 0.0000 0.0000  spin 1  highest filled 4.7454  lowest empty 6.9819
```

The gap is 6.9819 − 4.7715 = 2.2104 eV.

Step 3:

```
point 1
DAV:  28    -0.362459081129E+03   -0.88417E-06   -0.87542E-06  7912   0.253E-02
   1 F= -.36245908E+03 E0= -.36245908E+03  d E =-.125251E-72  mag=     0.0000
  in kB      -6.29307    -6.66352   -88.79494    -0.00000     0.00000    -0.98746
  largest force 59.0 meV/Å
point 2
DAV:  16    -0.362465303664E+03    0.13115E-05   -0.36534E-06  7784   0.250E-02
   1 F= -.36246530E+03 E0= -.36246530E+03  d E =-.491602E-87  mag=    -0.0000
  in kB      -7.23001    -7.48194   -91.87761    -0.00000     0.00000    -0.62504
  largest force 25.0 meV/Å
point 3
DAV:  13    -0.362465953093E+03   -0.11613E-05   -0.16924E-06  7168   0.262E-02
   1 F= -.36246595E+03 E0= -.36246595E+03  d E =-.115555E-18  mag=    -0.0000
  in kB      -7.68255    -7.53655   -91.24541     0.00000     0.00000    -0.29349
  largest force 6.2 meV/Å
```

The last point's cell, positions and forces are:

```
  volume of cell :      380.43
      direct lattice vectors                 reciprocal lattice vectors
    -0.000000017 -5.252124452 -0.000000002    -0.064969366 -0.190399144 -0.006700267
    -7.684719501  2.626062251 -0.108749490    -0.129938731  0.000000000 -0.013400535
     0.970642163 -0.000000000 -9.411864147     0.001501379  0.000000000 -0.106094041

 POSITION                                       TOTAL-FORCE (eV/Angst)
 -----------------------------------------------------------------------------------
     -4.86108     -1.06281     -6.20191         0.000488     -0.000564     -0.002013
     -7.00053      2.42598     -6.31094         0.001409      0.000568      0.000451
     -0.04901     -2.70746     -1.52923        -0.000489      0.000068     -0.001496
     -2.15059     -1.05982     -4.74620         0.001567     -0.000528     -0.000311
      0.48532     -2.83786     -4.70593         0.000000      0.002371      0.000000
     -1.85300     -3.68888     -3.31870        -0.000488     -0.000564      0.002013
     -0.00000     -0.24504     -0.00000         0.000000      0.001785      0.000000
     -6.66507     -0.08139     -7.99139         0.000489      0.000068      0.001496
     -4.56349      1.56625     -4.77442        -0.001567     -0.000528      0.000311
      0.28645     -0.20008     -3.20968        -0.001409      0.000568     -0.000451
     -4.82106     -1.11022     -2.52131        -0.000580     -0.000385     -0.000446
     -1.89302     -3.73628     -6.99930         0.000580     -0.000385      0.000446
     -5.02840     -3.27845     -1.46117         0.000343      0.000219     -0.001519
     -1.68567     -0.65239     -8.05944        -0.000343      0.000219      0.001519
     -4.71168      1.77162     -7.60832         0.002108     -0.002128     -0.001802
     -5.47376     -1.21956     -0.15051         0.000114      0.000794     -0.000647
     -1.24032     -3.84562     -9.37011        -0.000114      0.000794      0.000647
     -2.00240     -0.85445     -1.91230        -0.002108     -0.002128      0.001802
     -2.21431      0.73723     -8.32961        -0.001612     -0.001751      0.001458
     -4.49977     -1.88883     -1.19101         0.001612     -0.001751     -0.001458
     -3.23571     -2.36687     -6.02118         0.000960      0.000425     -0.006116
     -6.19506      0.77953     -0.20040         0.003126      0.000972      0.001627
     -0.51902     -1.84653     -9.32021        -0.003126      0.000972     -0.001627
     -3.47836      0.25919     -3.49943        -0.000960      0.000425      0.006116
     -5.78636     -1.98290     -4.26355         0.003955      0.001052     -0.001509
     -0.92772     -4.60897     -5.25706        -0.003955      0.001052      0.001509
     -0.76405     -4.55939     -1.66662        -0.002016     -0.000354      0.001355
     -0.85293     -1.90624     -3.36659         0.001748     -0.000467      0.001363
     -5.86115      0.71982     -6.15403        -0.001748     -0.000467     -0.001363
     -5.95002     -1.93333     -7.85400         0.002016     -0.000354     -0.001355
 -----------------------------------------------------------------------------------
    total drift:                               -0.000073     -0.000720     -0.000023
```

The levels, in eV, are:

```
on the mesh  k = 0.0000 0.0000 0.5000  spin 1  highest filled 4.6661  lowest empty 7.2612
on the mesh  k = 0.0000 0.0000 0.0000  spin 1  highest filled 4.6473  lowest empty 6.8110
```

The gap is 6.8110 − 4.6661 = 2.1449 eV.

Step 4:

```
point 1
DAV:  29    -0.361786049643E+03    0.25684E-07   -0.64622E-06  8032   0.219E-02
   1 F= -.36178605E+03 E0= -.36178605E+03  d E =-.345647E-33  mag=    -0.0000
  in kB      -6.55536    -6.81689  -113.30555    -0.00000     0.00000    -1.09710
  largest force 83.5 meV/Å
point 2
DAV:  13    -0.361788828636E+03    0.10627E-05   -0.96327E-06 10360   0.399E-02
   1 F= -.36178883E+03 E0= -.36178883E+03  d E =-.157672E-22  mag=    -0.0000
  in kB      -7.33683    -7.22716  -113.31086     0.00000     0.00000    -0.60081
  largest force 12.3 meV/Å
point 3
DAV:  11    -0.361789153113E+03    0.95426E-06   -0.39613E-06  8696   0.331E-02
   1 F= -.36178915E+03 E0= -.36178915E+03  d E =-.462915E-13  mag=    -0.0000
  in kB      -7.57496    -7.37098  -112.84892     0.00000     0.00000    -0.41304
  largest force 10.2 meV/Å
point 4
DAV:   9    -0.361789222187E+03    0.32685E-06   -0.74870E-06 10240   0.353E-02
   1 F= -.36178922E+03 E0= -.36178922E+03  d E =-.822195E-70  mag=    -0.0000
  in kB      -7.39342    -7.16777  -112.87682     0.00000     0.00000    -0.38310
  largest force 6.5 meV/Å
```

The last point's cell, positions and forces are:

```
  volume of cell :      383.05
      direct lattice vectors                 reciprocal lattice vectors
    -0.000000017 -5.215620062 -0.000000002    -0.066011954 -0.191731757 -0.006639160
    -7.564655208  2.607810056 -0.096749311    -0.132023906  0.000000000 -0.013278320
     0.975197473 -0.000000000 -9.696209914     0.001317342  0.000000000 -0.103000589

 POSITION                                       TOTAL-FORCE (eV/Angst)
 -----------------------------------------------------------------------------------
     -4.78966     -1.05734     -6.40331        -0.001316      0.000181      0.000389
      0.63242     -0.20891     -6.40248        -0.003251     -0.000067      0.001407
     -0.04237     -2.67078     -1.56751         0.002140     -0.000275      0.000603
     -2.12031     -1.04521     -4.84728        -0.001183     -0.000112     -0.000011
      0.48760     -2.81919     -4.84810         0.000000      0.000273      0.000000
     -1.79980     -3.66515     -3.38965         0.001316      0.000181     -0.000389
     -0.00000     -0.24147     -0.00000        -0.000000     -0.000770     -0.000000
     -6.54709     -0.06297     -8.22545        -0.002140     -0.000275     -0.000603
     -4.46915      1.56260     -4.94568         0.001183     -0.000112      0.000011
     -7.22188      2.39890     -3.39048         0.003251     -0.000067     -0.001407
     -4.73501     -1.14030     -2.61043         0.001669     -0.002439     -0.001702
     -1.85445     -3.74811     -7.18253        -0.001669     -0.002439      0.001702
     -4.93318     -3.29060     -1.49163         0.002909     -0.003068      0.000628
     -1.65628     -0.68279     -8.30133        -0.002909     -0.003068     -0.000628
     -4.63604      1.78678     -7.80915        -0.000796      0.001701      0.000313
     -5.36379     -1.21908     -0.22065        -0.000872     -0.001080     -0.003717
     -1.22567     -3.82689     -9.57231         0.000872     -0.001080      0.003717
     -1.95342     -0.82103     -1.98381         0.000796      0.001701     -0.000313
     -2.17990      0.71943     -8.53680         0.000306     -0.000415      0.001264
     -4.40956     -1.88838     -1.25616        -0.000306     -0.000415     -0.001264
     -3.14651     -2.31841     -6.22661         0.002201      0.002455     -0.004737
     -6.05560      0.78142     -0.12971         0.003012      0.000571      0.004714
     -0.53385     -1.82639     -9.66325        -0.003012      0.000571     -0.004714
     -3.44295      0.28940     -3.56635        -0.002201      0.002455      0.004737
     -5.65657     -1.95322     -4.40073         0.002239      0.002024     -0.005753
     -0.93289     -4.56103     -5.39223        -0.002239      0.002024      0.005753
     -0.67380     -4.53590     -1.73013         0.001741      0.000320      0.000211
     -0.82617     -1.88746     -3.45752         0.000146      0.000455      0.000243
     -5.76329      0.72035     -6.33544        -0.000146      0.000455     -0.000243
     -5.91566     -1.92809     -8.06283        -0.001741      0.000320     -0.000211
 -----------------------------------------------------------------------------------
    total drift:                                0.000078      0.018406     -0.000041
```

The levels, in eV, are:

```
on the mesh  k = 0.5000 0.0000 0.0000  spin 1  highest filled 4.5928  lowest empty 8.1506
on the mesh  k = 0.0000 0.0000 0.0000  spin 1  highest filled 4.5536  lowest empty 6.6263
```

The gap is 6.6263 − 4.5928 = 2.0335 eV.

Step 5:

```
point 1
DAV:  29    -0.360995626765E+03   -0.98266E-06   -0.59874E-06  7808   0.236E-02
   1 F= -.36099563E+03 E0= -.36099563E+03  d E =-.733607E-52  mag=    -0.0000
  in kB      -6.01089    -6.56156  -122.90870    -0.00000     0.00000    -0.62383
  largest force 97.7 meV/Å
point 2
DAV:  21    -0.360999476245E+03   -0.12695E-05   -0.20642E-06  7360   0.369E-02
   1 F= -.36099948E+03 E0= -.36099948E+03  d E =-.914061E-36  mag=    -0.0000
  in kB      -7.27799    -7.49158  -123.70954    -0.00000     0.00000    -0.65683
  largest force 25.5 meV/Å
point 3
DAV:  14    -0.361000392934E+03   -0.11437E-05   -0.45007E-06  8040   0.267E-02
   1 F= -.36100039E+03 E0= -.36100039E+03  d E =-.235855E-29  mag=    -0.0000
  in kB      -7.21586    -6.90397  -121.84456     0.00000     0.00000    -0.41039
  largest force 27.1 meV/Å
point 4
DAV:  13    -0.361001072906E+03   -0.28830E-06   -0.40642E-06  8864   0.310E-02
   1 F= -.36100107E+03 E0= -.36100107E+03  d E =-.301988E-25  mag=    -0.0000
  in kB      -7.29875    -7.07069  -121.05492     0.00000     0.00000    -0.25008
  largest force 8.0 meV/Å
```

The last point's cell, positions and forces are:

```
  volume of cell :      386.81
      direct lattice vectors                 reciprocal lattice vectors
    -0.000000017 -5.184523965 -0.000000002    -0.067007923 -0.192881739 -0.007202986
    -7.460224750  2.592262008 -0.014693560    -0.134015845  0.000000000 -0.014405972
     1.074806116 -0.000000000 -9.998704113     0.000196943  0.000000000 -0.099991790

 POSITION                                       TOTAL-FORCE (eV/Angst)
 -----------------------------------------------------------------------------------
     -4.70483     -1.07396     -6.49954        -0.001030     -0.004385      0.006597
      0.61592     -0.24278     -6.60030        -0.000394     -0.000395     -0.001951
     -0.04077     -2.63563     -1.61135        -0.001768      0.002081     -0.000318
     -2.05115     -1.04644     -4.95096         0.001592     -0.002788     -0.004253
      0.53740     -2.80545     -4.99935        -0.000000     -0.000241     -0.000000
     -1.68059     -3.66622     -3.51386         0.001030     -0.004385     -0.006597
     -0.00000     -0.22653     -0.00000         0.000000      0.002330      0.000000
     -6.34465     -0.04336     -8.40205         0.001768      0.002081      0.000318
     -4.33427      1.54582     -5.06243        -0.001592     -0.002788      0.004253
     -7.00134      2.34949     -3.41309         0.000394     -0.000395      0.001951
     -4.59475     -1.18448     -2.69469        -0.003368      0.005357      0.003135
     -1.79067     -3.77674     -7.31871         0.003368      0.005357     -0.003135
     -4.84623     -3.28239     -1.46384         0.000327      0.000278     -0.002587
     -1.53919     -0.69013     -8.54956        -0.000327      0.000278      0.002587
     -4.52176      1.82625     -7.94209         0.000427     -0.001887      0.001245
     -5.23709     -1.16809     -0.31256         0.000215      0.000344     -0.003338
     -1.14833     -3.76035     -9.70084        -0.000215      0.000344      0.003338
     -1.86366     -0.76601     -2.07131        -0.000427     -0.001887     -0.001245
     -2.08426      0.71520     -8.71620        -0.001289     -0.000255     -0.002057
     -4.30116     -1.87706     -1.29719         0.001289     -0.000255      0.002057
     -3.04423     -2.30734     -6.38318        -0.001607      0.000380      0.000556
     -4.82332      0.80972     -9.95589        -0.001666      0.000471      0.001656
     -1.56210     -1.78254     -0.05751         0.001666      0.000471     -0.001656
     -3.34119      0.28493     -3.63022         0.001607      0.000380     -0.000556
     -5.49183     -1.93486     -4.49698        -0.000194      0.000240     -0.000967
     -0.89359     -4.52712     -5.51642         0.000194      0.000240      0.000967
     -0.49656     -4.53010     -1.82527        -0.006239     -0.001310      0.002914
     -0.75885     -1.88234     -3.56612         0.000540      0.000823      0.002242
     -5.62657      0.70993     -6.44728        -0.000540      0.000823     -0.002242
     -5.88886     -1.93784     -8.18813         0.006239     -0.001310     -0.002914
 -----------------------------------------------------------------------------------
    total drift:                               -0.000031     -0.005508      0.000006
```

The levels, in eV, are:

```
on the mesh  k = 0.0000 0.3333 0.0000  spin 1  highest filled 4.4908  lowest empty 6.5084
on the mesh  k = 0.0000 0.0000 0.0000  spin 1  highest filled 4.4871  lowest empty 6.3750
```

The gap is 6.3750 − 4.4908 = 1.8842 eV.

Step 6:

```
point 1
DAV:  30    -0.360113211425E+03    0.57215E-06   -0.41083E-06  7504   0.220E-02
   1 F= -.36011321E+03 E0= -.36011321E+03  d E =-.317449E-67  mag=     0.0000
  in kB      -5.17673    -5.49016  -126.07395    -0.00000     0.00000     0.94239
  largest force 122.2 meV/Å
point 2
DAV:  19    -0.360110767563E+03   -0.84757E-06   -0.28381E-06  7600   0.213E-02
   1 F= -.36011077E+03 E0= -.36011077E+03  d E =-.765587E-23  mag=     0.0000
  in kB      -7.90686   -10.63232  -141.68202    -0.00000     0.00000    -1.14885
  largest force 210.4 meV/Å
point 3
DAV:  23    -0.360128591064E+03    0.32001E-06   -0.16492E-06  7184   0.204E-02
   1 F= -.36012859E+03 E0= -.36012859E+03  d E =-.268302E-66  mag=     0.0000
  in kB      -8.09190    -7.91620  -132.47055     0.00000     0.00000    -0.14599
  largest force 53.7 meV/Å
point 4
DAV:  17    -0.360132361496E+03   -0.78433E-06   -0.15547E-06  7168   0.214E-02
   1 F= -.36013236E+03 E0= -.36013236E+03  d E =-.725445E-67  mag=    -0.0000
  in kB      -6.14125    -6.08148  -134.55806     0.00000     0.00000    -0.94611
  largest force 20.3 meV/Å
point 5
DAV:  13    -0.360134046136E+03    0.16018E-06   -0.42331E-06  7936   0.270E-02
   1 F= -.36013405E+03 E0= -.36013405E+03  d E =-.671158E-66  mag=    -0.0000
  in kB      -6.88355    -6.64863  -134.54088     0.00000     0.00000    -1.02533
  largest force 16.4 meV/Å
point 6
DAV:  15    -0.360133765506E+03   -0.46386E-06   -0.18204E-06  7216   0.201E-02
   1 F= -.36013377E+03 E0= -.36013377E+03  d E =-.297114E-61  mag=     0.0000
  in kB      -8.46306    -8.23229  -135.66455     0.00000     0.00000    -0.88809
  largest force 12.8 meV/Å
point 7
DAV:  15    -0.360134507853E+03   -0.11597E-05   -0.14538E-06  7168   0.196E-02
   1 F= -.36013451E+03 E0= -.36013451E+03  d E =-.423935E-61  mag=    -0.0000
  in kB      -6.74679    -6.66023  -134.37000     0.00000     0.00000    -1.01115
  largest force 6.0 meV/Å
point 8
DAV:   9    -0.360134588693E+03    0.34161E-06   -0.13414E-05 10552   0.491E-02
   1 F= -.36013459E+03 E0= -.36013459E+03  d E =-.709074E-60  mag=    -0.0000
  in kB      -7.78535    -7.85823  -135.41013     0.00000     0.00000    -0.95405
  largest force 9.3 meV/Å
point 9
DAV:  10    -0.360134518125E+03    0.36754E-06   -0.18363E-06  7408   0.276E-02
   1 F= -.36013452E+03 E0= -.36013452E+03  d E =-.972026E-59  mag=    -0.0000
  in kB      -7.18054    -7.06990  -134.74881     0.00000     0.00000    -0.94293
  largest force 7.1 meV/Å
```

The last point's cell, positions and forces are:

```
  volume of cell :      390.85
      direct lattice vectors                 reciprocal lattice vectors
    -0.000000017 -5.148646175 -0.000000002    -0.067858527 -0.194225815 -0.007280936
    -7.370102123  2.574323113  0.017067960    -0.135717053  0.000000000 -0.014561872
     1.105427445  0.000000000-10.302614488    -0.000224837  0.000000000 -0.097086865

 POSITION                                       TOTAL-FORCE (eV/Angst)
 -----------------------------------------------------------------------------------
     -4.65114     -1.09199     -6.63209        -0.000371      0.000186      0.001929
      0.57724     -0.27867     -6.80496        -0.000030     -0.000903     -0.002319
     -0.06893     -2.62022     -1.67588        -0.001135     -0.000455      0.002628
     -2.01690     -1.04455     -5.07081         0.001115      0.000140     -0.001475
      0.55271     -2.79540     -5.15131        -0.000000     -0.000214     -0.000000
     -1.61353     -3.66631     -3.65346         0.000371      0.000186     -0.001929
     -0.00000     -0.22466     -0.00000         0.000000      0.000713      0.000000
     -6.19575     -0.04589     -8.60966         0.001135     -0.000455     -0.002628
     -4.24777      1.52977     -5.21474        -0.001115      0.000140      0.001475
     -6.84192      2.29565     -3.48058         0.000030     -0.000903      0.002319
     -4.51360     -1.19764     -2.77459         0.002776     -0.001707     -0.001063
     -1.75107     -3.77196     -7.51095        -0.002776     -0.001707      0.001063
     -4.81274     -3.24803     -1.46560         0.001188      0.001227      0.000625
     -1.45194     -0.67370     -8.81995        -0.001188      0.001227     -0.000625
     -4.45621      1.84310     -8.13184        -0.000405     -0.000179      0.001103
     -5.13738     -1.10311     -0.38851        -0.000793      0.001173     -0.004656
     -1.12729     -3.67744     -9.89704         0.000793      0.001173      0.004656
     -1.80846     -0.73122     -2.15370         0.000405     -0.000179     -0.001103
     -2.03281      0.72119     -8.93022        -0.000318      0.000976      0.000244
     -4.23186     -1.85314     -1.35533         0.000318      0.000976     -0.000244
     -2.98558     -2.28938     -6.55688        -0.002265      0.000100      0.002969
     -4.67559      0.82819    -10.14286        -0.002506      0.000136     -0.006638
     -1.58908     -1.74613     -0.14269         0.002506      0.000136      0.006638
     -3.27909      0.28495     -3.72866         0.002265      0.000100     -0.002969
     -5.38432     -1.91435     -4.62112        -0.003027     -0.000982      0.002325
     -0.88036     -4.48867     -5.66442         0.003027     -0.000982     -0.002325
     -0.37360     -4.53226     -1.89808        -0.000447      0.000061     -0.001184
     -0.73136     -1.88086     -3.67882        -0.000242     -0.000023     -0.000770
     -5.53331      0.69347     -6.60672         0.000242     -0.000023      0.000770
     -5.89107     -1.95794     -8.38747         0.000447      0.000061      0.001184
 -----------------------------------------------------------------------------------
    total drift:                               -0.000086     -0.003150     -0.000105
```

The levels, in eV, are:

```
on the mesh  k = 0.0000 0.0000 0.0000  spin 1  highest filled 4.4223  lowest empty 6.1586
```

The gap is 6.1586 − 4.4223 = 1.7363 eV.

Step 7:

```
point 1
DAV:  30    -0.358972517617E+03   -0.55345E-06   -0.48427E-06  7728   0.194E-02
   1 F= -.35897252E+03 E0= -.35897252E+03  d E =-.966859E-32  mag=    -0.0000
  in kB     -28.84552   -38.16363  -188.95777     0.00000    -0.00000     1.52178
  largest force 682.2 meV/Å
point 2
DAV:  18    -0.359162359153E+03    0.14356E-06   -0.11001E-05  8808   0.367E-02
   1 F= -.35916236E+03 E0= -.35916236E+03  d E =-.150356E-16  mag=    -0.0000
  in kB      -6.28652   -10.58370  -140.26416    -0.00000    -0.00000    -0.87941
  largest force 307.8 meV/Å
point 3
DAV:  20    -0.359178736606E+03    0.12013E-06   -0.37287E-06  7544   0.238E-02
   1 F= -.35917874E+03 E0= -.35917874E+03  d E =-.295315E-33  mag=    -0.0000
  in kB      -0.22471    -4.52025  -115.21502    -0.00000    -0.00000    -1.62688
  largest force 490.5 meV/Å
point 4
DAV:  18    -0.359162928997E+03   -0.83157E-06   -0.12920E-05  8688   0.428E-02
   1 F= -.35916293E+03 E0= -.35916293E+03  d E =-.190581E-12  mag=     0.0000
  in kB       3.06450    10.81342  -103.43052     0.00000    -0.00000     1.73382
  largest force 435.0 meV/Å
point 5
DAV:  19    -0.359234771374E+03   -0.63005E-06   -0.43590E-06  7880   0.272E-02
   1 F= -.35923477E+03 E0= -.35923477E+03  d E =-.207932E-33  mag=    -0.0000
  in kB      -4.62587    -5.97206  -119.82232     0.00000    -0.00000     0.55990
  largest force 117.0 meV/Å
point 6
DAV:  17    -0.359257826192E+03   -0.67346E-07   -0.13420E-05 11648   0.397E-02
   1 F= -.35925783E+03 E0= -.35925783E+03  d E =-.118530E-31  mag=     0.0000
  in kB      -6.42832    -7.42120  -113.89477     0.00000    -0.00000     0.78282
  largest force 150.1 meV/Å
point 7
DAV:  17    -0.359299159879E+03    0.35315E-06   -0.72129E-06  7984   0.373E-02
   1 F= -.35929916E+03 E0= -.35929916E+03  d E =-.316958E-88  mag=     0.0000
  in kB      -8.38244    -6.97276  -103.77451    -0.00000    -0.00000    -0.04080
  largest force 258.1 meV/Å
point 8
DAV:  18    -0.359405865935E+03    0.41195E-06   -0.66045E-06  7992   0.272E-02
   1 F= -.35940587E+03 E0= -.35940587E+03  d E =-.456013E-46  mag=     0.0000
  in kB      -7.30784    -7.08873   -86.94281    -0.00000    -0.00000    -1.34444
  largest force 406.3 meV/Å
point 9
DAV:  18    -0.359448466133E+03    0.11121E-05   -0.11855E-05  9304   0.402E-02
   1 F= -.35944847E+03 E0= -.35944847E+03  d E =-.140025E-59  mag=     0.0000
  in kB       4.04236     0.24754   -66.93742    -0.00000    -0.00000    -0.66953
  largest force 620.5 meV/Å
point 10
DAV:  18    -0.359393655728E+03    0.16582E-06   -0.29999E-06  7392   0.299E-02
   1 F= -.35939366E+03 E0= -.35939366E+03  d E =-.152190E-14  mag=     0.0000
  in kB      -8.07414     6.19314   -75.62654    -0.00000    -0.00000    -2.87691
  largest force 747.5 meV/Å
point 11
DAV:  19    -0.359540849407E+03    0.48606E-06   -0.14905E-06  7216   0.200E-02
   1 F= -.35954085E+03 E0= -.35954085E+03  d E =-.958319E-19  mag=    -0.0000
  in kB      -2.78604    -6.41692   -76.39535     0.00000    -0.00000     0.64890
  largest force 489.2 meV/Å
point 12
DAV:  17    -0.359602810815E+03    0.12795E-06   -0.26555E-06  7480   0.240E-02
   1 F= -.35960281E+03 E0= -.35960281E+03  d E =-.657812E-19  mag=    -0.0000
  in kB      -5.80066    -5.32022   -72.81158    -0.00000    -0.00000    -1.64424
  largest force 197.6 meV/Å
point 13
DAV:  20    -0.359692425826E+03    0.29330E-06   -0.27270E-06  7584   0.266E-02
   1 F= -.35969243E+03 E0= -.35969243E+03  d E =-.716582E-11  mag=     0.0000
  in kB      -8.56134    -9.05062   -67.43017    -0.00000    -0.00000    -1.60906
  largest force 335.9 meV/Å
point 14
DAV:  19    -0.359788866308E+03   -0.11054E-05   -0.81134E-06  9752   0.309E-02
   1 F= -.35978887E+03 E0= -.35978887E+03  d E =-.917670E-16  mag=     0.0000
  in kB      -5.96094   -10.74126   -63.42878    -0.00000    -0.00000    -0.19472
  largest force 306.5 meV/Å
point 15
DAV:  20    -0.359864843133E+03   -0.64521E-06   -0.35264E-06  7688   0.266E-02
   1 F= -.35986484E+03 E0= -.35986484E+03  d E =-.194307E-16  mag=    -0.0000
  in kB      -8.04446    -9.99885   -61.98464    -0.00000    -0.00000    -2.89538
  largest force 223.5 meV/Å
point 16
DAV:  19    -0.359925590659E+03   -0.12178E-05   -0.16553E-06  7400   0.172E-02
   1 F= -.35992559E+03 E0= -.35992559E+03  d E =-.215521E-43  mag=    -0.0000
  in kB      -9.69684   -11.63100   -61.88170     0.00000    -0.00000     3.17341
  largest force 257.1 meV/Å
point 17
DAV:  19    -0.359949043232E+03   -0.10789E-05   -0.23102E-06  7600   0.198E-02
   1 F= -.35994904E+03 E0= -.35994904E+03  d E =-.320372E-46  mag=     0.0000
  in kB     -13.05227   -10.97372   -57.48649     0.00000    -0.00000     2.04080
  largest force 568.2 meV/Å
point 18
DAV:  17    -0.360017999766E+03   -0.30353E-06   -0.10716E-05  9800   0.357E-02
   1 F= -.36001800E+03 E0= -.36001800E+03  d E =-.151527E-40  mag=     0.0000
  in kB     -16.68217   -17.23158   -61.54333     0.00000    -0.00000     4.11481
  largest force 320.0 meV/Å
```

The last point's cell, positions and forces are:

```
  volume of cell :      424.28
      direct lattice vectors                 reciprocal lattice vectors
     0.000000000 -5.224077189 -0.000000000    -0.065525205 -0.191421368 -0.008889969
    -7.660840868  2.612038594  0.222517026    -0.131050410  0.000000000 -0.017779937
     1.444027999 -0.000000000-10.643482995    -0.002739794  0.000000000 -0.094325921

 POSITION                                       TOTAL-FORCE (eV/Angst)
 -----------------------------------------------------------------------------------
     -4.38844     -1.03349     -5.93921         0.037107      0.021419     -0.063042
      0.67349     -0.61078     -6.98479         0.062179     -0.042559     -0.060965
     -0.30711     -3.17207     -1.98072         0.036806      0.019219      0.032863
     -1.73067     -1.07973     -5.25713         0.096919     -0.133757     -0.072804
      0.72201     -3.07678     -5.32174         0.000000      0.034286      0.000000
     -1.82837     -3.64553     -4.48176        -0.037107      0.021419      0.063042
      0.00000     -0.74393     -0.00000         0.000000      0.009758     -0.000000
     -5.90971     -0.56003     -8.44024        -0.036806      0.019219     -0.032863
     -4.48614      1.53231     -5.16383        -0.096919     -0.133757      0.072804
     -6.89030      2.00126     -3.43618        -0.062179     -0.042559      0.060965
     -4.59626     -0.96587     -2.90602        -0.026330     -0.149154      0.262708
     -1.62056     -3.57791     -7.51494         0.026330     -0.149154     -0.262708
     -5.45980     -2.42110     -1.10646         0.014563      0.313378     -0.063085
     -0.75701      0.19093     -9.31450        -0.014563      0.313378      0.063085
     -4.68386      1.71656     -8.04559         0.017650     -0.022826     -0.026414
     -4.84886     -0.09941     -0.64517        -0.063977     -0.214903     -0.059135
     -1.36795     -2.71145     -9.77580         0.063977     -0.214903      0.059135
     -1.53295     -0.89547     -2.37538        -0.017650     -0.022826      0.026414
     -1.81073     -3.93830     -9.00864         0.174969      0.185604     -0.091739
     -4.40609     -1.32626     -1.41233        -0.174969      0.185604      0.091739
     -2.98841     -2.55981     -6.11426         0.030863      0.167708     -0.151322
     -4.55809      0.53693     -9.71706         0.100690     -0.012230     -0.082129
     -1.65873     -2.07511     -0.70390        -0.100690     -0.012230      0.082129
     -3.22841      0.05223     -4.30670        -0.030863      0.167708      0.151322
     -5.54896     -2.06286     -4.51688        -0.051299     -0.023885     -0.003427
     -0.66785     -4.67490     -5.90409         0.051299     -0.023885      0.003427
      0.15868     -5.08288     -1.90372        -0.035937     -0.042803      0.049705
     -0.61572     -2.14255     -3.93665         0.002687     -0.087232      0.009930
     -5.60110      0.46949     -6.48432        -0.002687     -0.087232     -0.009930
     -6.37550     -2.47084     -8.51724         0.035937     -0.042803     -0.049705
 -----------------------------------------------------------------------------------
    total drift:                               -0.000050     -0.043974      0.000010
```

The levels, in eV, are:

```
on the mesh  k = 0.0000 0.0000 0.5000  spin 1  highest filled 4.6702  lowest empty 5.7760
on the mesh  k = 0.0000 0.0000 0.0000  spin 1  highest filled 4.6688  lowest empty 5.3043
```

The gap is 5.3043 − 4.6702 = 0.6341 eV.

The table follows the longest of each kind of bond that the unstrained crystal has, which are the contacts within 1.2 times an atom's nearest distance and under 1 Å longer than the sum of the covalent radii, or else under 1.1 times that sum, counting only a cation's distances to anions. Together, the steps are:

| strain (%) | stress (GPa) | energy (meV/atom) | volume (Å³/atom) | space group | gap on the mesh (eV) | cell's moment (μB) | largest atom's moment (μB) | longest Mn–O (Å) | longest Sn–O (Å) |
| --- | --- | --- | --- | --- | --- | --- | --- | --- | --- |
| 0.00 | 0.071 | 0.00 | 12.393 | C2 | 2.311 | 0.00 | 4.16 | 2.414 | 2.189 |
| 3.00 | 2.775 | 3.15 | 12.501 | C2 | 2.271 | 0.00 | 4.16 | 2.406 | 2.220 |
| 6.09 | 5.606 | 12.80 | 12.591 | C2 | 2.210 | 0.00 | 4.16 | 2.456 | 2.269 |
| 9.27 | 8.440 | 29.21 | 12.681 | C2 | 2.145 | 0.00 | 4.16 | 2.525 | 2.350 |
| 12.55 | 10.608 | 51.76 | 12.768 | C2 | 2.034 | 0.00 | 4.16 | 2.603 | 2.504 |
| 15.92 | 11.432 | 78.03 | 12.894 | C2 | 1.884 | 0.00 | 4.18 | 2.669 | 2.843 |
| 19.38 | 12.809 | 106.92 | 13.028 | C2 | 1.736 | 0.00 | 4.16 | 2.750 | 3.081 |
| 22.98 | 5.539 | 110.80 | 14.143 | C2 | 0.634 | 0.00 | 4.11 | 3.504 | 4.704 |

At step 7 the atoms were still moving when the relaxation stopped, with a force of 320 meV/Å, so that row is no relaxed state. In the relaxed steps the other five stresses stay within 0.044 GPa of the unstrained cell's. The first step's rise in stress over its strain is 90.1 GPa, where the elastic tensor, calculated separately, gives 84.5 for a very small one. The work of a step is the mean of stress times volume at its two ends, times its logarithmic strain, summed over the components. Up to step 6 that comes to 106.1 meV per atom, against a rise in energy of 106.9.

The stress was at its highest in the last relaxed step, and the next step did not settle, so that stress, 12.81 GPa at a strain of 19.4%, is only a lower bound on this path's strength.

### The pull along [0 1 0]

In Cartesian axes the pull is along (0.00, 1.00, 0.00). Each step adds a strain of 3% to the last cell. Step 6, where the stress falls, started without a guess.

Step 1:

```
point 1
DAV:  30    -0.363154148745E+03   -0.26452E-06   -0.23286E-06  7352   0.177E-02
   1 F= -.36315415E+03 E0= -.36315415E+03  d E =-.400088E-38  mag=     0.0000
  in kB      -5.90589   -60.76964    -6.67712     0.00000     0.00000    -0.23847
  largest force 44.5 meV/Å
point 2
DAV:  18    -0.363156359502E+03   -0.23052E-06   -0.83879E-07  7168   0.177E-02
   1 F= -.36315636E+03 E0= -.36315636E+03  d E =-.184220E-17  mag=     0.0000
  in kB      -5.93965   -59.35879    -6.15681     0.00000     0.00000    -0.14503
  largest force 14.3 meV/Å
point 3
DAV:  11    -0.363155519022E+03   -0.10207E-06   -0.57584E-06  9016   0.437E-02
   1 F= -.36315552E+03 E0= -.36315552E+03  d E =-.281463E-71  mag=     0.0000
  in kB      -9.48003   -61.81311    -9.43914     0.00000     0.00000    -0.37515
  largest force 14.8 meV/Å
point 4
DAV:  11    -0.363156217750E+03    0.83387E-06   -0.32567E-06  7776   0.395E-02
   1 F= -.36315622E+03 E0= -.36315622E+03  d E =-.993762E-70  mag=     0.0000
  in kB      -8.40577   -61.49007    -8.63864     0.00000     0.00000    -0.36452
  largest force 11.3 meV/Å
point 5
DAV:  11    -0.363156069141E+03    0.85559E-06   -0.10931E-06  7168   0.186E-02
   1 F= -.36315607E+03 E0= -.36315607E+03  d E =-.125614E-67  mag=     0.0000
  in kB      -8.02025   -61.05582    -8.13062     0.00000     0.00000    -0.26095
  largest force 12.2 meV/Å
point 6
DAV:  10    -0.363156408198E+03    0.14933E-05   -0.17708E-06  7184   0.240E-02
   1 F= -.36315641E+03 E0= -.36315641E+03  d E =-.118891E-66  mag=     0.0000
  in kB      -7.80690   -60.91946    -7.88147     0.00000     0.00000    -0.28670
  largest force 5.2 meV/Å
```

The last point's cell, positions and forces are:

```
  volume of cell :      376.63
      direct lattice vectors                 reciprocal lattice vectors
     0.000000017 -5.509485500  0.000000002    -0.062468241 -0.181505152 -0.008637178
    -8.010349568  2.754742725  0.045437671    -0.124936484 -0.000000000 -0.017274355
     1.180879739  0.000000000 -8.540692738    -0.000664679 -0.000000000 -0.117178423

 POSITION                                       TOTAL-FORCE (eV/Angst)
 -----------------------------------------------------------------------------------
     -4.95530     -1.13688     -5.31212         0.000680      0.001415     -0.002893
     -7.05510      2.51706     -5.52750        -0.001071      0.000450     -0.000569
     -0.07564     -2.88998     -1.38171         0.000615      0.000554      0.000933
     -2.13085     -1.18953     -4.44544        -0.000087      0.001481      0.001473
      0.59044     -2.96842     -4.27035        -0.000000      0.000023     -0.000000
     -1.87417     -3.89162     -3.18313        -0.000680      0.001415      0.002893
      0.00000     -0.23617      0.00000         0.000000     -0.001445      0.000000
     -6.75383     -0.13524     -7.11354        -0.000615      0.000554     -0.000933
     -4.69862      1.56521     -4.04981         0.000087      0.001481     -0.001473
      0.22563     -0.23768     -2.96776         0.001071      0.000450      0.000569
     -4.93347     -1.05668     -2.13378         0.001337     -0.002357     -0.003524
     -1.89600     -3.81142     -6.36147        -0.001337     -0.002357      0.003524
     -5.36271     -3.22251     -1.21228         0.004029     -0.003142     -0.001018
     -1.46676     -0.46777     -7.28298        -0.004029     -0.003142      0.001018
     -4.77109      1.83967     -6.77267         0.000704      0.001277     -0.000949
     -4.53452     -1.17678     -8.39533         0.000022     -0.000758     -0.001936
     -2.29495     -3.93152     -0.09992        -0.000022     -0.000758      0.001936
     -2.05838     -0.91507     -1.72259        -0.000704      0.001277      0.000949
     -2.10823      0.84449     -7.64951        -0.001474     -0.002047      0.001883
     -4.72124     -1.91025     -0.84575         0.001474     -0.002047     -0.001883
     -3.37574     -2.68573     -5.24595         0.001339      0.002976     -0.003558
     -6.50609      0.84814     -0.14432         0.000933      0.000222      0.000799
     -0.32338     -1.90660     -8.35094        -0.000933      0.000222     -0.000799
     -3.45373      0.06902     -3.24931        -0.001339      0.002976      0.003558
     -6.01463     -2.20067     -3.61368         0.000697     -0.000388     -0.003792
     -0.81484     -4.95541     -4.88157        -0.000697     -0.000388      0.003792
     -0.87396     -4.76645     -1.54131        -0.000307      0.001036      0.000467
     -0.83800     -2.03966     -3.11609        -0.000512     -0.000007      0.000205
     -5.99147      0.71508     -5.37917         0.000512     -0.000007     -0.000205
     -5.95551     -2.01171     -6.95394         0.000307      0.001036     -0.000467
 -----------------------------------------------------------------------------------
    total drift:                                0.000059     -0.001077      0.000026
```

The levels, in eV, are:

```
on the mesh  k = 0.5000 0.0000 0.5000  spin 2  highest filled 4.7903  lowest empty 8.7908
on the mesh  k = 0.0000 0.0000 0.0000  spin 1  highest filled 4.7877  lowest empty 7.0443
```

The gap is 7.0443 − 4.7903 = 2.2540 eV.

Step 2:

```
point 1
DAV:  29    -0.362609340009E+03   -0.11720E-05   -0.50604E-06  7800   0.247E-02
   1 F= -.36260934E+03 E0= -.36260934E+03  d E =-.136990E-33  mag=    -0.0000
  in kB      -5.58896  -107.90142    -7.12900     0.00000     0.00000    -0.45026
  largest force 47.0 meV/Å
point 2
DAV:  14    -0.362611277473E+03    0.32918E-06   -0.21224E-06  7464   0.239E-02
   1 F= -.36261128E+03 E0= -.36261128E+03  d E =-.144321E-70  mag=    -0.0000
  in kB      -7.42523  -108.28851    -7.81393     0.00000     0.00000    -0.36136
  largest force 11.3 meV/Å
point 3
DAV:  10    -0.362611454727E+03    0.43240E-06   -0.62650E-06  9152   0.403E-02
   1 F= -.36261145E+03 E0= -.36261145E+03  d E =-.622892E-45  mag=    -0.0000
  in kB      -7.53435  -107.91310    -7.57436     0.00000     0.00000    -0.31100
  largest force 6.2 meV/Å
```

The last point's cell, positions and forces are:

```
  volume of cell :      381.59
      direct lattice vectors                 reciprocal lattice vectors
     0.000000018 -5.674770100  0.000000003    -0.062779344 -0.176218593 -0.009245931
    -7.980256906  2.837385025  0.107647341    -0.125558690 -0.000000000 -0.018491861
     1.243466727  0.000000000 -8.443068576    -0.001600847 -0.000000000 -0.118676118

 POSITION                                       TOTAL-FORCE (eV/Angst)
 -----------------------------------------------------------------------------------
     -4.90523     -1.17312     -5.15083        -0.000896      0.000596     -0.001862
     -6.96651      2.59471     -5.39218         0.000031     -0.001237     -0.000328
     -0.08644     -2.96821     -1.35291        -0.000168     -0.002137      0.002022
     -2.09798     -1.26907     -4.40781        -0.001003      0.002457      0.002538
      0.62173     -3.00113     -4.22153         0.000000     -0.001782      0.000000
     -1.83156     -4.01051     -3.18459         0.000896      0.000596      0.001862
      0.00000     -0.20539      0.00000         0.000000     -0.004469      0.000000
     -6.65035     -0.13083     -6.98251         0.000168     -0.002137     -0.002022
     -4.63881      1.56832     -3.92761         0.001003      0.002457     -0.002538
      0.22972     -0.24268     -2.94324        -0.000031     -0.001237      0.000328
     -4.89734     -1.11558     -2.05643        -0.001619      0.001858     -0.003306
     -1.83945     -3.95297     -6.27899         0.001619      0.001858      0.003306
     -5.36176     -3.26437     -1.12304        -0.001571     -0.003752     -0.001856
     -1.37503     -0.42698     -7.21238         0.001571     -0.003752      0.001856
     -4.70305      1.92261     -6.62874        -0.001891      0.000693     -0.000842
     -4.45183     -1.19769     -8.22609         0.001097      0.002648      0.003760
     -2.28496     -4.03508     -0.10933        -0.001097      0.002648     -0.003760
     -2.03374     -0.91477     -1.70668         0.001891      0.000693      0.000842
     -2.02992      0.88179     -7.57653        -0.002189     -0.000230      0.000221
     -4.70687     -1.95559     -0.75889         0.002189     -0.000230     -0.000221
     -3.31187     -2.84170     -5.11513        -0.000408      0.004241     -0.004497
     -6.47260      0.89734     -0.06514         0.001477     -0.003334     -0.001259
     -0.26419     -1.94004     -8.27028        -0.001477     -0.003334      0.001259
     -3.42492     -0.00432     -3.22030         0.000408      0.004241      0.004497
     -5.94571     -2.33069     -3.49934         0.002898      0.000701     -0.001400
     -0.79108      0.50669     -4.83608        -0.002898      0.000701      0.001400
     -0.86508     -4.88981     -1.53984        -0.000903      0.000150     -0.001752
     -0.80260     -2.09827     -3.07865        -0.001757      0.000472      0.001273
     -5.93419      0.73911     -5.25677         0.001757      0.000472     -0.001273
     -5.87171     -2.05243     -6.79559         0.000903      0.000150      0.001752
 -----------------------------------------------------------------------------------
    total drift:                               -0.000052     -0.006500     -0.000016
```

The levels, in eV, are:

```
on the mesh  k = 0.0000 0.0000 0.0000  spin 1  highest filled 4.6790  lowest empty 6.7915
```

The gap is 6.7915 − 4.6790 = 2.1125 eV.

Step 3:

```
point 1
DAV:  29    -0.361792737410E+03   -0.75564E-06   -0.53882E-06  7856   0.237E-02
   1 F= -.36179274E+03 E0= -.36179274E+03  d E =-.933161E-27  mag=     0.0000
  in kB      -5.96435  -135.37449    -8.65734     0.00000     0.00000     0.31861
  largest force 89.1 meV/Å
point 2
DAV:  14    -0.361797850455E+03   -0.68644E-06   -0.10210E-05  9616   0.370E-02
   1 F= -.36179785E+03 E0= -.36179785E+03  d E =-.791652E-66  mag=    -0.0000
  in kB      -7.69628  -135.59788    -7.37285     0.00000     0.00000    -0.43895
  largest force 19.7 meV/Å
point 3
DAV:  14    -0.361798165085E+03    0.10817E-05   -0.88235E-07  7112   0.156E-02
   1 F= -.36179817E+03 E0= -.36179817E+03  d E =-.222444E-28  mag=     0.0000
  in kB      -7.39390  -134.85095    -7.36975     0.00000     0.00000    -0.26021
  largest force 4.0 meV/Å
```

The last point's cell, positions and forces are:

```
  volume of cell :      386.29
      direct lattice vectors                 reciprocal lattice vectors
     0.000000000 -5.845013200  0.000000000    -0.062905350 -0.171086012 -0.010866724
    -7.997832669  2.922506600  0.285869477    -0.125810700 -0.000000000 -0.021733449
     1.436338390  0.000000000 -8.314683065    -0.004325533 -0.000000000 -0.121016390

 POSITION                                       TOTAL-FORCE (eV/Angst)
 -----------------------------------------------------------------------------------
     -4.83789     -1.17416     -4.79938        -0.000700      0.000648      0.001000
     -6.82453      2.69817     -5.11785         0.000245     -0.000179     -0.000337
     -0.08404     -3.03126     -1.31408        -0.001514     -0.001398      0.001108
     -2.01775     -1.37747     -4.37802         0.000465      0.000948     -0.000143
      0.71817     -2.97824     -4.15734         0.000000     -0.000798      0.000000
     -1.72360     -4.09666     -3.22944         0.000700      0.000648     -0.001000
      0.00000     -0.13333      0.00000         0.000000     -0.000982      0.000000
     -6.47746     -0.10875     -6.71474         0.001514     -0.001398     -0.001108
     -4.54374      1.54504     -3.65079        -0.000465      0.000948      0.000143
      0.26303     -0.22434     -2.91096        -0.000245     -0.000179      0.000337
     -4.88928     -1.16314     -1.82530         0.000650      0.003108     -0.002505
     -1.67221     -4.08565     -6.20351        -0.000650      0.003108      0.002505
     -5.39731     -3.29391     -0.90373        -0.000896     -0.000793      0.001892
     -1.16418     -0.37140     -7.12508         0.000896     -0.000793     -0.001892
     -4.56319      2.00987     -6.32740        -0.001576     -0.000755     -0.001275
     -4.25715     -1.21749     -7.86909        -0.000010     -0.000189     -0.000055
     -2.30435     -4.13999     -0.15973         0.000010     -0.000189      0.000055
     -1.99830     -0.91263     -1.70142         0.001576     -0.000755      0.001275
     -1.84067      0.92920     -7.50209        -0.000660     -0.000308      0.001866
     -4.72082     -1.99330     -0.52672         0.000660     -0.000308     -0.001866
     -3.11808     -3.14966     -4.83634         0.001505      0.001712     -0.001138
     -6.48186      0.96236      0.13836         0.001225      0.000227     -0.003671
     -0.07963     -1.96014     -8.16718        -0.001225      0.000227      0.003671
     -3.44341     -0.22715     -3.19247        -0.001505      0.001712      0.001138
     -5.84441     -2.51159     -3.21918        -0.000004     -0.001754     -0.002373
     -0.71709      0.41092     -4.80963         0.000004     -0.001754      0.002373
     -0.86152     -5.00001     -1.55264        -0.000912      0.000194      0.001483
     -0.70659     -2.13412     -3.03596         0.000732     -0.000571      0.000612
     -5.85491      0.78838     -4.99285        -0.000732     -0.000571     -0.000612
     -5.69998     -2.07751     -6.47618         0.000912      0.000194     -0.001483
 -----------------------------------------------------------------------------------
    total drift:                               -0.000089     -0.007966     -0.000067
```

The levels, in eV, are:

```
on the mesh  k = 0.2500 0.0000 0.0000  spin 2  highest filled 4.5076  lowest empty 7.1832
on the mesh  k = 0.0000 0.0000 0.0000  spin 1  highest filled 4.5069  lowest empty 6.5506
```

The gap is 6.5506 − 4.5076 = 2.0430 eV.

Step 4:

```
point 1
DAV:  28    -0.360798957722E+03   -0.14258E-05   -0.13139E-05  8256   0.301E-02
   1 F= -.36079896E+03 E0= -.36079896E+03  d E =-.461065E-41  mag=     0.0000
  in kB      -5.61271  -154.65339    -6.98993     0.00000     0.00000    -0.41179
  largest force 58.4 meV/Å
point 2
DAV:  13    -0.360801800613E+03   -0.12969E-05   -0.48001E-06  8504   0.296E-02
   1 F= -.36080180E+03 E0= -.36080180E+03  d E =-.580685E-45  mag=     0.0000
  in kB      -7.41401  -156.02445    -7.35766     0.00000     0.00000    -0.44175
  largest force 12.1 meV/Å
point 3
DAV:  12    -0.360801998000E+03    0.11031E-05   -0.11483E-06  7168   0.201E-02
   1 F= -.36080200E+03 E0= -.36080200E+03  d E =-.316102E-20  mag=     0.0000
  in kB      -7.29321  -155.19569    -7.33288     0.00000     0.00000    -0.24038
  largest force 8.3 meV/Å
```

The last point's cell, positions and forces are:

```
  volume of cell :      393.27
      direct lattice vectors                 reciprocal lattice vectors
     0.000000000 -6.020363600  0.000000000    -0.063278459 -0.166102924 -0.011457849
    -7.964636217  3.010181800  0.348224552    -0.126556917 -0.000000000 -0.022915698
     1.496917049  0.000000000 -8.267049536    -0.005330829 -0.000000000 -0.121927394

 POSITION                                       TOTAL-FORCE (eV/Angst)
 -----------------------------------------------------------------------------------
     -4.82628     -1.17690     -4.68911         0.003375     -0.001149     -0.002869
     -6.73313      2.79972     -5.01962        -0.001703     -0.003018     -0.001115
     -0.09771     -3.07211     -1.28532        -0.001131     -0.002674      0.001377
     -2.00600     -1.46906     -4.35405         0.002793      0.001862      0.000787
      0.74846     -2.93958     -4.13352         0.000000     -0.008264      0.000000
     -1.64144     -4.18708     -3.22971        -0.003375     -0.001149      0.002869
      0.00000     -0.05207      0.00000         0.000000     -0.001131      0.000000
     -6.37001     -0.06193     -6.63351         0.001131     -0.002674     -0.001377
     -4.46172      1.54113     -3.56478        -0.002793      0.001862     -0.000787
      0.26541     -0.21046     -2.89920         0.001703     -0.003018      0.001115
     -4.86572     -1.27298     -1.76119         0.001227      0.004160     -0.003372
     -1.60200     -4.28316     -6.15763        -0.001227      0.004160      0.003372
     -5.37009     -3.38529     -0.81433        -0.000558     -0.001290     -0.003353
     -1.09762     -0.37511     -7.10450         0.000558     -0.001290      0.003353
     -4.49221      2.11262     -6.22655        -0.001657     -0.001088     -0.000797
     -4.15497     -1.28207     -7.75013         0.001099     -0.001108     -0.000463
     -2.31275     -4.29225     -0.16870        -0.001099     -0.001108      0.000463
     -1.97551     -0.89756     -1.69227         0.001657     -0.001088      0.000797
     -1.77154      0.93476     -7.47295         0.000267     -0.000937     -0.000118
     -4.69618     -2.07542     -0.44587        -0.000267     -0.000937      0.000118
     -3.00936     -3.34513     -4.75961        -0.001313      0.004335      0.000006
     -6.45520      1.03446      0.22081        -0.000083     -0.000310     -0.000259
     -0.01252     -1.97572     -8.13963         0.000083     -0.000310      0.000259
     -3.45836     -0.33494     -3.15921         0.001313      0.004335     -0.000006
     -5.76491     -2.68434     -3.11801         0.000884      0.006533     -0.002496
     -0.70281      0.32584     -4.80082        -0.000884      0.006533      0.002496
     -0.85513     -5.11453     -1.56218        -0.000259      0.000055      0.000017
     -0.67633     -2.16260     -3.00224        -0.000121     -0.000673      0.000553
     -5.79139      0.84758     -4.91658         0.000121     -0.000673     -0.000553
     -5.61259     -2.10435     -6.35664         0.000259      0.000055     -0.000017
 -----------------------------------------------------------------------------------
    total drift:                               -0.000101      0.001606      0.000050
```

The levels, in eV, are:

```
on the mesh  k = 0.5000 0.0000 0.0000  spin 1  highest filled 4.3217  lowest empty 7.7586
on the mesh  k = 0.0000 0.0000 0.0000  spin 1  highest filled 4.2852  lowest empty 6.2644
```

The gap is 6.2644 − 4.3217 = 1.9427 eV.

Step 5:

```
point 1
DAV:  29    -0.359677319145E+03   -0.96242E-06   -0.88806E-06  7968   0.253E-02
   1 F= -.35967732E+03 E0= -.35967732E+03  d E =-.257639E-17  mag=    -0.0000
  in kB      -5.88205  -158.73582    -7.32568    -0.00000    -0.00000    -0.87548
  largest force 92.2 meV/Å
point 2
DAV:  15    -0.359684124831E+03    0.10446E-05   -0.30750E-06  7640   0.317E-02
   1 F= -.35968412E+03 E0= -.35968412E+03  d E =-.132153E-27  mag=    -0.0000
  in kB      -7.19970  -158.18729    -7.37827    -0.00000    -0.00000    -0.36788
  largest force 13.1 meV/Å
point 3
DAV:  13    -0.359684433216E+03   -0.52429E-06   -0.98550E-07  7168   0.168E-02
   1 F= -.35968443E+03 E0= -.35968443E+03  d E =-.136528E-17  mag=    -0.0000
  in kB      -6.94259  -156.81757    -6.94355    -0.00000    -0.00000    -0.26937
  largest force 5.3 meV/Å
```

The last point's cell, positions and forces are:

```
  volume of cell :      402.04
      direct lattice vectors                 reciprocal lattice vectors
    -0.000000020 -6.200974500 -0.000000004    -0.063762532 -0.161264975 -0.011741490
    -7.911994624  3.100487275  0.382302895    -0.127525063  0.000000000 -0.023482979
     1.522507978 -0.000000000 -8.268027737    -0.005896594  0.000000000 -0.122033651

 POSITION                                       TOTAL-FORCE (eV/Angst)
 -----------------------------------------------------------------------------------
     -4.78762     -1.10160     -4.72310         0.000307     -0.000201     -0.000134
     -6.61045      2.91543     -4.97427         0.001336     -0.000316     -0.000179
     -0.09894     -3.06336     -1.24809         0.001088      0.001506     -0.000160
     -2.01023     -1.56284     -4.34214         0.000321     -0.000629     -0.000953
      0.76125     -2.85609     -4.13401        -0.000000     -0.002021     -0.000000
     -1.60186     -4.20209     -3.16262        -0.000307     -0.000201      0.000134
     -0.00000     -6.15138     -0.00000         0.000000      0.000416      0.000000
     -6.29054      0.03712     -6.63764        -0.001088      0.001506      0.000160
     -4.37926      1.53765     -3.54358        -0.000321     -0.000629      0.000953
      0.22096     -0.18505     -2.91146        -0.001336     -0.000316      0.000179
     -4.84254     -1.43938     -1.78169        -0.001418      0.004192     -0.000619
     -1.54694     -4.53986     -6.10403         0.001418      0.004192      0.000619
     -5.32235     -3.51842     -0.77929        -0.002413      0.000201      0.000746
     -1.06713     -0.41793     -7.10644         0.002413      0.000201     -0.000746
     -4.40747     -3.95901     -6.19900        -0.001676      0.001245     -0.001205
     -4.05877     -1.38317     -7.74804         0.000655      0.001921      0.004858
     -2.33072     -4.48365     -0.13768        -0.000655      0.001921     -0.004858
     -1.98201     -0.85852     -1.68672         0.001676      0.001245      0.001205
     -1.73667      0.91243     -7.45156        -0.001049     -0.002679      0.002295
     -4.65281     -2.18806     -0.43417         0.001049     -0.002679     -0.002295
     -2.90896     -3.52669     -4.73007        -0.003219     -0.000094     -0.000172
     -6.43126      1.14225      0.26845        -0.003517      0.000383     -0.002126
      0.04177     -1.95823     -8.15417         0.003517      0.000383      0.002126
     -3.48053     -0.42620     -3.15565         0.003219     -0.000094      0.000172
     -5.70747     -2.94571     -3.02946        -0.000408      0.000769      0.001269
     -0.68202      0.15478     -4.85627         0.000408      0.000769     -0.001269
     -0.87513     -5.23495     -1.57252        -0.001368     -0.004485     -0.001237
     -0.67706     -2.19934     -2.96668         0.000330     -0.001010      0.000432
     -5.71243      0.90114     -4.91905        -0.000330     -0.001010     -0.000432
     -5.51436     -2.13447     -6.31321         0.001368     -0.004485      0.001237
 -----------------------------------------------------------------------------------
    total drift:                               -0.000412      0.000787     -0.000062
```

The levels, in eV, are:

```
on the mesh  k = 0.5000 0.0000 0.0000  spin 2  highest filled 4.2043  lowest empty 7.2889
on the mesh  k = 0.0000 0.0000 0.0000  spin 1  highest filled 4.1113  lowest empty 5.9392
```

The gap is 5.9392 − 4.2043 = 1.7349 eV.

Step 6:

```
point 1
DAV:  29    -0.358327228142E+03   -0.13913E-05   -0.10517E-05  8040   0.296E-02
   1 F= -.35832723E+03 E0= -.35832723E+03  d E =-.383356E-27  mag=     0.0000
  in kB     -27.00567  -213.94576   -33.62113    -0.00000    -0.00000    -3.32538
  largest force 1161.0 meV/Å
point 2
DAV:  20    -0.358633966797E+03   -0.11593E-05   -0.26092E-06  7544   0.207E-02
   1 F= -.35863397E+03 E0= -.35863397E+03  d E =-.223513E-12  mag=     0.0000
  in kB      -8.28387  -148.78731    -5.77140    -0.00000    -0.00000    -1.98799
  largest force 219.0 meV/Å
point 3
DAV:  20    -0.358717483405E+03   -0.72707E-06   -0.18854E-06  7392   0.189E-02
   1 F= -.35871748E+03 E0= -.35871748E+03  d E =-.879210E-58  mag=     0.0000
  in kB      -5.12091  -121.27075    -2.56214    -0.00000    -0.00000    -0.19505
  largest force 293.5 meV/Å
point 4
DAV:  18    -0.358727819106E+03    0.13466E-05   -0.61927E-06  8152   0.287E-02
   1 F= -.35872782E+03 E0= -.35872782E+03  d E =-.103325E-31  mag=    -0.0000
  in kB       0.72343   -89.97184     0.68818    -0.00000    -0.00000     2.02116
  largest force 445.1 meV/Å
point 5
DAV:  17    -0.358791470746E+03   -0.76411E-06   -0.13591E-05  9168   0.399E-02
   1 F= -.35879147E+03 E0= -.35879147E+03  d E =-.180168E-18  mag=    -0.0000
  in kB     -11.20155   -97.25808   -10.85479    -0.00000    -0.00000    -0.63538
  largest force 248.2 meV/Å
point 6
DAV:  14    -0.358801920202E+03    0.76413E-06   -0.85093E-06  9456   0.339E-02
   1 F= -.35880192E+03 E0= -.35880192E+03  d E =-.634294E-24  mag=    -0.0000
  in kB      -8.39163   -94.66536    -8.28922    -0.00000    -0.00000    -0.18104
  largest force 143.8 meV/Å
point 7
DAV:  16    -0.358809905680E+03    0.71997E-06   -0.62665E-06  9728   0.392E-02
   1 F= -.35880991E+03 E0= -.35880991E+03  d E =-.114565E-21  mag=    -0.0000
  in kB      -6.88723   -94.20116    -6.54737    -0.00000    -0.00000     0.30198
  largest force 63.4 meV/Å
point 8
DAV:  16    -0.358815529885E+03    0.58684E-06   -0.94034E-06  9592   0.305E-02
   1 F= -.35881553E+03 E0= -.35881553E+03  d E =-.377745E-19  mag=     0.0000
  in kB      -7.21490   -89.54438    -7.40100    -0.00000    -0.00000    -1.02748
  largest force 95.0 meV/Å
point 9
DAV:  16    -0.358819910912E+03    0.23352E-06   -0.14186E-05 10784   0.671E-02
   1 F= -.35881991E+03 E0= -.35881991E+03  d E =-.197819E-18  mag=    -0.0000
  in kB      -7.15870   -86.99159    -7.00018    -0.00000    -0.00000    -0.66202
  largest force 54.1 meV/Å
point 10
DAV:  14    -0.358820801095E+03   -0.77482E-06   -0.22711E-06  7904   0.229E-02
   1 F= -.35882080E+03 E0= -.35882080E+03  d E =-.427503E-19  mag=    -0.0000
  in kB      -6.54367   -88.68533    -6.46520    -0.00000    -0.00000    -0.21100
  largest force 49.6 meV/Å
point 11
DAV:  12    -0.358821146065E+03    0.81207E-07   -0.10867E-05 10104   0.374E-02
   1 F= -.35882115E+03 E0= -.35882115E+03  d E =-.342534E-19  mag=    -0.0000
  in kB      -6.67245   -87.44300    -7.09179    -0.00000    -0.00000     0.07755
  largest force 33.9 meV/Å
point 12
DAV:  12    -0.358821619292E+03   -0.60810E-06   -0.63728E-06  9384   0.337E-02
   1 F= -.35882162E+03 E0= -.35882162E+03  d E =-.428590E-18  mag=    -0.0000
  in kB      -6.96715   -88.15725    -7.02602    -0.00000    -0.00000    -0.33201
  largest force 14.8 meV/Å
```

The last point's cell, positions and forces are:

```
  volume of cell :      415.25
      direct lattice vectors                 reciprocal lattice vectors
    -0.000000020 -6.387003700 -0.000000004    -0.064782033 -0.156567938 -0.011715014
    -7.792732222  3.193501875  0.412209119    -0.129564066  0.000000000 -0.023430029
     1.523294964  0.000000000 -8.423561614    -0.006340250  0.000000000 -0.119861184

 POSITION                                       TOTAL-FORCE (eV/Angst)
 -----------------------------------------------------------------------------------
     -4.63540     -0.89118     -5.12477         0.001971     -0.000260      0.000628
     -6.30768     -3.28358     -5.01040         0.003892      0.004235     -0.005009
      0.05086     -2.78042     -1.22171        -0.000326     -0.001674     -0.007353
     -2.05373     -1.75787     -4.36275         0.004309     -0.002164      0.001241
      0.76165     -2.39355     -4.21178         0.000000      0.009246      0.000000
     -1.63404     -4.08468     -2.88658        -0.001971     -0.000260     -0.000628
     -0.00000     -6.20094     -0.00000         0.000000      0.000862      0.000000
     -6.32030      0.41309     -6.78964         0.000326     -0.001674      0.007353
     -4.21570      1.43563     -3.64860        -0.004309     -0.002164     -0.001241
      0.03824     -0.09007     -3.00095        -0.003892      0.004235      0.005009
     -4.85158     -1.71189     -1.97918         0.000392     -0.000867      0.003748
     -1.41786     -4.90539     -6.03217        -0.000392     -0.000867     -0.003748
     -5.18791     -3.70586     -0.78948         0.002525      0.006059     -0.002917
     -1.08153     -0.51236     -7.22187        -0.002525      0.006059      0.002917
     -4.16529     -4.00450     -6.30377        -0.000539      0.001310     -0.001206
     -3.90771     -1.51501     -8.02332        -0.000239      0.001720     -0.003037
     -2.36173     -4.70852      0.01197         0.000239      0.001720      0.003037
     -2.10415     -0.81099     -1.70759         0.000539      0.001310      0.001206
     -1.71865      0.87922     -7.43334        -0.000126     -0.002293      0.003726
     -4.55079     -2.31428     -0.57802         0.000126     -0.002293     -0.003726
     -2.72069     -3.79481     -4.70487        -0.001205     -0.002771      0.002858
     -4.77752      1.26894     -8.08327        -0.000030     -0.000198      0.001465
     -1.49192     -1.92456      0.07192         0.000030     -0.000198     -0.001465
     -3.54875     -0.60131     -3.30648         0.001205     -0.002771     -0.002858
     -5.72860     -3.51038     -2.91269        -0.012566     -0.007643     -0.001770
     -0.54084     -0.31688     -5.09866         0.012566     -0.007643      0.001770
     -1.01015     -5.44982     -1.57073         0.000665     -0.000833     -0.001288
     -0.72219     -2.18473     -2.90295         0.004182      0.000325     -0.005754
     -5.54725      1.00877     -5.10840        -0.004182      0.000325      0.005754
     -5.25928     -2.25632     -6.44062        -0.000665     -0.000833      0.001288
 -----------------------------------------------------------------------------------
    total drift:                                0.000241     -0.018601     -0.000036
```

The levels, in eV, are:

```
on the mesh  k = 0.2500 0.3333 0.0000  spin 1  highest filled 4.0884  lowest empty 6.1401
on the mesh  k = 0.0000 0.0000 0.0000  spin 1  highest filled 4.0120  lowest empty 5.5430
```

The gap is 5.5430 − 4.0884 = 1.4546 eV.

The table follows the longest of each kind of bond that the unstrained crystal has, which are the contacts within 1.2 times an atom's nearest distance and under 1 Å longer than the sum of the covalent radii, or else under 1.1 times that sum, counting only a cation's distances to anions. Together, the steps are:

| strain (%) | stress (GPa) | energy (meV/atom) | volume (Å³/atom) | space group | gap on the mesh (eV) | cell's moment (μB) | largest atom's moment (μB) | longest Mn–O (Å) | longest Sn–O (Å) |
| --- | --- | --- | --- | --- | --- | --- | --- | --- | --- |
| 0.00 | 0.045 | 0.00 | 12.393 | C2 | 2.311 | 0.00 | 4.16 | 2.414 | 2.189 |
| 3.00 | 5.400 | 6.19 | 12.554 | C2 | 2.254 | 0.00 | 4.17 | 2.509 | 2.190 |
| 6.09 | 10.109 | 24.36 | 12.720 | C2 | 2.112 | 0.00 | 4.18 | 2.659 | 2.191 |
| 9.27 | 12.811 | 51.47 | 12.876 | C2 | 2.043 | 0.00 | 4.20 | 2.918 | 2.223 |
| 12.55 | 14.857 | 84.67 | 13.109 | C2 | 1.943 | 0.00 | 4.20 | 3.185 | 2.254 |
| 15.93 | 15.034 | 121.92 | 13.401 | C2 | 1.735 | 0.00 | 4.18 | 3.575 | 2.329 |
| 19.41 | 8.188 | 150.68 | 13.842 | C2 | 1.455 | 0.00 | 4.12 | 4.589 | 2.894 |

In the relaxed steps the other five stresses stay within 0.028 GPa of the unstrained cell's. The first step's rise in stress over its strain is 178.5 GPa, where the elastic tensor, calculated separately, gives 184.2 for a very small one. The work of a step is the mean of stress times volume at its two ends, times its logarithmic strain, summed over the components. Up to step 5 that comes to 120.6 meV per atom, against a rise in energy of 121.9.

The highest stress is 15.03 GPa, at step 5, so the peak lies at a strain between 12.6 and 19.4%. If the curve bends downwards, no step rises by more than the one before it, so the peak is at most 2 × 14.857 − 12.811 = 16.90 GPa. The strength is then 15.03 to 16.90 GPa. At step 6 the bond that has stretched most in proportion, which need not be the longest, is Mn–O, from 2.41 Å at rest to 4.59. By the last relaxed step a new bond has formed, Mn–O, from 2.89 Å at rest to 2.14, so the structure is rearranging and not only stretching. A contact that was no bond at rest counts as a new one once it comes from beyond 1.25 to within 1.15 times its atom's nearest distance at rest, or from beyond 1.5 to within 1.2, if it is then under 1 Å longer than the sum of the covalent radii.

### The pull along [1 0 0]

In Cartesian axes the pull is along (1.00, 0.00, 0.00). Each step adds a strain of 3% to the last cell.

Step 1:

```
point 1
DAV:  27    -0.363245801520E+03   -0.65896E-06   -0.13481E-05  8248   0.395E-02
   1 F= -.36324580E+03 E0= -.36324580E+03  d E =-.605528E-18  mag=    -0.0000
  in kB     -34.53762    -5.94524    -7.05888     0.00000     0.00000     0.05585
  largest force 52.2 meV/Å
point 2
DAV:  13    -0.363246994378E+03    0.45702E-06   -0.53203E-06  8488   0.310E-02
   1 F= -.36324699E+03 E0= -.36324699E+03  d E =-.221245E-13  mag=     0.0000
  in kB     -35.32647    -6.94323    -7.23165     0.00000     0.00000    -0.30983
  largest force 9.3 meV/Å
point 3
DAV:  10    -0.363247055699E+03    0.54223E-06   -0.79646E-06 10056   0.384E-02
   1 F= -.36324706E+03 E0= -.36324706E+03  d E =-.247084E-63  mag=     0.0000
  in kB     -35.66347    -7.81676    -8.01015     0.00000     0.00000    -0.23793
  largest force 16.2 meV/Å
point 4
DAV:  11    -0.363246963141E+03    0.29288E-06   -0.19686E-06  7840   0.233E-02
   1 F= -.36324696E+03 E0= -.36324696E+03  d E =-.184257E-49  mag=     0.0000
  in kB     -35.72653    -7.63249    -7.90070     0.00000     0.00000    -0.24804
  largest force 7.2 meV/Å
point 5
DAV:   9    -0.363247027802E+03    0.95624E-06   -0.12589E-05 11736   0.495E-02
   1 F= -.36324703E+03 E0= -.36324703E+03  d E =-.258022E-42  mag=     0.0000
  in kB     -35.66182    -7.74577    -8.11440     0.00000     0.00000    -0.28451
  largest force 10.6 meV/Å
point 6
DAV:   9    -0.363246994895E+03    0.80727E-07   -0.20415E-06  8024   0.226E-02
   1 F= -.36324699E+03 E0= -.36324699E+03  d E =-.201993E-36  mag=     0.0000
  in kB     -35.60268    -7.47483    -7.77356     0.00000     0.00000    -0.25234
  largest force 5.7 meV/Å
point 7
DAV:  10    -0.363247066764E+03    0.11588E-05   -0.21630E-06  7800   0.243E-02
   1 F= -.36324707E+03 E0= -.36324707E+03  d E =-.929150E-32  mag=     0.0000
  in kB     -35.28425    -7.12254    -7.53598     0.00000     0.00000    -0.36914
  largest force 8.3 meV/Å
```

The last point's cell, positions and forces are:

```
  volume of cell :      375.73
      direct lattice vectors                 reciprocal lattice vectors
     0.000000000 -5.333825733  0.000000000    -0.060325848 -0.187482691 -0.008818875
    -8.297945884  2.666912866  0.065839027    -0.120651697 -0.000000000 -0.017637749
     1.242445441  0.000000000 -8.498995433    -0.000934650 -0.000000000 -0.117797599

 POSITION                                       TOTAL-FORCE (eV/Angst)
 -----------------------------------------------------------------------------------
     -5.13004     -1.11544     -5.23235        -0.000872     -0.000297     -0.004073
     -7.27009      2.43719     -5.47335        -0.000502     -0.000786     -0.000592
     -0.08192     -2.80385     -1.39259         0.000492      0.000718      0.002034
     -2.18949     -1.13986     -4.45027        -0.002517     -0.000555      0.003288
      0.62122     -2.90572     -4.24950         0.000000     -0.000033      0.000000
     -1.92546     -3.78235     -3.20080         0.000872     -0.000297      0.004073
      0.00000     -0.24037      0.00000         0.000000     -0.000899      0.000000
     -6.97358     -0.13693     -7.04056        -0.000492      0.000718     -0.002034
     -4.86601      1.52705     -3.98289         0.002517     -0.000555     -0.003288
      0.21459     -0.22972     -2.95981         0.000502     -0.000786      0.000592
     -5.08391     -0.95521     -2.08006        -0.004166      0.001220     -0.006307
     -1.97159     -3.62212     -6.35309         0.004166      0.001220      0.006307
     -5.60696     -3.11680     -1.22817         0.007224     -0.003936     -0.000607
     -1.44854     -0.44988     -7.20498        -0.007224     -0.003936      0.000607
     -4.93678      1.74143     -6.72115        -0.000097      0.000394     -0.000469
     -4.68537     -1.11922     -8.31804        -0.002707     -0.002137     -0.002237
     -2.37013     -3.78613     -0.11512         0.002707     -0.002137      0.002237
     -2.11872     -0.92548     -1.71200         0.000097      0.000394      0.000469
     -2.13333      0.82949     -7.62325        -0.000320     -0.000844     -0.000086
     -4.92217     -1.83743     -0.80991         0.000320     -0.000844      0.000086
     -3.51965     -2.60826     -5.19628         0.002307      0.005586     -0.005656
     -6.78847      0.81658     -0.17259        -0.001427      0.000435     -0.002503
     -0.26703     -1.85034     -8.26057         0.001427      0.000435      0.002503
     -3.53585      0.05865     -3.23688        -0.002307      0.005586      0.005656
     -6.25942     -2.12244     -3.51353        -0.000342      0.001214     -0.002515
     -0.79608     -4.78935     -4.91962         0.000342      0.001214      0.002515
     -0.92444     -4.63106     -1.53403         0.000040     -0.000463      0.000584
     -0.86829     -1.98603     -3.14051        -0.000721     -0.000084      0.001640
     -6.18721      0.68088     -5.29265         0.000721     -0.000084     -0.001640
     -6.13107     -1.96415     -6.89913        -0.000040     -0.000463     -0.000584
 -----------------------------------------------------------------------------------
    total drift:                                0.000039      0.010482      0.000108
```

The levels, in eV, are:

```
on the mesh  k = 0.5000 0.0000 0.5000  spin 2  highest filled 4.7960  lowest empty 8.8391
on the mesh  k = 0.0000 0.0000 0.0000  spin 1  highest filled 4.7240  lowest empty 7.1260
```

The gap is 7.1260 − 4.7960 = 2.3300 eV.

Step 2:

```
point 1
DAV:  27    -0.362949654505E+03   -0.38308E-06   -0.13742E-05  8296   0.344E-02
   1 F= -.36294965E+03 E0= -.36294965E+03  d E =-.531271E-17  mag=     0.0000
  in kB     -62.51668    -5.66149    -7.05437     0.00000     0.00000    -0.24098
  largest force 73.6 meV/Å
point 2
DAV:  22    -0.362953135230E+03   -0.33891E-06   -0.11725E-05 11448   0.409E-02
   1 F= -.36295314E+03 E0= -.36295314E+03  d E =-.111005E-18  mag=     0.0000
  in kB     -64.79565    -8.02035    -8.00563     0.00000     0.00000    -0.11749
  largest force 27.7 meV/Å
point 3
DAV:  10    -0.362953484683E+03    0.34405E-06   -0.51299E-06  9296   0.328E-02
   1 F= -.36295348E+03 E0= -.36295348E+03  d E =-.175045E-15  mag=     0.0000
  in kB     -63.54570    -6.90456    -7.19562     0.00000     0.00000    -0.29208
  largest force 11.0 meV/Å
point 4
DAV:  11    -0.362953319771E+03    0.43941E-06   -0.57033E-06  9240   0.329E-02
   1 F= -.36295332E+03 E0= -.36295332E+03  d E =-.674295E-14  mag=     0.0000
  in kB     -63.32988    -6.87241    -7.28257     0.00000     0.00000    -0.27369
  largest force 12.3 meV/Å
point 5
DAV:  12    -0.362953341604E+03    0.79755E-06   -0.16826E-06  7168   0.232E-02
   1 F= -.36295334E+03 E0= -.36295334E+03  d E =-.743583E-12  mag=     0.0000
  in kB     -63.58579    -7.12749    -7.38671     0.00000     0.00000    -0.28995
  largest force 7.9 meV/Å
point 6
DAV:  10    -0.362953352882E+03    0.71893E-06   -0.34081E-06  8424   0.287E-02
   1 F= -.36295335E+03 E0= -.36295335E+03  d E =-.538456E-11  mag=     0.0000
  in kB     -63.75775    -7.64859    -7.93028     0.00000     0.00000    -0.38163
  largest force 12.0 meV/Å
point 7
DAV:   9    -0.362953405602E+03    0.11655E-05   -0.32915E-06  8448   0.265E-02
   1 F= -.36295341E+03 E0= -.36295341E+03  d E =-.126940E-85  mag=     0.0000
  in kB     -63.63981    -7.35434    -7.62337     0.00000     0.00000    -0.27034
  largest force 6.3 meV/Å
```

The last point's cell, positions and forces are:

```
  volume of cell :      380.62
      direct lattice vectors                 reciprocal lattice vectors
     0.000000000 -5.321813574 -0.000000000    -0.058622571 -0.187905868 -0.009275892
    -8.546869934  2.660906787  0.112063741    -0.117245142 -0.000000000 -0.018551784
     1.326833064 -0.000000000 -8.385432416    -0.001566876 -0.000000000 -0.119502362

 POSITION                                       TOTAL-FORCE (eV/Angst)
 -----------------------------------------------------------------------------------
     -5.27183     -1.12381     -5.07593        -0.000203      0.000972      0.003406
     -7.41550      2.43191     -5.33202         0.000036      0.000748      0.000524
     -0.10595     -2.79669     -1.37830        -0.000439      0.000528     -0.000598
     -2.24494     -1.15743     -4.41107        -0.000108     -0.001270     -0.001121
      0.66342     -2.89216     -4.19272        -0.000000      0.000344      0.000000
     -1.94821     -3.78471     -3.19744         0.000203      0.000972     -0.003406
      0.00000     -0.23023      0.00000        -0.000000      0.001614      0.000000
     -7.11408     -0.13579     -6.89507         0.000439      0.000528      0.000598
     -4.97509      1.50348     -3.86230         0.000108     -0.001270      0.001121
      0.19546     -0.22899     -2.94135        -0.000036      0.000748     -0.000524
     -5.19790     -0.94114     -2.00499         0.000801     -0.000545      0.005094
     -2.02213     -3.60205     -6.26838        -0.000801     -0.000545     -0.005094
     -5.86101     -3.07150     -1.19724        -0.002140      0.002007      0.002840
     -1.35903     -0.41060     -7.07613         0.002140      0.002007     -0.002840
     -5.06528      1.73505     -6.59122        -0.000184     -0.000247      0.001560
     -4.80475     -1.08794     -8.15888         0.000541     -0.000195      0.001568
     -2.41528     -3.74884     -0.11449        -0.000541     -0.000195     -0.001568
     -2.15475     -0.92585     -1.68215         0.000184     -0.000247     -0.001560
     -2.10060      0.83101     -7.53426         0.000507      0.001032     -0.000708
     -5.11944     -1.82990     -0.73911        -0.000507      0.001032      0.000708
     -3.62297     -2.64243     -5.08148         0.001263     -0.005158      0.003332
     -7.03592      0.82319     -0.14841        -0.000434      0.000111      0.002015
     -0.18411     -1.83772     -8.12496         0.000434      0.000111     -0.002015
     -3.59707      0.01847     -3.19189        -0.001263     -0.005158     -0.003332
     -6.45981     -2.13681     -3.38377        -0.000448      0.000961      0.001119
     -0.76022     -4.79772     -4.88960         0.000448      0.000961     -0.001119
     -0.95872     -4.62032     -1.52153         0.000348      0.000496     -0.000257
     -0.88615     -1.98935     -3.13081         0.000014     -0.000419     -0.000642
     -6.33389      0.67156     -5.14256        -0.000014     -0.000419      0.000642
     -6.26132     -1.95941     -6.75184        -0.000348      0.000496      0.000257
 -----------------------------------------------------------------------------------
    total drift:                                0.000114     -0.026204     -0.000061
```

The levels, in eV, are:

```
on the mesh  k = 0.5000 0.0000 0.5000  spin 2  highest filled 4.5983  lowest empty 8.6140
on the mesh  k = 0.0000 0.0000 0.0000  spin 1  highest filled 4.5504  lowest empty 6.9174
```

The gap is 6.9174 − 4.5983 = 2.3191 eV.

Step 3:

```
point 1
DAV:  28    -0.362459912394E+03   -0.10263E-05   -0.83939E-06  7920   0.254E-02
   1 F= -.36245991E+03 E0= -.36245991E+03  d E =-.167578E-19  mag=    -0.0000
  in kB     -88.15680    -5.49072    -6.72093     0.00000     0.00000    -0.48254
  largest force 87.9 meV/Å
point 2
DAV:  14    -0.362462472216E+03    0.12483E-05   -0.76394E-06 10712   0.409E-02
   1 F= -.36246247E+03 E0= -.36246247E+03  d E =-.109438E-10  mag=    -0.0000
  in kB     -89.65506    -7.47414    -7.65711     0.00000     0.00000    -0.28628
  largest force 16.1 meV/Å
point 3
DAV:   9    -0.362462699221E+03    0.45413E-06   -0.11797E-05 11976   0.425E-02
   1 F= -.36246270E+03 E0= -.36246270E+03  d E =-.359500E-45  mag=    -0.0000
  in kB     -88.93093    -7.10687    -7.29144     0.00000     0.00000    -0.08366
  largest force 6.6 meV/Å
```

The last point's cell, positions and forces are:

```
  volume of cell :      386.13
      direct lattice vectors                 reciprocal lattice vectors
    -0.000000015 -5.313501717 -0.000000003    -0.056973702 -0.188199807 -0.009741319
    -8.803703759  2.656750884  0.162153602    -0.113947403  0.000000000 -0.019482639
     1.415813227  0.000000000 -8.280615491    -0.002231354  0.000000000 -0.121145485

 POSITION                                       TOTAL-FORCE (eV/Angst)
 -----------------------------------------------------------------------------------
     -5.42387     -1.13081     -4.92859         0.000936     -0.001122      0.000422
     -7.55880      2.43062     -5.18964        -0.001819      0.000040      0.000160
     -0.13141     -2.78692     -1.36541         0.000883      0.000750      0.000034
     -2.31899     -1.18590     -4.36647        -0.002352      0.000316      0.000684
      0.70791     -2.87958     -4.14031         0.000000      0.000595      0.000000
     -1.96402     -3.78756     -3.18987        -0.000936     -0.001122     -0.000422
     -0.00000     -0.21879     -0.00000        -0.000000     -0.000112     -0.000000
     -7.25648     -0.13017     -6.75305        -0.000883      0.000750     -0.000034
     -5.06890      1.47085     -3.75199         0.002352      0.000316     -0.000684
      0.17091     -0.22613     -2.92882         0.001819      0.000040     -0.000160
     -5.32031     -0.94502     -1.92793         0.000180      0.003833     -0.000623
     -2.06758     -3.60177     -6.19053        -0.000180      0.003833      0.000623
     -6.13796     -3.03329     -1.17136         0.001986      0.001323      0.003437
     -1.24993     -0.37654     -6.94710        -0.001986      0.001323     -0.003437
     -5.19809      1.73518     -6.46844        -0.000650      0.000029      0.000187
     -4.92982     -1.06336     -8.01178         0.000769      0.001184      0.003591
     -2.45808     -3.72011     -0.10668        -0.000769      0.001184     -0.003591
     -2.18980     -0.92157     -1.65002         0.000650      0.000029     -0.000187
     -2.05404      0.81883     -7.44681         0.000715     -0.001004     -0.002239
     -5.33385     -1.83792     -0.67165        -0.000715     -0.001004      0.002239
     -3.72324     -2.68280     -4.97393         0.000674     -0.000189     -0.003882
     -7.29129      0.82822     -0.11477         0.001046      0.000354     -0.001902
     -0.09660     -1.82853     -8.00369        -0.001046      0.000354      0.001902
     -3.66465     -0.02605     -3.14453        -0.000674     -0.000189      0.003882
     -6.68365     -2.11843     -3.27062         0.002677     -0.005944     -0.001207
     -0.70424     -4.77518     -4.84785        -0.002677     -0.005944      0.001207
     -0.99177     -4.60954     -1.50703         0.000084     -0.001157     -0.001072
     -0.90988     -1.98801     -3.12235         0.000408      0.001345     -0.000744
     -6.47801      0.66874     -4.99611        -0.000408      0.001345      0.000744
     -6.39612     -1.95279     -6.61143        -0.000084     -0.001157      0.001072
 -----------------------------------------------------------------------------------
    total drift:                                0.000333     -0.010359      0.000120
```

The levels, in eV, are:

```
on the mesh  k = 0.5000 0.0000 0.5000  spin 2  highest filled 4.4124  lowest empty 8.3222
on the mesh  k = 0.0000 0.0000 0.0000  spin 1  highest filled 4.3918  lowest empty 6.6754
```

The gap is 6.6754 − 4.4124 = 2.2630 eV.

Step 4:

```
point 1
DAV:  28    -0.361815012927E+03   -0.58181E-06   -0.84111E-06  8056   0.292E-02
   1 F= -.36181501E+03 E0= -.36181501E+03  d E =-.125417E-13  mag=     0.0000
  in kB    -102.62623    -5.45752    -6.19491     0.00000     0.00000    -0.61591
  largest force 72.9 meV/Å
point 2
DAV:  17    -0.361820064039E+03    0.12511E-06   -0.22257E-06  7472   0.322E-02
   1 F= -.36182006E+03 E0= -.36182006E+03  d E =-.635274E-19  mag=    -0.0000
  in kB    -102.16084    -7.23375    -7.13917     0.00000     0.00000    -0.21658
  largest force 22.0 meV/Å
point 3
DAV:  11    -0.361820326971E+03   -0.42732E-06   -0.39516E-06  8712   0.266E-02
   1 F= -.36182033E+03 E0= -.36182033E+03  d E =-.258565E-18  mag=    -0.0000
  in kB    -101.34125    -7.27684    -7.44659     0.00000     0.00000    -0.10924
  largest force 9.4 meV/Å
```

The last point's cell, positions and forces are:

```
  volume of cell :      392.49
      direct lattice vectors                 reciprocal lattice vectors
     0.000000000 -5.325393640  0.000000000    -0.055411960 -0.187779546 -0.010408868
    -9.068973636  2.662696820  0.243024265    -0.110823921 -0.000000000 -0.020817737
     1.534305629  0.000000000 -8.167927583    -0.003297397 -0.000000000 -0.123049477

 POSITION                                       TOTAL-FORCE (eV/Angst)
 -----------------------------------------------------------------------------------
     -5.58487     -1.13896     -4.73755         0.001029     -0.001777     -0.000142
     -7.67734      2.43944     -5.00595        -0.002057     -0.001676     -0.001322
     -0.15358     -2.78113     -1.35433         0.000178      0.000417      0.001055
     -2.43345     -1.26331     -4.30284        -0.001067      0.001069      0.001876
      0.76715     -2.87746     -4.08396        -0.000000      0.001246     -0.000000
     -1.94980     -3.80166     -3.18736        -0.001029     -0.001777      0.000142
      0.00000     -0.19857      0.00000        -0.000000     -0.000485      0.000000
     -7.38109     -0.11843     -6.57057        -0.000178      0.000417     -0.001055
     -5.10121      1.39939     -3.62207         0.001067      0.001069     -0.001876
      0.14267     -0.22326     -2.91896         0.002057     -0.001676      0.001322
     -5.46349     -0.96466     -1.81201         0.001264      0.008231     -0.004270
     -2.07118     -3.62736     -6.11289        -0.001264      0.008231      0.004270
     -6.43630     -3.00546     -1.12435         0.000947     -0.000222      0.003322
     -1.09837     -0.34276     -6.80056        -0.000947     -0.000222     -0.003322
     -5.31714      1.74798     -6.31360        -0.000277     -0.000854      0.000095
     -5.04541     -1.04851     -7.82909        -0.003085      0.000968      0.002254
     -2.48926     -3.71120     -0.09582         0.003085      0.000968     -0.002254
     -2.21753     -0.91471     -1.61130         0.000277     -0.000854     -0.000095
     -1.96235      0.79841     -7.34936        -0.002205     -0.002831     -0.002434
     -5.57232     -1.86429     -0.57554         0.002205     -0.002831      0.002434
     -3.78674     -2.79043     -4.83859         0.000880      0.000061      0.001535
     -7.56149      0.83937     -0.05251         0.000277      0.001085     -0.001780
      0.02682     -1.82333     -7.87239        -0.000277      0.001085      0.001780
     -3.74793     -0.12774     -3.08631        -0.000880      0.000061     -0.001535
     -6.95649     -2.02760     -3.12861         0.001218     -0.005148     -0.000119
     -0.57818     -4.69029     -4.79629        -0.001218     -0.005148      0.000119
     -1.02500     -4.60716     -1.49196        -0.000340     -0.000610      0.000002
     -0.94170     -1.97905     -3.10910        -0.000456      0.000906     -0.000610
     -6.59297      0.68364     -4.81580         0.000456      0.000906      0.000610
     -6.50967     -1.94447     -6.43294         0.000340     -0.000610     -0.000002
 -----------------------------------------------------------------------------------
    total drift:                               -0.000207      0.009390     -0.000032
```

The levels, in eV, are:

```
on the mesh  k = 0.5000 0.0000 0.5000  spin 2  highest filled 4.2401  lowest empty 7.9494
on the mesh  k = 0.0000 0.0000 0.0000  spin 1  highest filled 4.2246  lowest empty 6.3936
```

The gap is 6.3936 − 4.2401 = 2.1535 eV.

Step 5:

```
point 1
DAV:  28    -0.361160970144E+03   -0.10649E-05   -0.98971E-06  8120   0.303E-02
   1 F= -.36116097E+03 E0= -.36116097E+03  d E =-.388770E-16  mag=    -0.0000
  in kB     -98.92122    -6.27190    -7.13610     0.00000     0.00000    -0.35807
  largest force 96.0 meV/Å
point 2
DAV:  15    -0.361168400959E+03   -0.10792E-05   -0.83778E-06  9800   0.364E-02
   1 F= -.36116840E+03 E0= -.36116840E+03  d E =-.189249E-59  mag=    -0.0000
  in kB    -101.75761    -7.33020    -7.10255     0.00000     0.00000    -0.26866
  largest force 25.3 meV/Å
point 3
DAV:  12    -0.361168956633E+03   -0.34881E-06   -0.36661E-06  8224   0.249E-02
   1 F= -.36116896E+03 E0= -.36116896E+03  d E =-.565613E-23  mag=     0.0000
  in kB    -100.06868    -6.89177    -6.95979     0.00000     0.00000    -0.25569
  largest force 9.6 meV/Å
```

The last point's cell, positions and forces are:

```
  volume of cell :      398.05
      direct lattice vectors                 reciprocal lattice vectors
    -0.000000000 -5.367447302  0.000000000    -0.054096143 -0.186308303 -0.011976483
    -9.345041232  2.683723651  0.461795692    -0.108192286 -0.000000000 -0.023952965
     1.776370753  0.000000000 -8.023625134    -0.006226952 -0.000000000 -0.126010545

 POSITION                                       TOTAL-FORCE (eV/Angst)
 -----------------------------------------------------------------------------------
     -5.71453     -1.11648     -4.33503        -0.002165     -0.003558     -0.000528
     -7.72055      2.48295     -4.66005        -0.001803      0.000208     -0.001854
     -0.16318     -2.77499     -1.34202         0.000689     -0.000809      0.000312
     -2.53507     -1.37531     -4.22173        -0.002236      0.004796     -0.000374
      0.88819     -2.85278     -4.01181         0.000000      0.000352     -0.000000
     -1.85414     -3.80020     -3.22680         0.002165     -0.003558      0.000528
      0.00000     -0.15120      0.00000         0.000000      0.000794     -0.000000
     -7.40549     -0.09126     -6.21981        -0.000689     -0.000809     -0.000312
     -5.03360      1.30841     -3.34010         0.002236      0.004796      0.000374
      0.15188     -0.20078     -2.90178         0.001803      0.000208      0.001854
     -5.62462     -1.00058     -1.51813         0.002278      0.008109     -0.003039
     -1.94406     -3.68430     -6.04370        -0.002278      0.008109      0.003039
     -6.71187     -3.00280     -0.90137        -0.000147     -0.000469      0.003520
     -0.85680     -0.31908     -6.66046         0.000147     -0.000469     -0.003520
     -5.34922      1.78431     -5.97966        -0.003351     -0.000684      0.000778
     -5.06605     -1.03899     -7.45823        -0.002425      0.004191      0.008292
     -2.50262     -3.72272     -0.10360         0.002425      0.004191     -0.008292
     -2.21945     -0.89941     -1.58217         0.003351     -0.000684     -0.000778
     -1.74585      0.78458     -7.26193        -0.001176     -0.003985      0.000554
     -5.82282     -1.89915     -0.29990         0.001176     -0.003985     -0.000554
     -3.63792     -3.10430     -4.59204        -0.000254     -0.003355      0.000437
     -7.85018      0.87166      0.16434         0.001361     -0.000274     -0.001532
      0.28151     -1.81207     -7.72617        -0.001361     -0.000274      0.001532
     -3.93075     -0.42058     -2.96979         0.000254     -0.003355     -0.000437
     -7.22073     -1.90942     -2.80987        -0.000747     -0.003719     -0.000076
     -0.34794     -4.59315     -4.75196         0.000747     -0.003719      0.000076
     -1.04945     -4.60982     -1.49251         0.000332     -0.001605     -0.000504
     -0.93103     -1.94467     -3.09477         0.001656      0.000581     -0.000186
     -6.63764      0.73906     -4.46706        -0.001656      0.000581      0.000186
     -6.51922     -1.92609     -6.06932        -0.000332     -0.001605      0.000504
 -----------------------------------------------------------------------------------
    total drift:                                0.000217     -0.002338      0.000013
```

The levels, in eV, are:

```
on the mesh  k = 0.5000 0.0000 0.0000  spin 2  highest filled 4.2641  lowest empty 7.4672
on the mesh  k = 0.0000 0.0000 0.0000  spin 1  highest filled 4.2169  lowest empty 6.1174
```

The gap is 6.1174 − 4.2641 = 1.8533 eV.

Step 6:

```
point 1
DAV:  28    -0.360441808983E+03   -0.31725E-06   -0.97485E-06  7992   0.287E-02
   1 F= -.36044181E+03 E0= -.36044181E+03  d E =-.338653E-43  mag=     0.0000
  in kB    -107.08789    -5.69869    -5.80923     0.00000     0.00000    -0.07620
  largest force 115.7 meV/Å
point 2
DAV:  16    -0.360445403161E+03   -0.12026E-05   -0.20183E-06  7456   0.235E-02
   1 F= -.36044540E+03 E0= -.36044540E+03  d E =-.133466E-21  mag=    -0.0000
  in kB    -109.83139    -7.19708    -7.21541     0.00000     0.00000    -0.25888
  largest force 43.8 meV/Å
point 3
DAV:  12    -0.360446133730E+03   -0.57629E-06   -0.28336E-06  7968   0.241E-02
   1 F= -.36044613E+03 E0= -.36044613E+03  d E =-.393912E-13  mag=    -0.0000
  in kB    -108.36360    -6.91673    -6.95455     0.00000     0.00000    -0.19276
  largest force 11.4 meV/Å
point 4
DAV:   9    -0.360446188549E+03   -0.65907E-06   -0.12238E-06  7136   0.211E-02
   1 F= -.36044619E+03 E0= -.36044619E+03  d E =-.159781E-88  mag=    -0.0000
  in kB    -108.41989    -6.82625    -7.11112     0.00000     0.00000    -0.13331
  largest force 6.4 meV/Å
```

The last point's cell, positions and forces are:

```
  volume of cell :      404.73
      direct lattice vectors                 reciprocal lattice vectors
    -0.000000014 -5.368399277 -0.000000003    -0.052609306 -0.186275265 -0.012504028
    -9.628265459  2.684199664  0.522740263    -0.105218611  0.000000000 -0.025008055
     1.885397304  0.000000000 -7.932599460    -0.006933667  0.000000000 -0.127710055

 POSITION                                       TOTAL-FORCE (eV/Angst)
 -----------------------------------------------------------------------------------
     -5.89001     -1.11101     -4.18913         0.000035      0.000028     -0.000231
     -7.86371      2.47581     -4.51373         0.000257     -0.000580      0.001179
     -0.19571     -2.75874     -1.33074         0.000076     -0.001074      0.000186
     -2.66590     -1.41648     -4.15659         0.000403     -0.000666     -0.000606
      0.94270     -2.85932     -3.96630         0.000000      0.000469      0.000000
     -1.85286     -3.79521     -3.22073        -0.000035      0.000028      0.000231
     -0.00000     -0.13566     -0.00000        -0.000000     -0.001687     -0.000000
     -7.54716     -0.07454     -6.07912        -0.000076     -0.001074     -0.000186
     -5.07696      1.26772     -3.25327        -0.000403     -0.000666      0.000606
      0.12084     -0.20839     -2.89613        -0.000257     -0.000580     -0.001179
     -5.79387     -1.02096     -1.41290        -0.001977      0.001945     -0.000332
     -1.94900     -3.70516     -5.99696         0.001977      0.001945      0.000332
     -6.98167     -2.99063     -0.86405        -0.001179     -0.003015      0.000698
     -0.76120     -0.30643     -6.54581         0.001179     -0.003015     -0.000698
     -5.49304      1.79703     -5.86202        -0.000876     -0.000421      0.000164
     -5.22700     -1.03165     -7.32714         0.000528     -0.000569     -0.000049
     -2.51586     -3.71585     -0.08272        -0.000528     -0.000569      0.000049
     -2.24982     -0.88717     -1.54784         0.000876     -0.000421     -0.000164
     -1.66680      0.76702     -7.19374         0.000171     -0.002679     -0.001712
     -6.07606     -1.91718     -0.21612        -0.000171     -0.002679      0.001712
     -3.67989     -3.18981     -4.52220        -0.001393     -0.000782      0.002657
     -8.14094      0.88149      0.19801        -0.000633      0.000046      0.001885
      0.39807     -1.80271     -7.60787         0.000633      0.000046     -0.001885
     -4.06298     -0.50561     -2.88765         0.001393     -0.000782     -0.002657
     -7.48521     -1.84250     -2.69979        -0.000382      0.006307     -0.001178
     -0.25766     -4.52670     -4.71007         0.000382      0.006307      0.001178
     -1.07148     -4.59978     -1.48200         0.000380      0.000513     -0.000275
     -0.99734     -1.92125     -3.07243         0.001317      0.001556     -0.000270
     -6.74553      0.76295     -4.33743        -0.001317      0.001556      0.000270
     -6.67139     -1.91558     -5.92785        -0.000380      0.000513      0.000275
 -----------------------------------------------------------------------------------
    total drift:                                0.000126     -0.002128     -0.000232
```

The levels, in eV, are:

```
on the mesh  k = 0.5000 0.0000 0.0000  spin 2  highest filled 4.1024  lowest empty 7.0603
on the mesh  k = 0.0000 0.0000 0.0000  spin 1  highest filled 4.0571  lowest empty 5.8240
```

The gap is 5.8240 − 4.1024 = 1.7216 eV.

Step 7:

```
point 1
DAV:  29    -0.359666514936E+03   -0.33375E-06   -0.52448E-06  7840   0.212E-02
   1 F= -.35966651E+03 E0= -.35966651E+03  d E =-.313309E-46  mag=    -0.0000
  in kB    -106.11918    -5.96346    -5.38917     0.00000    -0.00000    -0.11394
  largest force 164.1 meV/Å
point 2
DAV:  17    -0.359673343787E+03   -0.50966E-06   -0.27022E-06  7632   0.251E-02
   1 F= -.35967334E+03 E0= -.35967334E+03  d E =-.996738E-12  mag=     0.0000
  in kB    -110.31050    -7.48161    -7.89216     0.00000     0.00000    -0.12876
  largest force 90.3 meV/Å
point 3
DAV:  15    -0.359676458450E+03   -0.99106E-07   -0.17049E-06  7176   0.199E-02
   1 F= -.35967646E+03 E0= -.35967646E+03  d E =-.714775E-18  mag=     0.0000
  in kB    -107.03731    -6.68091    -6.64753     0.00000     0.00000    -0.32223
  largest force 28.3 meV/Å
point 4
DAV:   9    -0.359676585781E+03   -0.23844E-06   -0.37495E-06  8456   0.257E-02
   1 F= -.35967659E+03 E0= -.35967659E+03  d E =-.195159E-16  mag=     0.0000
  in kB    -106.92980    -6.65024    -6.93083     0.00000     0.00000    -0.20143
  largest force 5.5 meV/Å
```

The last point's cell, positions and forces are:

```
  volume of cell :      411.69
      direct lattice vectors                 reciprocal lattice vectors
    -0.000000014 -5.370632090 -0.000000004    -0.051157747 -0.186197822 -0.012979594
    -9.919848475  2.685316070  0.576065205    -0.102315493  0.000000000 -0.025959188
     1.989945235  0.000000000 -7.843166277    -0.007514873  0.000000000 -0.129406180

 POSITION                                       TOTAL-FORCE (eV/Angst)
 -----------------------------------------------------------------------------------
     -6.04406     -1.10374     -4.07205         0.002289     -0.000824      0.001496
     -7.98872      2.44944     -4.37632        -0.000005      0.001054      0.001358
     -0.24662     -2.74192     -1.31164         0.000549     -0.000165      0.000050
     -2.81290     -1.44216     -4.08559         0.003403      0.002275      0.000272
      0.99497     -2.90793     -3.92158        -0.000000     -0.002823     -0.000000
     -1.88584     -3.78905     -3.19505        -0.002289     -0.000824     -0.001496
     -0.00000     -0.12613     -0.00000         0.000000      0.000077      0.000000
     -7.68328     -0.05661     -5.95546        -0.000549     -0.000165     -0.000050
     -5.11701      1.24316     -3.18151        -0.003403      0.002275     -0.000272
      0.05882     -0.23588     -2.89078         0.000005      0.001054     -0.001358
     -5.96233     -1.04366     -1.31743         0.000616     -0.001028      0.005333
     -1.96757     -3.72898     -5.94967        -0.000616     -0.001028     -0.005333
     -7.24873     -2.98080     -0.84799         0.005134     -0.000516      0.000635
     -0.68118     -0.29548     -6.41911        -0.005134     -0.000516     -0.000635
     -5.63170      1.81513     -5.77257        -0.001621     -0.000797      0.000730
     -5.40380     -1.02646     -7.22306        -0.002095     -0.000929     -0.003568
     -2.52611     -3.71178     -0.04404         0.002095     -0.000929      0.003568
     -2.29820     -0.87019     -1.49453         0.001621     -0.000797     -0.000730
     -1.59362      0.74952     -7.11847        -0.000818     -0.000081     -0.002119
     -6.33628     -1.93579     -0.14863         0.000818     -0.000081      0.002119
     -3.73224     -3.25100     -4.47320        -0.003161      0.004099      0.000324
     -8.44054      0.89268      0.19857        -0.000748     -0.001030      0.000361
      0.51064     -1.79264     -7.46567         0.000748     -0.001030     -0.000361
     -4.19766     -0.56568     -2.79390         0.003161      0.004099     -0.000324
     -7.72887     -1.77866     -2.62249        -0.000114     -0.002330     -0.001616
     -0.20103     -4.46398     -4.64461         0.000114     -0.002330      0.001616
     -1.09647     -4.59188     -1.46293         0.000071      0.001213     -0.000147
     -1.11545     -1.89568     -3.02213         0.002168      0.000433     -0.000500
     -6.81445      0.78963     -4.24497        -0.002168      0.000433      0.000500
     -6.83343     -1.90657     -5.80417        -0.000071      0.001213      0.000147
 -----------------------------------------------------------------------------------
    total drift:                               -0.000682      0.003573     -0.000647
```

The levels, in eV, are:

```
on the mesh  k = 0.5000 0.0000 0.0000  spin 2  highest filled 3.8822  lowest empty 6.7429
on the mesh  k = 0.0000 0.0000 0.0000  spin 1  highest filled 3.8380  lowest empty 5.5701
```

The gap is 5.5701 − 3.8822 = 1.6879 eV.

Step 8:

```
point 1
DAV:  29    -0.358962095113E+03   -0.83748E-06   -0.57778E-06  7824   0.258E-02
   1 F= -.35896210E+03 E0= -.35896210E+03  d E =-.634848E-40  mag=    -0.0000
  in kB     -88.89460    -5.60976    -4.36450     0.00000     0.00000    -0.63908
  largest force 206.3 meV/Å
point 2
DAV:  18    -0.358970853457E+03   -0.11106E-05   -0.31220E-06  7736   0.329E-02
   1 F= -.35897085E+03 E0= -.35897085E+03  d E =-.983510E-14  mag=     0.0000
  in kB     -91.53418    -7.00047    -7.46394     0.00000     0.00000    -0.08480
  largest force 140.2 meV/Å
point 3
DAV:  15    -0.358976322788E+03   -0.14377E-05   -0.25217E-06  7832   0.247E-02
   1 F= -.35897632E+03 E0= -.35897632E+03  d E =-.469237E-61  mag=     0.0000
  in kB     -87.83363    -6.38887    -6.54408     0.00000     0.00000    -0.40730
  largest force 45.4 meV/Å
point 4
DAV:   9    -0.358976511940E+03    0.20886E-06   -0.49592E-06  9264   0.326E-02
   1 F= -.35897651E+03 E0= -.35897651E+03  d E =-.585938E-48  mag=     0.0000
  in kB     -87.84314    -6.50115    -6.77093     0.00000     0.00000    -0.16980
  largest force 6.3 meV/Å
```

The last point's cell, positions and forces are:

```
  volume of cell :      419.67
      direct lattice vectors                 reciprocal lattice vectors
    -0.000000013 -5.386950838 -0.000000004    -0.049803860 -0.185633771 -0.013646946
   -10.222701737  2.693475444  0.669014087    -0.099607719  0.000000000 -0.027293892
     2.126312152  0.000000000 -7.759871762    -0.008587638  0.000000000 -0.131221240

 POSITION                                       TOTAL-FORCE (eV/Angst)
 -----------------------------------------------------------------------------------
     -6.14707     -1.09399     -3.94628        -0.002642      0.000230      0.002921
     -8.04116      2.40075     -4.21918        -0.000778      0.001118     -0.000689
     -0.32937     -2.72592     -1.27840         0.000893      0.000899     -0.000996
     -2.98597     -1.45655     -3.99525         0.000939     -0.000859      0.002231
      1.06316     -3.02390     -3.87994        -0.000000     -0.002042     -0.000000
     -1.94932     -3.78746     -3.14458         0.002642      0.000230     -0.002921
     -0.00000     -0.11926     -0.00000         0.000000      0.001433      0.000000
     -7.76702     -0.03244     -5.81245        -0.000893      0.000899      0.000996
     -5.11042      1.23693     -3.09560        -0.000939     -0.000859     -0.002231
     -0.05523     -0.29273     -2.87168         0.000778      0.001118      0.000689
     -6.12443     -1.07828     -1.19469         0.004271      0.000179      0.004613
     -1.97196     -3.77176     -5.89616        -0.004271      0.000179     -0.004613
     -7.50110     -2.98295     -0.80963         0.001550      0.000928      0.001866
     -0.59529     -0.28948     -6.28122        -0.001550      0.000928     -0.001866
     -5.71299      1.85657     -5.69207        -0.001859      0.000647      0.003228
     -5.56374     -1.02196     -7.12033        -0.002297     -0.000054     -0.000698
     -2.53265     -3.71543      0.02947         0.002297     -0.000054      0.000698
     -2.38340     -0.83690     -1.39879         0.001859      0.000647     -0.003228
     -1.49403      0.73647     -7.03508        -0.001389     -0.001962     -0.000693
     -6.60236     -1.95701     -0.05578         0.001389     -0.001962      0.000693
     -3.76638     -3.30580     -4.44685         0.000824     -0.000444     -0.000603
     -8.76118      0.91001      0.18569        -0.000768      0.000507      0.001313
      0.66479     -1.78347     -7.27655         0.000768      0.000507     -0.001313
     -4.33001     -0.61232     -2.64401        -0.000824     -0.000444      0.000603
     -7.90063     -1.72693     -2.55642        -0.002696     -0.000938      0.002041
     -0.19576     -4.42040     -4.53444         0.002696     -0.000938     -0.002041
     -1.13187     -4.59226     -1.42546         0.001959      0.000839     -0.000819
     -1.30982     -1.86688     -2.92282         0.001603     -0.000788     -0.001849
     -6.78657      0.82660     -4.16804        -0.001603     -0.000788      0.001849
     -6.96452     -1.89879     -5.66540        -0.001959      0.000839      0.000819
 -----------------------------------------------------------------------------------
    total drift:                               -0.000457      0.013152      0.000635
```

The levels, in eV, are:

```
on the mesh  k = 0.0000 0.3333 0.0000  spin 1  highest filled 3.8132  lowest empty 5.6815
on the mesh  k = 0.0000 0.0000 0.0000  spin 1  highest filled 3.8021  lowest empty 5.4027
```

The gap is 5.4027 − 3.8132 = 1.5895 eV.

The table follows the longest of each kind of bond that the unstrained crystal has, which are the contacts within 1.2 times an atom's nearest distance and under 1 Å longer than the sum of the covalent radii, or else under 1.1 times that sum, counting only a cation's distances to anions. Together, the steps are:

| strain (%) | stress (GPa) | energy (meV/atom) | volume (Å³/atom) | space group | gap on the mesh (eV) | cell's moment (μB) | largest atom's moment (μB) | longest Mn–O (Å) | longest Sn–O (Å) |
| --- | --- | --- | --- | --- | --- | --- | --- | --- | --- |
| 0.00 | 0.061 | 0.00 | 12.393 | C2 | 2.311 | 0.00 | 4.16 | 2.414 | 2.189 |
| 3.00 | 2.835 | 3.17 | 12.524 | C2 | 2.330 | 0.00 | 4.19 | 2.451 | 2.195 |
| 6.09 | 5.679 | 12.96 | 12.687 | C2 | 2.319 | 0.00 | 4.22 | 2.479 | 2.205 |
| 9.28 | 8.218 | 29.31 | 12.871 | C2 | 2.263 | 0.00 | 4.25 | 2.467 | 2.223 |
| 12.57 | 9.470 | 50.73 | 13.083 | C2 | 2.154 | 0.00 | 4.22 | 2.700 | 2.237 |
| 16.01 | 9.352 | 72.44 | 13.268 | C2 | 1.853 | 0.00 | 4.19 | 3.112 | 2.245 |
| 19.52 | 10.198 | 96.53 | 13.491 | C2 | 1.722 | 0.00 | 4.19 | 3.347 | 2.333 |
| 23.14 | 10.060 | 122.18 | 13.723 | C2 | 1.688 | 0.00 | 4.18 | 3.557 | 2.507 |
| 26.90 | 8.164 | 145.52 | 13.989 | C2 | 1.589 | 0.00 | 4.10 | 3.735 | 2.808 |

In the relaxed steps the other five stresses stay within 0.029 GPa of the unstrained cell's. The first step's rise in stress over its strain is 92.5 GPa, where the elastic tensor, calculated separately, gives 91.5 for a very small one. The work of a step is the mean of stress times volume at its two ends, times its logarithmic strain, summed over the components. Up to step 6 that comes to 96.7 meV per atom, against a rise in energy of 96.5.

The highest stress is 10.20 GPa, at step 6, so the peak lies at a strain between 16.0 and 23.1%. The curve doesn't bend steadily downwards before it, so the steps set no upper limit, and the strength is at least that. At step 7 the bond that has stretched most in proportion, which need not be the longest, is Mn–O, from 2.20 Å at rest to 3.56. By the last relaxed step a new bond has formed, Mn–O, from 2.73 Å at rest to 2.19, so the structure is rearranging and not only stretching. A contact that was no bond at rest counts as a new one once it comes from beyond 1.25 to within 1.15 times its atom's nearest distance at rest, or from beyond 1.5 to within 1.2, if it is then under 1 Å longer than the sum of the covalent radii.

### The shear on (0 0 1) along [0 −1 0]

In Cartesian axes the plane's normal is (0.00, 0.00, 1.00), and the side that it faces slides along (0.00, -1.00, 0.00). Each step adds a strain of 4% to the last cell.

Step 1:

```
point 1
DAV:  29    -0.363250372616E+03   -0.87316E-06   -0.35366E-06  7520   0.259E-02
   1 F= -.36325037E+03 E0= -.36325037E+03  d E =-.353443E-38  mag=     0.0000
  in kB      -7.79071    -7.33214    -7.51348    -0.26788    19.15814    -0.11906
  largest force 37.4 meV/Å
point 2
DAV:  14    -0.363251926403E+03   -0.85882E-06   -0.48310E-06  8328   0.294E-02
   1 F= -.36325193E+03 E0= -.36325193E+03  d E =-.681984E-11  mag=    -0.0000
  in kB      -7.68050    -7.72142    -8.13698     0.07285    19.71671    -0.29925
  largest force 19.6 meV/Å
point 3
DAV:  11    -0.363252185914E+03   -0.10738E-05   -0.72393E-06 10408   0.326E-02
   1 F= -.36325219E+03 E0= -.36325219E+03  d E =-.357626E-15  mag=    -0.0000
  in kB      -7.63396    -7.47488    -7.72013    -0.01340    19.47027    -0.32337
  largest force 7.7 meV/Å
```

The last point's cell, positions and forces are:

```
  volume of cell :      371.87
      direct lattice vectors                 reciprocal lattice vectors
    -0.008370804 -5.350815803  0.000018334    -0.061781476 -0.186790793 -0.015714896
    -8.052162338  2.662799239  0.005605871    -0.124137507  0.000194144 -0.016469719
     1.145152224  0.347060412 -8.627285136    -0.000080794 -0.000000271 -0.115922054

 POSITION                                       TOTAL-FORCE (eV/Angst)
 -----------------------------------------------------------------------------------
     -5.01294     -0.86720     -5.42165         0.000850     -0.000272      0.001838
     -7.14058      2.68420     -5.65402         0.001943      0.001523      0.002451
     -0.06332     -2.74687     -1.41572        -0.000576      0.000001      0.000038
     -2.17967     -0.98045     -4.47024         0.001977     -0.000435      0.000747
     -7.47383     -0.07000     -4.31440         0.001436     -0.000274      0.000279
     -1.91673     -3.68035     -3.18852         0.000912     -0.001013      0.000119
     -8.02749      2.41516     -0.02726        -0.002173      0.000077      0.000219
     -6.84322      0.14207     -7.22021        -0.001001      0.000975     -0.000528
     -4.76970      1.74491     -4.12678         0.002047      0.000034      0.002578
      0.22477     -0.12499     -3.00365         0.001233     -0.000667     -0.000033
     -4.98149     -0.95146     -2.15957         0.000258      0.003015      0.001528
     -1.94204     -3.38778     -6.41606         0.002329      0.001300      0.000771
     -5.32039     -3.18052     -1.27563        -0.000019      0.001462      0.001538
     -1.50546     -0.17557     -7.33747         0.004648     -0.001187      0.004550
     -4.82680      2.01948     -6.88451        -0.002811     -0.000725     -0.000723
     -4.57614     -0.84161     -8.50409        -0.002662      0.002455      0.004280
     -2.29966     -3.82043     -0.07051        -0.001303      0.004042     -0.006433
     -2.08466     -0.84232     -1.73618        -0.002456      0.000254     -0.000755
     -2.14488      1.13978     -7.71605        -0.004300     -0.001371     -0.002157
     -4.71849     -1.85516     -0.90526        -0.000085      0.000669     -0.000882
     -3.47048     -2.37414     -5.32224         0.001162     -0.001246     -0.005844
     -6.51232      0.78241     -0.22356        -0.004963      0.003829     -0.000334
     -0.31751     -1.50563     -8.42814        -0.002430     -0.004718     -0.001900
     -3.53587      0.25783     -3.25616         0.001897     -0.003328     -0.004836
     -6.15065     -1.86916     -3.71023         0.003445     -0.003338      0.004469
     -0.90291      0.68538     -4.97112         0.001760      0.000615     -0.002493
     -0.88693     -4.57994     -1.54622        -0.000810     -0.000873      0.000480
     -0.88138     -1.87692     -3.15375         0.000253     -0.000337      0.000485
     -6.06449      0.93229     -5.46967         0.000685     -0.000028     -0.000308
     -6.01791     -1.69502     -7.07681        -0.001245     -0.000439      0.000855
 -----------------------------------------------------------------------------------
    total drift:                                0.015978      0.000402     -0.007547
```

The levels, in eV, are:

```
on the mesh  k = 0.5000 0.0000 0.5000  spin 2  highest filled 5.0732  lowest empty 8.9739
on the mesh  k = 0.0000 0.0000 0.0000  spin 1  highest filled 4.8653  lowest empty 7.2639
```

The gap is 7.2639 − 5.0732 = 2.1907 eV.

Step 2:

```
point 1
DAV:  30    -0.362976209671E+03   -0.68649E-06   -0.21510E-06  7280   0.206E-02
   1 F= -.36297621E+03 E0= -.36297621E+03  d E =-.756890E-56  mag=     0.0000
  in kB      -7.69749    -7.48364    -7.80599    -0.17767    38.98299    -0.08182
  largest force 40.4 meV/Å
point 2
DAV:  14    -0.362978742734E+03    0.16604E-07   -0.75277E-06  9592   0.314E-02
   1 F= -.36297874E+03 E0= -.36297874E+03  d E =-.239176E-31  mag=    -0.0000
  in kB      -7.59370    -7.61712    -7.98071     0.00404    39.66011    -0.37245
  largest force 16.3 meV/Å
point 3
DAV:  10    -0.362978914156E+03    0.80530E-06   -0.89102E-06 10864   0.340E-02
   1 F= -.36297891E+03 E0= -.36297891E+03  d E =-.163189E-28  mag=    -0.0000
  in kB      -7.57354    -7.45616    -7.69233     0.03834    39.37377    -0.36250
  largest force 8.5 meV/Å
```

The last point's cell, positions and forces are:

```
  volume of cell :      371.80
      direct lattice vectors                 reciprocal lattice vectors
    -0.010151078 -5.354023224  0.000017657    -0.061673896 -0.186658576 -0.023117669
    -8.054299186  2.662077940 -0.006906625    -0.124065600  0.000235171 -0.016287534
     1.132382397  0.692890643 -8.615592394     0.000099330 -0.000000571 -0.116055620

 POSITION                                       TOTAL-FORCE (eV/Angst)
 -----------------------------------------------------------------------------------
     -5.02972     -0.62386     -5.41353         0.000453      0.000128      0.000648
     -7.15867      2.92611     -5.67299         0.001335     -0.000173      0.000689
     -0.05464     -2.69285     -1.42558        -0.001448      0.000003      0.000051
     -2.20918     -0.83119     -4.44982         0.001241      0.000144      0.000833
     -7.48240      0.11088     -4.33107         0.002412      0.000143      0.000646
     -1.93079     -3.58197     -3.17625         0.002042     -0.000141      0.000079
     -8.00385      2.41598     -0.07111        -0.004430      0.000191      0.000437
     -6.85529      0.41721     -7.22483        -0.002598      0.000372      0.000670
     -4.79324      1.94880     -4.12578         0.002579     -0.000730      0.001379
      0.21788     -0.02027     -3.01846         0.001168     -0.000360      0.000334
     -4.99103     -0.88779     -2.14576         0.001092      0.002944      0.000604
     -1.95622     -3.11616     -6.37921         0.001842     -0.001438     -0.000668
     -5.27358     -3.16958     -1.29567        -0.003490      0.001491     -0.000456
     -1.48942      0.14127     -7.33049        -0.002124      0.001342     -0.000918
     -4.84173      2.28934     -6.89477        -0.000811      0.000007     -0.000637
     -4.57026     -0.51856     -8.48524        -0.002189      0.001453      0.004834
     -2.28249     -3.81132     -0.04150        -0.002777      0.002454     -0.004082
     -2.08326     -0.77385     -1.72374        -0.002432     -0.000087     -0.001097
     -2.13674      1.46173     -7.70288        -0.001506     -0.000757     -0.000207
     -4.69745     -1.83433     -0.91995        -0.000172      0.000210      0.000689
     -3.52377     -2.16941     -5.31159         0.003702     -0.001270     -0.004394
     -6.47123      0.76682     -0.25987        -0.007366      0.001989     -0.000210
     -0.28483     -1.15097     -8.42468        -0.005297     -0.002039     -0.001236
     -3.58809      0.41787     -3.24973         0.007465     -0.003513     -0.001922
     -6.22111     -1.64616     -3.72386         0.005378     -0.005566      0.003155
     -0.96616      0.80890     -4.99488         0.004273      0.004068     -0.000410
     -0.88363     -4.52130     -1.54167        -0.000725     -0.000399      0.000188
     -0.90878     -1.77341     -3.15254         0.000779     -0.000513      0.000520
     -6.09216      1.17469     -5.47188         0.001609      0.000230      0.000392
     -6.02473     -1.41896     -7.07703        -0.000006     -0.000183      0.000090
 -----------------------------------------------------------------------------------
    total drift:                                0.005878     -0.007479     -0.010394
```

The levels, in eV, are:

```
on the mesh  k = 0.5000 0.0000 0.5000  spin 2  highest filled 5.1765  lowest empty 8.9484
on the mesh  k = 0.0000 0.0000 0.0000  spin 1  highest filled 4.8293  lowest empty 7.2381
```

The gap is 7.2381 − 5.1765 = 2.0616 eV.

Step 3:

```
point 1
DAV:  27    -0.362517126359E+03   -0.16225E-06   -0.14156E-05  8224   0.345E-02
   1 F= -.36251713E+03 E0= -.36251713E+03  d E =-.267662E-15  mag=     0.0000
  in kB      -7.66205    -7.37792    -7.95081     0.01288    57.04639    -0.39241
  largest force 51.9 meV/Å
point 2
DAV:  15    -0.362522071002E+03   -0.88141E-07   -0.11206E-05  9968   0.418E-02
   1 F= -.36252207E+03 E0= -.36252207E+03  d E =-.211837E-22  mag=    -0.0000
  in kB      -7.90599    -7.58187    -8.08912    -0.02735    58.58749    -0.51621
  largest force 19.6 meV/Å
point 3
DAV:  12    -0.362522764518E+03   -0.47682E-06   -0.73262E-06 10528   0.374E-02
   1 F= -.36252276E+03 E0= -.36252276E+03  d E =-.791129E-14  mag=     0.0000
  in kB      -7.59578    -7.37514    -7.66039     0.01901    58.47496    -0.37769
  largest force 10.7 meV/Å
point 4
DAV:  10    -0.362522637765E+03    0.59698E-06   -0.68578E-06 10104   0.337E-02
   1 F= -.36252264E+03 E0= -.36252264E+03  d E =-.281165E-12  mag=     0.0000
  in kB      -7.50451    -7.36571    -7.59422    -0.00664    58.40291    -0.30755
  largest force 10.6 meV/Å
point 5
DAV:  11    -0.362522853047E+03    0.35179E-06   -0.19759E-06  7896   0.210E-02
   1 F= -.36252285E+03 E0= -.36252285E+03  d E =-.295307E-11  mag=     0.0000
  in kB      -7.63108    -7.45518    -7.72789    -0.02925    58.52814    -0.24047
  largest force 4.5 meV/Å
```

The last point's cell, positions and forces are:

```
  volume of cell :      371.70
      direct lattice vectors                 reciprocal lattice vectors
    -0.013865324 -5.356011324 -0.000005289    -0.061438340 -0.186547025 -0.030284312
    -8.048491957  2.658324277 -0.046773273    -0.124049765  0.000321148 -0.015665974
     1.089884791  1.038628834 -8.608874181     0.000674018 -0.000001630 -0.116074073

 POSITION                                       TOTAL-FORCE (eV/Angst)
 -----------------------------------------------------------------------------------
     -5.06555     -0.38177     -5.44145        -0.002266      0.000012      0.000163
     -7.19764      3.16210     -5.72783        -0.000029     -0.000456     -0.001140
     -0.03913     -2.64363     -1.44348         0.000885     -0.000993     -0.000697
     -2.26393     -0.66797     -4.41748        -0.000965      0.000615     -0.001151
      0.53819     -2.36732     -4.33855        -0.002363     -0.000630     -0.001938
     -1.96356     -3.47448     -3.15067        -0.000525     -0.000024     -0.000200
     -7.96385      2.41287     -0.14540         0.002509     -0.000087      0.000004
     -6.88185      0.68626     -7.26516         0.002023      0.000307     -0.001025
     -4.83410      2.16217     -4.16156        -0.002555      0.000548      0.000838
      0.19671      0.09290     -3.04277        -0.000118      0.000512     -0.001137
     -5.00266     -0.82769     -2.16211         0.000282      0.000467     -0.000556
     -1.99299     -2.86301     -6.33777        -0.002003     -0.000713      0.000440
     -5.21244     -3.17150     -1.36348         0.001233      0.000265     -0.001109
     -1.51675      0.43921     -7.33945         0.000571     -0.000964     -0.000349
     -4.87310      2.55534     -6.94107        -0.000009      0.000019     -0.000034
     -4.57834     -0.21351     -8.50562         0.002740     -0.000636     -0.000326
     -1.17155     -2.76822     -8.60886         0.000827     -0.001057      0.003951
     -2.07512     -0.71077     -1.69413         0.001166     -0.000343      0.001297
     -2.15645      1.77437     -7.68977         0.001284     -0.000431     -0.000423
     -4.66710     -1.82213     -0.97297         0.000006     -0.002217      0.000036
     -3.59023     -1.94066     -5.32707        -0.001413      0.001405      0.000934
     -6.41810      0.73920     -0.32885         0.000626     -0.001210     -0.000646
     -0.27337     -0.79867     -8.42414         0.004378      0.001116      0.000354
     -3.66341      0.61729     -3.24164        -0.002645      0.002002      0.001465
     -6.29159     -1.43082     -3.75960        -0.003123      0.002023     -0.000412
     -1.03909      0.94641     -5.00366        -0.001003     -0.001454      0.000544
     -0.88386     -4.46213     -1.53150        -0.000579      0.001140      0.000121
     -0.95350     -1.66402     -3.15391        -0.000328      0.000756      0.002236
     -6.13513      1.41491     -5.50859        -0.000100     -0.000145     -0.001073
     -6.05215     -1.15046     -7.11070         0.001494      0.000175     -0.000166
 -----------------------------------------------------------------------------------
    total drift:                               -0.002133     -0.015136      0.004408
```

The levels, in eV, are:

```
on the mesh  k = 0.5000 0.0000 0.5000  spin 2  highest filled 5.2906  lowest empty 8.9108
on the mesh  k = 0.0000 0.0000 0.0000  spin 1  highest filled 4.7937  lowest empty 7.2106
```

The gap is 7.2106 − 5.2906 = 1.9200 eV.

Step 4:

```
point 1
DAV:  28    -0.361897199394E+03   -0.85015E-06   -0.83442E-06  7928   0.241E-02
   1 F= -.36189720E+03 E0= -.36189720E+03  d E =-.239131E-31  mag=     0.0000
  in kB      -7.12246    -7.62211    -7.97531     0.22559    73.86126    -0.03128
  largest force 62.3 meV/Å
point 2
DAV:  15    -0.361900610705E+03   -0.12981E-05   -0.91030E-06  9160   0.387E-02
   1 F= -.36190061E+03 E0= -.36190061E+03  d E =-.116577E-58  mag=    -0.0000
  in kB      -7.78265    -7.60351    -7.83587     0.10459    75.36262    -0.42723
  largest force 21.2 meV/Å
point 3
DAV:  13    -0.361901176840E+03   -0.93627E-06   -0.43566E-06  8400   0.290E-02
   1 F= -.36190118E+03 E0= -.36190118E+03  d E =-.307232E-39  mag=    -0.0000
  in kB      -7.61499    -7.34530    -7.51401     0.13410    74.71487    -0.27365
  largest force 8.5 meV/Å
```

The last point's cell, positions and forces are:

```
  volume of cell :      371.53
      direct lattice vectors                 reciprocal lattice vectors
    -0.019693651 -5.358257062 -0.000106569    -0.060918071 -0.186403212 -0.037295160
    -8.049523009  2.653132678 -0.112374826    -0.123876113  0.000455584 -0.014662103
     1.021721084  1.384606316 -8.589220116     0.001621457 -0.000003648 -0.116232715

 POSITION                                       TOTAL-FORCE (eV/Angst)
 -----------------------------------------------------------------------------------
     -5.13276     -0.13608     -5.48254         0.002672     -0.001087      0.001762
     -7.26871      3.39454     -5.81058        -0.000719      0.001429      0.001614
     -0.01319     -2.60815     -1.47051         0.000424      0.002644     -0.000624
     -2.35259     -0.49637     -4.36820         0.001874     -0.001145      0.002240
      0.47560     -2.18566     -4.35939         0.001024      0.000202      0.000924
     -2.01921     -3.36217     -3.11640        -0.000524     -0.001180      0.003627
     -7.91106      2.40910     -0.25368        -0.001237     -0.000718     -0.000325
     -6.92207      0.95350     -7.33166        -0.003065      0.000896     -0.000685
     -4.91523      2.39624     -4.21662         0.002742     -0.000339     -0.000202
      0.15118      0.21191     -3.08029        -0.001135     -0.000467     -0.002071
     -5.03232     -0.76636     -2.18946        -0.001000      0.003049     -0.002252
     -2.06407     -2.62503     -6.28374         0.002250      0.000631      0.003143
     -5.14134     -3.18297     -1.47023         0.000265     -0.002104     -0.001757
     -1.56921      0.72567     -7.34083        -0.000305     -0.000667      0.000974
     -4.92593      2.82017     -7.00220        -0.002225     -0.001579     -0.000585
     -4.59122      0.07035     -8.52878        -0.005573      0.000003      0.001685
     -1.21259     -2.42308     -8.53592         0.000753      0.005131     -0.006782
     -2.05439     -0.66422     -1.64060        -0.002577      0.000807      0.001005
     -2.19894      2.07603     -7.66515        -0.004634     -0.002752      0.001406
     -4.63214     -1.81272     -1.05458         0.002679      0.001052      0.001226
     -3.68211     -1.69155     -5.35130        -0.000604      0.000685     -0.004148
     -6.36639      0.69757     -0.42108        -0.000810     -0.000901      0.000203
     -0.27267     -0.44496     -8.41223         0.003280     -0.001640      0.001443
     -3.78323      0.86818     -3.23308         0.002228      0.001826     -0.000883
     -6.38459     -1.21674     -3.80052         0.001506     -0.002317     -0.000715
     -1.12709      1.08401     -4.99811        -0.000851      0.000059     -0.000797
     -0.89064     -4.40723     -1.51669         0.001617     -0.001214      0.000527
     -1.02178     -1.55363     -3.16079        -0.000990     -0.000596     -0.002842
     -6.20820      1.65620     -5.56446         0.002575      0.001262      0.000085
     -6.10546     -0.88782     -7.16033         0.000360     -0.000971      0.002806
 -----------------------------------------------------------------------------------
    total drift:                                0.006142     -0.002555     -0.009156
```

The levels, in eV, are:

```
on the mesh  k = 0.5000 0.0000 0.5000  spin 2  highest filled 5.4176  lowest empty 8.8683
on the mesh  k = 0.0000 0.0000 0.0000  spin 1  highest filled 4.7469  lowest empty 7.1813
```

The gap is 7.1813 − 5.4176 = 1.7637 eV.

Step 5:

```
point 1
DAV:  28    -0.361130474279E+03   -0.29413E-06   -0.95537E-06  8016   0.303E-02
   1 F= -.36113047E+03 E0= -.36113047E+03  d E =-.525357E-18  mag=     0.0000
  in kB      -7.15717    -6.90431    -7.68278     0.29786    87.61300     0.46907
  largest force 59.0 meV/Å
point 2
DAV:  16    -0.361134459372E+03   -0.20946E-06   -0.13863E-05  9296   0.378E-02
   1 F= -.36113446E+03 E0= -.36113446E+03  d E =-.479676E-67  mag=     0.0000
  in kB      -8.68046    -8.15114    -7.88395    -0.28921    89.75457    -0.03055
  largest force 76.3 meV/Å
point 3
DAV:  14    -0.361137138263E+03    0.15689E-06   -0.13680E-05 10056   0.428E-02
   1 F= -.36113714E+03 E0= -.36113714E+03  d E =-.491607E-43  mag=     0.0000
  in kB      -7.63330    -7.39528    -7.38456     0.22081    88.50852    -0.40752
  largest force 22.0 meV/Å
point 4
DAV:  11    -0.361137581857E+03   -0.12242E-05   -0.14412E-05 10864   0.461E-02
   1 F= -.36113758E+03 E0= -.36113758E+03  d E =-.179621E-27  mag=     0.0000
  in kB      -7.49043    -7.37229    -7.57515     0.08367    88.80070    -0.21305
  largest force 8.6 meV/Å
```

The last point's cell, positions and forces are:

```
  volume of cell :      371.94
      direct lattice vectors                 reciprocal lattice vectors
    -0.023379668 -5.373506439 -0.000166422    -0.060506396 -0.185833580 -0.044724064
    -8.067151639  2.660292307 -0.139910692    -0.123534538  0.000537930 -0.014274094
     0.995548486  1.733703575 -8.550595836     0.002022534 -0.000005185 -0.116716481

 POSITION                                       TOTAL-FORCE (eV/Angst)
 -----------------------------------------------------------------------------------
     -5.17848      0.10888     -5.45154        -0.001412     -0.000219      0.000251
     -7.31958      3.63435     -5.83672        -0.001069     -0.001719     -0.002427
      0.00998     -2.58202     -1.47893         0.000541      0.000693     -0.000989
     -2.41483     -0.32247     -4.33054        -0.000674      0.001966     -0.000323
      0.44513     -2.01615     -4.35749        -0.003879     -0.000137     -0.004842
     -2.04992     -3.24881     -3.11091        -0.000776      0.001185     -0.000903
     -7.88588      2.41992     -0.31760         0.003060      0.000165     -0.001932
     -6.95143      1.21597     -7.32872         0.000882     -0.001305     -0.002529
     -4.99989     -2.73322     -4.22369        -0.002587     -0.001586      0.001151
      0.11545      0.33611     -3.11332         0.000413      0.000095     -0.001615
     -5.09402     -0.69648     -2.13567         0.000047     -0.002923      0.000177
     -2.10060     -2.37194     -6.23210        -0.001136      0.001815      0.002888
     -5.11570     -3.17475     -1.52731         0.000160     -0.004392     -0.000507
     -1.57154      1.03618     -7.32985         0.000692     -0.000455     -0.001112
     -4.96160      3.09384     -7.01163         0.001012      0.000185      0.000386
     -4.57131      0.35573     -8.45781         0.001796     -0.000647      0.000386
     -1.22817     -2.07547     -8.46710         0.002993      0.002021     -0.002764
     -2.03683     -0.61066     -1.61006         0.000779      0.001023      0.002328
     -2.20578      2.39336     -7.63361        -0.000468     -0.002087      0.002166
     -4.62523     -1.79822     -1.07492         0.002770      0.002305      0.000077
     -3.75221     -1.46677     -5.35078        -0.005434     -0.001137      0.006543
     -6.32494      0.65699     -0.47091         0.002368     -0.005155      0.000665
     -0.23730     -0.09091     -8.38220         0.005581      0.003506     -0.000299
     -3.85396      1.08963     -3.25582        -0.002896      0.001133      0.003849
     -6.46042     -1.01625     -3.77764        -0.004255      0.005510     -0.001311
     -1.17574      1.23639     -4.98854        -0.001767     -0.000080     -0.000240
     -0.88583     -4.36598     -1.49733         0.002707     -0.000560     -0.001932
     -1.07621     -1.44116     -3.17847         0.000089      0.001392      0.001592
     -6.27220      1.89747     -5.55585         0.000439     -0.000218      0.000753
     -6.13658     -0.62590     -7.14822         0.000024     -0.000372      0.000514
 -----------------------------------------------------------------------------------
    total drift:                               -0.014334      0.000988      0.006117
```

The levels, in eV, are:

```
on the mesh  k = 0.5000 0.0000 0.5000  spin 2  highest filled 5.4982  lowest empty 8.7780
on the mesh  k = 0.0000 0.0000 0.0000  spin 1  highest filled 4.6835  lowest empty 7.1016
```

The gap is 7.1016 − 5.4982 = 1.6034 eV.

Step 6:

```
point 1
DAV:  28    -0.360132853412E+03   -0.76834E-06   -0.97602E-06  8008   0.283E-02
   1 F= -.36013285E+03 E0= -.36013285E+03  d E =-.363490E-33  mag=     0.0000
  in kB      -6.34787     4.41905     0.08082    -0.77368   127.87765    -0.28860
  largest force 694.5 meV/Å
point 2
DAV:  18    -0.360268990749E+03   -0.99836E-06   -0.83766E-06  8552   0.323E-02
   1 F= -.36026899E+03 E0= -.36026899E+03  d E =-.152231E-18  mag=    -0.0000
  in kB      -5.45699    -6.25364    -8.69941    -0.04786    96.62883     1.32656
  largest force 148.3 meV/Å
point 3
DAV:  15    -0.360278278603E+03   -0.53980E-06   -0.14350E-05 11480   0.637E-02
   1 F= -.36027828E+03 E0= -.36027828E+03  d E =-.905701E-20  mag=     0.0000
  in kB      -6.60364    -7.12675    -5.74710     0.22902    92.03175     0.12879
  largest force 159.6 meV/Å
point 4
DAV:  15    -0.360287397826E+03    0.10080E-05   -0.14587E-05 11008   0.451E-02
   1 F= -.36028740E+03 E0= -.36028740E+03  d E =-.978419E-12  mag=    -0.0000
  in kB      -8.25487    -7.64376    -7.61552     0.20885    88.25959     0.29021
  largest force 95.9 meV/Å
point 5
DAV:  18    -0.360299857941E+03    0.13180E-05   -0.31097E-06  8648   0.370E-02
   1 F= -.36029986E+03 E0= -.36029986E+03  d E =-.340295E-56  mag=     0.0000
  in kB      -8.08343    -7.52066    -8.28625     0.17712    82.34674     1.05717
  largest force 161.0 meV/Å
point 6
DAV:  18    -0.360332620695E+03   -0.70761E-06   -0.70935E-06  9128   0.309E-02
   1 F= -.36033262E+03 E0= -.36033262E+03  d E =-.697001E-42  mag=    -0.0000
  in kB      -6.67912    -5.98526    -9.05806     0.36291    69.05018     2.90846
  largest force 431.4 meV/Å
point 7
DAV:  17    -0.360355260176E+03    0.37163E-06   -0.68918E-06  8520   0.325E-02
   1 F= -.36035526E+03 E0= -.36035526E+03  d E =-.455623E-38  mag=    -0.0000
  in kB      -3.97630    -4.20452    -8.04122     1.67518    58.43684     3.44704
  largest force 651.1 meV/Å
point 8
DAV:  16    -0.360405868221E+03   -0.13675E-05   -0.80053E-06  9408   0.329E-02
   1 F= -.36040587E+03 E0= -.36040587E+03  d E =-.619212E-48  mag=    -0.0000
  in kB      -4.78518    -5.40801    -5.84747     2.08508    58.28309     2.37393
  largest force 580.0 meV/Å
point 9
DAV:  17    -0.360493033274E+03   -0.36322E-06   -0.78205E-06  8504   0.321E-02
   1 F= -.36049303E+03 E0= -.36049303E+03  d E =-.178836E-13  mag=     0.0000
  in kB      -6.16005    -6.35467    -9.02567     0.37697    47.50690     4.77736
  largest force 279.9 meV/Å
point 10
DAV:  17    -0.360555105741E+03   -0.88533E-06   -0.59305E-06  8360   0.273E-02
   1 F= -.36055511E+03 E0= -.36055511E+03  d E =-.797929E-19  mag=    -0.0000
  in kB      -9.33612    -8.83988    -8.10515     0.31091    44.30884     1.50095
  largest force 219.5 meV/Å
point 11
DAV:  16    -0.360609875271E+03   -0.50235E-06   -0.14607E-05  9312   0.372E-02
   1 F= -.36060988E+03 E0= -.36060988E+03  d E =-.104383E-26  mag=    -0.0000
  in kB      -9.86297    -9.80559    -7.89716     1.40613    39.48665     0.25298
  largest force 294.9 meV/Å
point 12
DAV:  17    -0.360650025555E+03   -0.12392E-05   -0.84204E-06  8584   0.305E-02
   1 F= -.36065003E+03 E0= -.36065003E+03  d E =-.392079E-24  mag=     0.0000
  in kB      -7.02748    -8.49063   -11.16810     1.52661    34.53560     0.51648
  largest force 416.3 meV/Å
point 13
DAV:  18    -0.360663042523E+03   -0.12455E-05   -0.44633E-06  7856   0.249E-02
   1 F= -.36066304E+03 E0= -.36066304E+03  d E =-.376201E-47  mag=     0.0000
  in kB       1.75272    -4.49762    -1.34010     2.27161    39.02967    -1.95845
  largest force 633.0 meV/Å
point 14
DAV:  18    -0.360724366274E+03   -0.55702E-06   -0.87588E-06  8648   0.307E-02
   1 F= -.36072437E+03 E0= -.36072437E+03  d E =-.111233E-55  mag=    -0.0000
  in kB      -3.06418   -10.83913   -10.20885     1.19560    31.98432     0.01716
  largest force 719.9 meV/Å
point 15
DAV:  18    -0.360831841191E+03   -0.39703E-06   -0.73459E-06  8424   0.279E-02
   1 F= -.36083184E+03 E0= -.36083184E+03  d E =-.237902E-59  mag=     0.0000
  in kB      -9.74093   -11.17229   -13.82838    -3.36143    27.31685     2.62453
  largest force 625.0 meV/Å
point 16
DAV:  19    -0.360882573606E+03   -0.56212E-06   -0.27094E-06  7664   0.238E-02
   1 F= -.36088257E+03 E0= -.36088257E+03  d E =-.970793E-11  mag=     0.0000
  in kB     -14.49552   -11.70032    -5.62761    -3.88212    28.09543     2.66871
  largest force 755.8 meV/Å
point 17
DAV:  20    -0.360984279252E+03   -0.67333E-06   -0.26682E-06  7440   0.199E-02
   1 F= -.36098428E+03 E0= -.36098428E+03  d E =-.281075E-58  mag=    -0.0000
  in kB      -9.35449    -8.46558   -14.28915    -4.90545    24.36065     2.03785
  largest force 839.2 meV/Å
point 18
DAV:  17    -0.360922027240E+03   -0.91056E-06   -0.10615E-05  8928   0.399E-02
   1 F= -.36092203E+03 E0= -.36092203E+03  d E =-.440063E-45  mag=     0.0000
  in kB      -6.49920     1.83740    -9.96284     4.27955    21.09341     2.82003
  largest force 1022.3 meV/Å
point 19
DAV:  18    -0.360984277390E+03   -0.12058E-05   -0.55554E-06  8264   0.272E-02
   1 F= -.36098428E+03 E0= -.36098428E+03  d E =-.639725E-48  mag=    -0.0000
  in kB      -9.33119    -8.44571   -14.27265    -4.91953    24.35856     2.04904
  largest force 839.2 meV/Å
```

The last point's cell, positions and forces are:

```
  volume of cell :      380.27
      direct lattice vectors                 reciprocal lattice vectors
     0.012270405 -5.400294874 -0.001410258    -0.058144872 -0.185294337 -0.049211137
    -8.250281680  2.734067927 -0.546537496    -0.120757405 -0.000272250 -0.008163649
     0.570125636  2.079271068 -8.502689807     0.007771711  0.000048233 -0.117076935

 POSITION                                       TOTAL-FORCE (eV/Angst)
 -----------------------------------------------------------------------------------
     -5.76818      0.31645     -5.51534        -0.137845      0.126800     -0.163030
      0.28843      1.03389     -5.89750         0.107276     -0.026232     -0.062261
     -7.67437     -0.32941     -1.86990         0.017497     -0.218728     -0.132893
     -2.99923      0.24509     -4.45188        -0.128731      0.081203     -0.179116
     -0.05788     -1.82135     -4.29066        -0.042950      0.101788     -0.074918
     -2.89660     -2.46315     -4.13432         0.164601     -0.322438     -0.018093
     -7.73087      2.13017     -0.59734         0.109698     -0.032350      0.073646
     -7.44699      1.30806     -7.60553         0.185934     -0.237585      0.137454
     -5.80166     -2.40511     -4.37658        -0.158549      0.005587     -0.005532
     -0.51747      0.75495     -3.31417        -0.017969     -0.014199      0.698900
     -4.91503     -0.78318     -2.18617         0.091719     -0.212249      0.379289
     -2.58068     -1.41386     -6.83611         0.066925     -0.071088     -0.094019
     -5.11939     -3.24358     -1.76297         0.181572      0.178499      0.169960
     -1.81699      1.74048     -7.33272        -0.080935      0.099691      0.075858
     -5.39602      3.23146     -7.09289        -0.156678      0.087233     -0.038000
     -4.91070      0.51578     -8.46897         0.356245     -0.087972     -0.363094
     -2.02278     -3.81570     -0.38434        -0.281938      0.176690      0.183086
     -1.67897     -0.97418     -1.51607         0.132057      0.042828     -0.393626
     -2.54231     -2.46459     -7.91579         0.065115      0.063027     -0.064236
     -4.53228     -1.90866     -1.21222        -0.366973     -0.138106      0.105056
     -4.18766     -1.29103     -5.40107        -0.022175      0.112115     -0.060575
     -6.16713      0.42583     -0.62727        -0.031404      0.199967     -0.055978
     -0.43846      0.02433     -8.17237        -0.316547      0.248320      0.054625
     -4.39704      1.57034     -3.68872         0.005755     -0.028172     -0.030564
     -6.96389     -0.60397     -3.83261        -0.020550     -0.078908     -0.264686
     -1.47337      1.70885     -5.08856        -0.159607      0.152038     -0.019985
     -0.45652     -4.75072     -1.25238         0.248311     -0.279269     -0.751428
     -1.72749     -0.98427     -3.51564         0.313433      0.151781      0.525815
     -6.88742      2.14140     -5.82809        -0.036700      0.029548      0.230395
     -6.47845     -0.46181     -7.34076        -0.086586     -0.109822      0.137950
 -----------------------------------------------------------------------------------
    total drift:                                0.019037     -0.003673      0.004356
```

The levels, in eV, are:

```
on the mesh  k = 0.0000 0.0000 0.5000  spin 1  highest filled 4.9743  lowest empty 7.2397
on the mesh  k = 0.0000 0.0000 0.0000  spin 1  highest filled 4.9518  lowest empty 6.8097
```

The gap is 6.8097 − 4.9743 = 1.8354 eV.

The table follows the longest of each kind of bond that the unstrained crystal has, which are the contacts within 1.2 times an atom's nearest distance and under 1 Å longer than the sum of the covalent radii, or else under 1.1 times that sum, counting only a cation's distances to anions. Together, the steps are:

| strain (%) | stress (GPa) | energy (meV/atom) | volume (Å³/atom) | space group | gap on the mesh (eV) | cell's moment (μB) | largest atom's moment (μB) | longest Mn–O (Å) | longest Sn–O (Å) |
| --- | --- | --- | --- | --- | --- | --- | --- | --- | --- |
| 0.00 | 0.000 | 0.00 | 12.393 | C2 | 2.311 | 0.00 | 4.16 | 2.414 | 2.189 |
| 4.00 | 1.947 | 3.00 | 12.396 | P1 | 2.191 | 0.00 | 4.16 | 2.525 | 2.201 |
| 8.01 | 3.937 | 12.11 | 12.393 | P1 | 2.062 | 0.00 | 4.16 | 2.612 | 2.216 |
| 12.01 | 5.853 | 27.31 | 12.390 | P1 | 1.920 | 0.00 | 4.16 | 2.673 | 2.235 |
| 16.00 | 7.471 | 48.03 | 12.384 | P1 | 1.764 | 0.00 | 4.15 | 2.806 | 2.255 |
| 20.05 | 8.880 | 73.48 | 12.398 | P1 | 1.603 | 0.00 | 4.14 | 2.984 | 2.317 |
| 24.16 | 2.435 | 78.59 | 12.676 | P1 | 1.835 | 0.00 | 4.17 | 4.311 | 4.415 |

At step 6 the atoms were still moving when the relaxation stopped, with a force of 839 meV/Å, so that row is no relaxed state. In the relaxed steps the other five stresses stay within 0.020 GPa of the unstrained cell's. The first step's rise in stress over its strain is 48.7 GPa, where the elastic tensor, calculated separately, gives 48.4 for a very small one. The work of a step is the mean of stress times volume at its two ends, times its logarithmic strain, summed over the components. Up to step 5 that comes to 73.4 meV per atom, against a rise in energy of 73.5.

The stress was at its highest in the last relaxed step, and the next step did not settle, so that stress, 8.88 GPa at a strain of 20.1%, is only a lower bound on this path's strength. By the last relaxed step a new bond has formed, Mn–O, from 3.44 Å at rest to 2.40, so the structure is rearranging and not only stretching. A contact that was no bond at rest counts as a new one once it comes from beyond 1.25 to within 1.15 times its atom's nearest distance at rest, or from beyond 1.5 to within 1.2, if it is then under 1 Å longer than the sum of the covalent radii.

### All the loads

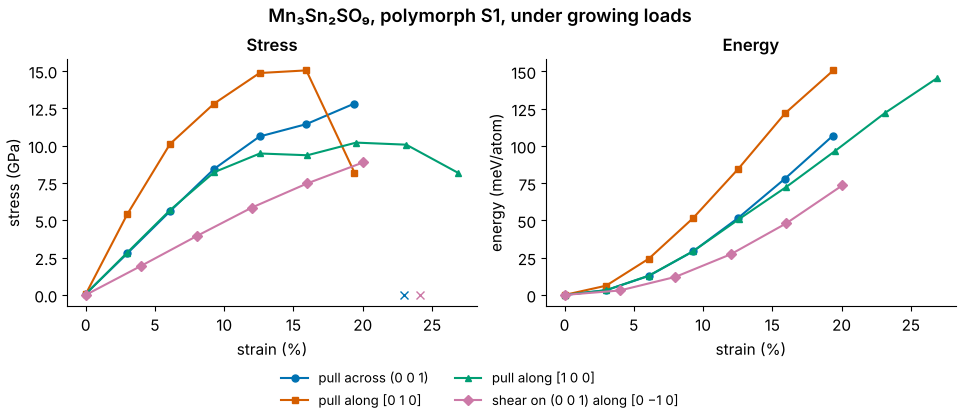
The stress (left) and the energy (right) of polymorph S1 along each load, with the other strains and the atoms relaxed at every step. A curve's peak, which lies near its highest point, is its ideal strength. A curve that ends without a peak gives only a lower bound on its strength. A cross at zero stress marks the strain of a further step, which isn't drawn since its atoms didn't settle.

In the pull across (0 0 1), the atoms were still moving when the last step stopped, with a force of 320 meV/Å. By then the volume had changed by +8.6% in that step and one Sn–O contact had come from 3.78 Å at rest to a bond's 2.12, so the structure may have been changing into another. The pull along [1 0 0] passes a shallow first maximum of 9.47 GPa near 12.6%, and then dips by 0.12 GPa before it rises again. Unless that dip is noise, the crystal first gives way there. In the shear on (0 0 1) along [0 −1 0], the atoms were still moving when the last step stopped, with a force of 839 meV/Å. By then one Mn–O contact had come from 3.44 Å at rest to a bond's 2.14, so the structure may have been changing into another. These strengths are for a perfect crystal at 0 K, with its symmetry kept, and along these loads alone. The weakest direction may be another, and vibrations and flaws would lower them all. Their ranges come from the steps' size alone, and leave out the k-mesh and the functional's error.

## Vibrations at the zone centre, in DFT: polymorph S1 of Mn3Sn2SO9

### The relaxed cell

A calculation with spin can converge on a state that isn't the lowest. With a U, here 3.07 eV on Mn, several fillings of a partly filled shell can each be self-consistent too. So a single point in r²SCAN+rVV10+U came before the relaxation, on a coarse k-mesh and with scf.lower_state_search set to standard. At that setting our DFT code can try other magnetic orders of the same cell and keep a lower one. It doesn't always try any, and no setting proves that a state is the lowest.

That run ended at an energy of -59608.1286 eV, with a net moment of 0.00 μB in its cell. The magnetic atoms kept the relative signs that they started with. The relaxed cell has a net moment of 0.00 μB, with opposed moments (3 Mn up, 3 Mn down). The table has each atom that was given a starting moment or ended either run with at least 0.3 μB. These moments needn't add up to the cell's.

| Atom | Start (μB) | After the single point (μB) | Relaxed (μB) |
|---|---:|---:|---:|
| Mn1 | 4.21 | 4.21 | 4.21 |
| Mn2 | -4.21 | -4.23 | -4.23 |
| Mn3 | 4.21 | 4.23 | 4.23 |
| Mn4 | -4.21 | -4.21 | -4.21 |
| Mn5 | 4.21 | 4.17 | 4.17 |
| Mn6 | -4.21 | -4.17 | -4.17 |

Frequencies are curvatures of the energy at its minimum, and a low one moves a lot with a small error in the structure. So the cell and the atoms were relaxed again with the settings that give the forces: r²SCAN+rVV10 with a Hubbard U of 3.07 eV on Mn in our DFT code, with projector-augmented waves up to 500 eV and a mesh of 5×3×3 k-points through Γ. All the runs here are without spin–orbit coupling. Our DFT code's steps follow, between which the energy can also shift slightly as the basis follows the cell. The aim was forces under 0.004 eV/Å and stresses under 0.01 GPa.

| Step | Energy above the lowest (meV/atom) | Largest force component (eV/Å) | Pressure (GPa) |
| --- | --- | --- | --- |
| 1 | 0.059 | 0.0816 | -0.149 |
| 2 | 0.017 | 0.0312 | -0.132 |
| 3 | 0.003 | 0.0139 | 0.014 |
| 4 | 0.000 | 0.0053 | -0.001 |
| 5 | 0.000 | 0.0018 | 0.001 |

The volume went from 12.498 to 12.463 Å³ per atom. The total energy at rest is -1986.9380 eV per atom, which compares only with runs of the same build and settings and the same U. The space group is C2 and the point group 2. The gap on this mesh is 2.77 eV. The primitive cell that it returned, averaged over that symmetry, has these vectors, as rows in Å. They fix the Cartesian axes x, y and z of every tensor below:

```
 5.3565   0.0000   0.0001
-2.6782   8.0871  -0.0081
-0.0002  -1.1796   8.6327
```

The conventional cell, to whose axes a, b and c the modes' labels refer, is:

```
 0.0000  16.1742  -0.0162
-5.3565   0.0000  -0.0001
-0.0002  -1.1796   8.6327
```

| Atom | Fractional coordinates in the primitive cell | Moment (μB) |
| --- | --- | --- |
| O1 | 0.56189 0.71181 0.62937 | 0.04 |
| O2 | 0.03244 0.97860 0.65468 | 0.00 |
| O3 | 0.54101 0.03113 0.16401 | 0.00 |
| O4 | 0.38117 0.34071 0.52031 | -0.03 |
| O5 | 0.54281 0.99988 0.50029 | 0.00 |
| O6 | 0.84996 0.28794 0.37121 | -0.04 |
| O7 | 0.04493 0.99988 0.00029 | 0.00 |
| O8 | 0.50976 0.96863 0.83656 | 0.00 |
| O9 | 0.04034 0.65905 0.48027 | 0.03 |
| O10 | 0.05372 0.02116 0.34590 | 0.00 |
| O11 | 0.50926 0.65387 0.25043 | -0.01 |
| O12 | 0.85527 0.34589 0.75014 | 0.01 |
| O13 | 0.93528 0.68678 0.14936 | -0.01 |
| O14 | 0.24838 0.31298 0.85122 | 0.01 |
| O15 | 0.02836 0.71374 0.79803 | -0.01 |
| O16 | 0.57283 0.71010 0.98623 | -0.01 |
| O17 | 0.86261 0.28966 0.01435 | 0.01 |
| O18 | 0.31450 0.28602 0.20254 | 0.01 |
| S1 | 0.04462 0.39651 0.89709 | 0.00 |
| S2 | 0.64800 0.60325 0.10349 | 0.00 |
| Mn1 | 0.73680 0.51339 0.62099 | 4.21 |
| Mn2 | 0.25700 0.81659 0.02514 | -4.23 |
| Mn3 | 0.44028 0.18317 0.97543 | 4.23 |
| Mn4 | 0.22329 0.48637 0.37958 | -4.21 |
| Mn5 | 0.79966 0.81452 0.42627 | 4.17 |
| Mn6 | 0.98502 0.18524 0.57430 | -4.17 |
| Sn1 | 0.93544 0.13517 0.18019 | 0.00 |
| Sn2 | 0.44919 0.15830 0.36599 | 0.00 |
| Sn3 | 0.29077 0.84146 0.63458 | 0.00 |
| Sn4 | 0.80015 0.86459 0.82038 | 0.00 |

The spins are collinear and not all parallel, with 0.0 μB in the cell: opposed moments (3 Mn up, 3 Mn down); started from the lowest order of the magnetic calculations.

The U is the same as in the magnetic calculations, where it is calculated by linear response. A U belongs to its program's projectors, so this one is our DFT code's alone.

The tensors are averaged over the crystal's symmetry without its spins, which this order may break slightly.

### Displaced cells and force constants

Each atom that symmetry doesn't relate to an earlier one was moved by 0.015 Å, in as many directions as its site's symmetry needs, and in both senses unless symmetry turns one into the other. That takes 90 cells, where there would be 180 without symmetry. Our DFT code returned these energies in eV (at zero smearing) and forces along x, y and z in eV/Å, with the shifts in Å:

```
at rest; energy -59608.139162
O1 -0.00021 -0.00015 -0.00037
O2 0.00013 0.00006 -0.00001
O3 -0.00004 0.00001 0.00046
O4 0.00025 0.00007 0.00018
O5 0.00015 0.00000 0.00000
O6 -0.00022 0.00015 0.00036
O7 0.00001 0.00000 0.00000
O8 -0.00004 -0.00002 -0.00046
O9 0.00025 -0.00008 -0.00018
O10 0.00014 -0.00005 0.00000
O11 0.00018 0.00038 0.00007
O12 0.00018 -0.00039 -0.00008
O13 -0.00062 0.00037 0.00025
O14 -0.00062 -0.00037 -0.00025
O15 -0.00028 0.00008 -0.00079
O16 -0.00001 0.00071 -0.00034
O17 -0.00001 -0.00071 0.00034
O18 -0.00028 -0.00008 0.00079
S1 0.00054 0.00150 -0.00012
S2 0.00055 -0.00150 0.00012
Mn1 0.00003 -0.00023 0.00030
Mn2 -0.00003 -0.00071 -0.00004
Mn3 -0.00002 0.00069 0.00005
Mn4 0.00002 0.00022 -0.00029
Mn5 0.00027 0.00006 0.00013
Mn6 0.00026 -0.00004 -0.00015
Sn1 0.00022 -0.00046 -0.00058
Sn2 -0.00050 0.00014 -0.00044
Sn3 -0.00050 -0.00013 0.00044
Sn4 0.00022 0.00047 0.00060

O1 moved by 0.01500 0.00000 0.00000; energy -59608.137608
O1 -0.20601 0.05151 -0.01781
O2 0.01716 0.01813 0.00111
O3 -0.00028 -0.00007 0.00045
O4 -0.00428 -0.00284 -0.00340
O5 0.00153 -0.01348 0.00713
O6 -0.00108 -0.00102 0.00000
O7 0.00020 0.00096 0.00167
O8 0.00003 -0.01236 -0.01730
O9 0.04361 0.00266 0.00199
O10 0.00103 0.00075 -0.00098
O11 -0.00097 -0.00028 0.00087
O12 0.00185 -0.00161 0.00182
O13 -0.00075 0.00006 0.00104
O14 -0.00021 -0.00033 0.00066
O15 0.03863 0.00198 0.00820
O16 0.00011 0.00054 0.00030
O17 -0.00129 -0.00278 0.00147
O18 -0.00020 0.00035 0.00062
S1 0.00019 0.00180 -0.00233
S2 0.00025 -0.00103 -0.00143
Mn1 0.01844 -0.01824 0.00366
Mn2 -0.00231 -0.00311 -0.00116
Mn3 -0.00234 0.00311 0.00058
Mn4 0.00076 -0.00450 -0.00513
Mn5 0.00724 0.00314 -0.00131
Mn6 0.00364 -0.00172 0.00223
Sn1 0.00184 -0.00073 -0.00114
Sn2 -0.00554 0.00435 -0.00186
Sn3 0.05716 -0.03711 0.00272
Sn4 0.03161 0.01184 0.01733

O1 moved by -0.01500 0.00000 0.00000; energy -59608.137587
O1 0.21123 -0.05665 0.01608
O2 -0.01680 -0.01767 -0.00110
O3 0.00019 0.00008 0.00044
O4 0.00479 0.00305 0.00381
O5 -0.00104 0.01361 -0.00721
O6 0.00064 0.00128 0.00070
O7 -0.00018 -0.00096 -0.00169
O8 0.00022 0.01237 0.01651
O9 -0.04340 -0.00301 -0.00294
O10 -0.00075 -0.00087 0.00099
O11 0.00134 0.00108 -0.00072
O12 -0.00148 0.00082 -0.00197
O13 -0.00052 0.00067 -0.00056
O14 -0.00100 -0.00043 -0.00117
O15 -0.03902 -0.00186 -0.00917
O16 -0.00017 0.00092 -0.00106
O17 0.00126 0.00136 -0.00078
O18 -0.00036 -0.00052 0.00095
S1 0.00088 0.00122 0.00208
S2 0.00092 -0.00200 0.00171
Mn1 -0.01703 0.01616 -0.00315
Mn2 0.00220 0.00166 0.00105
Mn3 0.00229 -0.00170 -0.00045
Mn4 -0.00082 0.00505 0.00463
Mn5 -0.00649 -0.00284 0.00119
Mn6 -0.00314 0.00165 -0.00252
Sn1 -0.00140 -0.00016 -0.00001
Sn2 0.00458 -0.00406 0.00097
Sn3 -0.06605 0.04197 -0.00176
Sn4 -0.03084 -0.01023 -0.01485

O1 moved by -0.00472 0.01424 -0.00001; energy -59608.137610
O1 0.11825 -0.17902 -0.03305
O2 0.01286 0.00726 0.00093
O3 0.00060 0.00145 0.00137
O4 0.00298 0.02534 0.01151
O5 -0.01022 0.02744 -0.01607
O6 0.00117 0.00601 0.00210
O7 0.00025 -0.00020 0.00241
O8 -0.01267 0.01752 0.02861
O9 -0.01376 -0.01452 0.00203
O10 0.00034 0.00357 -0.00052
O11 -0.00085 -0.00076 0.00062
O12 -0.00300 0.00295 -0.00437
O13 -0.00155 -0.00031 0.00003
O14 -0.00142 0.00238 -0.00190
O15 -0.01871 -0.01299 -0.00979
O16 -0.00018 -0.00141 -0.00339
O17 0.00254 0.00380 -0.00167
O18 -0.00051 0.00200 0.00422
S1 0.00012 -0.00108 0.00630
S2 0.00260 -0.00337 0.00069
Mn1 -0.01531 0.02275 -0.00180
Mn2 0.00186 0.00562 -0.00064
Mn3 0.00332 -0.00689 -0.00389
Mn4 -0.00463 -0.00141 -0.00812
Mn5 -0.00113 0.01381 -0.00247
Mn6 -0.00334 -0.01078 0.00030
Sn1 -0.00133 -0.00540 -0.00247
Sn2 0.00778 -0.01610 -0.00051
Sn3 -0.06515 0.06973 0.00699
Sn4 -0.00090 0.04262 0.02254

O1 moved by 0.00472 -0.01424 0.00001; energy -59608.137621
O1 -0.11563 0.17802 0.03159
O2 -0.01244 -0.00732 -0.00094
O3 -0.00068 -0.00145 -0.00049
O4 -0.00255 -0.02550 -0.01129
O5 0.01037 -0.02682 0.01567
O6 -0.00155 -0.00568 -0.00142
O7 -0.00024 0.00016 -0.00246
O8 0.01243 -0.01724 -0.02879
O9 0.01436 0.01445 -0.00242
O10 -0.00013 -0.00376 0.00051
O11 0.00121 0.00157 -0.00047
O12 0.00340 -0.00373 0.00424
O13 0.00030 0.00105 0.00047
O14 0.00019 -0.00314 0.00141
O15 0.01811 0.01322 0.00825
O16 0.00013 0.00291 0.00263
O17 -0.00256 -0.00520 0.00236
O18 -0.00006 -0.00216 -0.00268
S1 0.00096 0.00403 -0.00660
S2 -0.00146 0.00030 -0.00043
Mn1 0.01817 -0.02605 0.00229
Mn2 -0.00191 -0.00696 0.00061
Mn3 -0.00335 0.00827 0.00399
Mn4 0.00471 0.00177 0.00758
Mn5 0.00177 -0.01365 0.00252
Mn6 0.00382 0.01078 -0.00062
Sn1 0.00173 0.00451 0.00135
Sn2 -0.00873 0.01639 -0.00027
Sn3 0.05792 -0.06714 -0.00597
Sn4 0.00170 -0.04165 -0.02063

O1 moved by 0.00000 -0.00203 0.01486; energy -59608.138273
O1 -0.02599 -0.01852 -0.12211
O2 -0.00028 0.00078 -0.01612
O3 -0.00004 0.00098 0.00746
O4 -0.00022 0.00473 -0.00228
O5 0.00939 -0.01835 0.00110
O6 -0.00004 0.00109 0.00282
O7 0.00004 0.00280 0.00671
O8 -0.01605 0.02565 0.01134
O9 0.00452 0.00374 -0.00373
O10 -0.00042 -0.00426 0.00359
O11 -0.00421 0.00330 0.02320
O12 0.00005 -0.00141 -0.00326
O13 -0.00049 -0.00053 0.00531
O14 -0.00150 -0.00074 -0.00091
O15 0.01207 0.00138 -0.00176
O16 0.00632 -0.01338 0.02231
O17 0.00037 -0.00123 0.00286
O18 -0.00113 0.00091 0.00579
S1 0.00227 0.00425 0.00014
S2 -0.00097 0.00829 -0.02125
Mn1 0.00112 -0.00244 0.01494
Mn2 0.00153 -0.00032 -0.01068
Mn3 0.00232 -0.00386 -0.00606
Mn4 -0.00250 -0.00931 -0.00811
Mn5 0.00037 0.00097 0.00895
Mn6 0.00090 0.00049 0.00540
Sn1 -0.00036 -0.00142 -0.01206
Sn2 -0.00153 0.00309 -0.00921
Sn3 0.00202 -0.00304 0.04254
Sn4 0.01248 0.01634 0.05305

O1 moved by 0.00000 0.00203 -0.01486; energy -59608.138293
O1 0.02221 0.01429 0.11896
O2 0.00040 -0.00080 0.01607
O3 -0.00004 -0.00095 -0.00656
O4 0.00074 -0.00456 0.00274
O5 -0.00917 0.01852 -0.00101
O6 -0.00042 -0.00080 -0.00207
O7 -0.00005 -0.00284 -0.00678
O8 0.01569 -0.02531 -0.01228
O9 -0.00405 -0.00394 0.00353
O10 0.00071 0.00417 -0.00356
O11 0.00457 -0.00259 -0.02324
O12 0.00030 0.00063 0.00306
O13 -0.00067 0.00130 -0.00480
O14 0.00026 -0.00003 0.00038
O15 -0.01237 -0.00125 0.00009
O16 -0.00629 0.01469 -0.02264
O17 -0.00038 -0.00019 -0.00219
O18 0.00057 -0.00109 -0.00421
S1 -0.00116 -0.00123 -0.00033
S2 0.00190 -0.01122 0.02147
Mn1 -0.00130 0.00226 -0.01438
Mn2 -0.00156 -0.00115 0.01063
Mn3 -0.00237 0.00526 0.00617
Mn4 0.00266 0.00991 0.00752
Mn5 0.00102 0.00011 -0.01021
Mn6 -0.00040 -0.00055 -0.00572
Sn1 0.00081 0.00050 0.01088
Sn2 0.00052 -0.00280 0.00829
Sn3 -0.00237 0.00240 -0.04168
Sn4 -0.00975 -0.01272 -0.04813

O2 moved by 0.01500 0.00000 0.00000; energy -59608.137635
O1 0.01671 0.01861 0.00183
O2 -0.20497 0.05315 0.04032
O3 -0.00058 0.00035 -0.00016
O4 -0.00186 0.00137 0.00054
O5 0.03394 0.00444 -0.00461
O6 0.00069 -0.00038 0.00086
O7 -0.00163 0.00040 -0.00220
O8 0.03107 -0.00188 0.00310
O9 -0.00023 -0.01106 -0.00579
O10 -0.00350 0.00027 0.00036
O11 0.00065 0.00073 0.00007
O12 0.00218 -0.00479 -0.00291
O13 -0.00128 0.00031 0.00027
O14 -0.00314 -0.00080 -0.00139
O15 -0.00706 -0.01277 0.00943
O16 0.00016 0.00158 -0.00116
O17 0.00025 -0.00042 -0.00042
O18 -0.00033 -0.00045 0.00051
S1 0.00113 0.00367 0.00308
S2 0.00175 -0.00152 0.00021
Mn1 0.00442 0.00040 -0.00050
Mn2 -0.00066 -0.00179 -0.00129
Mn3 -0.00019 -0.00025 -0.00207
Mn4 -0.00313 0.00161 -0.00039
Mn5 0.00627 0.00045 -0.00337
Mn6 0.01556 -0.02783 0.00565
Sn1 -0.00125 -0.00043 0.00086
Sn2 0.00202 -0.00378 0.00363
Sn3 0.07282 -0.04519 -0.00978
Sn4 0.04020 0.02599 -0.03469

O2 moved by -0.01500 0.00000 0.00000; energy -59608.137666
O1 -0.01726 -0.01930 -0.00266
O2 0.19820 -0.04625 -0.04084
O3 0.00051 -0.00031 0.00106
O4 0.00231 -0.00124 -0.00017
O5 -0.03343 -0.00416 0.00404
O6 -0.00110 0.00071 -0.00014
O7 0.00168 -0.00040 0.00210
O8 -0.03103 0.00175 -0.00349
O9 0.00055 0.01078 0.00534
O10 0.00371 -0.00045 -0.00020
O11 -0.00029 0.00004 0.00008
O12 -0.00180 0.00406 0.00279
O13 0.00005 0.00044 0.00022
O14 0.00191 -0.00002 0.00082
O15 0.00624 0.01295 -0.01099
O16 -0.00016 -0.00015 0.00047
O17 -0.00023 -0.00096 0.00110
O18 -0.00025 0.00027 0.00105
S1 -0.00012 -0.00071 -0.00332
S2 -0.00066 -0.00149 0.00003
Mn1 -0.00440 -0.00089 0.00107
Mn2 0.00066 0.00043 0.00121
Mn3 0.00021 0.00158 0.00210
Mn4 0.00317 -0.00115 -0.00018
Mn5 -0.00584 -0.00038 0.00349
Mn6 -0.01492 0.02840 -0.00624
Sn1 0.00161 -0.00046 -0.00201
Sn2 -0.00292 0.00393 -0.00436
Sn3 -0.06608 0.03950 0.00972
Sn4 -0.04030 -0.02653 0.03790

O2 moved by -0.00472 0.01424 -0.00001; energy -59608.137085
O1 0.01138 0.00691 0.00148
O2 0.10909 -0.25562 0.07986
O3 -0.00027 -0.00190 -0.00164
O4 0.00708 0.01258 -0.00412
O5 -0.01264 -0.01272 -0.00223
O6 -0.00127 0.00422 -0.00333
O7 0.00093 -0.00692 -0.00250
O8 -0.01176 -0.00867 -0.00302
O9 -0.00588 0.01665 0.01220
O10 0.00094 -0.00363 -0.01473
O11 0.00016 0.00144 0.00092
O12 -0.00505 0.00940 0.00470
O13 -0.00017 0.00099 -0.00004
O14 -0.00267 0.01189 0.01155
O15 -0.00732 0.03251 -0.02550
O16 0.00084 0.00361 -0.00370
O17 -0.00107 -0.00162 0.00266
O18 -0.00034 0.00119 -0.00015
S1 0.00652 -0.00532 -0.00766
S2 0.00071 -0.00556 0.00120
Mn1 -0.00392 -0.01530 -0.00169
Mn2 0.00226 0.00370 0.00703
Mn3 -0.00248 0.00364 -0.00307
Mn4 0.00442 -0.00930 -0.00255
Mn5 -0.00157 0.01526 -0.00010
Mn6 -0.03109 0.06684 -0.02006
Sn1 0.00127 0.00015 0.00358
Sn2 -0.00547 -0.00026 0.00580
Sn3 -0.06824 0.07541 0.00124
Sn4 0.01565 0.06041 -0.03614

O2 moved by 0.00472 -0.01424 0.00001; energy -59608.137086
O1 -0.01193 -0.00702 -0.00219
O2 -0.11197 0.25438 -0.07783
O3 0.00019 0.00189 0.00253
O4 -0.00648 -0.01233 0.00441
O5 0.01284 0.01262 0.00220
O6 0.00082 -0.00395 0.00400
O7 -0.00090 0.00690 0.00227
O8 0.01176 0.00868 0.00215
O9 0.00647 -0.01721 -0.01291
O10 -0.00064 0.00335 0.01471
O11 0.00020 -0.00064 -0.00076
O12 0.00535 -0.01008 -0.00475
O13 -0.00108 -0.00024 0.00055
O14 0.00151 -0.01252 -0.01187
O15 0.00694 -0.03332 0.02477
O16 -0.00086 -0.00212 0.00298
O17 0.00103 0.00014 -0.00192
O18 -0.00023 -0.00139 0.00170
S1 -0.00543 0.00832 0.00731
S2 0.00043 0.00253 -0.00096
Mn1 0.00406 0.01477 0.00230
Mn2 -0.00233 -0.00521 -0.00713
Mn3 0.00246 -0.00215 0.00318
Mn4 -0.00443 0.00972 0.00200
Mn5 0.00210 -0.01517 0.00018
Mn6 0.02871 -0.06111 0.01702
Sn1 -0.00090 -0.00093 -0.00468
Sn2 0.00448 0.00065 -0.00660
Sn3 0.07402 -0.07894 -0.00117
Sn4 -0.01614 -0.05965 0.03851

O2 moved by 0.00000 -0.00203 0.01486; energy -59608.137670
O1 -0.00149 -0.00061 -0.01668
O2 0.03655 0.13170 -0.18354
O3 -0.00009 0.00091 0.00856
O4 -0.00254 -0.00710 0.00032
O5 -0.00285 -0.00111 0.00284
O6 0.00086 -0.00125 0.00435
O7 -0.00098 0.00279 0.03057
O8 0.00059 -0.00240 -0.00007
O9 -0.00634 0.01279 -0.00267
O10 -0.00010 -0.01465 0.03632
O11 -0.00105 0.00227 0.00763
O12 -0.00039 -0.00326 -0.00587
O13 -0.00127 -0.00007 0.00416
O14 -0.00227 0.00550 0.00043
O15 0.00791 -0.02753 0.00243
O16 0.00031 -0.00667 0.00686
O17 -0.00074 -0.00113 0.00237
O18 -0.00081 -0.00138 0.00766
S1 0.00475 0.00280 0.00238
S2 0.00061 0.00134 -0.00928
Mn1 0.00152 0.00337 0.00920
Mn2 -0.00304 0.00118 -0.00920
Mn3 -0.00318 -0.00543 -0.00710
Mn4 0.00199 0.00113 -0.00240
Mn5 -0.00295 -0.00748 0.00153
Mn6 0.01467 -0.03078 0.01936
Sn1 0.00076 -0.00065 -0.02280
Sn2 0.00433 0.00918 -0.01164
Sn3 -0.00280 -0.00944 0.03599
Sn4 -0.04196 -0.05402 0.08830

O2 moved by 0.00000 0.00203 -0.01486; energy -59608.137696
O1 0.00117 0.00043 0.01587
O2 -0.03049 -0.12745 0.17912
O3 -0.00001 -0.00089 -0.00763
O4 0.00304 0.00726 0.00008
O5 0.00318 0.00110 -0.00274
O6 -0.00132 0.00158 -0.00357
O7 0.00102 -0.00280 -0.02993
O8 -0.00082 0.00237 -0.00093
O9 0.00687 -0.01294 0.00241
O10 0.00036 0.01486 -0.03711
O11 0.00140 -0.00149 -0.00745
O12 0.00075 0.00246 0.00566
O13 0.00004 0.00079 -0.00366
O14 0.00105 -0.00619 -0.00099
O15 -0.00822 0.02718 -0.00410
O16 -0.00033 0.00812 -0.00758
O17 0.00073 -0.00024 -0.00171
O18 0.00027 0.00132 -0.00605
S1 -0.00368 0.00017 -0.00255
S2 0.00051 -0.00435 0.00951
Mn1 -0.00145 -0.00387 -0.00858
Mn2 0.00293 -0.00254 0.00914
Mn3 0.00307 0.00675 0.00722
Mn4 -0.00192 -0.00072 0.00177
Mn5 0.00316 0.00720 -0.00219
Mn6 -0.01471 0.03173 -0.01947
Sn1 -0.00020 -0.00040 0.02156
Sn2 -0.00543 -0.00894 0.01066
Sn3 0.00109 0.00958 -0.03496
Sn4 0.03795 0.04992 -0.08181

O3 moved by 0.01500 0.00000 0.00000; energy -59608.137275
O1 -0.00046 0.00046 -0.00029
O2 -0.00041 -0.00037 -0.00011
O3 -0.25349 -0.06487 0.01356
O4 0.00000 -0.00018 -0.00138
O5 -0.00176 0.00049 -0.00179
O6 -0.00049 0.01345 0.01828
O7 0.03308 -0.00294 -0.00294
O8 -0.00282 -0.00028 0.00030
O9 0.00059 0.00165 -0.00025
O10 0.03122 0.00201 -0.00014
O11 -0.00043 -0.00140 0.00004
O12 -0.00015 -0.00027 -0.00093
O13 0.00319 0.00265 0.00002
O14 0.00218 -0.00224 -0.00014
O15 0.00059 -0.00020 0.00040
O16 -0.00056 -0.00316 -0.00146
O17 0.00367 0.01127 -0.01025
O18 0.02321 -0.01936 -0.00421
S1 -0.00477 0.00094 0.00434
S2 -0.00188 0.00102 -0.00138
Mn1 0.00125 -0.00178 -0.00057
Mn2 0.00862 0.00938 0.00104
Mn3 0.00416 0.00097 -0.00516
Mn4 -0.00402 -0.00065 0.00319
Mn5 -0.00008 0.00085 -0.00030
Mn6 -0.00099 0.00226 -0.00122
Sn1 0.13124 0.05853 0.01045
Sn2 0.02916 -0.00999 -0.02369
Sn3 -0.00180 -0.00068 0.00035
Sn4 0.00195 0.00242 0.00425

O3 moved by -0.01500 0.00000 0.00000; energy -59608.137334
O1 0.00001 -0.00074 -0.00045
O2 0.00068 0.00048 0.00008
O3 0.24185 0.05759 -0.01460
O4 0.00051 0.00032 0.00173
O5 0.00208 -0.00041 0.00162
O6 -0.00031 -0.01309 -0.01738
O7 -0.03293 0.00280 0.00230
O8 0.00268 0.00028 -0.00110
O9 -0.00006 -0.00183 -0.00011
O10 -0.03088 -0.00220 0.00071
O11 0.00074 0.00218 0.00012
O12 0.00050 -0.00050 0.00074
O13 -0.00444 -0.00196 0.00047
O14 -0.00340 0.00149 -0.00036
O15 -0.00113 0.00032 -0.00200
O16 0.00047 0.00455 0.00077
O17 -0.00381 -0.01250 0.01082
O18 -0.02395 0.01957 0.00586
S1 0.00582 0.00202 -0.00456
S2 0.00301 -0.00400 0.00162
Mn1 -0.00118 0.00131 0.00117
Mn2 -0.00885 -0.01123 -0.00150
Mn3 -0.00440 0.00055 0.00506
Mn4 0.00409 0.00112 -0.00378
Mn5 0.00066 -0.00064 0.00050
Mn6 0.00155 -0.00238 0.00091
Sn1 -0.11820 -0.05294 -0.01057
Sn2 -0.03040 0.01086 0.02427
Sn3 0.00072 0.00036 0.00056
Sn4 -0.00142 -0.00140 -0.00289

O3 moved by -0.00472 0.01424 -0.00001; energy -59608.138212
O1 -0.00022 0.00110 0.00072
O2 0.00062 -0.00159 0.00063
O3 0.02119 -0.12670 -0.07235
O4 0.00054 0.00021 0.00257
O5 0.00044 -0.00456 -0.00653
O6 0.01163 0.00947 0.02114
O7 -0.00817 -0.01032 0.00135
O8 0.00109 -0.00589 0.00435
O9 -0.00031 0.00380 0.00030
O10 -0.00788 -0.00995 -0.00340
O11 -0.00007 0.00888 -0.00391
O12 -0.00094 0.00055 -0.00182
O13 0.00146 0.00440 -0.00035
O14 0.00037 0.00031 -0.00136
O15 0.00033 0.00142 0.00326
O16 -0.00904 0.01323 0.00610
O17 0.00954 0.01279 -0.01244
O18 -0.02834 0.01598 0.00610
S1 -0.00227 -0.00418 0.00629
S2 0.00367 -0.01150 0.00317
Mn1 0.00047 -0.00512 -0.00190
Mn2 0.00174 0.01293 0.00220
Mn3 -0.00023 0.01256 0.00386
Mn4 -0.00194 -0.01020 -0.00188
Mn5 0.00328 -0.00155 0.00531
Mn6 -0.00061 0.00610 -0.00178
Sn1 0.02228 0.03944 0.00781
Sn2 -0.01971 0.04665 0.04155
Sn3 -0.00148 -0.00150 -0.00164
Sn4 0.00256 0.00323 -0.00736

O3 moved by 0.00472 -0.01424 0.00001; energy -59608.138216
O1 -0.00022 -0.00138 -0.00146
O2 -0.00035 0.00172 -0.00065
O3 -0.01835 0.12669 0.07237
O4 -0.00001 -0.00010 -0.00221
O5 -0.00013 0.00465 0.00645
O6 -0.01187 -0.00917 -0.02014
O7 0.00823 0.01035 -0.00134
O8 -0.00117 0.00591 -0.00520
O9 0.00081 -0.00395 -0.00065
O10 0.00819 0.00987 0.00342
O11 0.00046 -0.00825 0.00409
O12 0.00129 -0.00134 0.00163
O13 -0.00267 -0.00365 0.00086
O14 -0.00158 -0.00107 0.00083
O15 -0.00088 -0.00124 -0.00483
O16 0.00912 -0.01200 -0.00697
O17 -0.00942 -0.01405 0.01298
O18 0.02703 -0.01570 -0.00440
S1 0.00337 0.00717 -0.00651
S2 -0.00264 0.00854 -0.00291
Mn1 -0.00041 0.00465 0.00251
Mn2 -0.00242 -0.01492 -0.00296
Mn3 -0.00018 -0.01062 -0.00436
Mn4 0.00201 0.01066 0.00124
Mn5 -0.00279 0.00164 -0.00513
Mn6 0.00113 -0.00615 0.00151
Sn1 -0.02267 -0.04100 -0.00912
Sn2 0.01783 -0.04602 -0.04018
Sn3 0.00045 0.00116 0.00252
Sn4 -0.00215 -0.00238 0.00860

O3 moved by 0.00000 -0.00203 0.01486; energy -59608.137892
O1 -0.00017 0.00059 0.00661
O2 -0.00053 -0.00205 0.00768
O3 0.02462 -0.05177 -0.17910
O4 -0.00022 0.00373 0.00341
O5 -0.00067 -0.01314 0.02852
O6 0.01503 0.02286 0.01175
O7 0.00064 0.00163 0.00354
O8 -0.00078 0.00602 0.03256
O9 -0.00058 0.00066 0.00261
O10 -0.00346 -0.00036 0.00067
O11 0.00344 -0.00261 -0.00703
O12 0.00267 0.00106 0.00766
O13 0.00027 0.00108 -0.00295
O14 -0.00029 -0.00097 0.00228
O15 0.00154 0.00113 0.00450
O16 -0.00594 0.01116 -0.00197
O17 -0.01092 -0.01697 0.00841
O18 -0.00088 0.00151 -0.01473
S1 0.00083 0.00176 -0.00951
S2 0.00024 -0.00441 0.01083
Mn1 -0.00054 -0.00217 -0.00566
Mn2 0.00455 0.00663 0.01369
Mn3 -0.00568 0.00508 0.00487
Mn4 -0.00365 -0.00490 0.00116
Mn5 -0.00198 0.00742 -0.00190
Mn6 -0.00214 -0.00060 -0.01031
Sn1 0.00311 0.00327 0.03617
Sn2 -0.02410 0.02326 0.07990
Sn3 0.00112 0.00591 -0.01887
Sn4 0.00449 -0.00484 -0.01480

O3 moved by 0.00000 0.00203 -0.01486; energy -59608.137899
O1 -0.00020 -0.00098 -0.00736
O2 0.00077 0.00218 -0.00769
O3 -0.01994 0.04880 0.17543
O4 0.00075 -0.00363 -0.00310
O5 0.00100 0.01292 -0.02791
O6 -0.01513 -0.02213 -0.01105
O7 -0.00067 -0.00164 -0.00341
O8 0.00068 -0.00617 -0.03412
O9 0.00108 -0.00085 -0.00299
O10 0.00355 0.00024 -0.00075
O11 -0.00309 0.00338 0.00714
O12 -0.00230 -0.00183 -0.00779
O13 -0.00150 -0.00032 0.00344
O14 -0.00094 0.00022 -0.00278
O15 -0.00212 -0.00099 -0.00603
O16 0.00592 -0.00977 0.00136
O17 0.01100 0.01569 -0.00764
O18 0.00044 -0.00174 0.01620
S1 0.00030 0.00127 0.00923
S2 0.00087 0.00138 -0.01060
Mn1 0.00058 0.00172 0.00625
Mn2 -0.00493 -0.00858 -0.01393
Mn3 0.00525 -0.00307 -0.00552
Mn4 0.00366 0.00537 -0.00168
Mn5 0.00248 -0.00727 0.00222
Mn6 0.00263 0.00047 0.01003
Sn1 -0.00386 -0.00467 -0.03741
Sn2 0.01992 -0.01976 -0.07517
Sn3 -0.00201 -0.00605 0.01974
Sn4 -0.00416 0.00582 0.01590

O4 moved by 0.01500 0.00000 0.00000; energy -59608.138077
O1 -0.00472 0.00123 -0.00067
O2 -0.00194 0.00651 -0.00195
O3 -0.00031 0.00020 -0.00001
O4 -0.14481 0.00584 0.01397
O5 0.00563 -0.00655 0.00087
O6 0.04336 0.00050 -0.00419
O7 0.00006 0.00020 0.00032
O8 0.00029 0.00046 0.00045
O9 0.00827 0.00108 -0.00243
O10 -0.00017 0.00659 0.00758
O11 -0.00141 -0.00084 0.00173
O12 0.01275 -0.00436 0.00339
O13 -0.00089 0.00053 0.00078
O14 0.00163 -0.00110 -0.00507
O15 0.00048 0.00270 0.00016
O16 0.00018 0.00023 0.00072
O17 0.00007 -0.00021 0.00025
O18 -0.00577 0.00172 0.00545
S1 -0.00365 0.00111 0.00044
S2 0.00095 -0.00182 -0.00162
Mn1 0.02947 0.01919 0.01205
Mn2 0.00014 -0.00048 -0.00064
Mn3 0.00087 0.00041 -0.00030
Mn4 0.01091 -0.00710 0.00477
Mn5 -0.00145 -0.00171 0.00120
Mn6 0.01184 0.00685 -0.00476
Sn1 -0.00270 0.00243 -0.00066
Sn2 0.03845 -0.03231 -0.03086
Sn3 0.00324 0.00087 -0.00157
Sn4 -0.00078 -0.00216 0.00060

O4 moved by -0.01500 0.00000 0.00000; energy -59608.138068
O1 0.00434 -0.00160 -0.00009
O2 0.00222 -0.00639 0.00193
O3 0.00019 -0.00021 0.00092
O4 0.14563 -0.00531 -0.01315
O5 -0.00535 0.00648 -0.00088
O6 -0.04365 -0.00031 0.00434
O7 -0.00004 -0.00018 -0.00028
O8 -0.00036 -0.00050 -0.00136
O9 -0.00777 -0.00114 0.00205
O10 0.00061 -0.00669 -0.00756
O11 0.00174 0.00159 -0.00156
O12 -0.01237 0.00360 -0.00330
O13 -0.00036 0.00022 -0.00028
O14 -0.00275 0.00031 0.00455
O15 -0.00105 -0.00254 -0.00174
O16 -0.00019 0.00119 -0.00140
O17 -0.00006 -0.00124 0.00048
O18 0.00535 -0.00182 -0.00355
S1 0.00462 0.00191 -0.00079
S2 0.00015 -0.00117 0.00184
Mn1 -0.02778 -0.01775 -0.01017
Mn2 -0.00020 -0.00094 0.00056
Mn3 -0.00087 0.00097 0.00034
Mn4 -0.01156 0.00839 -0.00606
Mn5 0.00200 0.00181 -0.00091
Mn6 -0.01324 -0.00847 0.00501
Sn1 0.00299 -0.00329 -0.00045
Sn2 -0.03920 0.03115 0.02850
Sn3 -0.00427 -0.00117 0.00243
Sn4 0.00122 0.00309 0.00059

O4 moved by -0.00472 0.01424 -0.00001; energy -59608.137931
O1 -0.00154 0.02401 0.00761
O2 0.00200 0.01090 -0.00450
O3 -0.00021 0.00005 0.00416
O4 0.05026 -0.15577 -0.06706
O5 -0.00732 0.01936 -0.00282
O6 -0.01651 -0.01349 0.00359
O7 -0.00053 0.00111 0.00249
O8 -0.00180 0.00428 0.00062
O9 -0.00338 0.01164 0.00031
O10 0.01048 0.01127 0.01168
O11 0.00426 0.00397 -0.00611
O12 0.00043 -0.00406 0.00034
O13 0.00071 0.00204 0.00001
O14 0.00041 -0.00305 -0.00071
O15 0.00044 0.00363 0.00171
O16 -0.00011 0.00154 -0.00087
O17 0.00010 -0.00241 0.00210
O18 0.00370 -0.01138 0.00143
S1 0.00019 0.00287 -0.00290
S2 -0.00339 0.00006 0.00464
Mn1 0.00761 0.01805 0.00508
Mn2 0.00019 -0.00360 -0.00203
Mn3 0.00040 0.00105 -0.00067
Mn4 -0.00809 0.02257 -0.00421
Mn5 0.00093 -0.01364 0.00278
Mn6 0.00536 0.01476 0.00104
Sn1 -0.00207 0.00496 -0.00955
Sn2 -0.04015 0.07799 0.05168
Sn3 0.00107 -0.02005 0.00338
Sn4 -0.00344 -0.00869 -0.00322

O4 moved by 0.00472 -0.01424 0.00001; energy -59608.137914
O1 0.00120 -0.02408 -0.00817
O2 -0.00179 -0.01078 0.00453
O3 0.00010 0.00003 -0.00320
O4 -0.05173 0.15881 0.07434
O5 0.00790 -0.01969 0.00285
O6 0.01622 0.01395 -0.00275
O7 0.00056 -0.00107 -0.00247
O8 0.00170 -0.00427 -0.00147
O9 0.00378 -0.01179 -0.00067
O10 -0.01049 -0.01155 -0.01191
O11 -0.00387 -0.00320 0.00616
O12 -0.00010 0.00328 -0.00058
O13 -0.00193 -0.00131 0.00046
O14 -0.00160 0.00229 0.00009
O15 -0.00101 -0.00351 -0.00327
O16 0.00010 -0.00012 0.00018
O17 -0.00009 0.00101 -0.00144
O18 -0.00426 0.01135 0.00040
S1 0.00085 0.00020 0.00274
S2 0.00446 -0.00301 -0.00433
Mn1 -0.00710 -0.01835 -0.00426
Mn2 -0.00025 0.00218 0.00195
Mn3 -0.00041 0.00027 0.00073
Mn4 0.00664 -0.02061 0.00213
Mn5 -0.00044 0.01377 -0.00249
Mn6 -0.00512 -0.01501 -0.00133
Sn1 0.00248 -0.00605 0.00838
Sn2 0.04238 -0.08217 -0.05834
Sn3 -0.00200 0.01983 -0.00259
Sn4 0.00383 0.00961 0.00433

O4 moved by 0.00000 -0.00203 0.01486; energy -59608.137955
O1 -0.00337 0.00706 -0.00256
O2 0.00030 -0.00610 0.00023
O3 -0.00154 0.00199 0.00352
O4 0.01254 -0.04615 -0.16832
O5 0.00067 -0.00067 -0.00648
O6 -0.00225 0.00520 -0.00303
O7 0.00065 0.00311 0.00599
O8 0.00027 -0.00018 0.00220
O9 0.00262 -0.00204 -0.00497
O10 0.00416 0.00926 -0.00297
O11 -0.00265 -0.00206 0.00475
O12 0.00471 -0.00023 0.01166
O13 -0.00161 0.00033 0.00144
O14 -0.00490 -0.00157 0.01692
O15 0.00013 0.00225 0.00144
O16 0.00114 -0.00121 0.00350
O17 -0.00311 -0.00814 0.01039
O18 0.00663 0.00755 0.04300
S1 0.00732 0.00187 -0.01597
S2 0.00188 0.00005 -0.00626
Mn1 0.00829 0.00372 0.01538
Mn2 -0.00020 -0.00210 -0.00359
Mn3 0.00227 0.00223 -0.01112
Mn4 0.00777 -0.00702 0.02220
Mn5 -0.00049 -0.00063 0.00547
Mn6 -0.00092 -0.00060 0.01569
Sn1 -0.00885 -0.00722 -0.01009
Sn2 -0.03139 0.04032 0.07441
Sn3 -0.00051 0.00095 0.00336
Sn4 0.00047 0.00001 -0.00620

O4 moved by 0.00000 0.00203 -0.01486; energy -59608.137934
O1 0.00297 -0.00738 0.00176
O2 -0.00005 0.00623 -0.00029
O3 0.00147 -0.00197 -0.00253
O4 -0.01286 0.04844 0.17228
O5 -0.00036 0.00073 0.00646
O6 0.00186 -0.00493 0.00390
O7 -0.00064 -0.00318 -0.00601
O8 -0.00034 0.00012 -0.00315
O9 -0.00212 0.00185 0.00461
O10 -0.00391 -0.00943 0.00308
O11 0.00300 0.00286 -0.00460
O12 -0.00435 -0.00056 -0.01186
O13 0.00038 0.00043 -0.00092
O14 0.00354 0.00080 -0.01713
O15 -0.00070 -0.00209 -0.00305
O16 -0.00116 0.00265 -0.00419
O17 0.00303 0.00672 -0.00969
O18 -0.00741 -0.00783 -0.04264
S1 -0.00611 0.00109 0.01577
S2 -0.00079 -0.00309 0.00648
Mn1 -0.00801 -0.00393 -0.01490
Mn2 0.00013 0.00068 0.00351
Mn3 -0.00237 -0.00078 0.01123
Mn4 -0.00873 0.00853 -0.02346
Mn5 0.00103 0.00074 -0.00523
Mn6 0.00127 0.00042 -0.01606
Sn1 0.00938 0.00641 0.00879
Sn2 0.03239 -0.04321 -0.07722
Sn3 -0.00050 -0.00124 -0.00241
Sn4 -0.00002 0.00093 0.00747

O5 moved by -0.00472 0.01424 -0.00001; energy -59608.137748
O1 -0.01332 0.02568 -0.01717
O2 -0.00630 -0.01047 -0.00160
O3 0.00101 -0.00443 -0.01242
O4 -0.00780 0.01968 0.00205
O5 0.04237 -0.18524 0.11612
O6 0.01242 0.01994 -0.01181
O7 0.00016 -0.00318 -0.00540
O8 0.00012 -0.00451 -0.01391
O9 0.00466 0.01544 0.00143
O10 -0.01463 -0.01219 -0.00362
O11 -0.00070 0.00589 0.00720
O12 0.00135 0.00359 0.00517
O13 -0.00191 -0.00020 0.00089
O14 0.00020 -0.00060 0.00035
O15 -0.00056 0.00121 -0.00518
O16 0.00040 0.00122 -0.00240
O17 -0.00038 0.00037 -0.00194
O18 -0.00052 0.00140 -0.00425
S1 -0.00148 -0.00009 -0.00146
S2 0.00332 -0.00262 -0.00201
Mn1 -0.00073 -0.01666 -0.00231
Mn2 0.00019 0.00217 0.00391
Mn3 -0.00038 0.00304 0.00393
Mn4 0.00090 -0.01590 -0.00155
Mn5 0.01099 0.00716 -0.00704
Mn6 -0.00415 0.00956 -0.00713
Sn1 -0.00453 0.00337 0.01215
Sn2 -0.04067 0.07655 -0.04220
Sn3 0.01345 0.05380 -0.02412
Sn4 0.00653 0.00602 0.01431

O5 moved by 0.00472 -0.01424 0.00001; energy -59608.137770
O1 0.01323 -0.02661 0.01691
O2 0.00671 0.01074 0.00151
O3 -0.00105 0.00429 0.01326
O4 0.00802 -0.01919 -0.00161
O5 -0.03752 0.18220 -0.11267
O6 -0.01250 -0.01926 0.01227
O7 -0.00015 0.00317 0.00538
O8 -0.00023 0.00464 0.01290
O9 -0.00426 -0.01563 -0.00182
O10 0.01471 0.01188 0.00371
O11 0.00108 -0.00516 -0.00716
O12 -0.00096 -0.00439 -0.00530
O13 0.00069 0.00096 -0.00040
O14 -0.00143 -0.00017 -0.00085
O15 0.00006 -0.00097 0.00359
O16 -0.00043 0.00025 0.00170
O17 0.00036 -0.00180 0.00262
O18 0.00000 -0.00163 0.00582
S1 0.00257 0.00309 0.00122
S2 -0.00226 -0.00041 0.00229
Mn1 0.00070 0.01616 0.00286
Mn2 -0.00027 -0.00363 -0.00397
Mn3 0.00032 -0.00160 -0.00381
Mn4 -0.00085 0.01633 0.00101
Mn5 -0.00988 -0.00765 0.00713
Mn6 0.00480 -0.00938 0.00679
Sn1 0.00496 -0.00415 -0.01328
Sn2 0.03598 -0.07075 0.03602
Sn3 -0.01627 -0.05604 0.02702
Sn4 -0.00611 -0.00530 -0.01313

O5 moved by 0.00000 -0.00203 0.01486; energy -59608.137682
O1 0.00881 -0.01776 0.00077
O2 -0.00478 -0.00202 0.00259
O3 -0.00177 -0.00658 0.02922
O4 0.00200 -0.00511 -0.00687
O5 0.00263 0.14540 -0.17929
O6 -0.00908 -0.01719 0.00159
O7 0.00002 0.00236 0.00885
O8 0.00172 -0.00676 0.02895
O9 -0.00150 -0.00523 -0.00729
O10 0.00496 -0.00220 0.00271
O11 -0.00177 0.00300 0.00378
O12 0.00213 0.00223 0.00356
O13 -0.00049 0.00085 0.00150
O14 -0.00075 0.00011 0.00098
O15 -0.00118 -0.00257 0.00307
O16 0.00117 -0.00328 0.00536
O17 -0.00116 -0.00465 0.00603
O18 0.00062 -0.00274 0.00471
S1 0.00069 0.00357 -0.00557
S2 0.00040 0.00059 -0.00538
Mn1 -0.00081 0.00568 0.00409
Mn2 -0.00065 -0.00226 -0.01046
Mn3 0.00064 -0.00095 -0.01037
Mn4 0.00086 0.00612 0.00346
Mn5 0.00080 -0.00741 0.01621
Mn6 -0.00020 -0.00748 0.01592
Sn1 0.00793 0.00598 -0.01628
Sn2 0.02711 -0.04219 0.05503
Sn3 -0.03073 -0.04650 0.05818
Sn4 -0.00761 0.00698 -0.01505

O7 moved by -0.00472 0.01424 -0.00001; energy -59608.137830
O1 0.00064 -0.00010 0.00234
O2 0.00103 -0.00683 0.00208
O3 -0.01318 -0.01198 0.00015
O4 0.00042 0.00139 0.00317
O5 0.00030 -0.00317 0.00182
O6 -0.00118 0.00034 0.00308
O7 0.05507 -0.16892 -0.12622
O8 -0.00765 -0.01049 -0.00011
O9 0.00005 0.00091 0.00316
O10 0.00028 -0.00672 0.00142
O11 0.00346 0.00285 -0.00482
O12 -0.00320 0.00223 -0.00582
O13 0.00563 0.01632 -0.00593
O14 -0.00286 0.01263 -0.00609
O15 -0.00714 0.01734 0.02525
O16 0.00585 0.01443 -0.00371
O17 -0.00981 0.02247 -0.00558
O18 0.00909 0.01315 0.02105
S1 0.00318 -0.01336 0.01114
S2 -0.00599 -0.01441 0.00679
Mn1 -0.00248 -0.00795 -0.00271
Mn2 -0.00976 0.02123 0.00111
Mn3 0.00538 0.01654 0.00249
Mn4 0.00222 -0.00719 -0.00313
Mn5 0.00004 0.00326 0.00086
Mn6 0.00037 0.00275 0.00059
Sn1 -0.04277 0.05244 0.06304
Sn2 -0.00346 0.00724 -0.00854
Sn3 0.00325 0.00870 -0.00753
Sn4 0.01323 0.03490 0.03063

O7 moved by 0.00472 -0.01424 0.00001; energy -59608.137829
O1 -0.00105 -0.00014 -0.00303
O2 -0.00077 0.00698 -0.00196
O3 0.01301 0.01193 0.00070
O4 0.00008 -0.00126 -0.00280
O5 -0.00001 0.00317 -0.00182
O6 0.00076 -0.00010 -0.00240
O7 -0.05532 0.16899 0.12226
O8 0.00766 0.01054 -0.00078
O9 0.00045 -0.00104 -0.00353
O10 0.00000 0.00657 -0.00143
O11 -0.00314 -0.00207 0.00501
O12 0.00354 -0.00303 0.00558
O13 -0.00695 -0.01588 0.00657
O14 0.00170 -0.01320 0.00545
O15 0.00671 -0.01753 -0.02737
O16 -0.00605 -0.01305 0.00300
O17 0.00940 -0.02330 0.00617
O18 -0.00941 -0.01312 -0.01918
S1 -0.00215 0.01629 -0.01124
S2 0.00720 0.01138 -0.00651
Mn1 0.00256 0.00747 0.00333
Mn2 0.01182 -0.02445 -0.00095
Mn3 -0.00498 -0.01493 -0.00236
Mn4 -0.00218 0.00765 0.00253
Mn5 0.00049 -0.00319 -0.00064
Mn6 0.00012 -0.00276 -0.00085
Sn1 0.04132 -0.05236 -0.06017
Sn2 0.00248 -0.00688 0.00768
Sn3 -0.00424 -0.00910 0.00837
Sn4 -0.01304 -0.03359 -0.02962

O7 moved by 0.00000 -0.00203 0.01486; energy -59608.137189
O1 0.00132 0.00294 0.00644
O2 -0.00202 -0.00212 0.02923
O3 -0.00229 0.00215 0.00394
O4 0.00053 0.00262 0.00610
O5 0.00016 -0.00516 0.00782
O6 -0.00175 0.00322 0.00711
O7 0.00400 -0.10593 -0.28000
O8 0.00212 0.00215 0.00315
O9 -0.00002 0.00243 0.00573
O10 0.00236 -0.00227 0.02990
O11 0.00034 0.00117 -0.00068
O12 0.00004 0.00041 -0.00077
O13 -0.00353 -0.00916 0.00036
O14 0.00233 -0.00984 -0.00009
O15 -0.00739 0.01833 0.01018
O16 -0.00228 0.00612 -0.01101
O17 0.00227 0.00463 -0.01033
O18 0.00700 0.01851 0.01175
S1 -0.00599 0.00042 0.00682
S2 0.00708 -0.00261 0.00715
Mn1 -0.00226 -0.00571 -0.00508
Mn2 0.00397 -0.00194 0.01829
Mn3 -0.00408 -0.00066 0.01850
Mn4 0.00230 -0.00526 -0.00565
Mn5 0.00076 0.00485 -0.01003
Mn6 -0.00019 0.00464 -0.01034
Sn1 -0.05040 0.04098 0.09980
Sn2 -0.00792 -0.00127 -0.01750
Sn3 0.00684 -0.00145 -0.01666
Sn4 0.04671 0.03780 0.09585

O11 moved by 0.01500 0.00000 0.00000; energy -59608.137382
O1 -0.00135 -0.00162 -0.00498
O2 0.00060 0.00019 -0.00124
O3 -0.00060 -0.00045 0.00368
O4 -0.00132 0.00382 -0.00215
O5 -0.00025 -0.00107 -0.00211
O6 0.00143 0.00294 0.00088
O7 0.00011 0.00353 0.00063
O8 -0.00036 0.00126 -0.00280
O9 0.01275 -0.00451 -0.00531
O10 0.00212 0.00475 0.00123
O11 -0.23871 -0.02109 0.17007
O12 -0.00086 -0.00091 -0.00249
O13 0.07766 0.01307 -0.04513
O14 -0.00196 -0.00203 -0.00200
O15 -0.00071 0.00090 -0.00593
O16 -0.01338 0.01422 -0.00145
O17 0.00055 -0.00272 0.00163
O18 -0.00386 0.00764 0.00564
S1 0.00289 0.00307 0.00077
S2 0.15109 -0.03199 -0.12861
Mn1 0.00058 -0.00036 0.00380
Mn2 -0.00921 -0.00557 -0.00265
Mn3 -0.00004 0.00263 -0.00169
Mn4 0.00564 0.00825 -0.00556
Mn5 0.02050 0.01575 0.01520
Mn6 0.00037 -0.00127 0.00160
Sn1 0.00061 -0.00470 -0.00504
Sn2 -0.00180 -0.00206 -0.00122
Sn3 -0.00151 0.00096 0.00756
Sn4 -0.00096 -0.00265 0.00765

O11 moved by -0.01500 0.00000 0.00000; energy -59608.137415
O1 0.00096 0.00133 0.00428
O2 -0.00035 -0.00007 0.00120
O3 0.00057 0.00049 -0.00277
O4 0.00183 -0.00370 0.00252
O5 0.00058 0.00108 0.00211
O6 -0.00190 -0.00269 -0.00014
O7 -0.00012 -0.00351 -0.00063
O8 0.00029 -0.00129 0.00188
O9 -0.01238 0.00438 0.00505
O10 -0.00187 -0.00489 -0.00123
O11 0.23149 0.02310 -0.15966
O12 0.00120 0.00010 0.00231
O13 -0.07601 -0.01189 0.04338
O14 0.00077 0.00126 0.00149
O15 0.00012 -0.00074 0.00433
O16 0.01340 -0.01302 0.00121
O17 -0.00060 0.00131 -0.00094
O18 0.00337 -0.00775 -0.00406
S1 -0.00181 0.00001 -0.00099
S2 -0.14519 0.02762 0.11873
Mn1 -0.00051 -0.00011 -0.00321
Mn2 0.00908 0.00396 0.00277
Mn3 0.00000 -0.00129 0.00177
Mn4 -0.00587 -0.00845 0.00554
Mn5 -0.01979 -0.01500 -0.01402
Mn6 0.00014 0.00120 -0.00189
Sn1 -0.00019 0.00383 0.00387
Sn2 0.00085 0.00232 0.00036
Sn3 0.00052 -0.00126 -0.00675
Sn4 0.00145 0.00367 -0.00651

O11 moved by -0.00472 0.01424 -0.00001; energy -59608.138210
O1 -0.00049 -0.00107 0.00374
O2 0.00031 0.00116 0.00233
O3 -0.00157 0.00826 -0.00236
O4 -0.00041 0.00211 -0.00101
O5 -0.00204 0.00512 0.00385
O6 0.00042 0.00224 -0.00036
O7 0.00023 0.00142 0.00089
O8 -0.00005 0.00056 0.00179
O9 0.00006 -0.00362 0.00093
O10 0.00372 0.00678 -0.00197
O11 0.05307 -0.11655 -0.07055
O12 0.00099 -0.00023 0.00251
O13 -0.00456 -0.02970 -0.01475
O14 0.00174 0.00070 0.00168
O15 0.00041 -0.00099 0.00098
O16 0.02185 -0.02244 -0.03720
O17 -0.00209 0.00196 0.00023
O18 0.00009 0.01474 0.00180
S1 -0.00038 0.00266 -0.00287
S2 -0.09012 0.12397 0.12179
Mn1 -0.00041 0.00285 -0.00113
Mn2 0.00709 -0.00132 0.00626
Mn3 0.00082 -0.00631 -0.00103
Mn4 0.01425 0.02711 -0.01276
Mn5 -0.00068 0.00294 0.00209
Mn6 -0.00035 -0.00299 -0.00193
Sn1 -0.00441 -0.00912 0.00298
Sn2 0.00196 -0.00890 0.00180
Sn3 0.00152 0.00047 -0.00457
Sn4 -0.00096 -0.00182 -0.00318

O11 moved by 0.00472 -0.01424 0.00001; energy -59608.138203
O1 0.00008 0.00076 -0.00439
O2 -0.00005 -0.00105 -0.00234
O3 0.00146 -0.00805 0.00321
O4 0.00090 -0.00194 0.00137
O5 0.00232 -0.00507 -0.00379
O6 -0.00085 -0.00191 0.00110
O7 -0.00022 -0.00147 -0.00093
O8 -0.00003 -0.00061 -0.00270
O9 0.00040 0.00343 -0.00128
O10 -0.00342 -0.00687 0.00199
O11 -0.05243 0.11692 0.07187
O12 -0.00061 -0.00054 -0.00265
O13 0.00289 0.03035 0.01561
O14 -0.00298 -0.00144 -0.00218
O15 -0.00098 0.00114 -0.00251
O16 -0.02207 0.02375 0.03654
O17 0.00207 -0.00334 0.00045
O18 -0.00072 -0.01526 -0.00032
S1 0.00144 0.00032 0.00262
S2 0.09223 -0.12588 -0.12391
Mn1 0.00046 -0.00332 0.00172
Mn2 -0.00705 0.00000 -0.00623
Mn3 -0.00086 0.00767 0.00115
Mn4 -0.01496 -0.02697 0.01282
Mn5 0.00128 -0.00292 -0.00166
Mn6 0.00085 0.00290 0.00162
Sn1 0.00483 0.00813 -0.00410
Sn2 -0.00295 0.00913 -0.00273
Sn3 -0.00248 -0.00072 0.00538
Sn4 0.00144 0.00287 0.00426

O11 moved by 0.00000 -0.00203 0.01486; energy -59608.136680
O1 0.00068 0.00092 0.02264
O2 0.00008 0.00079 0.00736
O3 0.00016 -0.00536 -0.00695
O4 0.00204 -0.00629 0.00433
O5 -0.00258 0.00585 0.00409
O6 -0.00224 -0.00414 -0.00327
O7 -0.00124 -0.00588 -0.00159
O8 0.00076 -0.00217 0.00678
O9 -0.00362 0.00220 0.01189
O10 0.00235 0.00272 -0.00501
O11 0.15843 -0.00100 -0.33090
O12 0.00250 0.00153 0.00738
O13 -0.03276 -0.01851 -0.01195
O14 0.00086 0.00253 0.00295
O15 -0.00306 -0.00194 0.01124
O16 -0.00853 -0.03786 0.07684
O17 -0.00299 0.00349 -0.00056
O18 0.00248 -0.00591 -0.01052
S1 -0.00123 -0.00285 -0.00590
S2 -0.11394 0.04750 0.23495
Mn1 -0.00169 0.00310 -0.01051
Mn2 -0.00379 0.01151 -0.00242
Mn3 -0.00089 -0.00392 0.00117
Mn4 -0.00729 -0.00799 0.01281
Mn5 0.00529 0.00359 0.01467
Mn6 0.00104 -0.00070 -0.00501
Sn1 0.00272 0.00292 0.01251
Sn2 -0.00135 0.00186 0.00814
Sn3 0.00131 -0.00343 -0.01841
Sn4 0.00651 0.01744 -0.02680

O11 moved by 0.00000 0.00203 -0.01486; energy -59608.136579
O1 -0.00109 -0.00118 -0.02328
O2 0.00017 -0.00065 -0.00741
O3 -0.00025 0.00531 0.00786
O4 -0.00154 0.00634 -0.00397
O5 0.00288 -0.00576 -0.00412
O6 0.00185 0.00445 0.00395
O7 0.00131 0.00593 0.00168
O8 -0.00093 0.00225 -0.00767
O9 0.00408 -0.00238 -0.01220
O10 -0.00209 -0.00288 0.00497
O11 -0.17453 0.00508 0.35178
O12 -0.00211 -0.00230 -0.00750
O13 0.03146 0.01917 0.01276
O14 -0.00209 -0.00327 -0.00343
O15 0.00261 0.00209 -0.01280
O16 0.00950 0.04022 -0.08091
O17 0.00299 -0.00493 0.00128
O18 -0.00305 0.00600 0.01209
S1 0.00228 0.00585 0.00561
S2 0.13070 -0.05459 -0.25429
Mn1 0.00170 -0.00350 0.01108
Mn2 0.00375 -0.01280 0.00209
Mn3 0.00087 0.00528 -0.00115
Mn4 0.00635 0.00732 -0.01261
Mn5 -0.00388 -0.00254 -0.01330
Mn6 -0.00052 0.00061 0.00474
Sn1 -0.00231 -0.00383 -0.01372
Sn2 0.00039 -0.00158 -0.00887
Sn3 -0.00223 0.00307 0.01927
Sn4 -0.00624 -0.01678 0.02806

O13 moved by 0.01500 0.00000 0.00000; energy -59608.135316
O1 -0.00033 -0.00116 -0.00043
O2 -0.00053 0.00032 -0.00064
O3 0.00381 0.00349 0.00183
O4 -0.00001 0.00136 -0.00065
O5 0.00093 -0.00111 -0.00002
O6 0.00017 0.00087 0.00135
O7 -0.00639 0.00444 -0.00230
O8 0.00275 -0.00195 -0.00106
O9 0.00237 -0.00186 0.00384
O10 -0.00242 0.00292 0.00206
O11 0.07567 0.02124 -0.02901
O12 -0.00119 -0.00244 -0.00186
O13 -0.50558 -0.19808 -0.07307
O14 0.00551 -0.00348 -0.00052
O15 -0.00387 0.00078 -0.00804
O16 0.04688 -0.02042 0.03330
O17 -0.00139 -0.00082 -0.00123
O18 0.00112 0.00648 0.00000
S1 -0.00112 0.00614 0.00099
S2 0.36904 0.16785 0.08978
Mn1 0.00255 -0.00007 0.00038
Mn2 0.00515 0.01624 -0.01003
Mn3 0.00045 -0.00407 -0.00074
Mn4 -0.01005 -0.00471 0.00289
Mn5 0.01112 0.00427 0.00180
Mn6 -0.00008 -0.00034 -0.00035
Sn1 -0.00127 -0.00233 -0.00204
Sn2 0.00047 -0.00346 -0.00195
Sn3 -0.00419 -0.00086 0.00083
Sn4 0.01045 0.01075 -0.00513

O13 moved by -0.01500 0.00000 0.00000; energy -59608.135133
O1 -0.00010 0.00087 -0.00033
O2 0.00079 -0.00020 0.00061
O3 -0.00382 -0.00338 -0.00090
O4 0.00052 -0.00125 0.00100
O5 -0.00061 0.00112 0.00002
O6 -0.00062 -0.00057 -0.00062
O7 0.00638 -0.00458 0.00238
O8 -0.00284 0.00196 0.00014
O9 -0.00201 0.00171 -0.00419
O10 0.00263 -0.00315 -0.00211
O11 -0.07800 -0.02174 0.02997
O12 0.00154 0.00163 0.00167
O13 0.54468 0.21871 0.08742
O14 -0.00671 0.00269 0.00002
O15 0.00324 -0.00065 0.00650
O16 -0.04792 0.02149 -0.03486
O17 0.00138 -0.00061 0.00193
O18 -0.00166 -0.00664 0.00155
S1 0.00217 -0.00307 -0.00125
S2 -0.40551 -0.19063 -0.10210
Mn1 -0.00250 -0.00040 0.00022
Mn2 -0.00384 -0.01615 0.00867
Mn3 -0.00047 0.00543 0.00082
Mn4 0.01009 0.00534 -0.00359
Mn5 -0.01072 -0.00410 -0.00127
Mn6 0.00058 0.00027 0.00007
Sn1 0.00163 0.00148 0.00089
Sn2 -0.00141 0.00370 0.00107
Sn3 0.00323 0.00059 0.00004
Sn4 -0.01012 -0.00987 0.00626

O13 moved by -0.00472 0.01424 -0.00001; energy -59608.138518
O1 -0.00047 -0.00061 -0.00134
O2 0.00027 0.00056 -0.00015
O3 0.00095 0.00368 0.00134
O4 0.00048 0.00141 0.00063
O5 0.00046 -0.00005 0.00041
O6 -0.00040 0.00270 0.00010
O7 -0.00279 0.01324 -0.00648
O8 0.00085 0.00069 -0.00083
O9 0.00024 -0.00241 -0.00299
O10 0.00132 0.01118 0.00668
O11 -0.01185 -0.03246 -0.01230
O12 0.00215 0.00080 0.00331
O13 -0.03450 -0.10261 0.00699
O14 0.00042 0.00374 0.00217
O15 -0.00094 -0.00124 -0.00586
O16 -0.03092 -0.03764 -0.01343
O17 -0.00063 0.00282 0.00053
O18 0.00098 0.00606 -0.00225
S1 -0.00422 0.00031 -0.00112
S2 0.06191 0.14450 0.03355
Mn1 -0.00011 0.00159 0.00000
Mn2 0.00950 0.00743 -0.00840
Mn3 -0.00077 -0.00758 -0.00025
Mn4 0.00048 -0.00076 0.00296
Mn5 0.00386 0.00353 -0.00569
Mn6 0.00105 -0.00219 -0.00262
Sn1 0.00284 -0.01241 -0.00105
Sn2 -0.00266 -0.00498 -0.00104
Sn3 -0.00113 0.00022 0.00186
Sn4 0.00362 0.00051 0.00525

O13 moved by 0.00472 -0.01424 0.00001; energy -59608.138507
O1 0.00004 0.00030 0.00061
O2 -0.00001 -0.00046 0.00013
O3 -0.00103 -0.00366 -0.00044
O4 0.00002 -0.00123 -0.00027
O5 -0.00015 0.00004 -0.00041
O6 -0.00005 -0.00240 0.00064
O7 0.00281 -0.01294 0.00629
O8 -0.00093 -0.00076 -0.00009
O9 0.00028 0.00225 0.00263
O10 -0.00100 -0.01107 -0.00651
O11 0.01269 0.03325 0.01238
O12 -0.00182 -0.00159 -0.00350
O13 0.03041 0.10126 -0.00671
O14 -0.00161 -0.00451 -0.00270
O15 0.00037 0.00137 0.00431
O16 0.03081 0.03894 0.01240
O17 0.00062 -0.00427 0.00009
O18 -0.00151 -0.00612 0.00382
S1 0.00534 0.00265 0.00090
S2 -0.05876 -0.14557 -0.03246
Mn1 0.00017 -0.00209 0.00059
Mn2 -0.00939 -0.00898 0.00829
Mn3 0.00071 0.00893 0.00033
Mn4 -0.00051 0.00112 -0.00350
Mn5 -0.00325 -0.00332 0.00591
Mn6 -0.00053 0.00210 0.00232
Sn1 -0.00238 0.01140 -0.00016
Sn2 0.00165 0.00521 0.00017
Sn3 0.00013 -0.00044 -0.00100
Sn4 -0.00310 0.00058 -0.00407

O13 moved by 0.00000 -0.00203 0.01486; energy -59608.138178
O1 0.00063 -0.00001 0.00484
O2 0.00016 -0.00030 0.00392
O3 -0.00057 -0.00137 -0.00303
O4 0.00076 -0.00023 0.00133
O5 0.00001 0.00072 0.00127
O6 -0.00112 -0.00169 -0.00049
O7 0.00143 -0.00829 0.00030
O8 -0.00039 -0.00114 0.00202
O9 0.00502 -0.00169 0.01696
O10 0.00119 0.01015 0.00128
O11 -0.04566 -0.02624 -0.01350
O12 0.00169 0.00098 0.00292
O13 -0.05239 0.00413 -0.13229
O14 -0.00072 0.00162 0.00140
O15 -0.00115 -0.00238 0.01354
O16 0.03403 0.00610 0.01069
O17 0.00118 -0.00018 -0.00134
O18 0.00170 0.00116 -0.00341
S1 -0.00408 -0.00141 0.00068
S2 0.08330 0.03738 0.10073
Mn1 0.00034 0.00060 -0.00446
Mn2 -0.02786 -0.02167 0.02527
Mn3 0.00093 0.00051 0.00072
Mn4 -0.00285 0.00651 -0.00306
Mn5 0.00672 -0.00620 -0.01315
Mn6 0.00055 -0.00049 -0.00310
Sn1 0.00032 -0.00031 0.00733
Sn2 -0.00198 -0.00097 0.00186
Sn3 -0.00069 -0.00150 -0.00955
Sn4 -0.00048 0.00621 -0.00969

O13 moved by 0.00000 0.00203 -0.01486; energy -59608.138179
O1 -0.00104 -0.00030 -0.00556
O2 0.00009 0.00046 -0.00392
O3 0.00051 0.00140 0.00392
O4 -0.00026 0.00038 -0.00097
O5 0.00030 -0.00070 -0.00128
O6 0.00068 0.00197 0.00121
O7 -0.00146 0.00839 -0.00030
O8 0.00033 0.00110 -0.00290
O9 -0.00432 0.00144 -0.01698
O10 -0.00089 -0.01013 -0.00130
O11 0.04538 0.02706 0.01335
O12 -0.00133 -0.00176 -0.00305
O13 0.04978 -0.00514 0.13120
O14 -0.00043 -0.00238 -0.00189
O15 0.00062 0.00262 -0.01532
O16 -0.03511 -0.00493 -0.01138
O17 -0.00122 -0.00122 0.00201
O18 -0.00224 -0.00123 0.00493
S1 0.00515 0.00443 -0.00094
S2 -0.08074 -0.03957 -0.09839
Mn1 -0.00025 -0.00102 0.00502
Mn2 0.02902 0.02124 -0.02558
Mn3 -0.00097 0.00079 -0.00065
Mn4 0.00280 -0.00607 0.00252
Mn5 -0.00610 0.00627 0.01342
Mn6 -0.00004 0.00039 0.00280
Sn1 0.00011 -0.00061 -0.00848
Sn2 0.00100 0.00122 -0.00271
Sn3 -0.00036 0.00116 0.01040
Sn4 0.00101 -0.00526 0.01079

O15 moved by 0.01500 0.00000 0.00000; energy -59608.137703
O1 0.03848 -0.00666 0.01072
O2 -0.00638 -0.00973 0.00685
O3 0.00083 0.00093 0.00243
O4 0.00102 0.00107 0.00074
O5 0.00106 -0.00002 -0.00091
O6 -0.00014 0.00036 0.00125
O7 -0.00358 -0.00857 -0.00846
O8 0.02369 0.02160 0.00320
O9 -0.00538 -0.00244 -0.00746
O10 0.00010 0.00002 0.00057
O11 -0.00024 0.00096 -0.00266
O12 -0.00345 0.00041 -0.00279
O13 -0.00411 -0.00147 -0.00090
O14 0.00075 -0.00213 -0.00248
O15 -0.19303 0.05762 0.01569
O16 0.01696 0.00531 -0.01364
O17 -0.00049 -0.00422 0.00219
O18 -0.00069 -0.00082 0.00066
S1 0.00125 0.00461 0.00529
S2 0.00690 -0.00625 0.00784
Mn1 0.00914 -0.00032 -0.00107
Mn2 0.00774 0.00152 -0.00027
Mn3 0.00400 -0.00176 -0.00297
Mn4 -0.00243 0.00043 -0.00026
Mn5 0.00200 -0.00001 -0.00124
Mn6 -0.00144 0.00093 0.00050
Sn1 -0.00415 0.00157 -0.00039
Sn2 0.00111 -0.00122 -0.00194
Sn3 0.01751 0.00928 -0.00158
Sn4 0.09299 -0.06103 -0.00890

O15 moved by -0.01500 0.00000 0.00000; energy -59608.137677
O1 -0.03916 0.00640 -0.01216
O2 0.00692 0.00967 -0.00678
O3 -0.00090 -0.00091 -0.00151
O4 -0.00051 -0.00096 -0.00039
O5 -0.00077 0.00004 0.00091
O6 -0.00030 -0.00006 -0.00052
O7 0.00382 0.00848 0.00840
O8 -0.02347 -0.02111 -0.00397
O9 0.00574 0.00227 0.00736
O10 0.00017 -0.00012 -0.00054
O11 0.00059 -0.00022 0.00289
O12 0.00378 -0.00113 0.00259
O13 0.00300 0.00227 0.00139
O14 -0.00203 0.00141 0.00198
O15 0.19951 -0.06569 -0.01739
O16 -0.01719 -0.00413 0.01351
O17 0.00050 0.00280 -0.00149
O18 0.00010 0.00064 0.00090
S1 -0.00018 -0.00157 -0.00550
S2 -0.00601 0.00337 -0.00781
Mn1 -0.00936 -0.00032 0.00147
Mn2 -0.00757 -0.00281 0.00064
Mn3 -0.00400 0.00314 0.00304
Mn4 0.00253 0.00003 -0.00030
Mn5 -0.00155 0.00008 0.00151
Mn6 0.00193 -0.00097 -0.00081
Sn1 0.00455 -0.00247 -0.00076
Sn2 -0.00209 0.00150 0.00108
Sn3 -0.01747 -0.00836 0.00103
Sn4 -0.10057 0.06873 0.01123

O15 moved by -0.00472 0.01424 -0.00001; energy -59608.137398
O1 -0.01060 -0.01065 -0.00445
O2 -0.01011 0.03247 -0.02483
O3 -0.00058 0.00094 0.00101
O4 0.00251 0.00417 0.00267
O5 0.00050 0.00129 -0.00209
O6 -0.00067 0.00231 0.00134
O7 -0.00534 0.01812 0.02263
O8 0.01107 0.00288 0.00130
O9 0.00031 -0.01010 0.00813
O10 0.00050 0.00110 -0.00132
O11 0.00109 -0.00060 -0.00111
O12 -0.00598 0.01656 -0.00256
O13 0.00121 -0.00008 -0.00196
O14 -0.00725 0.00831 0.00268
O15 0.12429 -0.20826 0.00774
O16 -0.00083 -0.00579 0.00154
O17 0.00407 0.01298 -0.00646
O18 0.00054 0.00387 0.00262
S1 0.00198 -0.00759 0.00311
S2 -0.00395 -0.00074 0.00178
Mn1 -0.00691 0.00336 -0.00702
Mn2 -0.00033 0.01273 0.00452
Mn3 -0.00280 -0.00728 0.00049
Mn4 0.00118 -0.00075 -0.00145
Mn5 0.00044 0.00563 0.00465
Mn6 0.00424 -0.01115 -0.00133
Sn1 0.00699 -0.00939 -0.00518
Sn2 -0.00188 -0.00479 -0.00145
Sn3 0.00323 0.04232 -0.01493
Sn4 -0.10690 0.10813 0.00992

O15 moved by 0.00472 -0.01424 0.00001; energy -59608.137433
O1 0.01018 0.01024 0.00364
O2 0.01014 -0.03138 0.02399
O3 0.00046 -0.00098 -0.00011
O4 -0.00198 -0.00397 -0.00232
O5 -0.00021 -0.00134 0.00208
O6 0.00022 -0.00199 -0.00062
O7 0.00531 -0.01781 -0.02212
O8 -0.01104 -0.00313 -0.00225
O9 0.00016 0.01003 -0.00823
O10 -0.00021 -0.00122 0.00131
O11 -0.00073 0.00138 0.00125
O12 0.00635 -0.01778 0.00238
O13 -0.00239 0.00089 0.00244
O14 0.00608 -0.00912 -0.00324
O15 -0.11617 0.20275 -0.00925
O16 0.00081 0.00721 -0.00221
O17 -0.00417 -0.01455 0.00722
O18 -0.00108 -0.00399 -0.00101
S1 -0.00081 0.01053 -0.00328
S2 0.00502 -0.00235 -0.00153
Mn1 0.00675 -0.00418 0.00737
Mn2 0.00022 -0.01417 -0.00466
Mn3 0.00272 0.00872 -0.00040
Mn4 -0.00110 0.00111 0.00086
Mn5 0.00009 -0.00539 -0.00437
Mn6 -0.00370 0.01102 0.00111
Sn1 -0.00651 0.00849 0.00396
Sn2 0.00085 0.00507 0.00059
Sn3 -0.00364 -0.04216 0.01504
Sn4 0.09840 -0.10195 -0.00765

O15 moved by 0.00000 -0.00203 0.01486; energy -59608.137936
O1 0.00818 -0.00494 -0.00203
O2 0.01190 -0.02678 0.00337
O3 0.00119 0.00445 0.00618
O4 0.00085 0.00237 0.00246
O5 -0.00096 -0.00511 0.00358
O6 0.00000 0.00337 0.00568
O7 -0.00888 0.02217 0.01144
O8 0.00224 0.00237 -0.01585
O9 -0.00390 0.00345 0.04148
O10 0.00036 -0.00126 0.00689
O11 -0.00504 0.00066 0.01242
O12 -0.00361 -0.00016 -0.01057
O13 -0.00799 -0.00722 0.01413
O14 0.00105 -0.00498 -0.00523
O15 0.00588 0.03950 -0.15837
O16 -0.00547 -0.00563 0.00950
O17 -0.00218 -0.00252 -0.00091
O18 -0.00026 0.00124 0.00625
S1 0.00552 0.00595 0.01135
S2 0.00716 0.00786 -0.01403
Mn1 -0.00092 -0.00707 0.01420
Mn2 0.00181 -0.00323 0.01504
Mn3 -0.00225 -0.00062 0.00212
Mn4 0.00655 -0.00470 -0.00875
Mn5 -0.00439 0.00396 -0.01094
Mn6 -0.00125 0.00402 -0.00081
Sn1 0.00261 -0.00474 -0.01340
Sn2 -0.00105 0.00009 -0.01075
Sn3 -0.01110 -0.01397 0.04915
Sn4 0.00400 -0.00854 0.03639

O15 moved by 0.00000 0.00203 -0.01486; energy -59608.137949
O1 -0.00851 0.00462 0.00148
O2 -0.01182 0.02721 -0.00326
O3 -0.00126 -0.00442 -0.00527
O4 -0.00032 -0.00221 -0.00207
O5 0.00125 0.00508 -0.00354
O6 -0.00045 -0.00310 -0.00494
O7 0.00880 -0.02194 -0.01148
O8 -0.00247 -0.00248 0.01487
O9 0.00455 -0.00375 -0.04304
O10 -0.00008 0.00117 -0.00685
O11 0.00534 0.00012 -0.01224
O12 0.00391 -0.00056 0.01036
O13 0.00661 0.00783 -0.01336
O14 -0.00227 0.00420 0.00469
O15 -0.01024 -0.04189 0.15873
O16 0.00529 0.00711 -0.01021
O17 0.00215 0.00112 0.00156
O18 -0.00030 -0.00142 -0.00468
S1 -0.00436 -0.00294 -0.01151
S2 -0.00586 -0.01083 0.01431
Mn1 0.00067 0.00611 -0.01416
Mn2 -0.00085 0.00245 -0.01312
Mn3 0.00219 0.00203 -0.00198
Mn4 -0.00658 0.00522 0.00814
Mn5 0.00499 -0.00390 0.01112
Mn6 0.00176 -0.00407 0.00049
Sn1 -0.00220 0.00384 0.01227
Sn2 0.00007 0.00020 0.00983
Sn3 0.01263 0.01646 -0.05105
Sn4 -0.00261 0.00874 -0.03511

O16 moved by 0.01500 0.00000 0.00000; energy -59608.137597
O1 -0.00005 -0.00027 0.00597
O2 0.00028 0.00102 0.00044
O3 -0.00052 -0.00972 -0.00685
O4 0.00044 0.00003 0.00133
O5 0.00009 0.00042 0.00123
O6 -0.00149 -0.00211 -0.00033
O7 0.00583 0.00825 -0.00117
O8 0.00371 -0.01113 0.00904
O9 0.00032 -0.00021 0.00290
O10 0.00038 0.00098 0.00088
O11 -0.01312 0.01913 -0.00650
O12 0.00075 0.00159 0.00319
O13 0.04734 -0.01689 0.03372
O14 -0.00198 0.00073 -0.00131
O15 0.01682 0.00491 -0.00571
O16 -0.20838 0.06646 -0.05469
O17 0.00138 0.00260 -0.00268
O18 -0.00076 -0.00422 0.00239
S1 0.00381 -0.00236 0.00138
S2 0.10025 -0.06883 0.04939
Mn1 0.00122 0.00041 -0.00086
Mn2 0.02023 -0.01549 -0.00356
Mn3 -0.00287 0.00466 0.00269
Mn4 -0.00072 0.00275 -0.00329
Mn5 0.00236 -0.00175 -0.00501
Mn6 0.00095 -0.00008 -0.00141
Sn1 0.00637 0.00019 0.00021
Sn2 -0.00351 0.00218 0.00086
Sn3 -0.00521 -0.00445 -0.00422
Sn4 0.02614 0.02118 -0.01804

O16 moved by -0.01500 0.00000 0.00000; energy -59608.137587
O1 -0.00033 -0.00004 -0.00673
O2 -0.00003 -0.00088 -0.00046
O3 0.00051 0.00977 0.00778
O4 0.00007 0.00012 -0.00099
O5 0.00022 -0.00041 -0.00125
O6 0.00105 0.00242 0.00105
O7 -0.00580 -0.00814 0.00118
O8 -0.00377 0.01130 -0.01002
O9 0.00019 0.00003 -0.00327
O10 -0.00010 -0.00107 -0.00089
O11 0.01366 -0.01824 0.00657
O12 -0.00040 -0.00242 -0.00341
O13 -0.04746 0.01669 -0.03149
O14 0.00079 -0.00151 0.00081
O15 -0.01733 -0.00466 0.00385
O16 0.21023 -0.06405 0.04919
O17 -0.00144 -0.00407 0.00342
O18 0.00023 0.00413 -0.00083
S1 -0.00277 0.00545 -0.00165
S2 -0.09844 0.06310 -0.04582
Mn1 -0.00114 -0.00087 0.00147
Mn2 -0.02387 0.01577 0.00417
Mn3 0.00283 -0.00333 -0.00264
Mn4 0.00069 -0.00231 0.00274
Mn5 -0.00178 0.00188 0.00528
Mn6 -0.00044 -0.00001 0.00114
Sn1 -0.00595 -0.00109 -0.00138
Sn2 0.00254 -0.00193 -0.00170
Sn3 0.00422 0.00415 0.00516
Sn4 -0.02612 -0.01979 0.01872

O16 moved by -0.00472 0.01424 -0.00001; energy -59608.137293
O1 -0.00044 -0.00241 -0.01612
O2 0.00088 0.00286 -0.00679
O3 -0.00359 0.01460 0.01444
O4 -0.00027 0.00078 -0.00193
O5 0.00108 0.00066 -0.00408
O6 0.00215 0.00472 0.00063
O7 0.01213 0.01580 0.00805
O8 -0.01274 0.02098 -0.01697
O9 -0.00026 -0.00160 -0.00846
O10 -0.00020 -0.00117 -0.00079
O11 0.01720 -0.02395 -0.03790
O12 0.00191 0.00103 0.00321
O13 -0.03537 -0.03888 -0.01086
O14 -0.00008 0.00280 0.00106
O15 -0.00126 -0.00654 -0.00600
O16 0.12459 -0.22007 0.15380
O17 -0.00357 0.00555 0.00242
O18 0.00317 0.01391 0.00028
S1 0.00202 0.00237 -0.00466
S2 -0.09195 0.22016 -0.09206
Mn1 -0.00053 0.00402 0.00311
Mn2 -0.01011 0.01753 -0.00916
Mn3 0.00027 -0.01715 -0.00667
Mn4 -0.00403 -0.00686 0.00897
Mn5 0.00143 0.00674 0.01375
Mn6 0.00009 -0.00335 0.00123
Sn1 -0.00357 -0.01417 -0.01085
Sn2 0.00395 -0.00622 -0.00261
Sn3 0.00434 0.00299 0.01864
Sn4 -0.00724 0.00484 0.00630

O16 moved by 0.00472 -0.01424 0.00001; energy -59608.137224
O1 0.00001 0.00198 0.01540
O2 -0.00066 -0.00280 0.00682
O3 0.00341 -0.01434 -0.01334
O4 0.00077 -0.00061 0.00232
O5 -0.00078 -0.00066 0.00409
O6 -0.00258 -0.00440 0.00015
O7 -0.01182 -0.01569 -0.00801
O8 0.01220 -0.02040 0.01563
O9 0.00077 0.00143 0.00815
O10 0.00047 0.00106 0.00084
O11 -0.01708 0.02544 0.03806
O12 -0.00155 -0.00175 -0.00333
O13 0.03427 0.04032 0.01135
O14 -0.00115 -0.00352 -0.00157
O15 0.00049 0.00651 0.00460
O16 -0.13111 0.22970 -0.16743
O17 0.00365 -0.00686 -0.00184
O18 -0.00381 -0.01405 0.00131
S1 -0.00100 0.00044 0.00445
S2 0.10152 -0.23533 0.10617
Mn1 0.00059 -0.00453 -0.00262
Mn2 0.00819 -0.01833 0.00943
Mn3 -0.00029 0.01853 0.00682
Mn4 0.00407 0.00729 -0.00958
Mn5 -0.00091 -0.00660 -0.01353
Mn6 0.00042 0.00325 -0.00156
Sn1 0.00396 0.01318 0.00968
Sn2 -0.00491 0.00648 0.00167
Sn3 -0.00527 -0.00309 -0.01780
Sn4 0.00816 -0.00266 -0.00634

O16 moved by 0.00000 -0.00203 0.01486; energy -59608.136956
O1 0.00046 -0.00269 0.02342
O2 -0.00081 -0.00412 0.00766
O3 -0.00063 0.00478 -0.00204
O4 0.00137 -0.00025 0.00424
O5 -0.00035 -0.00233 0.00588
O6 -0.00162 -0.00215 0.00262
O7 -0.00595 -0.00749 -0.01232
O8 0.01183 -0.01892 0.00718
O9 0.00042 0.00196 0.01113
O10 0.00093 0.00222 0.00239
O11 -0.00291 -0.03675 0.08097
O12 -0.00134 -0.00036 -0.00152
O13 0.03625 0.00424 0.01116
O14 0.00093 -0.00117 -0.00209
O15 -0.01420 -0.00172 0.00969
O16 -0.06569 0.18555 -0.27315
O17 0.00346 -0.00051 -0.00456
O18 -0.00256 -0.00840 -0.00138
S1 -0.00226 -0.00065 0.00529
S2 0.06169 -0.11873 0.14150
Mn1 0.00193 -0.00588 -0.00821
Mn2 -0.01592 -0.00695 0.02264
Mn3 -0.00039 0.00987 0.00812
Mn4 0.00633 0.00981 -0.01196
Mn5 -0.00218 -0.00661 -0.01863
Mn6 0.00034 0.00238 -0.00398
Sn1 -0.00098 0.00215 0.00770
Sn2 -0.00195 0.00274 -0.00470
Sn3 -0.00478 0.00383 -0.01998
Sn4 -0.00140 -0.00387 0.01291

O16 moved by 0.00000 0.00203 -0.01486; energy -59608.137030
O1 -0.00094 0.00247 -0.02466
O2 0.00104 0.00426 -0.00765
O3 0.00054 -0.00486 0.00283
O4 -0.00087 0.00034 -0.00390
O5 0.00065 0.00240 -0.00594
O6 0.00117 0.00242 -0.00195
O7 0.00594 0.00739 0.01252
O8 -0.01226 0.01940 -0.00810
O9 0.00006 -0.00212 -0.01153
O10 -0.00064 -0.00230 -0.00243
O11 0.00344 0.03559 -0.07757
O12 0.00175 -0.00039 0.00147
O13 -0.03694 -0.00398 -0.01053
O14 -0.00217 0.00041 0.00162
O15 0.01397 0.00183 -0.01128
O16 0.05504 -0.17339 0.26167
O17 -0.00349 -0.00087 0.00527
O18 0.00204 0.00828 0.00287
S1 0.00339 0.00364 -0.00561
S2 -0.05229 0.10457 -0.13090
Mn1 -0.00195 0.00553 0.00884
Mn2 0.01616 0.00549 -0.02317
Mn3 0.00038 -0.00854 -0.00811
Mn4 -0.00622 -0.00922 0.01144
Mn5 0.00262 0.00660 0.01896
Mn6 0.00019 -0.00248 0.00370
Sn1 0.00144 -0.00303 -0.00879
Sn2 0.00095 -0.00247 0.00397
Sn3 0.00388 -0.00421 0.02092
Sn4 0.00313 0.00724 -0.01399

S1 moved by 0.01500 0.00000 0.00000; energy -59608.133984
O1 -0.00055 -0.00070 0.00131
O2 0.00077 0.00657 0.00516
O3 -0.00542 -0.00480 0.00008
O4 -0.00390 -0.00163 0.00674
O5 -0.00107 -0.00256 -0.00019
O6 -0.00056 -0.00188 0.00156
O7 0.00633 0.00483 -0.00597
O8 -0.00249 -0.00254 -0.00048
O9 0.00065 0.00394 -0.00099
O10 0.00135 -0.00061 -0.00012
O11 0.00255 0.00019 -0.00176
O12 0.14614 0.04570 0.12427
O13 -0.00227 -0.00522 -0.00516
O14 0.40560 -0.20317 -0.11622
O15 0.00050 0.00178 0.00444
O16 0.00330 0.00344 -0.00282
O17 0.09906 0.06625 -0.04581
O18 0.00621 0.00254 -0.00547
S1 -0.69663 0.08926 0.03449
S2 0.00295 0.00102 0.00612
Mn1 0.02096 -0.01210 0.00964
Mn2 0.00062 0.00161 0.00040
Mn3 0.05827 -0.01394 0.01379
Mn4 -0.00445 -0.00128 -0.00020
Mn5 0.00028 0.00013 -0.00008
Mn6 -0.02468 0.00584 -0.00927
Sn1 -0.01963 0.02112 -0.01074
Sn2 0.00660 0.00011 -0.00143
Sn3 0.00122 -0.00225 -0.00123
Sn4 -0.00169 -0.00167 -0.00007

S1 moved by -0.01500 0.00000 0.00000; energy -59608.134133
O1 0.00014 0.00039 -0.00201
O2 -0.00049 -0.00644 -0.00513
O3 0.00518 0.00465 0.00084
O4 0.00438 0.00180 -0.00634
O5 0.00137 0.00252 0.00020
O6 0.00011 0.00216 -0.00079
O7 -0.00619 -0.00491 0.00588
O8 0.00239 0.00250 -0.00043
O9 -0.00015 -0.00406 0.00062
O10 -0.00107 0.00049 0.00013
O11 -0.00216 0.00055 0.00183
O12 -0.15014 -0.04858 -0.13523
O13 0.00103 0.00596 0.00568
O14 -0.36900 0.18113 0.10226
O15 -0.00093 -0.00164 -0.00600
O16 -0.00327 -0.00191 0.00215
O17 -0.09964 -0.07149 0.05021
O18 -0.00670 -0.00261 0.00696
S1 0.66457 -0.05910 -0.01427
S2 -0.00180 -0.00397 -0.00580
Mn1 -0.02082 0.01158 -0.00921
Mn2 -0.00070 -0.00283 -0.00041
Mn3 -0.05805 0.01480 -0.01340
Mn4 0.00443 0.00167 -0.00037
Mn5 0.00026 0.00002 0.00034
Mn6 0.02502 -0.00580 0.00903
Sn1 0.01978 -0.02175 0.00936
Sn2 -0.00748 0.00016 0.00053
Sn3 -0.00221 0.00200 0.00206
Sn4 0.00214 0.00270 0.00128

S1 moved by -0.00472 0.01424 -0.00001; energy -59608.134313
O1 0.00019 -0.00242 0.00144
O2 0.00203 -0.00813 -0.00112
O3 0.00106 -0.00446 0.00000
O4 0.00115 0.00183 -0.00136
O5 0.00126 -0.00060 0.00187
O6 -0.00058 -0.00091 0.00912
O7 0.00099 -0.01539 -0.00119
O8 -0.00167 -0.00849 -0.00448
O9 0.00043 0.00013 0.00182
O10 -0.00024 -0.00395 0.00221
O11 0.00093 0.00211 -0.00332
O12 -0.01776 0.10034 0.02408
O13 0.00431 0.00249 -0.00080
O14 -0.28021 0.25645 0.09405
O15 0.00246 -0.00858 0.00073
O16 -0.00477 -0.00031 -0.00170
O17 0.02918 0.18170 -0.06078
O18 0.00229 -0.00164 0.01159
S1 0.27442 -0.58781 -0.05530
S2 -0.00266 -0.00928 0.00774
Mn1 -0.01311 -0.00174 -0.01160
Mn2 -0.00040 0.02130 0.00633
Mn3 -0.01016 0.02368 -0.00391
Mn4 0.00095 -0.00674 -0.00227
Mn5 0.00076 0.00342 0.00136
Mn6 0.01184 0.00111 0.01376
Sn1 0.00159 0.02589 -0.02306
Sn2 -0.00301 0.00696 -0.00721
Sn3 0.00143 0.01041 -0.00233
Sn4 -0.00268 0.02263 0.00432

S1 moved by 0.00472 -0.01424 0.00001; energy -59608.134172
O1 -0.00058 0.00216 -0.00209
O2 -0.00174 0.00820 0.00128
O3 -0.00124 0.00427 0.00087
O4 -0.00068 -0.00167 0.00165
O5 -0.00098 0.00049 -0.00188
O6 0.00014 0.00117 -0.00841
O7 -0.00092 0.01542 0.00099
O8 0.00156 0.00840 0.00360
O9 0.00006 -0.00021 -0.00210
O10 0.00050 0.00380 -0.00223
O11 -0.00050 -0.00130 0.00343
O12 0.01907 -0.10113 -0.02316
O13 -0.00547 -0.00159 0.00131
O14 0.30295 -0.26667 -0.10324
O15 -0.00295 0.00868 -0.00227
O16 0.00471 0.00189 0.00093
O17 -0.03372 -0.18882 0.06646
O18 -0.00279 0.00139 -0.01007
S1 -0.29381 0.60594 0.05740
S2 0.00356 0.00591 -0.00745
Mn1 0.01314 0.00089 0.01209
Mn2 0.00045 -0.02250 -0.00618
Mn3 0.01066 -0.02221 0.00417
Mn4 -0.00093 0.00710 0.00165
Mn5 -0.00024 -0.00328 -0.00113
Mn6 -0.01155 -0.00085 -0.01411
Sn1 -0.00135 -0.02665 0.02235
Sn2 0.00208 -0.00655 0.00643
Sn3 -0.00226 -0.01055 0.00293
Sn4 0.00287 -0.02174 -0.00320

S1 moved by 0.00000 -0.00203 0.01486; energy -59608.135043
O1 -0.00242 0.00620 0.00033
O2 0.00299 -0.00581 0.00142
O3 0.00440 0.00891 -0.00767
O4 0.00088 -0.00285 -0.01613
O5 -0.00121 -0.00160 -0.00598
O6 0.00141 0.00046 -0.02220
O7 -0.00756 0.01124 0.00869
O8 0.00180 0.00396 0.01119
O9 0.00192 0.00381 -0.00623
O10 0.00003 0.00169 -0.00952
O11 0.00084 -0.00243 -0.00543
O12 0.11072 0.06843 0.23745
O13 -0.00011 -0.00031 0.00138
O14 -0.07188 0.03689 0.09998
O15 0.00458 0.00636 0.01089
O16 0.00200 -0.00353 0.00485
O17 -0.06065 -0.12392 0.14094
O18 -0.00872 0.00435 -0.01402
S1 0.02799 0.04097 -0.54748
S2 -0.00506 0.00931 0.00014
Mn1 0.01720 -0.02684 0.02488
Mn2 0.00000 -0.00162 -0.00522
Mn3 -0.02301 -0.00551 -0.02409
Mn4 0.00026 0.00089 0.01638
Mn5 0.00091 -0.00054 0.00717
Mn6 -0.01149 0.02742 0.04330
Sn1 0.01527 -0.04597 0.04833
Sn2 -0.00120 -0.00055 0.02561
Sn3 -0.00256 -0.00386 -0.00210
Sn4 0.00269 -0.00558 -0.01686

S1 moved by 0.00000 0.00203 -0.01486; energy -59608.135024
O1 0.00202 -0.00653 -0.00114
O2 -0.00275 0.00597 -0.00154
O3 -0.00457 -0.00902 0.00869
O4 -0.00045 0.00301 0.01651
O5 0.00155 0.00167 0.00598
O6 -0.00184 -0.00012 0.02310
O7 0.00758 -0.01134 -0.00866
O8 -0.00185 -0.00406 -0.01214
O9 -0.00142 -0.00400 0.00587
O10 0.00022 -0.00176 0.00957
O11 -0.00049 0.00321 0.00566
O12 -0.12658 -0.07464 -0.25742
O13 -0.00108 0.00114 -0.00084
O14 0.06928 -0.03760 -0.09879
O15 -0.00527 -0.00618 -0.01246
O16 -0.00206 0.00490 -0.00548
O17 0.05177 0.11042 -0.12996
O18 0.00809 -0.00442 0.01568
S1 0.00021 -0.02014 0.55546
S2 0.00607 -0.01240 -0.00001
Mn1 -0.01743 0.02653 -0.02445
Mn2 -0.00003 0.00032 0.00516
Mn3 0.02283 0.00707 0.02394
Mn4 -0.00020 -0.00040 -0.01697
Mn5 -0.00039 0.00065 -0.00691
Mn6 0.01221 -0.02795 -0.04404
Sn1 -0.01491 0.04470 -0.04943
Sn2 0.00023 0.00076 -0.02658
Sn3 0.00160 0.00361 0.00307
Sn4 -0.00230 0.00658 0.01813

Mn1 moved by 0.01500 0.00000 0.00000; energy -59608.138341
O1 0.01685 -0.01103 -0.00070
O2 0.00453 -0.00269 0.00111
O3 0.00117 0.00088 0.00001
O4 0.02800 0.01637 0.01014
O5 -0.00010 -0.00082 -0.00097
O6 0.00059 0.00479 0.00356
O7 0.00052 -0.00248 -0.00264
O8 -0.00408 0.00342 0.00371
O9 0.01182 0.00438 -0.00834
O10 -0.00301 -0.00368 -0.00247
O11 0.00071 0.00010 -0.00167
O12 0.00609 -0.01806 0.00478
O13 0.00190 0.00106 0.00064
O14 -0.01064 0.00245 0.00297
O15 0.00910 -0.00388 -0.00200
O16 0.00117 0.00052 0.00158
O17 -0.00070 0.00380 -0.00537
O18 -0.00276 -0.00045 -0.00588
S1 0.02137 -0.00547 0.01644
S2 -0.00388 -0.00103 -0.00005
Mn1 -0.10922 0.00440 -0.02662
Mn2 0.00264 0.00096 0.00214
Mn3 -0.00152 -0.00009 0.00077
Mn4 0.02229 -0.00477 0.00292
Mn5 -0.00926 -0.00127 0.00476
Mn6 0.01218 -0.00312 -0.00497
Sn1 0.00402 -0.00242 0.00204
Sn2 -0.01079 0.01024 0.01263
Sn3 0.02617 0.01593 0.00302
Sn4 -0.01516 -0.00801 -0.01155

Mn1 moved by -0.01500 0.00000 0.00000; energy -59608.138332
O1 -0.01863 0.01245 0.00005
O2 -0.00429 0.00280 -0.00114
O3 -0.00126 -0.00086 0.00090
O4 -0.02926 -0.01813 -0.01105
O5 0.00041 0.00086 0.00095
O6 -0.00098 -0.00453 -0.00292
O7 -0.00050 0.00249 0.00265
O8 0.00403 -0.00344 -0.00461
O9 -0.01064 -0.00366 0.00721
O10 0.00328 0.00356 0.00247
O11 -0.00038 0.00066 0.00183
O12 -0.00542 0.01651 -0.00426
O13 -0.00314 -0.00032 -0.00014
O14 0.00950 -0.00318 -0.00351
O15 -0.00941 0.00438 0.00073
O16 -0.00120 0.00091 -0.00228
O17 0.00071 -0.00518 0.00607
O18 0.00220 0.00032 0.00747
S1 -0.02041 0.00832 -0.01663
S2 0.00500 -0.00199 0.00028
Mn1 0.11095 -0.00509 0.02847
Mn2 -0.00272 -0.00236 -0.00223
Mn3 0.00149 0.00147 -0.00069
Mn4 -0.02231 0.00520 -0.00375
Mn5 0.00986 0.00134 -0.00448
Mn6 -0.01171 0.00296 0.00465
Sn1 -0.00359 0.00149 -0.00320
Sn2 0.00986 -0.00995 -0.01348
Sn3 -0.02718 -0.01589 -0.00213
Sn4 0.01573 0.00886 0.01274

Mn1 moved by -0.00472 0.01424 -0.00001; energy -59608.137940
O1 -0.02364 0.02399 0.00014
O2 -0.00068 -0.01391 0.00106
O3 -0.00188 -0.00563 -0.00199
O4 0.00846 0.01856 0.00364
O5 0.00070 -0.01596 0.00374
O6 0.00406 -0.00443 -0.01026
O7 0.00028 -0.00679 -0.00545
O8 0.00210 -0.01179 -0.00815
O9 0.00432 0.01800 -0.00278
O10 -0.00020 -0.00801 0.00043
O11 -0.00011 0.00353 0.00422
O12 -0.00875 0.03373 -0.00386
O13 -0.00126 0.00205 0.00116
O14 0.00731 -0.00378 0.00443
O15 -0.00307 0.00531 -0.00599
O16 0.00021 0.00526 -0.00581
O17 -0.00220 -0.00838 0.01040
O18 0.00030 -0.00084 -0.00201
S1 -0.01719 -0.00143 -0.03153
S2 0.00336 -0.00904 -0.00024
Mn1 0.03973 -0.15855 0.01156
Mn2 0.00123 0.00128 0.00635
Mn3 0.00051 0.01010 -0.00139
Mn4 -0.00226 -0.01882 -0.00356
Mn5 -0.00075 0.02298 -0.01812
Mn6 -0.00709 0.02024 0.00439
Sn1 -0.00423 0.01156 0.00392
Sn2 0.00333 0.02283 0.01248
Sn3 -0.00135 0.03078 -0.00053
Sn4 -0.00124 0.03716 0.03374

Mn1 moved by 0.00472 -0.01424 0.00001; energy -59608.137959
O1 0.02022 -0.02138 -0.00076
O2 0.00087 0.01403 -0.00110
O3 0.00181 0.00566 0.00291
O4 -0.00856 -0.01861 -0.00357
O5 -0.00034 0.01602 -0.00373
O6 -0.00450 0.00468 0.01102
O7 -0.00027 0.00680 0.00545
O8 -0.00213 0.01179 0.00724
O9 -0.00333 -0.01776 0.00203
O10 0.00044 0.00785 -0.00042
O11 0.00047 -0.00274 -0.00406
O12 0.01077 -0.03653 0.00560
O13 0.00001 -0.00131 -0.00067
O14 -0.00857 0.00303 -0.00491
O15 0.00274 -0.00482 0.00478
O16 -0.00026 -0.00380 0.00510
O17 0.00217 0.00700 -0.00973
O18 -0.00088 0.00066 0.00353
S1 0.01844 0.00433 0.03142
S2 -0.00224 0.00602 0.00047
Mn1 -0.03864 0.15608 -0.01289
Mn2 -0.00132 -0.00271 -0.00644
Mn3 -0.00058 -0.00872 0.00153
Mn4 0.00229 0.01925 0.00308
Mn5 0.00133 -0.02256 0.01802
Mn6 0.00780 -0.02038 -0.00475
Sn1 0.00471 -0.01249 -0.00509
Sn2 -0.00447 -0.02253 -0.01347
Sn3 0.00035 -0.03108 0.00136
Sn4 0.00168 -0.03580 -0.03196

Mn1 moved by 0.00000 -0.00203 0.01486; energy -59608.138523
O1 0.00555 -0.00394 0.01413
O2 -0.00072 -0.00015 0.00836
O3 -0.00069 -0.00182 -0.00549
O4 0.00862 0.00504 0.01554
O5 0.00215 0.00032 0.00298
O6 0.00396 -0.00918 -0.00747
O7 0.00024 -0.00197 -0.00488
O8 -0.00362 0.00105 0.00184
O9 -0.00567 -0.00380 0.02277
O10 0.00041 -0.00118 -0.00238
O11 0.00367 -0.00041 -0.01130
O12 0.00730 -0.02039 0.01138
O13 -0.00057 -0.00020 -0.00467
O14 -0.00448 0.00444 -0.00324
O15 -0.00136 -0.00812 0.01344
O16 -0.00124 0.00265 -0.00781
O17 0.00333 0.00890 -0.01134
O18 -0.00027 -0.00114 -0.00716
S1 0.01154 -0.00714 0.02705
S2 0.00027 -0.00244 0.01659
Mn1 -0.02907 0.02568 -0.08292
Mn2 0.00146 0.00232 0.00694
Mn3 -0.00080 -0.00469 0.00709
Mn4 -0.00393 0.00079 0.00939
Mn5 0.00635 -0.01516 0.00536
Mn6 0.00411 -0.00054 -0.01422
Sn1 -0.00022 0.00042 0.01606
Sn2 0.00273 0.01545 0.01056
Sn3 -0.00010 -0.00387 -0.02530
Sn4 -0.00896 0.01909 -0.00130

Mn1 moved by 0.00000 0.00203 -0.01486; energy -59608.138517
O1 -0.00585 0.00348 -0.01482
O2 0.00101 0.00027 -0.00837
O3 0.00061 0.00183 0.00639
O4 -0.00837 -0.00517 -0.01509
O5 -0.00184 -0.00028 -0.00303
O6 -0.00442 0.00953 0.00809
O7 -0.00023 0.00198 0.00490
O8 0.00353 -0.00103 -0.00269
O9 0.00716 0.00466 -0.02386
O10 -0.00017 0.00105 0.00235
O11 -0.00331 0.00116 0.01141
O12 -0.00597 0.01840 -0.01083
O13 -0.00068 0.00091 0.00518
O14 0.00331 -0.00514 0.00276
O15 0.00116 0.00878 -0.01442
O16 0.00124 -0.00128 0.00714
O17 -0.00333 -0.01026 0.01204
O18 -0.00029 0.00103 0.00868
S1 -0.01034 0.00991 -0.02724
S2 0.00084 -0.00054 -0.01632
Mn1 0.02679 -0.02603 0.08285
Mn2 -0.00153 -0.00368 -0.00705
Mn3 0.00075 0.00601 -0.00699
Mn4 0.00403 -0.00037 -0.00987
Mn5 -0.00588 0.01549 -0.00503
Mn6 -0.00359 0.00052 0.01391
Sn1 0.00068 -0.00138 -0.01722
Sn2 -0.00380 -0.01528 -0.01130
Sn3 -0.00083 0.00349 0.02617
Sn4 0.00935 -0.01806 0.00226

Mn2 moved by 0.01500 0.00000 0.00000; energy -59608.137995
O1 -0.00247 0.00108 0.00136
O2 -0.00053 0.00226 -0.00271
O3 0.00880 0.00536 0.00612
O4 0.00042 0.00036 0.00005
O5 0.00034 0.00030 -0.00061
O6 -0.00253 -0.00259 -0.00236
O7 0.00820 -0.00773 0.00285
O8 0.00435 -0.00133 0.00479
O9 0.00112 -0.00079 -0.00263
O10 -0.00007 0.00261 0.00351
O11 -0.00897 0.00484 -0.00318
O12 0.00015 -0.00128 0.00067
O13 0.00317 0.01099 -0.02623
O14 -0.00013 0.00023 -0.00113
O15 0.00725 0.00227 0.00060
O16 0.02394 -0.00249 -0.01721
O17 -0.00286 -0.00007 0.00082
O18 0.00371 0.00151 0.00324
S1 0.00119 0.00132 -0.00012
S2 0.05883 -0.01014 0.02233
Mn1 0.00273 0.00200 0.00211
Mn2 -0.15582 -0.00537 0.00723
Mn3 -0.00969 0.00124 -0.00049
Mn4 -0.00150 0.00014 0.00049
Mn5 0.00487 0.00036 -0.00088
Mn6 0.00162 -0.00071 0.00020
Sn1 0.01993 -0.00460 -0.00972
Sn2 -0.00806 0.00244 0.00477
Sn3 -0.01186 -0.00719 -0.00058
Sn4 0.05389 0.00499 0.00670

Mn2 moved by -0.01500 0.00000 0.00000; energy -59608.138002
O1 0.00203 -0.00140 -0.00209
O2 0.00079 -0.00213 0.00271
O3 -0.00867 -0.00480 -0.00484
O4 0.00008 -0.00021 0.00030
O5 -0.00003 -0.00030 0.00060
O6 0.00210 0.00291 0.00312
O7 -0.00958 0.00909 -0.00301
O8 -0.00422 0.00145 -0.00586
O9 -0.00062 0.00064 0.00224
O10 0.00032 -0.00274 -0.00353
O11 0.00932 -0.00399 0.00323
O12 0.00020 0.00048 -0.00086
O13 -0.00582 -0.01187 0.02807
O14 -0.00106 -0.00103 0.00061
O15 -0.00807 -0.00223 -0.00268
O16 -0.02017 0.00226 0.01583
O17 0.00283 -0.00136 -0.00013
O18 -0.00428 -0.00167 -0.00168
S1 -0.00013 0.00178 -0.00009
S2 -0.05749 0.00641 -0.02168
Mn1 -0.00264 -0.00246 -0.00152
Mn2 0.15451 0.00559 -0.00711
Mn3 0.00968 -0.00002 0.00060
Mn4 0.00151 0.00030 -0.00105
Mn5 -0.00433 -0.00023 0.00120
Mn6 -0.00112 0.00064 -0.00048
Sn1 -0.01961 0.00394 0.00870
Sn2 0.00712 -0.00220 -0.00568
Sn3 0.01085 0.00689 0.00157
Sn4 -0.05349 -0.00371 -0.00648

Mn2 moved by -0.00472 0.01424 -0.00001; energy -59608.138269
O1 -0.00177 0.00500 0.00024
O2 -0.00072 0.00351 0.00320
O3 0.00736 0.01595 0.00872
O4 0.00041 -0.00284 -0.00149
O5 -0.00078 0.00253 -0.00098
O6 -0.00176 -0.00579 -0.00405
O7 -0.01462 0.02287 0.00034
O8 -0.00149 0.01223 0.00323
O9 0.00024 0.00044 0.00207
O10 0.00107 0.00174 -0.00660
O11 -0.00152 -0.00316 0.01244
O12 -0.00165 -0.00645 -0.00553
O13 0.01311 0.01006 -0.00990
O14 0.00374 -0.01029 -0.00143
O15 -0.00064 0.01352 -0.00210
O16 -0.02085 0.01428 0.00051
O17 -0.00290 -0.01741 0.00671
O18 0.00079 -0.00936 -0.00250
S1 0.00241 0.02405 0.00201
S2 -0.00382 0.01953 -0.01026
Mn1 0.00076 0.00162 0.00294
Mn2 0.04340 -0.11086 0.00929
Mn3 0.00247 0.03436 -0.00579
Mn4 0.00122 0.00943 -0.00439
Mn5 -0.00118 -0.00887 -0.00617
Mn6 -0.00014 0.00286 0.00264
Sn1 -0.00264 0.01808 0.01172
Sn2 -0.00231 0.00898 0.01379
Sn3 -0.00305 -0.01373 -0.00757
Sn4 -0.01515 -0.03224 -0.01110

Mn2 moved by 0.00472 -0.01424 0.00001; energy -59608.138302
O1 0.00134 -0.00531 -0.00100
O2 0.00097 -0.00332 -0.00321
O3 -0.00672 -0.01520 -0.00708
O4 0.00008 0.00297 0.00185
O5 0.00109 -0.00249 0.00097
O6 0.00134 0.00613 0.00481
O7 0.01243 -0.02100 -0.00057
O8 0.00161 -0.01195 -0.00442
O9 0.00026 -0.00062 -0.00246
O10 -0.00079 -0.00180 0.00657
O11 0.00177 0.00391 -0.01228
O12 0.00207 0.00574 0.00551
O13 -0.01482 -0.00933 0.01055
O14 -0.00499 0.00960 0.00096
O15 0.00007 -0.01332 0.00056
O16 0.02264 -0.01327 -0.00148
O17 0.00290 0.01614 -0.00609
O18 -0.00135 0.00918 0.00399
S1 -0.00138 -0.02129 -0.00233
S2 0.00545 -0.02252 0.01055
Mn1 -0.00069 -0.00200 -0.00235
Mn2 -0.04374 0.10656 -0.00961
Mn3 -0.00243 -0.03249 0.00578
Mn4 -0.00121 -0.00895 0.00385
Mn5 0.00173 0.00898 0.00642
Mn6 0.00065 -0.00298 -0.00297
Sn1 0.00288 -0.01895 -0.01272
Sn2 0.00140 -0.00874 -0.01459
Sn3 0.00205 0.01336 0.00857
Sn4 0.01541 0.03294 0.01221

Mn2 moved by 0.00000 -0.00203 0.01486; energy -59608.138440
O1 -0.00100 -0.00196 -0.01131
O2 -0.00094 0.00642 -0.00856
O3 -0.00003 0.00095 0.01346
O4 -0.00037 -0.00181 -0.00343
O5 0.00016 0.00367 -0.00970
O6 -0.00040 -0.00282 -0.00550
O7 0.00372 -0.00094 0.01846
O8 0.00523 0.00126 0.00390
O9 0.00054 -0.00095 -0.01169
O10 0.00211 -0.00442 -0.00690
O11 -0.00196 0.00635 -0.00294
O12 0.00214 -0.00119 0.00157
O13 -0.01276 -0.01385 0.02701
O14 -0.00048 0.00045 0.00055
O15 -0.00153 0.00240 0.01300
O16 -0.00181 -0.01208 0.02174
O17 -0.00212 -0.00449 0.00667
O18 0.00236 0.00066 0.00314
S1 0.00065 0.00496 -0.00467
S2 -0.01481 -0.00384 -0.02352
Mn1 0.00197 0.00678 0.00784
Mn2 0.00883 0.02731 -0.09314
Mn3 0.00058 -0.01037 -0.01229
Mn4 -0.00080 -0.00238 0.00711
Mn5 -0.00006 -0.00087 0.01513
Mn6 0.00033 -0.00236 0.00615
Sn1 0.00703 0.00685 -0.01067
Sn2 -0.00122 0.00926 0.01508
Sn3 -0.00239 -0.00838 0.04091
Sn4 0.00704 -0.00459 0.00260

Mn2 moved by 0.00000 0.00203 -0.01486; energy -59608.138427
O1 0.00054 0.00167 0.01061
O2 0.00124 -0.00635 0.00855
O3 0.00024 -0.00039 -0.01226
O4 0.00088 0.00195 0.00381
O5 0.00013 -0.00372 0.00969
O6 -0.00002 0.00314 0.00629
O7 -0.00371 0.00091 -0.01843
O8 -0.00494 -0.00065 -0.00564
O9 -0.00002 0.00084 0.01132
O10 -0.00177 0.00423 0.00694
O11 0.00212 -0.00551 0.00327
O12 -0.00181 0.00040 -0.00180
O13 0.01015 0.01344 -0.02597
O14 -0.00074 -0.00122 -0.00109
O15 -0.00006 -0.00290 -0.01666
O16 0.00161 0.01354 -0.02227
O17 0.00209 0.00310 -0.00600
O18 -0.00293 -0.00080 -0.00152
S1 0.00045 -0.00190 0.00451
S2 0.01602 0.00098 0.02346
Mn1 -0.00191 -0.00730 -0.00725
Mn2 -0.00684 -0.02843 0.09540
Mn3 -0.00066 0.01167 0.01250
Mn4 0.00085 0.00278 -0.00772
Mn5 0.00057 0.00099 -0.01488
Mn6 0.00018 0.00232 -0.00643
Sn1 -0.00661 -0.00780 0.00932
Sn2 0.00028 -0.00883 -0.01600
Sn3 0.00143 0.00828 -0.04064
Sn4 -0.00673 0.00558 -0.00113

Mn5 moved by 0.01500 0.00000 0.00000; energy -59608.138467
O1 0.00656 0.00051 -0.00038
O2 0.00625 0.00019 -0.00297
O3 -0.00041 0.00306 -0.00135
O4 -0.00146 0.00022 -0.00056
O5 -0.00964 0.00800 0.00162
O6 0.00314 0.00280 0.00009
O7 0.00016 -0.00019 0.00044
O8 -0.00131 0.00133 0.00212
O9 0.01378 -0.01059 -0.00016
O10 0.01534 0.02678 -0.01137
O11 0.02016 0.00574 0.00504
O12 0.00029 0.00020 -0.00080
O13 0.01036 0.00773 0.00768
O14 -0.00095 -0.00110 -0.00065
O15 0.00150 0.00084 -0.00545
O16 0.00206 0.00263 -0.00251
O17 0.00069 -0.00076 0.00026
O18 -0.00196 -0.00367 0.00180
S1 0.00056 0.00203 0.00062
S2 -0.02429 -0.00554 0.01161
Mn1 -0.00958 -0.00447 0.00588
Mn2 0.00456 -0.00072 -0.00037
Mn3 0.00134 0.00066 -0.00004
Mn4 0.01199 0.00405 -0.00365
Mn5 -0.09308 -0.04072 -0.01866
Mn6 -0.00707 0.00008 0.00040
Sn1 -0.00712 0.00106 -0.00438
Sn2 0.01313 -0.00356 0.00606
Sn3 0.05641 0.00996 0.01123
Sn4 -0.01139 -0.00654 -0.00158

Mn5 moved by -0.01500 0.00000 0.00000; energy -59608.138464
O1 -0.00717 -0.00100 0.00006
O2 -0.00586 0.00005 0.00318
O3 0.00033 -0.00308 0.00231
O4 0.00199 -0.00007 0.00093
O5 0.00933 -0.00770 -0.00152
O6 -0.00363 -0.00250 0.00067
O7 -0.00014 0.00018 -0.00045
O8 0.00122 -0.00135 -0.00306
O9 -0.01131 0.00880 0.00026
O10 -0.01515 -0.02603 0.01107
O11 -0.02014 -0.00556 -0.00575
O12 0.00006 -0.00099 0.00062
O13 -0.01149 -0.00701 -0.00727
O14 -0.00029 0.00035 0.00014
O15 -0.00204 -0.00069 0.00381
O16 -0.00208 -0.00119 0.00181
O17 -0.00070 -0.00065 0.00043
O18 0.00141 0.00356 -0.00025
S1 0.00054 0.00096 -0.00084
S2 0.02542 0.00262 -0.01118
Mn1 0.00954 0.00405 -0.00530
Mn2 -0.00464 -0.00071 0.00026
Mn3 -0.00140 0.00073 0.00013
Mn4 -0.01190 -0.00372 0.00306
Mn5 0.09262 0.04202 0.01806
Mn6 0.00766 -0.00030 -0.00074
Sn1 0.00766 -0.00208 0.00326
Sn2 -0.01431 0.00407 -0.00705
Sn3 -0.05737 -0.01028 -0.00930
Sn4 0.01186 0.00749 0.00266

Mn5 moved by -0.00472 0.01424 -0.00001; energy -59608.138214
O1 0.00041 0.01426 0.00223
O2 -0.00133 0.01544 -0.00391
O3 0.00080 -0.00231 0.00792
O4 -0.00087 -0.01423 -0.00219
O5 0.00594 0.00627 -0.00643
O6 0.00031 -0.01201 -0.00057
O7 -0.00075 0.00306 0.00484
O8 -0.00186 0.00644 -0.00083
O9 -0.00986 0.01947 0.00202
O10 0.02304 0.04811 -0.01962
O11 0.00834 0.00638 0.00223
O12 0.00131 -0.00392 -0.00097
O13 -0.00005 0.00276 -0.00745
O14 -0.00023 -0.00238 -0.00086
O15 -0.00087 0.00532 0.00517
O16 -0.00238 0.00622 -0.00516
O17 -0.00019 -0.00400 0.00225
O18 -0.00065 -0.00971 0.00287
S1 0.00061 0.00471 -0.00044
S2 0.00277 0.00265 0.02345
Mn1 0.00178 0.02334 -0.01292
Mn2 -0.00120 -0.00956 -0.00204
Mn3 0.00018 0.00341 -0.00182
Mn4 -0.00082 0.01840 0.00291
Mn5 -0.01155 -0.13705 0.02334
Mn6 0.00244 0.02458 0.01485
Sn1 -0.00297 0.01975 -0.01905
Sn2 0.00502 0.02551 -0.00378
Sn3 -0.01382 -0.04265 -0.00447
Sn4 -0.00357 -0.01829 -0.00156

Mn5 moved by 0.00472 -0.01424 0.00001; energy -59608.138221
O1 -0.00095 -0.01462 -0.00274
O2 0.00169 -0.01519 0.00404
O3 -0.00084 0.00234 -0.00694
O4 0.00138 0.01439 0.00256
O5 -0.00625 -0.00567 0.00656
O6 -0.00076 0.01228 0.00135
O7 0.00077 -0.00305 -0.00479
O8 0.00176 -0.00643 -0.00008
O9 0.01258 -0.02121 -0.00181
O10 -0.02080 -0.04547 0.01824
O11 -0.00815 -0.00559 -0.00233
O12 -0.00097 0.00312 0.00075
O13 -0.00112 -0.00208 0.00787
O14 -0.00102 0.00163 0.00034
O15 0.00033 -0.00519 -0.00680
O16 0.00235 -0.00475 0.00444
O17 0.00018 0.00257 -0.00156
O18 0.00009 0.00958 -0.00129
S1 0.00051 -0.00169 0.00025
S2 -0.00178 -0.00557 -0.02312
Mn1 -0.00175 -0.02407 0.01385
Mn2 0.00113 0.00809 0.00198
Mn3 -0.00024 -0.00202 0.00188
Mn4 0.00093 -0.01786 -0.00350
Mn5 0.00861 0.13488 -0.02270
Mn6 -0.00183 -0.02436 -0.01485
Sn1 0.00349 -0.02053 0.01761
Sn2 -0.00613 -0.02514 0.00283
Sn3 0.01280 0.04237 0.00537
Sn4 0.00397 0.01918 0.00260

Mn5 moved by 0.00000 -0.00203 0.01486; energy -59608.138219
O1 -0.00230 -0.00574 0.00926
O2 -0.00318 -0.00316 0.00287
O3 -0.00052 0.00549 -0.00189
O4 0.00153 0.00524 0.00635
O5 -0.00015 -0.00847 0.01596
O6 -0.00281 0.00302 0.00624
O7 0.00006 0.00030 -0.01079
O8 0.00134 -0.00308 -0.01097
O9 0.00625 -0.00298 0.01537
O10 -0.00929 -0.02470 0.02027
O11 0.01215 0.00554 0.01382
O12 -0.00171 -0.00120 -0.00496
O13 0.00039 -0.00580 -0.01306
O14 -0.00045 -0.00270 -0.00346
O15 -0.00166 0.00355 -0.01187
O16 -0.00485 0.01240 -0.01664
O17 0.00125 0.00080 -0.00363
O18 -0.00079 0.00043 -0.00038
S1 0.00032 0.00224 0.00710
S2 0.01022 0.00942 0.04135
Mn1 0.00482 -0.02089 0.00476
Mn2 -0.00109 -0.00632 0.01431
Mn3 -0.00045 0.00337 0.00703
Mn4 0.00438 0.00067 -0.01421
Mn5 -0.01193 0.03957 -0.12181
Mn6 -0.00029 0.01210 -0.00825
Sn1 0.00304 -0.01649 0.01047
Sn2 -0.00962 -0.00501 -0.01451
Sn3 0.00648 0.00535 0.01144
Sn4 -0.00114 -0.00297 0.04985

Mn5 moved by 0.00000 0.00203 -0.01486; energy -59608.138223
O1 0.00100 0.00448 -0.00838
O2 0.00373 0.00374 -0.00192
O3 0.00047 -0.00553 0.00273
O4 -0.00103 -0.00503 -0.00594
O5 0.00034 0.00856 -0.01588
O6 0.00235 -0.00273 -0.00554
O7 -0.00004 -0.00036 0.01077
O8 -0.00140 0.00303 0.01006
O9 -0.00549 0.00265 -0.01575
O10 0.01012 0.02570 -0.02022
O11 -0.01264 -0.00580 -0.01487
O12 0.00208 0.00043 0.00483
O13 -0.00152 0.00668 0.01351
O14 -0.00078 0.00196 0.00296
O15 0.00106 -0.00337 0.01031
O16 0.00486 -0.01093 0.01596
O17 -0.00126 -0.00221 0.00430
O18 0.00025 -0.00053 0.00189
S1 0.00075 0.00073 -0.00735
S2 -0.00949 -0.01296 -0.04149
Mn1 -0.00469 0.02017 -0.00421
Mn2 0.00106 0.00495 -0.01441
Mn3 0.00040 -0.00195 -0.00691
Mn4 -0.00434 -0.00016 0.01366
Mn5 0.01322 -0.03862 0.12074
Mn6 0.00079 -0.01225 0.00781
Sn1 -0.00256 0.01575 -0.01154
Sn2 0.00859 0.00521 0.01375
Sn3 -0.00735 -0.00555 -0.01083
Sn4 0.00154 0.00394 -0.04803

Sn1 moved by 0.01500 0.00000 0.00000; energy -59608.135302
O1 0.00140 -0.00122 -0.00110
O2 -0.00130 0.00073 0.00057
O3 0.11814 0.06171 0.01229
O4 -0.00261 -0.00328 -0.00951
O5 -0.00233 -0.00580 0.00700
O6 0.03089 -0.00856 -0.01157
O7 0.04617 -0.02979 -0.05417
O8 0.00164 -0.00302 -0.00519
O9 -0.00074 0.00408 0.00014
O10 0.04061 -0.03079 0.03717
O11 0.00056 -0.00435 0.00197
O12 -0.00102 0.00127 -0.00632
O13 -0.00208 0.00262 0.00066
O14 0.00971 -0.00735 -0.00044
O15 -0.00462 0.00573 0.00240
O16 0.00613 -0.00120 -0.00181
O17 0.02613 -0.00103 0.00236
O18 0.10059 0.07950 0.00843
S1 -0.01925 -0.00351 0.01450
S2 -0.00135 0.00206 -0.00191
Mn1 0.00386 -0.00369 -0.00063
Mn2 0.01968 0.00287 0.00729
Mn3 0.05369 -0.00086 -0.00755
Mn4 -0.01549 0.00685 0.00984
Mn5 -0.00710 -0.00574 0.00214
Mn6 -0.01138 0.00778 0.00222
Sn1 -0.51416 -0.04844 0.00648
Sn2 0.13395 -0.01255 -0.00728
Sn3 0.00537 0.00179 -0.00101
Sn4 -0.01509 -0.00582 -0.00698

Sn1 moved by -0.01500 0.00000 0.00000; energy -59608.135273
O1 -0.00184 0.00093 0.00037
O2 0.00157 -0.00061 -0.00059
O3 -0.13129 -0.06838 -0.01254
O4 0.00307 0.00342 0.00981
O5 0.00268 0.00584 -0.00709
O6 -0.03156 0.00942 0.01328
O7 -0.04574 0.02845 0.05174
O8 -0.00173 0.00305 0.00437
O9 0.00126 -0.00424 -0.00051
O10 -0.03988 0.02930 -0.03519
O11 -0.00024 0.00512 -0.00182
O12 0.00138 -0.00204 0.00610
O13 0.00082 -0.00192 -0.00017
O14 -0.01085 0.00654 -0.00005
O15 0.00408 -0.00561 -0.00401
O16 -0.00619 0.00266 0.00115
O17 -0.02614 0.00004 -0.00204
O18 -0.09297 -0.07268 -0.00571
S1 0.02017 0.00641 -0.01460
S2 0.00248 -0.00504 0.00215
Mn1 -0.00376 0.00321 0.00121
Mn2 -0.01986 -0.00443 -0.00747
Mn3 -0.05369 0.00252 0.00680
Mn4 0.01540 -0.00647 -0.01045
Mn5 0.00768 0.00595 -0.00191
Mn6 0.01188 -0.00787 -0.00262
Sn1 0.51917 0.04890 -0.00904
Sn2 -0.13509 0.01279 0.00862
Sn3 -0.00644 -0.00210 0.00188
Sn4 0.01565 0.00683 0.00830

Sn1 moved by -0.00472 0.01424 -0.00001; energy -59608.136853
O1 -0.00099 -0.00487 -0.00174
O2 0.00059 0.00037 -0.00022
O3 0.01406 0.03767 0.00825
O4 0.00383 0.00758 -0.00240
O5 0.00385 0.00650 0.00467
O6 -0.02111 0.04919 0.02577
O7 -0.04082 0.05194 0.05821
O8 -0.00237 0.00433 -0.00359
O9 0.00306 -0.01137 -0.00211
O10 -0.03611 0.07633 -0.04942
O11 -0.00398 -0.00808 0.00131
O12 0.00358 -0.00422 0.01789
O13 -0.00195 -0.01279 -0.00142
O14 -0.01369 0.00503 0.00577
O15 0.00301 -0.01006 -0.00703
O16 -0.00131 -0.01217 0.00083
O17 -0.02834 0.01078 -0.00560
O18 0.03118 0.06050 0.00184
S1 0.02712 0.03619 -0.04386
S2 0.00314 0.01881 -0.00215
Mn1 -0.00303 0.01223 0.00297
Mn2 -0.01023 0.01538 0.00694
Mn3 -0.02115 -0.03012 -0.00677
Mn4 0.01297 0.03202 0.01914
Mn5 0.00409 0.02253 -0.01301
Mn6 0.01058 -0.02346 -0.00720
Sn1 0.11451 -0.28564 -0.03596
Sn2 -0.05861 -0.06794 -0.00363
Sn3 -0.00296 0.00764 0.00353
Sn4 0.01108 0.01571 0.02901

Sn1 moved by 0.00472 -0.01424 0.00001; energy -59608.136864
O1 0.00057 0.00454 0.00099
O2 -0.00034 -0.00028 0.00020
O3 -0.01323 -0.03693 -0.00728
O4 -0.00338 -0.00734 0.00282
O5 -0.00347 -0.00657 -0.00463
O6 0.01945 -0.04766 -0.02224
O7 0.04283 -0.05301 -0.06218
O8 0.00230 -0.00439 0.00266
O9 -0.00255 0.01119 0.00168
O10 0.03916 -0.07917 0.05440
O11 0.00436 0.00888 -0.00122
O12 -0.00318 0.00346 -0.01795
O13 0.00075 0.01366 0.00198
O14 0.01236 -0.00576 -0.00624
O15 -0.00356 0.01011 0.00545
O16 0.00136 0.01354 -0.00138
O17 0.02705 -0.00996 0.00368
O18 -0.03101 -0.06095 -0.00023
S1 -0.02599 -0.03291 0.04323
S2 -0.00222 -0.02195 0.00232
Mn1 0.00309 -0.01274 -0.00242
Mn2 0.01030 -0.01667 -0.00716
Mn3 0.02085 0.03126 0.00699
Mn4 -0.01273 -0.03143 -0.01932
Mn5 -0.00354 -0.02242 0.01354
Mn6 -0.01006 0.02335 0.00676
Sn1 -0.11822 0.28434 0.03354
Sn2 0.05766 0.06817 0.00259
Sn3 0.00197 -0.00779 -0.00264
Sn4 -0.01058 -0.01456 -0.02794

Sn1 moved by 0.00000 -0.00203 0.01486; energy -59608.136181
O1 -0.00074 -0.00161 -0.01190
O2 0.00154 0.00478 -0.02153
O3 0.00343 0.00436 0.03731
O4 -0.00030 -0.01027 -0.00969
O5 0.00142 0.01314 -0.01475
O6 -0.01580 0.02290 0.05386
O7 -0.04363 0.03976 0.09547
O8 -0.00327 -0.00761 -0.01611
O9 -0.00011 -0.00259 -0.00728
O10 0.04193 -0.06322 0.08667
O11 -0.00365 0.00406 0.01324
O12 -0.00725 -0.00152 -0.03003
O13 -0.00181 0.00121 0.00825
O14 0.00642 0.00208 -0.01093
O15 -0.00035 -0.00349 -0.01356
O16 0.00069 -0.00780 0.00635
O17 0.02035 -0.00028 0.01326
O18 0.00036 -0.00663 0.03680
S1 -0.01242 -0.02991 0.05054
S2 0.00092 -0.00087 -0.01643
Mn1 0.00291 0.00372 0.01733
Mn2 -0.00857 0.00660 -0.00997
Mn3 -0.00593 -0.00487 0.00196
Mn4 0.01092 0.02573 -0.00121
Mn5 -0.00370 -0.02332 0.01015
Mn6 0.00142 0.00015 0.04957
Sn1 0.01180 0.01022 -0.39958
Sn2 -0.00167 0.00552 0.00438
Sn3 -0.00188 -0.00591 0.03007
Sn4 0.00700 0.02566 0.04775

Sn1 moved by 0.00000 0.00203 -0.01486; energy -59608.136208
O1 0.00031 0.00133 0.01118
O2 -0.00130 -0.00458 0.02152
O3 -0.00230 -0.00380 -0.03630
O4 0.00067 0.01036 0.01015
O5 -0.00094 -0.01308 0.01477
O6 0.01314 -0.01988 -0.04920
O7 0.04775 -0.04388 -0.10084
O8 0.00328 0.00771 0.01524
O9 0.00061 0.00246 0.00695
O10 -0.03718 0.05794 -0.08110
O11 0.00402 -0.00328 -0.01308
O12 0.00764 0.00071 0.02981
O13 0.00057 -0.00049 -0.00775
O14 -0.00766 -0.00297 0.01043
O15 -0.00017 0.00359 0.01191
O16 -0.00071 0.00924 -0.00709
O17 -0.02166 0.00151 -0.01492
O18 -0.00202 0.00571 -0.03537
S1 0.01330 0.03338 -0.05097
S2 0.00017 -0.00211 0.01672
Mn1 -0.00281 -0.00418 -0.01678
Mn2 0.00851 -0.00794 0.01003
Mn3 0.00595 0.00623 -0.00164
Mn4 -0.01086 -0.02521 0.00046
Mn5 0.00430 0.02331 -0.00990
Mn6 -0.00087 -0.00019 -0.04930
Sn1 -0.01679 -0.00716 0.39679
Sn2 0.00065 -0.00514 -0.00572
Sn3 0.00083 0.00553 -0.02925
Sn4 -0.00642 -0.02512 -0.04678

Sn2 moved by 0.01500 0.00000 0.00000; energy -59608.135803
O1 -0.00526 0.00686 -0.00043
O2 0.00259 -0.00430 0.00427
O3 0.02980 -0.01014 -0.02366
O4 0.03903 -0.02987 -0.03550
O5 0.03760 -0.02872 0.02596
O6 0.06548 0.04725 0.00434
O7 -0.00120 -0.00355 -0.00791
O8 -0.00130 0.00142 -0.00184
O9 0.00399 -0.00295 -0.00058
O10 0.06557 0.04912 0.00860
O11 -0.00114 0.00252 -0.00052
O12 -0.00083 -0.00218 -0.00214
O13 0.00034 -0.00158 -0.00151
O14 -0.00434 0.00151 0.00017
O15 0.00131 -0.00082 -0.00148
O16 -0.00303 0.00437 -0.00131
O17 -0.00474 -0.00420 0.00423
O18 0.01681 -0.00898 0.01081
S1 0.00761 0.00115 -0.00087
S2 0.00224 -0.00401 0.00188
Mn1 -0.01036 0.00044 0.00367
Mn2 -0.00760 -0.00516 -0.00139
Mn3 -0.01136 0.00712 0.00290
Mn4 0.02672 -0.00760 -0.00173
Mn5 0.01393 0.01039 -0.00762
Mn6 0.05712 -0.00487 -0.00729
Sn1 0.13474 -0.01715 -0.00516
Sn2 -0.44738 0.01153 0.02435
Sn3 -0.01239 -0.00869 0.00769
Sn4 0.00608 0.00108 0.00205

Sn2 moved by -0.01500 0.00000 0.00000; energy -59608.135816
O1 0.00487 -0.00718 -0.00027
O2 -0.00235 0.00454 -0.00437
O3 -0.02976 0.00972 0.02341
O4 -0.03863 0.03137 0.03722
O5 -0.03694 0.02721 -0.02474
O6 -0.05773 -0.04168 -0.00336
O7 0.00126 0.00354 0.00796
O8 0.00123 -0.00145 0.00093
O9 -0.00353 0.00278 0.00020
O10 -0.07334 -0.05481 -0.00953
O11 0.00151 -0.00177 0.00065
O12 0.00120 0.00136 0.00191
O13 -0.00155 0.00234 0.00203
O14 0.00308 -0.00226 -0.00068
O15 -0.00188 0.00100 -0.00010
O16 0.00302 -0.00296 0.00062
O17 0.00469 0.00280 -0.00355
O18 -0.01817 0.00984 -0.01053
S1 -0.00647 0.00185 0.00067
S2 -0.00119 0.00101 -0.00162
Mn1 0.01029 -0.00095 -0.00311
Mn2 0.00758 0.00378 0.00134
Mn3 0.01134 -0.00577 -0.00271
Mn4 -0.02662 0.00828 0.00118
Mn5 -0.01351 -0.01042 0.00791
Mn6 -0.05667 0.00478 0.00798
Sn1 -0.13431 0.01624 0.00174
Sn2 0.44677 -0.01149 -0.02344
Sn3 0.01153 0.00850 -0.00687
Sn4 -0.00572 -0.00020 -0.00086

Sn2 moved by -0.00472 0.01424 -0.00001; energy -59608.136517
O1 0.00540 -0.01732 0.00043
O2 -0.00428 -0.00023 0.00709
O3 -0.01890 0.04592 0.03315
O4 -0.04372 0.08204 0.06405
O5 -0.03796 0.07029 -0.03913
O6 0.01786 0.04203 0.00419
O7 0.00320 0.00909 0.00227
O8 0.00085 -0.00196 0.00552
O9 -0.00190 -0.01880 -0.00174
O10 0.01845 0.04771 -0.00323
O11 -0.00152 -0.00999 0.00063
O12 -0.00056 0.00112 -0.00241
O13 -0.00431 -0.00524 -0.00108
O14 0.00124 -0.00087 -0.00164
O15 -0.00207 -0.00500 -0.00136
O16 0.00290 -0.00618 0.00172
O17 0.00554 0.00209 0.00319
O18 -0.01519 0.04906 -0.01249
S1 -0.00170 0.00835 0.00040
S2 0.00205 0.00911 -0.00274
Mn1 0.01286 0.02543 0.01759
Mn2 0.00455 0.01031 0.01030
Mn3 0.01024 -0.01713 -0.01098
Mn4 -0.02372 0.03882 0.00161
Mn5 -0.00765 0.02093 0.00103
Mn6 -0.02719 -0.03785 0.00203
Sn1 -0.05415 -0.06727 -0.00417
Sn2 0.15172 -0.32179 -0.04621
Sn3 0.01146 0.03870 -0.02378
Sn4 -0.00349 0.00862 -0.00422

Sn2 moved by 0.00472 -0.01424 0.00001; energy -59608.136514
O1 -0.00578 0.01693 -0.00120
O2 0.00460 0.00033 -0.00713
O3 0.01958 -0.04642 -0.03443
O4 0.04094 -0.07743 -0.05793
O5 0.04200 -0.07590 0.04440
O6 -0.01839 -0.04208 -0.00341
O7 -0.00313 -0.00912 -0.00233
O8 -0.00093 0.00191 -0.00644
O9 0.00240 0.01865 0.00128
O10 -0.01817 -0.04740 0.00330
O11 0.00180 0.01077 -0.00037
O12 0.00090 -0.00188 0.00225
O13 0.00308 0.00597 0.00161
O14 -0.00247 0.00012 0.00113
O15 0.00151 0.00514 -0.00024
O16 -0.00290 0.00753 -0.00234
O17 -0.00558 -0.00345 -0.00256
O18 0.01258 -0.04692 0.01117
S1 0.00278 -0.00538 -0.00062
S2 -0.00091 -0.01208 0.00283
Mn1 -0.01276 -0.02585 -0.01678
Mn2 -0.00462 -0.01166 -0.01048
Mn3 -0.01026 0.01844 0.01113
Mn4 0.02326 -0.03804 -0.00212
Mn5 0.00824 -0.02078 -0.00068
Mn6 0.02777 0.03777 -0.00245
Sn1 0.05447 0.06632 0.00315
Sn2 -0.15154 0.32123 0.03881
Sn3 -0.01240 -0.03910 0.02501
Sn4 0.00392 -0.00761 0.00543

Sn2 moved by 0.00000 -0.00203 0.01486; energy -59608.136504
O1 -0.00215 0.00137 -0.00926
O2 0.00466 0.00815 -0.01130
O3 -0.02086 0.02717 0.07609
O4 -0.02587 0.03938 0.07647
O5 0.02673 -0.04488 0.05801
O6 -0.00816 -0.00051 0.04278
O7 -0.00007 -0.00951 -0.01821
O8 -0.00003 -0.00198 -0.02083
O9 0.00236 0.00520 0.00330
O10 0.00449 -0.01081 0.03531
O11 -0.00030 0.00387 0.00880
O12 -0.00679 -0.00341 -0.01890
O13 -0.00163 0.00012 0.00263
O14 -0.00109 0.00120 -0.00983
O15 -0.00159 -0.00072 -0.01117
O16 0.00098 -0.00029 -0.00519
O17 0.00402 0.01650 -0.01831
O18 0.00104 -0.02117 0.04842
S1 -0.00042 -0.00686 0.02494
S2 0.00189 -0.00618 -0.00255
Mn1 0.01159 0.01399 0.01101
Mn2 0.00484 0.01441 0.01632
Mn3 0.00007 -0.00574 0.04079
Mn4 -0.00037 -0.00513 -0.02622
Mn5 0.00728 -0.00466 -0.01399
Mn6 -0.00860 0.00386 0.01066
Sn1 -0.00594 0.00390 0.00457
Sn2 0.02085 0.00922 -0.35529
Sn3 -0.00881 -0.02851 0.02973
Sn4 0.00188 0.00199 0.03124

Sn2 moved by 0.00000 0.00203 -0.01486; energy -59608.136495
O1 0.00179 -0.00169 0.00863
O2 -0.00429 -0.00787 0.01129
O3 0.02391 -0.03033 -0.08096
O4 0.02438 -0.03605 -0.07406
O5 -0.02385 0.04083 -0.05560
O6 0.00696 0.00038 -0.04205
O7 0.00022 0.00956 0.01819
O8 -0.00009 0.00204 0.01996
O9 -0.00188 -0.00532 -0.00361
O10 -0.00336 0.01123 -0.03524
O11 0.00067 -0.00313 -0.00871
O12 0.00709 0.00258 0.01870
O13 0.00040 0.00060 -0.00218
O14 -0.00011 -0.00199 0.00931
O15 0.00103 0.00090 0.00962
O16 -0.00100 0.00172 0.00447
O17 -0.00412 -0.01794 0.01898
O18 -0.00398 0.02377 -0.04980
S1 0.00152 0.00990 -0.02515
S2 -0.00079 0.00320 0.00288
Mn1 -0.01155 -0.01431 -0.01051
Mn2 -0.00488 -0.01593 -0.01643
Mn3 -0.00015 0.00723 -0.04126
Mn4 0.00042 0.00546 0.02569
Mn5 -0.00674 0.00484 0.01417
Mn6 0.00900 -0.00386 -0.01117
Sn1 0.00639 -0.00495 -0.00530
Sn2 -0.02341 -0.00761 0.35910
Sn3 0.00794 0.02790 -0.02891
Sn4 -0.00151 -0.00118 -0.03007
```

The force constants are Φ(iα, jβ) = −ΔF(jβ)/Δu(iα), with the forces at rest taken off. In the first cell the force on O1 changes by -0.20579 eV/Å along its shift, so its spring that way is 0.20579/0.015 = 13.720 eV/Å² from this one sense. The two senses are averaged, and symmetry supplies the other atoms.

An exact Φ is symmetric, and each row sums to zero over the atoms, since moving the whole crystal costs nothing. The raw one is asymmetric by 0.0014 eV/Å² in root mean square and 0.019 at most, and its sums miss zero by up to 0.001. Both faults were taken out. That repair, weighted by the masses and applied to a mode's eigenvector, measures the mode's noise, which is taken as no less than the root-mean-square asymmetry divided by the mode's mean mass, weighted by the squared displacements. For the lowest mode its size is 0.000111 eV/Å²/amu, which is worth 521.47 × √0.000111 = 5.5 cm⁻¹. A mode whose frequency is under its own noise can't be told from zero.

Each site's own block of Φ gives the springs that hold it when all other atoms stand still, and the frequencies at which it would rattle alone:

| Site | Atoms | Principal springs (eV/Å²) | Lone frequencies (cm⁻¹) |
| --- | --- | --- | --- |
| O1 | 2 | 5.79 11.43 16.51 | 314 441 530 |
| O2 | 2 | 5.06 15.21 21.29 | 293 509 602 |
| O3 | 2 | 5.19 15.25 18.91 | 297 509 567 |
| O4 | 2 | 6.76 9.59 16.35 | 339 404 527 |
| O5 | 1 | 3.85 8.47 20.01 | 256 379 583 |
| O7 | 1 | 6.30 11.70 25.61 | 327 446 660 |
| O11 | 2 | 6.19 10.30 31.03 | 324 418 726 |
| O13 | 2 | 4.92 8.52 42.37 | 289 381 849 |
| O15 | 2 | 8.10 11.40 17.19 | 371 440 541 |
| O16 | 2 | 5.18 11.90 27.83 | 297 450 688 |
| S1 | 2 | 34.93 39.03 49.27 | 544 575 646 |
| Mn1 | 2 | 4.40 8.42 11.01 | 148 204 233 |
| Mn2 | 2 | 5.86 7.99 10.48 | 170 199 228 |
| Mn5 | 2 | 4.14 8.61 11.90 | 143 206 243 |
| Sn1 | 2 | 19.61 27.85 35.19 | 212 253 284 |
| Sn2 | 2 | 20.66 25.35 30.50 | 218 241 264 |

### The modes

Dividing Φ by the square roots of the two masses gives the dynamical matrix, whose eigenvalues are the squared frequencies. Three are the crystal's rigid translations, which leaves 87 optical modes. The matrix was first split by the point group's representations, so that each mode has a label however close two frequencies lie. By symmetry the optical modes are 43A + 44B, allowed in both Raman and infrared spectra.

For the highest mode the eigenvalue is 3.8426 eV/Å²/amu, and 521.47 × √3.8426 = 1022.2 cm⁻¹. These are transverse frequencies, without the field of a long polar wave. The number of atoms that take part is the inverse of the sum of the squares of their shares of the kinetic energy.

| Mode | cm⁻¹ | THz | Symmetry | Allowed in | Atoms taking part | Kinetic energy and motion |
| --- | --- | --- | --- | --- | --- | --- |
| 1 | 75.7 | 2.27 | B | Raman and infrared | 8.3 | Mn 45%, Sn 38%, O 16% |
| 2 | 82.3 | 2.47 | B | Raman and infrared | 15.0 | Mn 52%, O 29% |
| 3 | 89.5 | 2.68 | A | Raman and infrared | 14.5 | O 36%, Sn 28%, Mn 22% |
| 4 | 96.0 | 2.88 | B | Raman and infrared | 15.3 | Mn 35%, O 34%, Sn 27% |
| 5 | 97.2 | 2.91 | A | Raman and infrared | 7.6 | Mn 56%, Sn 26% |
| 6 | 110.0 | 3.30 | B | Raman and infrared | 5.4 | O 62%, S 21% |
| 7 | 113.1 | 3.39 | A | Raman and infrared | 11.3 | Mn 52%, O 23%, Sn 18% |
| 8 | 117.4 | 3.52 | B | Raman and infrared | 17.1 | Mn 43%, O 26%, Sn 24% |
| 9 | 125.8 | 3.77 | B | Raman and infrared | 11.6 | Mn 47%, Sn 34% |
| 10 | 128.9 | 3.86 | A | Raman and infrared | 11.5 | Sn 42%, Mn 35%, O 20% |
| 11 | 131.5 | 3.94 | A | Raman and infrared | 7.5 | Mn 68%, O 16% |
| 12 | 133.6 | 4.01 | B | Raman and infrared | 14.8 | Mn 37%, O 30%, Sn 27% |
| 13 | 142.2 | 4.26 | A | Raman and infrared | 11.0 | Mn 65%, Sn 20% |
| 14 | 146.5 | 4.39 | A | Raman and infrared | 10.2 | O 44%, Mn 38% |
| 15 | 151.2 | 4.53 | B | Raman and infrared | 12.6 | Mn 59%, Sn 20%, O 19% |
| 16 | 155.5 | 4.66 | A | Raman and infrared | 14.0 | Mn 41%, O 38%, Sn 16% |
| 17 | 158.6 | 4.76 | B | Raman and infrared | 11.0 | Mn 44%, Sn 32%, O 20% |
| 18 | 165.7 | 4.97 | A | Raman and infrared | 13.6 | Mn 38%, O 30%, Sn 23% |
| 19 | 169.5 | 5.08 | B | Raman and infrared | 15.1 | Mn 44%, O 39% |
| 20 | 173.9 | 5.21 | A | Raman and infrared | 8.7 | Mn 57%, Sn 21%, O 18% |
| 21 | 182.1 | 5.46 | A | Raman and infrared | 11.2 | Mn 41%, Sn 40%, O 17% |
| 22 | 188.5 | 5.65 | B | Raman and infrared | 10.8 | Mn 49%, Sn 27%, O 22% |
| 23 | 194.7 | 5.84 | A | Raman and infrared | 10.5 | Sn 37%, Mn 33%, O 21% |
| 24 | 202.8 | 6.08 | B | Raman and infrared | 15.3 | O 42%, Mn 40%, Sn 17% |
| 25 | 210.1 | 6.30 | A | Raman and infrared | 13.5 | Mn 54%, O 29% |
| 26 | 210.6 | 6.31 | B | Raman and infrared | 13.0 | Mn 49%, Sn 26%, O 24% |
| 27 | 212.8 | 6.38 | B | Raman and infrared | 10.0 | Mn 56%, O 27% |
| 28 | 224.0 | 6.72 | B | Raman and infrared | 19.9 | O 56%, Mn 28% |
| 29 | 224.7 | 6.74 | A | Raman and infrared | 20.9 | O 56%, Mn 19%, Sn 19% |
| 30 | 230.8 | 6.92 | A | Raman and infrared | 9.8 | Mn 49%, O 29%, Sn 18% |
| 31 | 233.3 | 6.99 | B | Raman and infrared | 15.3 | O 45%, Mn 35% |
| 32 | 239.9 | 7.19 | A | Raman and infrared | 15.8 | O 51%, Sn 32% |
| 33 | 242.2 | 7.26 | B | Raman and infrared | 17.5 | O 62%, Mn 22%; stretches Mn–O |
| 34 | 247.7 | 7.43 | A | Raman and infrared | 20.7 | O 51%, Mn 22%, Sn 18% |
| 35 | 252.8 | 7.58 | B | Raman and infrared | 17.9 | O 41%, Mn 40% |
| 36 | 253.1 | 7.59 | A | Raman and infrared | 19.0 | O 39%, Mn 32% |
| 37 | 274.5 | 8.23 | A | Raman and infrared | 19.7 | O 71%, Mn 21%; stretches Mn–O |
| 38 | 276.8 | 8.30 | B | Raman and infrared | 19.4 | O 56%, Mn 21%, Sn 15% |
| 39 | 280.7 | 8.42 | A | Raman and infrared | 19.0 | O 49%, Sn 26%, Mn 21% |
| 40 | 283.1 | 8.49 | B | Raman and infrared | 10.3 | Sn 56%, O 28%, Mn 16% |
| 41 | 292.2 | 8.76 | B | Raman and infrared | 15.9 | O 68%, Sn 16%; stretches Mn–O |
| 42 | 302.4 | 9.07 | A | Raman and infrared | 13.3 | O 44%, Mn 33%, Sn 20%; stretches Mn–O |
| 43 | 304.4 | 9.12 | B | Raman and infrared | 13.5 | O 79%; stretches Mn–O |
| 44 | 308.0 | 9.23 | B | Raman and infrared | 10.8 | O 76%, Mn 18%; stretches Mn–O |
| 45 | 316.1 | 9.48 | A | Raman and infrared | 16.2 | O 72%, Mn 16%; stretches Mn–O |
| 46 | 318.4 | 9.55 | A | Raman and infrared | 10.3 | O 69%; stretches Mn–O |
| 47 | 335.4 | 10.05 | B | Raman and infrared | 4.3 | O 89%; stretches Mn–O |
| 48 | 343.0 | 10.28 | B | Raman and infrared | 13.1 | O 87%; stretches Mn–O |
| 49 | 349.5 | 10.48 | A | Raman and infrared | 10.0 | O 81%; stretches Mn–O |
| 50 | 373.7 | 11.20 | A | Raman and infrared | 7.5 | O 81%; stretches Mn–O |
| 51 | 378.3 | 11.34 | B | Raman and infrared | 8.8 | O 88%; stretches Mn–O and Sn–O |
| 52 | 385.9 | 11.57 | A | Raman and infrared | 6.0 | O 94%; stretches Mn–O |
| 53 | 401.2 | 12.03 | A | Raman and infrared | 8.9 | O 91%; stretches Mn–O and Sn–O |
| 54 | 401.5 | 12.04 | B | Raman and infrared | 7.9 | O 90%; stretches Mn–O |
| 55 | 420.5 | 12.61 | B | Raman and infrared | 7.3 | O 93%; stretches Sn–O and Mn–O |
| 56 | 423.3 | 12.69 | A | Raman and infrared | 11.5 | O 90%; stretches Sn–O |
| 57 | 432.1 | 12.95 | B | Raman and infrared | 9.4 | O 94%; stretches Sn–O and Mn–O |
| 58 | 438.6 | 13.15 | A | Raman and infrared | 5.8 | O 96%; stretches Mn–O and Sn–O |
| 59 | 478.8 | 14.36 | A | Raman and infrared | 9.6 | O 84%; stretches Sn–O and Mn–O |
| 60 | 485.9 | 14.57 | B | Raman and infrared | 8.0 | O 95%; stretches Sn–O |
| 61 | 498.8 | 14.96 | A | Raman and infrared | 13.8 | O 86%; bends SO₃ groups |
| 62 | 501.4 | 15.03 | B | Raman and infrared | 7.7 | O 92%; stretches Sn–O |
| 63 | 504.4 | 15.12 | A | Raman and infrared | 15.0 | O 97%; stretches Sn–O and Mn–O |
| 64 | 506.7 | 15.19 | B | Raman and infrared | 13.7 | O 89%; bends SO₃ groups |
| 65 | 513.7 | 15.40 | B | Raman and infrared | 6.4 | O 92%; bends SO₃ groups |
| 66 | 518.5 | 15.54 | A | Raman and infrared | 5.4 | O 92%; bends SO₃ groups |
| 67 | 520.0 | 15.59 | B | Raman and infrared | 11.6 | O 87%; stretches Sn–O |
| 68 | 547.5 | 16.41 | B | Raman and infrared | 10.4 | O 97%; stretches Sn–O |
| 69 | 551.9 | 16.55 | A | Raman and infrared | 10.5 | O 94%; stretches Sn–O |
| 70 | 559.3 | 16.77 | A | Raman and infrared | 7.7 | O 91%; stretches Sn–O |
| 71 | 564.4 | 16.92 | B | Raman and infrared | 7.3 | O 91%; stretches Sn–O |
| 72 | 564.6 | 16.93 | A | Raman and infrared | 14.9 | O 86%; stretches Sn–O |
| 73 | 592.0 | 17.75 | B | Raman and infrared | 5.0 | O 93%; stretches Sn–O |
| 74 | 602.0 | 18.05 | A | Raman and infrared | 10.6 | O 96%; stretches Sn–O |
| 75 | 611.5 | 18.33 | A | Raman and infrared | 12.9 | O 88%; stretches Mn–O and Sn–O |
| 76 | 612.4 | 18.36 | B | Raman and infrared | 14.4 | O 77%, S 20%; bends SO₃ groups |
| 77 | 621.9 | 18.64 | A | Raman and infrared | 10.6 | O 82%; stretches Mn–O and Sn–O |
| 78 | 626.2 | 18.77 | B | Raman and infrared | 11.4 | O 90%; stretches Sn–O and Mn–O |
| 79 | 642.0 | 19.25 | B | Raman and infrared | 5.8 | O 95%; stretches Sn–O |
| 80 | 651.5 | 19.53 | A | Raman and infrared | 3.4 | O 95%; stretches Sn–O and Mn–O |
| 81 | 694.1 | 20.81 | B | Raman and infrared | 2.1 | O 94%; stretches Sn–O |
| 82 | 795.1 | 23.84 | A | Raman and infrared | 5.0 | O 65%, S 34%; stretches S–O out of phase |
| 83 | 810.4 | 24.29 | B | Raman and infrared | 6.0 | O 64%, S 35%; stretches S–O out of phase |
| 84 | 861.5 | 25.83 | B | Raman and infrared | 5.0 | O 68%, S 32%; stretches S–O |
| 85 | 877.9 | 26.32 | A | Raman and infrared | 4.6 | O 67%, S 33%; stretches S–O |
| 86 | 1013.8 | 30.39 | A | Raman and infrared | 3.9 | O 69%, S 31%; stretches S–O |
| 87 | 1022.2 | 30.65 | B | Raman and infrared | 3.8 | O 68%, S 32%; stretches S–O |

The eigenvectors of the lowest and highest modes follow, weighted by mass and of unit length, with one partner of any degenerate set:

| Atom | 76 cm⁻¹ (B) | 82 cm⁻¹ (B) | 89 cm⁻¹ (A) | 1014 cm⁻¹ (A) | 1022 cm⁻¹ (B) |
| --- | --- | --- | --- | --- | --- |
| O1 | -0.115 -0.056 0.036 | -0.030 -0.033 -0.005 | 0.049 0.052 -0.084 | 0.001 -0.003 0.002 | 0.000 0.000 0.001 |
| O2 | -0.102 -0.038 -0.025 | -0.013 -0.028 -0.058 | 0.066 0.051 -0.030 | -0.001 -0.012 -0.002 | -0.001 0.014 0.005 |
| O3 | 0.093 -0.001 -0.021 | 0.025 0.057 -0.059 | 0.010 -0.048 0.042 | 0.008 0.006 0.001 | 0.002 0.008 0.001 |
| O4 | 0.091 -0.015 -0.035 | 0.034 -0.087 0.053 | 0.029 0.012 0.040 | 0.003 0.004 -0.009 | -0.003 -0.001 0.009 |
| O5 | 0.000 -0.099 -0.026 | 0.000 -0.071 -0.058 | 0.065 0.000 0.000 | 0.002 0.000 0.000 | 0.000 0.001 0.001 |
| O6 | 0.115 -0.056 0.036 | 0.030 -0.033 -0.005 | 0.049 -0.052 0.084 | 0.001 0.003 -0.002 | 0.000 0.000 0.001 |
| O7 | 0.000 0.008 -0.054 | 0.000 0.072 -0.049 | -0.012 0.000 0.000 | -0.014 0.000 0.000 | 0.000 0.023 -0.008 |
| O8 | -0.093 -0.001 -0.021 | -0.025 0.057 -0.059 | 0.010 0.048 -0.042 | 0.008 -0.006 -0.001 | -0.002 0.008 0.001 |
| O9 | -0.091 -0.015 -0.035 | -0.034 -0.087 0.053 | 0.029 -0.012 -0.040 | 0.003 -0.004 0.009 | 0.003 -0.001 0.009 |
| O10 | 0.102 -0.038 -0.025 | 0.013 -0.028 -0.058 | 0.066 -0.051 0.030 | -0.001 0.012 0.002 | 0.001 0.014 0.005 |
| O11 | -0.009 0.002 0.017 | -0.191 0.012 -0.044 | -0.199 0.051 -0.168 | 0.054 -0.025 -0.086 | 0.045 -0.023 -0.066 |
| O12 | 0.009 0.002 0.017 | 0.191 0.012 -0.044 | -0.199 -0.051 0.168 | 0.054 0.025 0.086 | -0.045 -0.023 -0.066 |
| O13 | -0.023 -0.044 -0.080 | -0.170 0.115 0.092 | -0.170 0.080 -0.035 | -0.491 -0.262 -0.117 | -0.497 -0.260 -0.113 |
| O14 | 0.023 -0.044 -0.080 | 0.170 0.115 0.092 | -0.170 -0.080 0.035 | -0.491 0.262 0.117 | 0.497 -0.260 -0.113 |
| O15 | -0.102 -0.019 -0.015 | -0.057 0.019 0.050 | 0.007 0.039 -0.043 | 0.001 -0.013 -0.003 | -0.009 0.011 -0.012 |
| O16 | -0.073 0.027 0.021 | -0.093 0.084 -0.010 | -0.073 0.000 -0.182 | 0.020 -0.077 0.045 | 0.025 -0.064 0.036 |
| O17 | 0.073 0.027 0.021 | 0.093 0.084 -0.010 | -0.073 0.000 0.182 | 0.020 0.077 -0.045 | -0.025 -0.064 0.036 |
| O18 | 0.102 -0.019 -0.015 | 0.057 0.019 0.050 | 0.007 -0.039 0.043 | 0.001 0.013 0.003 | 0.009 0.011 -0.012 |
| S1 | 0.072 -0.001 -0.016 | 0.181 0.096 -0.015 | -0.186 -0.057 0.175 | 0.292 -0.235 -0.125 | -0.302 0.231 0.114 |
| S2 | -0.072 -0.001 -0.016 | -0.181 0.096 -0.015 | -0.186 0.057 -0.175 | 0.292 0.235 0.125 | 0.302 0.231 0.114 |
| Mn1 | -0.011 0.041 0.013 | -0.111 -0.097 0.301 | 0.056 0.065 0.073 | -0.006 0.003 -0.005 | 0.008 0.000 0.002 |
| Mn2 | -0.121 0.065 -0.016 | -0.181 0.059 0.084 | -0.063 0.002 -0.030 | -0.006 0.011 0.000 | -0.006 -0.004 -0.002 |
| Mn3 | 0.121 0.065 -0.016 | 0.181 0.059 0.084 | -0.063 -0.002 0.030 | -0.006 -0.011 0.000 | 0.006 -0.004 -0.002 |
| Mn4 | 0.011 0.041 0.013 | 0.111 -0.097 0.301 | 0.056 -0.065 -0.073 | -0.006 -0.003 0.005 | -0.008 0.000 0.002 |
| Mn5 | -0.370 0.215 0.138 | 0.123 -0.204 -0.215 | 0.069 -0.142 -0.262 | 0.008 0.002 -0.003 | 0.007 0.000 -0.006 |
| Mn6 | 0.370 0.215 0.138 | -0.123 -0.204 -0.215 | 0.069 0.142 0.262 | 0.008 -0.002 0.003 | -0.007 0.000 -0.006 |
| Sn1 | 0.289 -0.044 0.021 | 0.109 0.157 -0.070 | 0.053 -0.244 0.212 | 0.004 -0.010 0.003 | -0.006 -0.001 -0.002 |
| Sn2 | 0.298 -0.105 -0.052 | 0.065 -0.095 -0.025 | 0.095 -0.044 0.155 | -0.002 -0.003 0.001 | 0.002 -0.005 -0.001 |
| Sn3 | -0.298 -0.105 -0.052 | -0.065 -0.095 -0.025 | 0.095 0.044 -0.155 | -0.002 0.003 -0.001 | -0.002 -0.005 -0.001 |
| Sn4 | -0.289 -0.044 0.021 | -0.109 0.157 -0.070 | 0.053 0.244 -0.212 | 0.004 0.010 -0.003 | 0.006 -0.001 -0.002 |

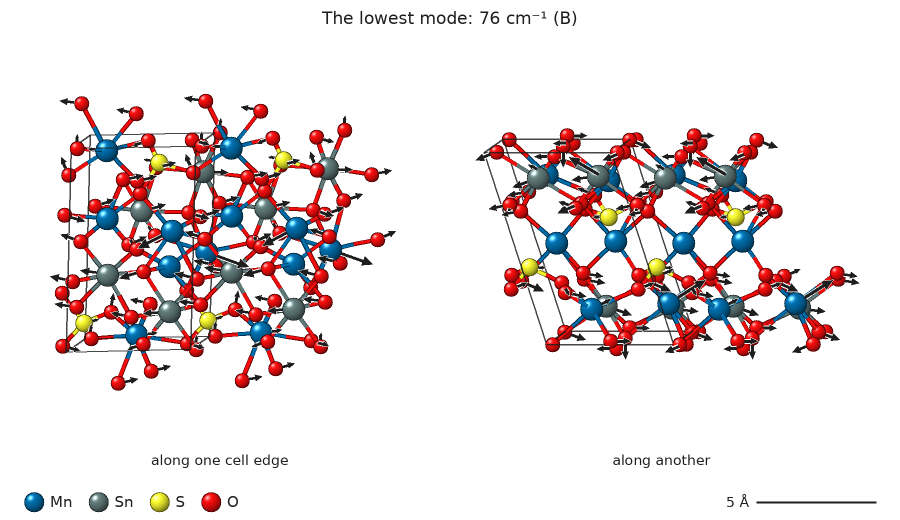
The lowest mode of polymorph S1 of Mn3Sn2SO9, at 76 cm⁻¹ (B). Its kinetic energy and motion: Mn 45%, Sn 38%, O 16%. The arrows give the atoms' displacements, much enlarged and seen along two edges of the cell. Those under 15% of the largest are left out.

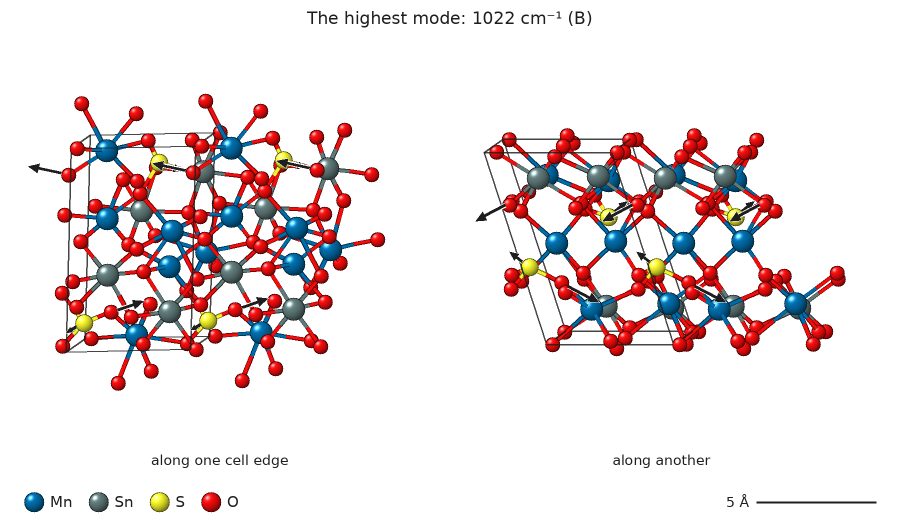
The highest mode of polymorph S1 of Mn3Sn2SO9, at 1022 cm⁻¹ (B). Its kinetic energy and motion: O 68%, S 32%; stretches S–O. The arrows give the atoms' displacements, much enlarged and seen along two edges of the cell. Those under 15% of the largest are left out.

### Convergence and error bars

To test the settings, a mode was frozen in, by 0.03 Å for the atom that moves most, in both senses. The table has its normal coordinate Q in Å √amu, and the returned forces projected on it, in eV/(Å √amu). The frequency is 521.47 times the root of (F₋ − F₊)/2Q.

| Mode | k-mesh | Cutoff (eV) | Q | F₊ | F₋ | cm⁻¹ |
| --- | --- | --- | --- | --- | --- | --- |
| 76 cm⁻¹ (B) | 5×3×3 | 500 | 0.49401 | -0.010469 | 0.010468 | 75.91 |
| 76 cm⁻¹ (B) | 7×5×4 | 500 | 0.49401 | -0.010469 | 0.010468 | 75.91 |
| 76 cm⁻¹ (B) | 5×3×3 | 650 | 0.49401 | -0.010464 | 0.010464 | 75.90 |
| 1022 cm⁻¹ (B) | 5×3×3 | 500 | 0.20957 | -0.814251 | 0.814254 | 1027.89 |
| 1022 cm⁻¹ (B) | 7×5×4 | 500 | 0.20957 | -0.814252 | 0.814253 | 1027.89 |
| 1022 cm⁻¹ (B) | 5×3×3 | 650 | 0.20957 | -0.814135 | 0.814135 | 1027.81 |

So the mode at 76 cm⁻¹ (B) moves by 0.00 for the finer mesh, 0.02 for the higher cutoff, 0.26 for freezing the mode in place of single atoms and 0.20 for the noise in the force constants, which add in quadrature to ±0.4 cm⁻¹.

So the mode at 1022 cm⁻¹ (B) moves by 0.00 for the finer mesh, 0.07 for the higher cutoff, 5.67 for freezing the mode in place of single atoms and 0.14 for the noise in the force constants, which add in quadrature to ±5.7 cm⁻¹.

A frozen mode moves its atoms further than the force constants' step does, so in a stiff bond the change from freezing it is largely that longer step's anharmonicity, and overstates the error.

The error bars are numerical, and rounded up. They leave out the functional's own error, which is usually the larger, and all effects of temperature.

### Against the learned potential

The search for structures calculated the same modes in its learned interatomic potential, which is neither PET-MAD nor PET-OMat, and returned the frequencies in the last column.

| Place | DFT (cm⁻¹) | Potential (cm⁻¹) |
| --- | --- | --- |
| 1 | 76 | 78 |
| 2 | 82 | 85 |
| 3 | 89 | 94 |
| 4 | 96 | 99 |
| 5 | 97 | 103 |
| 6 | 110 | 113 |
| 7 | 113 | 118 |
| 8 | 117 | 123 |
| 9 | 126 | 128 |
| 10 | 129 | 131 |
| 11 | 131 | 135 |
| 12 | 134 | 139 |
| 13 | 142 | 145 |
| 14 | 146 | 146 |
| 15 | 151 | 155 |
| 16 | 155 | 157 |
| 17 | 159 | 160 |
| 18 | 166 | 165 |
| 19 | 170 | 173 |
| 20 | 174 | 176 |
| 21 | 182 | 187 |
| 22 | 188 | 193 |
| 23 | 195 | 198 |
| 24 | 203 | 207 |
| 25 | 210 | 213 |
| 26 | 211 | 214 |
| 27 | 213 | 217 |
| 28 | 224 | 228 |
| 29 | 225 | 229 |
| 30 | 231 | 233 |
| 31 | 233 | 239 |
| 32 | 240 | 245 |
| 33 | 242 | 248 |
| 34 | 248 | 253 |
| 35 | 253 | 258 |
| 36 | 253 | 260 |
| 37 | 274 | 280 |
| 38 | 277 | 281 |
| 39 | 281 | 287 |
| 40 | 283 | 289 |
| 41 | 292 | 300 |
| 42 | 302 | 311 |
| 43 | 304 | 312 |
| 44 | 308 | 320 |
| 45 | 316 | 324 |
| 46 | 318 | 329 |
| 47 | 335 | 343 |
| 48 | 343 | 350 |
| 49 | 350 | 357 |
| 50 | 374 | 377 |
| 51 | 378 | 385 |
| 52 | 386 | 392 |
| 53 | 401 | 405 |
| 54 | 402 | 407 |
| 55 | 421 | 428 |
| 56 | 423 | 431 |
| 57 | 432 | 437 |
| 58 | 439 | 447 |
| 59 | 479 | 488 |
| 60 | 486 | 495 |
| 61 | 499 | 511 |
| 62 | 501 | 512 |
| 63 | 504 | 514 |
| 64 | 507 | 519 |
| 65 | 514 | 526 |
| 66 | 518 | 531 |
| 67 | 520 | 532 |
| 68 | 548 | 560 |
| 69 | 552 | 564 |
| 70 | 559 | 570 |
| 71 | 564 | 575 |
| 72 | 565 | 577 |
| 73 | 592 | 605 |
| 74 | 602 | 617 |
| 75 | 612 | 627 |
| 76 | 612 | 628 |
| 77 | 622 | 638 |
| 78 | 626 | 640 |
| 79 | 642 | 657 |
| 80 | 651 | 664 |
| 81 | 694 | 712 |
| 82 | 795 | 822 |
| 83 | 810 | 836 |
| 84 | 861 | 889 |
| 85 | 878 | 906 |
| 86 | 1014 | 1039 |
| 87 | 1022 | 1047 |

Paired in order of frequency, the learned potential's 87 optical modes differ from DFT's by 11 cm⁻¹ in root mean square, and by 28 at most. Above 100 cm⁻¹ the potential is 2.2% higher at the median. Its lowest is 78 cm⁻¹ and its highest 1047. Each method is on its own relaxed cell.

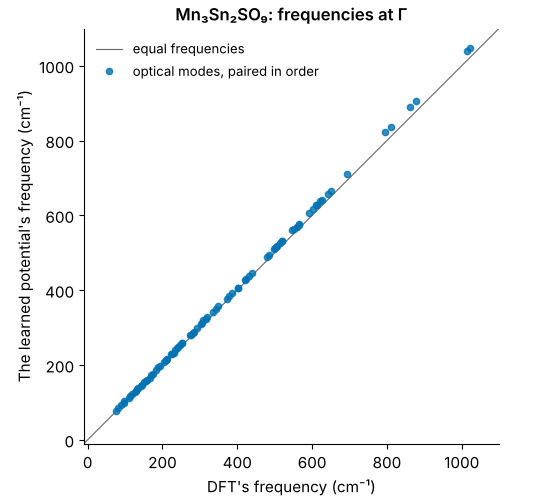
The optical frequencies at Γ of polymorph S1 of Mn3Sn2SO9, in the learned potential against DFT, paired in order of frequency and not by symmetry. An imaginary frequency is drawn as negative.


```
Our DFT code, r²SCAN+rVV10+U with spin, the search for a lower electronic state: 30 atoms (C2 at rest), 4×2×2 k-points, 500 eV, 9 s on one NVIDIA H100 GPU
Our DFT code, r²SCAN+rVV10+U with spin, a relaxation of the cell and the atoms: 30 atoms (C2 at rest), 5×3×3 k-points, 500 eV, 10 s on one NVIDIA H100 GPU
Our DFT code, r²SCAN+rVV10+U with spin, the forces and stress at rest: 30 atoms (C2 at rest), 5×3×3 k-points, 500 eV, 5 s on one NVIDIA H100 GPU
Our DFT code, r²SCAN+rVV10+U with spin, the forces of a displaced cell: 30 atoms (C2 at rest), 5×3×3 k-points, 500 eV, 4 s (median of 90 runs) on one NVIDIA H100 GPU
Our DFT code, r²SCAN+rVV10+U with spin, the forces of a frozen mode: 30 atoms (C2 at rest), 5×3×3 k-points, 500 eV, 5 s (median of 4 runs) on one NVIDIA H100 GPU
Our DFT code, r²SCAN+rVV10+U with spin, the forces of a frozen mode: 30 atoms (C2 at rest), 7×5×4 k-points, 500 eV, 7 s (median of 4 runs) on one NVIDIA H100 GPU
Our DFT code, r²SCAN+rVV10+U with spin, the forces of a frozen mode: 30 atoms (C2 at rest), 5×3×3 k-points, 650 eV, 5 s (median of 4 runs) on one NVIDIA H100 GPU
```

### Limits

Only Γ was calculated, so these modes say nothing of distortions that enlarge the cell. They are harmonic, at 0 K.

## Raman spectrum: polymorph S1 of Mn3Sn2SO9

### The Raman tensors

A vibration scatters light if it changes the polarisability. The modes are from r²SCAN+rVV10 with a Hubbard U of 3.07 eV on Mn. Each allowed mode was frozen in, by 0.03 Å for the atom that moves most and in both senses, and ε∞ was calculated for both in HSE06, in our DFT code, on a mesh of 3×2×2 k-points. The slope of the polarisability is V/4π times that of ε∞, and was averaged over the symmetry. This took the place of third-order perturbation theory, which was used only without spin.

The log of the vibrations tells of the spins and the U.

Our DFT code returned these values of ε∞, as xx, yy, zz, yz, xz and xy, with the normal coordinate Q in Å √amu:

| cm⁻¹ | Symmetry | Q | At +Q | At −Q |
| --- | --- | --- | --- | --- |
| 75.7 | B | 0.4940 | 3.762847 3.483376 3.611426 -0.023872 -0.001123 0.003929 | 3.762872 3.483400 3.611427 -0.023868 0.002008 0.002232 |
| 82.3 | B | 0.5348 | 3.762952 3.483560 3.611615 -0.023868 0.003136 0.005998 | 3.762918 3.483544 3.611616 -0.023873 -0.002250 0.000164 |
| 89.5 | A | 0.4518 | 3.762423 3.483390 3.612513 -0.021222 0.000445 0.003061 | 3.763429 3.483732 3.610413 -0.026608 0.000440 0.003100 |
| 96.0 | B | 0.6307 | 3.763227 3.483916 3.611838 -0.023888 0.003393 0.003798 | 3.763207 3.483908 3.611837 -0.023905 -0.002507 0.002368 |
| 97.2 | A | 0.4812 | 3.763446 3.482429 3.608419 -0.026540 0.000441 0.003093 | 3.762505 3.484806 3.614601 -0.021110 0.000444 0.003068 |
| 110.0 | B | 0.2256 | 3.762903 3.483509 3.611393 -0.023867 0.000785 0.002407 | 3.762885 3.483494 3.611391 -0.023870 0.000100 0.003753 |
| 113.1 | A | 0.5393 | 3.761587 3.483203 3.613571 -0.021797 0.000446 0.003095 | 3.764263 3.483970 3.609429 -0.025974 0.000439 0.003066 |
| 117.4 | B | 0.4702 | 3.763011 3.483632 3.611501 -0.023881 0.000981 0.004102 | 3.762980 3.483604 3.611496 -0.023896 -0.000096 0.002062 |
| 125.8 | B | 0.6826 | 3.763302 3.483863 3.611849 -0.023742 -0.000368 0.002575 | 3.763332 3.483892 3.611852 -0.023741 0.001254 0.003591 |
| 128.9 | A | 0.6996 | 3.765350 3.481651 3.613899 -0.024182 0.000437 0.003094 | 3.761112 3.486333 3.609663 -0.023598 0.000449 0.003070 |
| 131.5 | A | 0.4547 | 3.756658 3.478681 3.611600 -0.024693 0.000440 0.003067 | 3.769041 3.488379 3.611137 -0.023040 0.000445 0.003094 |
| 133.6 | B | 0.5570 | 3.763178 3.483843 3.611789 -0.023931 -0.001393 0.004414 | 3.763162 3.483839 3.611783 -0.023947 0.002278 0.001751 |
| 142.2 | A | 0.6070 | 3.762690 3.487570 3.614378 -0.024312 0.000440 0.003063 | 3.763247 3.479893 3.608700 -0.023383 0.000446 0.003101 |
| 146.5 | A | 0.2999 | 3.763758 3.486145 3.610672 -0.024606 0.000443 0.003082 | 3.761960 3.480898 3.612189 -0.023186 0.000443 0.003078 |
| 151.2 | B | 0.5514 | 3.763093 3.483894 3.611627 -0.023834 -0.000756 0.003291 | 3.763138 3.483924 3.611625 -0.023840 0.001641 0.002874 |
| 155.5 | A | 0.4737 | 3.762556 3.480795 3.610328 -0.023470 0.000444 0.003073 | 3.763653 3.486576 3.613095 -0.024299 0.000441 0.003089 |
| 158.6 | B | 0.6264 | 3.763254 3.483856 3.611743 -0.023808 0.000808 0.001299 | 3.763282 3.483893 3.611747 -0.023795 0.000078 0.004866 |
| 165.7 | A | 0.3904 | 3.759147 3.480094 3.612799 -0.024038 0.000441 0.003058 | 3.766967 3.487194 3.610263 -0.023790 0.000445 0.003104 |
| 169.5 | B | 0.4397 | 3.763084 3.483754 3.611715 -0.023913 0.002284 0.004333 | 3.763061 3.483715 3.611713 -0.023927 -0.001399 0.001829 |
| 173.9 | A | 0.4885 | 3.763822 3.488837 3.612498 -0.023723 0.000440 0.003093 | 3.762438 3.478461 3.610681 -0.024083 0.000446 0.003070 |
| 182.1 | A | 0.5878 | 3.764338 3.490287 3.617092 -0.023623 0.000432 0.003059 | 3.762664 3.477712 3.606788 -0.024142 0.000454 0.003109 |
| 188.5 | B | 0.4002 | 3.763103 3.483677 3.611605 -0.023886 0.000205 0.005649 | 3.763062 3.483642 3.611600 -0.023901 0.000681 0.000513 |
| 194.7 | A | 0.7254 | 3.769551 3.489865 3.617730 -0.022956 0.000432 0.003091 | 3.758027 3.478401 3.606534 -0.024880 0.000454 0.003078 |
| 202.8 | B | 0.5265 | 3.763574 3.484073 3.611932 -0.023939 -0.001920 0.005690 | 3.763545 3.484060 3.611922 -0.023965 0.002807 0.000478 |
| 210.1 | A | 0.4092 | 3.764437 3.486494 3.616958 -0.022835 0.000440 0.003061 | 3.761691 3.480924 3.606305 -0.024988 0.000446 0.003100 |
| 210.6 | B | 0.4005 | 3.763183 3.483836 3.611658 -0.023858 0.001064 0.002044 | 3.763219 3.483866 3.611660 -0.023846 -0.000178 0.004121 |
| 212.8 | B | 0.3183 | 3.763064 3.483611 3.611486 -0.023889 0.000086 0.005042 | 3.763033 3.483595 3.611486 -0.023891 0.000800 0.001120 |
| 224.0 | B | 0.4225 | 3.763393 3.483876 3.611760 -0.023969 -0.001186 0.003233 | 3.763455 3.483930 3.611767 -0.023955 0.002071 0.002933 |
| 224.7 | A | 0.4061 | 3.765869 3.487319 3.614273 -0.022545 0.000450 0.003112 | 3.760622 3.480465 3.609214 -0.025336 0.000436 0.003056 |
| 230.8 | A | 0.4957 | 3.766195 3.486662 3.614625 -0.026539 0.000447 0.003096 | 3.760706 3.481240 3.609188 -0.021357 0.000439 0.003070 |
| 233.3 | B | 0.3704 | 3.763283 3.483856 3.611777 -0.023822 -0.000782 0.005770 | 3.763272 3.483854 3.611778 -0.023818 0.001668 0.000395 |
| 239.9 | A | 0.4026 | 3.757760 3.479612 3.610614 -0.024328 0.000435 0.003102 | 3.769115 3.488363 3.613438 -0.023504 0.000451 0.003066 |
| 242.2 | B | 0.3799 | 3.763396 3.483977 3.611798 -0.023917 0.002045 0.004707 | 3.763366 3.483938 3.611802 -0.023902 -0.001159 0.001460 |
| 247.7 | A | 0.5142 | 3.758263 3.482600 3.610576 -0.023495 0.000450 0.003087 | 3.769327 3.485688 3.614230 -0.024383 0.000436 0.003082 |
| 252.8 | B | 0.4680 | 3.763504 3.484000 3.612039 -0.024012 -0.000442 0.004192 | 3.763470 3.483987 3.612039 -0.024012 0.001328 0.001975 |
| 253.1 | A | 0.4505 | 3.766453 3.490086 3.617937 -0.026721 0.000446 0.003128 | 3.760084 3.477692 3.605496 -0.021076 0.000440 0.003040 |
| 274.5 | A | 0.3804 | 3.755884 3.479614 3.610233 -0.027500 0.000440 0.003069 | 3.770988 3.488249 3.613536 -0.020400 0.000446 0.003097 |
| 276.8 | B | 0.4476 | 3.763393 3.483795 3.611787 -0.023785 0.002020 0.004616 | 3.763385 3.483767 3.611788 -0.023780 -0.001134 0.001549 |
| 280.7 | A | 0.4101 | 3.765989 3.485529 3.614010 -0.023974 0.000444 0.003095 | 3.761058 3.482400 3.609804 -0.023970 0.000442 0.003071 |
| 283.1 | B | 0.3773 | 3.763454 3.483993 3.611833 -0.023881 0.000156 0.005330 | 3.763434 3.483992 3.611833 -0.023885 0.000731 0.000838 |
| 292.2 | B | 0.3445 | 3.763440 3.483897 3.612029 -0.023979 0.004332 0.000532 | 3.763435 3.483877 3.612032 -0.023972 -0.003445 0.005634 |
| 302.4 | A | 0.4441 | 3.765021 3.483897 3.610422 -0.025750 0.000443 0.003087 | 3.761980 3.484244 3.613868 -0.022220 0.000443 0.003080 |
| 304.4 | B | 0.3234 | 3.763442 3.483873 3.612043 -0.024017 0.002322 0.005248 | 3.763458 3.483895 3.612046 -0.024010 -0.001435 0.000920 |
| 308.0 | B | 0.2881 | 3.763237 3.483706 3.611868 -0.023897 0.001040 0.002712 | 3.763267 3.483740 3.611871 -0.023888 -0.000154 0.003453 |
| 316.1 | A | 0.3445 | 3.764011 3.488659 3.611825 -0.025942 0.000442 0.003058 | 3.762849 3.479160 3.612169 -0.021897 0.000444 0.003109 |
| 318.4 | A | 0.2878 | 3.768249 3.489467 3.611738 -0.023432 0.000446 0.003086 | 3.758363 3.478342 3.612041 -0.024293 0.000440 0.003079 |
| 335.4 | B | 0.1908 | 3.763114 3.483675 3.611557 -0.023925 0.002070 0.002771 | 3.763125 3.483685 3.611557 -0.023924 -0.001184 0.003393 |
| 343.0 | B | 0.3680 | 3.764094 3.484616 3.612449 -0.023791 0.001274 0.005476 | 3.764019 3.484586 3.612452 -0.023783 -0.000386 0.000707 |
| 349.5 | A | 0.2817 | 3.760860 3.483635 3.615812 -0.024266 0.000439 0.003068 | 3.766161 3.484412 3.608046 -0.023644 0.000447 0.003102 |
| 373.7 | A | 0.2734 | 3.763686 3.485765 3.612796 -0.022419 0.000450 0.003096 | 3.762501 3.481801 3.610260 -0.025198 0.000437 0.003069 |
| 378.3 | B | 0.2660 | 3.763065 3.483732 3.611560 -0.023839 0.002845 0.002873 | 3.763074 3.483760 3.611557 -0.023842 -0.001958 0.003292 |
| 385.9 | A | 0.2284 | 3.766519 3.488456 3.611938 -0.023374 0.000443 0.003094 | 3.759766 3.479100 3.611364 -0.024281 0.000444 0.003072 |
| 401.2 | A | 0.2568 | 3.753796 3.482195 3.605933 -0.022664 0.000439 0.003049 | 3.772756 3.485474 3.617640 -0.025235 0.000447 0.003119 |
| 401.5 | B | 0.2560 | 3.763294 3.483958 3.611847 -0.023886 0.000521 0.003614 | 3.763315 3.483989 3.611851 -0.023882 0.000365 0.002556 |
| 420.5 | B | 0.2504 | 3.763124 3.483857 3.611696 -0.023865 -0.004320 0.003954 | 3.763101 3.483828 3.611704 -0.023858 0.005206 0.002213 |
| 423.3 | A | 0.3049 | 3.772346 3.486990 3.613895 -0.025902 0.000443 0.003137 | 3.754219 3.480712 3.609821 -0.022023 0.000443 0.003031 |
| 432.1 | B | 0.2754 | 3.763156 3.483994 3.611699 -0.023756 -0.002150 0.005252 | 3.763125 3.483958 3.611701 -0.023744 0.003037 0.000915 |
| 438.6 | A | 0.2049 | 3.762387 3.483371 3.613363 -0.024753 0.000442 0.003089 | 3.763746 3.484033 3.609541 -0.022987 0.000444 0.003076 |
| 478.8 | A | 0.2415 | 3.767395 3.483359 3.616640 -0.024900 0.000447 0.003091 | 3.759447 3.484434 3.607199 -0.022763 0.000440 0.003076 |
| 485.9 | B | 0.2544 | 3.763327 3.483848 3.611760 -0.023895 0.003325 0.006253 | 3.763235 3.483738 3.611756 -0.023909 -0.002439 -0.000086 |
| 498.8 | A | 0.3572 | 3.760554 3.477997 3.619051 -0.019151 0.000443 0.003041 | 3.767925 3.490492 3.606683 -0.029132 0.000442 0.003128 |
| 501.4 | B | 0.2521 | 3.763130 3.483658 3.611512 -0.023917 0.004098 0.002599 | 3.763137 3.483673 3.611510 -0.023916 -0.003212 0.003564 |
| 504.4 | A | 0.3516 | 3.766755 3.493064 3.621870 -0.028184 0.000445 0.003151 | 3.761054 3.475118 3.602856 -0.019915 0.000441 0.003019 |
| 506.7 | B | 0.3311 | 3.764196 3.484163 3.612637 -0.024070 0.004289 -0.000547 | 3.764230 3.484199 3.612637 -0.024067 -0.003403 0.006719 |
| 513.7 | B | 0.2347 | 3.763530 3.483784 3.611984 -0.024110 0.001353 -0.000204 | 3.763545 3.483783 3.611982 -0.024117 -0.000468 0.006367 |
| 518.5 | A | 0.2227 | 3.770964 3.482243 3.610455 -0.024906 0.000445 0.003103 | 3.756108 3.485251 3.613236 -0.023321 0.000440 0.003062 |
| 520.0 | B | 0.3121 | 3.763411 3.484079 3.611909 -0.023957 0.003077 0.000222 | 3.763447 3.484089 3.611903 -0.023971 -0.002191 0.005946 |
| 547.5 | B | 0.2768 | 3.763903 3.484093 3.611867 -0.023818 0.000710 0.005773 | 3.763864 3.484062 3.611871 -0.023808 0.000177 0.000400 |
| 551.9 | A | 0.3173 | 3.755237 3.476240 3.607479 -0.023585 0.000436 0.003044 | 3.772367 3.492346 3.616962 -0.023816 0.000452 0.003127 |
| 559.3 | A | 0.2490 | 3.753961 3.474554 3.602765 -0.024965 0.000430 0.003045 | 3.773061 3.493824 3.621317 -0.022988 0.000457 0.003125 |
| 564.4 | B | 0.2612 | 3.763283 3.484197 3.611796 -0.023669 -0.000724 0.005165 | 3.763283 3.484183 3.611804 -0.023658 0.001611 0.001004 |
| 564.6 | A | 0.3781 | 3.757655 3.472969 3.605665 -0.026925 0.000446 0.003046 | 3.772245 3.498476 3.620754 -0.020226 0.000447 0.003160 |
| 592.0 | B | 0.2182 | 3.763660 3.484099 3.611818 -0.023783 0.001139 0.007249 | 3.763586 3.484021 3.611814 -0.023801 -0.000251 -0.001077 |
| 602.0 | A | 0.3247 | 3.759745 3.471984 3.611202 -0.026749 0.000438 0.003003 | 3.772672 3.499678 3.614605 -0.020544 0.000453 0.003216 |
| 611.5 | A | 0.3232 | 3.732542 3.461651 3.588142 -0.022032 0.000413 0.002906 | 3.798652 3.510910 3.640107 -0.025090 0.000483 0.003309 |
| 612.4 | B | 0.3520 | 3.764863 3.485470 3.613837 -0.024499 0.005244 0.002274 | 3.764875 3.485478 3.613829 -0.024508 -0.004357 0.003907 |
| 621.9 | A | 0.2934 | 3.780808 3.501335 3.627969 -0.016114 0.000464 0.003183 | 3.748584 3.468782 3.598881 -0.031359 0.000425 0.002999 |
| 626.2 | B | 0.3080 | 3.764604 3.485554 3.612786 -0.024100 0.001611 0.003396 | 3.764525 3.485523 3.612777 -0.024123 -0.000722 0.002790 |
| 642.0 | B | 0.1955 | 3.763681 3.484686 3.612118 -0.024000 0.002700 0.003427 | 3.763665 3.484700 3.612109 -0.024019 -0.001813 0.002755 |
| 651.5 | A | 0.1944 | 3.768793 3.496556 3.620247 -0.028805 0.000441 0.003108 | 3.757789 3.472080 3.603675 -0.019639 0.000445 0.003062 |
| 694.1 | B | 0.1454 | 3.762988 3.483868 3.611696 -0.023840 -0.000054 0.003789 | 3.762969 3.483854 3.611694 -0.023841 0.000939 0.002377 |
| 795.1 | A | 0.2335 | 3.767179 3.483659 3.615359 -0.013743 0.000459 0.003141 | 3.760865 3.486391 3.610276 -0.034632 0.000430 0.003041 |
| 810.4 | B | 0.2556 | 3.764424 3.485242 3.613614 -0.023995 0.006215 -0.001952 | 3.764359 3.485180 3.613601 -0.024033 -0.005323 0.008139 |
| 861.5 | B | 0.2345 | 3.764252 3.485156 3.612897 -0.023888 0.005611 0.004397 | 3.764203 3.485110 3.612899 -0.023900 -0.004722 0.001787 |
| 877.9 | A | 0.2269 | 3.755167 3.480557 3.594207 -0.018805 0.000460 0.003118 | 3.773074 3.489876 3.632567 -0.028895 0.000432 0.003075 |
| 1013.8 | A | 0.2109 | 3.741442 3.477130 3.601340 -0.022094 0.000443 0.003059 | 3.786663 3.492997 3.623239 -0.025674 0.000445 0.003125 |
| 1022.2 | B | 0.2096 | 3.764000 3.484670 3.612115 -0.023942 0.000220 -0.004846 | 3.764082 3.484748 3.612120 -0.023931 0.000668 0.011025 |

So the Raman tensors, in Å²/√amu, are as follows, with one for each partner of a degenerate mode.

| cm⁻¹ | Symmetry | xx | yy | zz | yz | xz | xy |
| --- | --- | --- | --- | --- | --- | --- | --- |
| 75.7 | B | 0.000 | 0.000 | 0.000 | 0.000 | -0.094 | 0.051 |
| 82.3 | B | 0.000 | 0.000 | 0.000 | 0.000 | 0.150 | 0.162 |
| 89.5 | A | -0.033 | -0.011 | 0.069 | 0.177 | 0.000 | 0.000 |
| 96.0 | B | 0.000 | 0.000 | 0.000 | 0.000 | 0.139 | 0.034 |
| 97.2 | A | 0.029 | -0.073 | -0.191 | -0.168 | 0.000 | 0.000 |
| 110.0 | B | 0.000 | 0.000 | 0.000 | 0.000 | 0.045 | -0.089 |
| 113.1 | A | -0.074 | -0.021 | 0.114 | 0.115 | 0.000 | 0.000 |
| 117.4 | B | 0.000 | 0.000 | 0.000 | 0.000 | 0.034 | 0.065 |
| 125.8 | B | 0.000 | 0.000 | 0.000 | 0.000 | -0.035 | -0.022 |
| 128.9 | A | 0.090 | -0.100 | 0.090 | -0.012 | 0.000 | 0.000 |
| 131.5 | A | -0.405 | -0.317 | 0.015 | -0.054 | 0.000 | 0.000 |
| 133.6 | B | 0.000 | 0.000 | 0.000 | 0.000 | -0.098 | 0.071 |
| 142.2 | A | -0.014 | 0.188 | 0.139 | -0.023 | 0.000 | 0.000 |
| 146.5 | A | 0.089 | 0.260 | -0.075 | -0.070 | 0.000 | 0.000 |
| 151.2 | B | 0.000 | 0.000 | 0.000 | 0.000 | -0.065 | 0.011 |
| 155.5 | A | -0.034 | -0.182 | -0.087 | 0.026 | 0.000 | 0.000 |
| 158.6 | B | 0.000 | 0.000 | 0.000 | 0.000 | 0.017 | -0.085 |
| 165.7 | A | -0.298 | -0.271 | 0.097 | -0.009 | 0.000 | 0.000 |
| 169.5 | B | 0.000 | 0.000 | 0.000 | 0.000 | 0.125 | 0.085 |
| 173.9 | A | 0.042 | 0.316 | 0.055 | 0.011 | 0.000 | 0.000 |
| 182.1 | A | 0.042 | 0.318 | 0.261 | 0.013 | 0.000 | 0.000 |
| 188.5 | B | 0.000 | 0.000 | 0.000 | 0.000 | -0.018 | 0.191 |
| 194.7 | A | 0.236 | 0.235 | 0.230 | 0.039 | 0.000 | 0.000 |
| 202.8 | B | 0.000 | 0.000 | 0.000 | 0.000 | -0.134 | 0.147 |
| 210.1 | A | 0.100 | 0.203 | 0.387 | 0.078 | 0.000 | 0.000 |
| 210.6 | B | 0.000 | 0.000 | 0.000 | 0.000 | 0.046 | -0.077 |
| 212.8 | B | 0.000 | 0.000 | 0.000 | 0.000 | -0.033 | 0.183 |
| 224.0 | B | 0.000 | 0.000 | 0.000 | 0.000 | -0.115 | 0.011 |
| 224.7 | A | 0.192 | 0.251 | 0.185 | 0.102 | 0.000 | 0.000 |
| 230.8 | A | 0.165 | 0.163 | 0.163 | -0.156 | 0.000 | 0.000 |
| 233.3 | B | 0.000 | 0.000 | 0.000 | 0.000 | -0.098 | 0.216 |
| 239.9 | A | -0.420 | -0.323 | -0.104 | -0.030 | 0.000 | 0.000 |
| 242.2 | B | 0.000 | 0.000 | 0.000 | 0.000 | 0.125 | 0.127 |
| 247.7 | A | -0.320 | -0.089 | -0.106 | 0.026 | 0.000 | 0.000 |
| 252.8 | B | 0.000 | 0.000 | 0.000 | 0.000 | -0.056 | 0.070 |
| 253.1 | A | 0.210 | 0.409 | 0.411 | -0.186 | 0.000 | 0.000 |
| 274.5 | A | -0.591 | -0.338 | -0.129 | -0.278 | 0.000 | 0.000 |
| 276.8 | B | 0.000 | 0.000 | 0.000 | 0.000 | 0.105 | 0.102 |
| 280.7 | A | 0.179 | 0.114 | 0.153 | 0.000 | 0.000 | 0.000 |
| 283.1 | B | 0.000 | 0.000 | 0.000 | 0.000 | -0.023 | 0.177 |
| 292.2 | B | 0.000 | 0.000 | 0.000 | 0.000 | 0.336 | -0.220 |
| 302.4 | A | 0.102 | -0.012 | -0.115 | -0.118 | 0.000 | 0.000 |
| 304.4 | B | 0.000 | 0.000 | 0.000 | 0.000 | 0.173 | 0.199 |
| 308.0 | B | 0.000 | 0.000 | 0.000 | 0.000 | 0.062 | -0.038 |
| 316.1 | A | 0.050 | 0.410 | -0.015 | -0.175 | 0.000 | 0.000 |
| 318.4 | A | 0.511 | 0.575 | -0.016 | 0.044 | 0.000 | 0.000 |
| 335.4 | B | 0.000 | 0.000 | 0.000 | 0.000 | 0.254 | -0.048 |
| 343.0 | B | 0.000 | 0.000 | 0.000 | 0.000 | 0.067 | 0.193 |
| 349.5 | A | -0.280 | -0.041 | 0.410 | -0.033 | 0.000 | 0.000 |
| 373.7 | A | 0.064 | 0.216 | 0.138 | 0.151 | 0.000 | 0.000 |
| 378.3 | B | 0.000 | 0.000 | 0.000 | 0.000 | 0.269 | -0.023 |
| 385.9 | A | 0.440 | 0.609 | 0.037 | 0.059 | 0.000 | 0.000 |
| 401.2 | A | -1.098 | -0.190 | -0.678 | 0.149 | 0.000 | 0.000 |
| 401.5 | B | 0.000 | 0.000 | 0.000 | 0.000 | 0.009 | 0.061 |
| 420.5 | B | 0.000 | 0.000 | 0.000 | 0.000 | -0.566 | 0.103 |
| 423.3 | A | 0.885 | 0.306 | 0.199 | -0.189 | 0.000 | 0.000 |
| 432.1 | B | 0.000 | 0.000 | 0.000 | 0.000 | -0.280 | 0.234 |
| 438.6 | A | -0.099 | -0.048 | 0.278 | -0.128 | 0.000 | 0.000 |
| 478.8 | A | 0.490 | -0.066 | 0.582 | -0.132 | 0.000 | 0.000 |
| 485.9 | B | 0.000 | 0.000 | 0.000 | 0.000 | 0.337 | 0.371 |
| 498.8 | A | -0.307 | -0.520 | 0.515 | 0.416 | 0.000 | 0.000 |
| 501.4 | B | 0.000 | 0.000 | 0.000 | 0.000 | 0.431 | -0.057 |
| 504.4 | A | 0.241 | 0.759 | 0.804 | -0.350 | 0.000 | 0.000 |
| 506.7 | B | 0.000 | 0.000 | 0.000 | 0.000 | 0.346 | -0.326 |
| 513.7 | B | 0.000 | 0.000 | 0.000 | 0.000 | 0.115 | -0.416 |
| 518.5 | A | 0.993 | -0.201 | -0.186 | -0.106 | 0.000 | 0.000 |
| 520.0 | B | 0.000 | 0.000 | 0.000 | 0.000 | 0.251 | -0.273 |
| 547.5 | B | 0.000 | 0.000 | 0.000 | 0.000 | 0.029 | 0.289 |
| 551.9 | A | -0.803 | -0.755 | -0.445 | 0.011 | 0.000 | 0.000 |
| 559.3 | A | -1.141 | -1.151 | -1.109 | -0.118 | 0.000 | 0.000 |
| 564.4 | B | 0.000 | 0.000 | 0.000 | 0.000 | -0.133 | 0.237 |
| 564.6 | A | -0.574 | -1.004 | -0.594 | -0.264 | 0.000 | 0.000 |
| 592.0 | B | 0.000 | 0.000 | 0.000 | 0.000 | 0.095 | 0.568 |
| 602.0 | A | -0.592 | -1.269 | -0.156 | -0.284 | 0.000 | 0.000 |
| 611.5 | A | -3.043 | -2.268 | -2.392 | 0.141 | 0.000 | 0.000 |
| 612.4 | B | 0.000 | 0.000 | 0.000 | 0.000 | 0.406 | -0.069 |
| 621.9 | A | 1.634 | 1.651 | 1.475 | 0.773 | 0.000 | 0.000 |
| 626.2 | B | 0.000 | 0.000 | 0.000 | 0.000 | 0.113 | 0.029 |
| 642.0 | B | 0.000 | 0.000 | 0.000 | 0.000 | 0.343 | 0.051 |
| 651.5 | A | 0.842 | 1.873 | 1.268 | -0.701 | 0.000 | 0.000 |
| 694.1 | B | 0.000 | 0.000 | 0.000 | 0.000 | -0.102 | 0.144 |
| 795.1 | A | 0.402 | -0.174 | 0.324 | 1.331 | 0.000 | 0.000 |
| 810.4 | B | 0.000 | 0.000 | 0.000 | 0.000 | 0.671 | -0.587 |
| 861.5 | B | 0.000 | 0.000 | 0.000 | 0.000 | 0.656 | 0.166 |
| 877.9 | A | -1.174 | -0.611 | -2.515 | 0.662 | 0.000 | 0.000 |
| 1013.8 | A | -3.190 | -1.119 | -1.545 | 0.253 | 0.000 | 0.000 |
| 1022.2 | B | 0.000 | 0.000 | 0.000 | 0.000 | -0.032 | -1.127 |

### The lines of a powder

A powder sees only a tensor's mean a and its anisotropy γ, summed in squares over any partners. The activity, here for each primitive cell, is 45a² + 7γ², and the depolarisation ratio is 3γ²/(45a² + 4γ²), which is 0.75 unless the mode keeps the whole symmetry. For the strongest line, at 612 cm⁻¹ (A), a² = 6.5926 and γ² = 0.5800 Å⁴/amu, so 45a² + 7γ² = 300.73. A line's area is the activity times (ν₀ − ν)⁴ (n + 1)/ν, where ν₀ is the laser's 18,797 cm⁻¹ and n is the mode's occupation, here 0.056 at 300 K. These modes include polar ones. Light that is sent straight back makes a wave along its own path, whose field mixes those modes and moves some of their scattering to other frequencies. So the waves were found for 300 directions, and each one's scattering was shared among the modes that it is made of, with a weight of 1/(1 + (Δ/15 cm⁻¹)⁴) for its distance Δ from each. That usually lowers a polar line's activity, and mixing can raise it. The depolarisation ratios are those of the plain tensors. For this line the activity that is seen becomes 219.56. As the share of the light that is sent straight back, this line's is 64.8 × 10⁻⁹ per cm and steradian.

| cm⁻¹ | Symmetry | a² | γ² | Activity (Å⁴/amu) | Activity seen | Depolarisation | Area (strongest = 100) | Kinetic energy and motion |
| --- | --- | --- | --- | --- | --- | --- | --- | --- |
| 75.7 | B | 0 | 0.0345 | 0.242 | 0.198 | 0.75 | 2.5 | Mn 45%, Sn 38%, O 16% |
| 82.3 | B | 0 | 0.146 | 1.02 | 1.01 | 0.75 | 11.2 | Mn 52%, O 29% |
| 89.5 | A | 0.0001 | 0.103 | 0.725 | 0.647 | 0.74 | 6.1 | O 36%, Sn 28%, Mn 22% |
| 96.0 | B | 0 | 0.0615 | 0.431 | 0.414 | 0.75 | 3.4 | Mn 35%, O 34%, Sn 27% |
| 97.2 | A | 0.0062 | 0.121 | 1.12 | 1.25 | 0.48 | 10.2 | Mn 56%, Sn 26% |
| 110.0 | B | 0 | 0.0298 | 0.208 | 0.212 | 0.75 | 1.4 | O 62%, S 21% |
| 113.1 | A | 0 | 0.0681 | 0.478 | 0.521 | 0.74 | 3.2 | Mn 52%, O 23%, Sn 18% |
| 117.4 | B | 0 | 0.0160 | 0.112 | 0.0894 | 0.75 | 0.5 | Mn 43%, O 26%, Sn 24% |
| 125.8 | B | 0 | 0.0052 | 0.0365 | 0.0698 | 0.75 | 0.4 | Mn 47%, Sn 34% |
| 128.9 | A | 0.0007 | 0.0364 | 0.288 | 0.408 | 0.61 | 2.0 | Sn 42%, Mn 35%, O 20% |
| 131.5 | A | 0.0556 | 0.156 | 3.59 | 2.98 | 0.15 | 14.2 | Mn 68%, O 16% |
| 133.6 | B | 0 | 0.0440 | 0.308 | 0.579 | 0.75 | 2.7 | Mn 37%, O 30%, Sn 27% |
| 142.2 | A | 0.0109 | 0.0348 | 0.736 | 0.723 | 0.17 | 3.0 | Mn 65%, Sn 20% |
| 146.5 | A | 0.0084 | 0.0993 | 1.07 | 1.15 | 0.39 | 4.6 | O 44%, Mn 38% |
| 151.2 | B | 0 | 0.0129 | 0.0904 | 0.136 | 0.75 | 0.5 | Mn 59%, Sn 20%, O 19% |
| 155.5 | A | 0.0102 | 0.0187 | 0.590 | 0.546 | 0.11 | 1.9 | Mn 41%, O 38%, Sn 16% |
| 158.6 | B | 0 | 0.0224 | 0.157 | 0.159 | 0.75 | 0.5 | Mn 44%, Sn 32%, O 20% |
| 165.7 | A | 0.0247 | 0.146 | 2.14 | 2.17 | 0.26 | 6.9 | Mn 38%, O 30%, Sn 23% |
| 169.5 | B | 0 | 0.0681 | 0.477 | 0.781 | 0.75 | 2.4 | Mn 44%, O 39% |
| 173.9 | A | 0.0190 | 0.0719 | 1.36 | 1.21 | 0.19 | 3.6 | Mn 57%, Sn 21%, O 18% |
| 182.1 | A | 0.0429 | 0.0641 | 2.38 | 2.01 | 0.09 | 5.5 | Mn 41%, Sn 40%, O 17% |
| 188.5 | B | 0 | 0.110 | 0.772 | 0.730 | 0.75 | 1.9 | Mn 49%, Sn 27%, O 22% |
| 194.7 | A | 0.0546 | 0.0047 | 2.49 | 3.02 | 0.01 | 7.4 | Sn 37%, Mn 33%, O 21% |
| 202.8 | B | 0 | 0.119 | 0.830 | 0.893 | 0.75 | 2.0 | O 42%, Mn 40%, Sn 17% |
| 210.1 | A | 0.0529 | 0.0821 | 2.95 | 1.99 | 0.09 | 4.3 | Mn 54%, O 29% |
| 210.6 | B | 0 | 0.0242 | 0.170 | 0.726 | 0.75 | 1.6 | Mn 49%, Sn 26%, O 24% |
| 212.8 | B | 0 | 0.104 | 0.729 | 0.781 | 0.75 | 1.7 | Mn 56%, O 27% |
| 224.0 | B | 0 | 0.0398 | 0.279 | 0.698 | 0.75 | 1.4 | O 56%, Mn 28% |
| 224.7 | A | 0.0439 | 0.0353 | 2.22 | 1.66 | 0.05 | 3.2 | O 56%, Mn 19%, Sn 19% |
| 230.8 | A | 0.0268 | 0.0726 | 1.71 | 1.63 | 0.15 | 3.0 | Mn 49%, O 29%, Sn 18% |
| 233.3 | B | 0 | 0.169 | 1.18 | 1.19 | 0.75 | 2.2 | O 45%, Mn 35% |
| 239.9 | A | 0.0798 | 0.0811 | 4.16 | 4.06 | 0.06 | 7.1 | O 51%, Sn 32% |
| 242.2 | B | 0 | 0.0958 | 0.670 | 1.02 | 0.75 | 1.7 | O 62%, Mn 22%; stretches Mn–O |
| 247.7 | A | 0.0295 | 0.0517 | 1.69 | 1.33 | 0.10 | 2.2 | O 51%, Mn 22%, Sn 18% |
| 252.8 | B | 0 | 0.0244 | 0.171 | 1.52 | 0.75 | 2.4 | O 41%, Mn 40% |
| 253.1 | A | 0.118 | 0.144 | 6.32 | 4.78 | 0.07 | 7.7 | O 39%, Mn 32% |
| 274.5 | A | 0.124 | 0.392 | 8.33 | 7.22 | 0.16 | 10.2 | O 71%, Mn 21%; stretches Mn–O |
| 276.8 | B | 0 | 0.0641 | 0.449 | 2.23 | 0.75 | 3.1 | O 56%, Mn 21%, Sn 15% |
| 280.7 | A | 0.0220 | 0.0032 | 1.01 | 1.08 | 0.01 | 1.5 | O 49%, Sn 26%, Mn 21% |
| 283.1 | B | 0 | 0.0956 | 0.670 | 0.711 | 0.75 | 1.0 | Sn 56%, O 28%, Mn 16% |
| 292.2 | B | 0 | 0.484 | 3.39 | 2.67 | 0.75 | 3.4 | O 68%, Sn 16%; stretches Mn–O |
| 302.4 | A | 0.0001 | 0.0774 | 0.545 | 0.522 | 0.74 | 0.6 | O 44%, Mn 33%, Sn 20%; stretches Mn–O |
| 304.4 | B | 0 | 0.209 | 1.46 | 1.23 | 0.75 | 1.5 | O 79%; stretches Mn–O |
| 308.0 | B | 0 | 0.0158 | 0.111 | 0.397 | 0.75 | 0.5 | O 76%, Mn 18%; stretches Mn–O |
| 316.1 | A | 0.0221 | 0.249 | 2.73 | 2.80 | 0.38 | 3.2 | O 72%, Mn 16%; stretches Mn–O |
| 318.4 | A | 0.127 | 0.321 | 7.98 | 6.74 | 0.14 | 7.6 | O 69%; stretches Mn–O |
| 335.4 | B | 0 | 0.200 | 1.40 | 1.17 | 0.75 | 1.2 | O 89%; stretches Mn–O |
| 343.0 | B | 0 | 0.125 | 0.875 | 0.924 | 0.75 | 0.9 | O 87%; stretches Mn–O |
| 349.5 | A | 0.0009 | 0.372 | 2.64 | 2.36 | 0.73 | 2.3 | O 81%; stretches Mn–O |
| 373.7 | A | 0.0194 | 0.0858 | 1.47 | 1.27 | 0.21 | 1.1 | O 81%; stretches Mn–O |
| 378.3 | B | 0 | 0.218 | 1.53 | 1.65 | 0.75 | 1.4 | O 88%; stretches Mn–O and Sn–O |
| 385.9 | A | 0.131 | 0.269 | 7.79 | 6.58 | 0.12 | 5.6 | O 94%; stretches Mn–O |
| 401.2 | A | 0.430 | 0.687 | 24.1 | 19.2 | 0.09 | 15.4 | O 91%; stretches Mn–O and Sn–O |
| 401.5 | B | 0 | 0.0116 | 0.0811 | 3.71 | 0.75 | 3.0 | O 90%; stretches Mn–O |
| 420.5 | B | 0 | 0.993 | 6.95 | 4.86 | 0.75 | 3.7 | O 93%; stretches Sn–O and Mn–O |
| 423.3 | A | 0.215 | 0.516 | 13.3 | 12.9 | 0.13 | 9.6 | O 90%; stretches Sn–O |
| 432.1 | B | 0 | 0.400 | 2.80 | 3.62 | 0.75 | 2.6 | O 94%; stretches Sn–O and Mn–O |
| 438.6 | A | 0.0019 | 0.174 | 1.31 | 1.32 | 0.67 | 0.9 | O 96%; stretches Mn–O and Sn–O |
| 478.8 | A | 0.112 | 0.421 | 8.00 | 5.91 | 0.19 | 3.7 | O 84%; stretches Sn–O and Mn–O |
| 485.9 | B | 0 | 0.753 | 5.27 | 4.47 | 0.75 | 2.8 | O 95%; stretches Sn–O |
| 498.8 | A | 0.0108 | 1.42 | 10.4 | 9.53 | 0.69 | 5.7 | O 86%; bends SO₃ groups |
| 501.4 | B | 0 | 0.568 | 3.98 | 6.21 | 0.75 | 3.7 | O 92%; stretches Sn–O |
| 504.4 | A | 0.362 | 0.661 | 20.9 | 19.3 | 0.10 | 11.4 | O 97%; stretches Sn–O and Mn–O |
| 506.7 | B | 0 | 0.678 | 4.75 | 6.80 | 0.75 | 4.0 | O 89%; bends SO₃ groups |
| 513.7 | B | 0 | 0.560 | 3.92 | 3.36 | 0.75 | 1.9 | O 92%; bends SO₃ groups |
| 518.5 | A | 0.0408 | 1.44 | 11.9 | 10.8 | 0.57 | 6.1 | O 92%; bends SO₃ groups |
| 520.0 | B | 0 | 0.413 | 2.89 | 2.32 | 0.75 | 1.3 | O 87%; stretches Sn–O |
| 547.5 | B | 0 | 0.253 | 1.77 | 3.85 | 0.75 | 2.0 | O 97%; stretches Sn–O |
| 551.9 | A | 0.446 | 0.114 | 20.9 | 16.2 | 0.02 | 8.4 | O 94%; stretches Sn–O |
| 559.3 | A | 1.29 | 0.0433 | 58.1 | 61.5 | 0.00 | 31.5 | O 91%; stretches Sn–O |
| 564.4 | B | 0 | 0.222 | 1.55 | 5.34 | 0.75 | 2.7 | O 91%; stretches Sn–O |
| 564.6 | A | 0.524 | 0.385 | 26.3 | 13.9 | 0.05 | 7.0 | O 86%; stretches Sn–O |
| 592.0 | B | 0 | 0.994 | 6.96 | 9.40 | 0.75 | 4.5 | O 93%; stretches Sn–O |
| 602.0 | A | 0.452 | 1.19 | 28.6 | 53.5 | 0.14 | 24.9 | O 96%; stretches Sn–O |
| 611.5 | A | 6.59 | 0.580 | 301 | 220 | 0.01 | 100.0 | O 88%; stretches Mn–O and Sn–O |
| 612.4 | B | 0 | 0.508 | 3.56 | 42.0 | 0.75 | 19.1 | O 77%, S 20%; bends SO₃ groups |
| 621.9 | A | 2.52 | 1.82 | 126 | 75.9 | 0.05 | 33.8 | O 82%; stretches Mn–O and Sn–O |
| 626.2 | B | 0 | 0.0407 | 0.285 | 17.0 | 0.75 | 7.5 | O 90%; stretches Sn–O and Mn–O |
| 642.0 | B | 0 | 0.362 | 2.53 | 9.72 | 0.75 | 4.2 | O 95%; stretches Sn–O |
| 651.5 | A | 1.76 | 2.28 | 95.3 | 93.8 | 0.08 | 39.4 | O 95%; stretches Sn–O and Mn–O |
| 694.1 | B | 0 | 0.0936 | 0.655 | 0.750 | 0.75 | 0.3 | O 94%; stretches Sn–O |
| 795.1 | A | 0.0339 | 5.61 | 40.8 | 40.1 | 0.70 | 13.1 | O 65%, S 34%; stretches S–O out of phase |
| 810.4 | B | 0 | 2.39 | 16.7 | 10.4 | 0.75 | 3.3 | O 64%, S 35%; stretches S–O out of phase |
| 861.5 | B | 0 | 1.37 | 9.60 | 16.8 | 0.75 | 4.9 | O 68%, S 32%; stretches S–O |
| 877.9 | A | 2.05 | 4.18 | 122 | 81.9 | 0.11 | 23.5 | O 67%, S 33%; stretches S–O |
| 1013.8 | A | 3.81 | 3.78 | 198 | 154 | 0.06 | 36.9 | O 69%, S 31%; stretches S–O |
| 1022.2 | B | 0 | 3.81 | 26.7 | 48.3 | 0.75 | 11.5 | O 68%, S 32%; stretches S–O |

The Raman tensors are static ones, which hold for a laser well below the crystal's electronic transitions. On its k-mesh, r²SCAN+rVV10+U gives a gap of 2.77 eV and a smallest direct gap of 2.85 eV. The HSE06 run for the field gives a gap of 3.42 eV on its own mesh. The laser's 2.33 eV is 0.44 eV below the smallest calculated gap, where the approach to resonance can already strengthen some lines more than others.

These gaps are only a guide to where absorption starts, since semilocal functionals tend to make gaps too small, a k-mesh can miss the band edges, and excitons are left out. The modes' frequencies and symmetries don't depend on the laser, but the strengths are those of scattering far from resonance, and a spectrum measured with this laser may have different ones.

A band gap doesn't give the energies of any transitions within the d shell of Mn, which can lie below it. One near the laser's energy could change the lines' strengths.

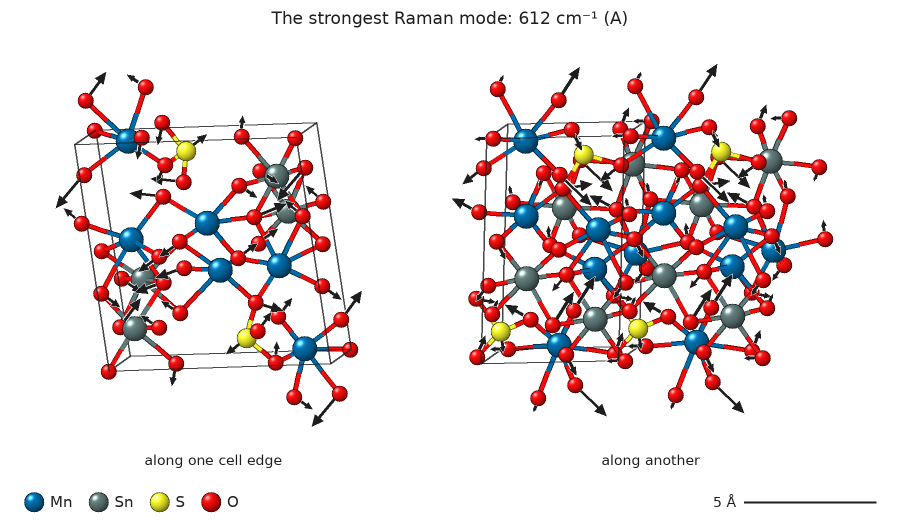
The strongest Raman mode of polymorph S1 of Mn3Sn2SO9, at 612 cm⁻¹ (A). Its kinetic energy and motion: O 88%; stretches Mn–O and Sn–O. The arrows give the atoms' displacements, much enlarged and seen along two edges of the cell. Those under 15% of the largest are left out.

With each line a Lorentzian of 6 cm⁻¹, an assumed width, the spectrum's peaks are as follows, in % of the tallest.

| cm⁻¹ | Height |
| --- | --- |
| 82 | 10.8 |
| 90 | 8.2 |
| 97 | 12.2 |
| 113 | 4.4 |
| 132 | 14.7 |
| 143 | 5.4 |
| 146 | 5.9 |
| 156 | 3.5 |
| 166 | 7.6 |
| 174 | 5.3 |
| 182 | 6.0 |
| 195 | 7.3 |
| 203 | 3.7 |
| 210 | 6.6 |
| 225 | 5.3 |
| 232 | 5.6 |
| 240 | 8.3 |
| 253 | 9.5 |
| 275 | 10.8 |
| 292 | 3.7 |
| 304 | 2.6 |
| 318 | 8.3 |
| 336 | 1.6 |
| 343 | 1.6 |
| 350 | 2.4 |
| 379 | 2.6 |
| 386 | 5.5 |
| 401 | 15.5 |
| 423 | 10.2 |
| 432 | 3.6 |
| 479 | 4.0 |
| 486 | 3.7 |
| 504 | 14.6 |
| 518 | 7.5 |
| 553 | 12.3 |
| 559 | 29.2 |
| 593 | 8.6 |
| 602 | 30.2 |
| 612 | 100.0 |
| 622 | 38.1 |
| 643 | 8.4 |
| 652 | 33.3 |
| 694 | 0.7 |
| 795 | 10.8 |
| 810 | 3.2 |
| 862 | 4.7 |
| 878 | 19.2 |
| 1014 | 31.0 |
| 1022 | 12.8 |

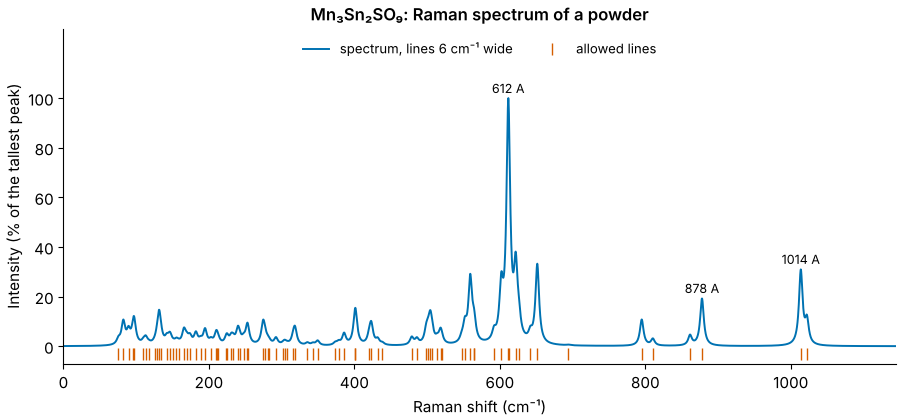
The Stokes Raman spectrum of a powder of polymorph S1 of Mn3Sn2SO9, for a laser at 532 nm and 300 K, with resonance left out, with an assumed width of 6 cm⁻¹. The ticks mark every real line that symmetry allows.

### Error bars

Strong modes were repeated from a mesh of 4×3×3, which returned:

| cm⁻¹ | Symmetry | Q | At +Q | At −Q |
| --- | --- | --- | --- | --- |
| 611.5 | A | 0.3232 | 3.746427 3.474272 3.595684 -0.024401 0.000045 0.000298 | 3.814199 3.525416 3.648366 -0.027592 0.000055 0.000358 |
| 795.1 | A | 0.2335 | 3.782080 3.497271 3.623244 -0.016075 0.000052 0.000334 | 3.775284 3.499737 3.618135 -0.037154 0.000048 0.000317 |

For the mode at 612 cm⁻¹ (A), the tensor above, which is averaged over the symmetry, has a summed square of 20.16 Å⁴/amu. Times (8πQ/V)², with V = 373.90 Å³, that is 0.009516 for the change in ε∞. The repeat gives 0.01, which differs by 6%, rounded up. For the mode at 795 cm⁻¹ (A), the tensor above, which is averaged over the symmetry, has a summed square of 3.84 Å⁴/amu. Times (8πQ/V)², with V = 373.90 Å³, that is 0.0009459 for the change in ε∞. The repeat gives 0.000967, which differs by 3%, rounded up. The areas are uncertain by about as much.

The error bars are numerical, and rounded up. They leave out the functional's own error, which is usually the larger, and all effects of temperature.


```
Our DFT code, HSE06 with spin, ε∞ of a frozen mode: 30 atoms (C2 at rest), 3×2×2 k-points, 500 eV, 81 s (median of 174 runs) on one NVIDIA H100 GPU
Our DFT code, HSE06 with spin, ε∞ of a frozen mode, from a finer mesh: 30 atoms (C2 at rest), 4×3×3 k-points, 500 eV, 3.5 min (median of 4 runs) on one NVIDIA H100 GPU
```

### Limits

The polarisability is the static one. Widths are assumed, and overtones and longitudinal lines are left out.

## The vibrations under pressure: polymorph S1 of Mn3Sn2SO9

The modes are from r²SCAN+rVV10 with a Hubbard U of 3.07 eV on Mn, in our DFT code. The log of the vibrations tells of the spins and the U.

Pressure shortens bonds and usually raises their frequencies, and a mode that falls instead may point to a coming distortion. The elastic constants and the atoms' shifts under strain, from strained cells, gave the cell and the atoms for a small pressure of each sign. Each of those cells then had its force constants calculated as the relaxed one had, by displacements of 0.015 Å in r²SCAN+rVV10 with a Hubbard U of 3.07 eV on Mn, in our DFT code.

### The squeezed cell

Its vectors, as rows in Å, are:

```
 5.3420   0.0000   0.0001
-2.6710   8.0495  -0.0263
-0.0002  -1.1936   8.5952
```

It returned this stress in GPa, positive in tension:

```
-1.2470   0.0000   0.0000
 0.0000  -1.2550   0.0007
 0.0000   0.0007  -1.2479
```

So its pressure is +1.2489 GPa from the relaxed cell's 0.0010, at a volume -1.20% from it. The largest force left on an atom is 5.2 meV/Å. Its displaced cells returned these forces in eV/Å, with the shifts in Å:

```
at rest
O1 -0.00066 -0.00004 -0.00093
O2 -0.00018 -0.00022 0.00015
O3 0.00156 0.00143 0.00059
O4 0.00027 -0.00103 -0.00012
O5 0.00042 0.00000 0.00000
O6 -0.00066 0.00005 0.00094
O7 0.00063 0.00000 0.00000
O8 0.00156 -0.00143 -0.00060
O9 0.00028 0.00102 0.00012
O10 -0.00015 0.00020 -0.00020
O11 0.00154 -0.00047 -0.00433
O12 0.00154 0.00047 0.00434
O13 -0.00415 -0.00051 -0.00056
O14 -0.00416 0.00051 0.00056
O15 0.00088 0.00112 -0.00040
O16 0.00169 -0.00156 0.00165
O17 0.00169 0.00157 -0.00164
O18 0.00089 -0.00111 0.00040
S1 -0.00221 -0.00340 -0.00321
S2 -0.00221 0.00339 0.00320
Mn1 0.00207 -0.00162 -0.00142
Mn2 -0.00018 -0.00256 0.00011
Mn3 -0.00019 0.00257 -0.00012
Mn4 0.00208 0.00162 0.00142
Mn5 -0.00022 -0.00056 -0.00063
Mn6 -0.00019 0.00050 0.00052
Sn1 0.00001 -0.00139 0.00017
Sn2 -0.00100 0.00052 -0.00015
Sn3 -0.00099 -0.00052 0.00015
Sn4 0.00001 0.00139 -0.00017

O1 moved by 0.01500 0.00000 0.00000
O1 -0.20954 0.05373 -0.01794
O2 0.01695 0.01773 0.00128
O3 0.00132 0.00137 0.00061
O4 -0.00459 -0.00390 -0.00372
O5 0.00165 -0.01368 0.00719
O6 -0.00147 -0.00113 0.00049
O7 0.00084 0.00095 0.00167
O8 0.00138 -0.01362 -0.01723
O9 0.04448 0.00367 0.00231
O10 0.00074 0.00098 -0.00118
O11 0.00033 -0.00113 -0.00345
O12 0.00319 -0.00081 0.00633
O13 -0.00427 -0.00082 0.00025
O14 -0.00374 0.00059 0.00145
O15 0.03984 0.00298 0.00830
O16 0.00183 -0.00179 0.00240
O17 0.00044 -0.00053 -0.00048
O18 0.00097 -0.00064 0.00027
S1 -0.00264 -0.00306 -0.00542
S2 -0.00252 0.00387 0.00155
Mn1 0.02133 -0.02036 0.00191
Mn2 -0.00238 -0.00490 -0.00101
Mn3 -0.00249 0.00497 0.00036
Mn4 0.00280 -0.00333 -0.00362
Mn5 0.00690 0.00287 -0.00266
Mn6 0.00318 -0.00113 0.00289
Sn1 0.00160 -0.00168 -0.00041
Sn2 -0.00604 0.00472 -0.00155
Sn3 0.05864 -0.03911 0.00213
Sn4 0.03123 0.01315 0.01710

O1 moved by -0.01500 0.00000 0.00000
O1 0.21391 -0.05872 0.01505
O2 -0.01720 -0.01783 -0.00096
O3 0.00180 0.00149 0.00056
O4 0.00514 0.00192 0.00354
O5 -0.00061 0.01380 -0.00725
O6 0.00015 0.00119 0.00137
O7 0.00041 -0.00094 -0.00170
O8 0.00207 0.01080 0.01615
O9 -0.04423 -0.00181 -0.00267
O10 -0.00105 -0.00061 0.00078
O11 0.00276 0.00023 -0.00522
O12 -0.00012 0.00174 0.00234
O13 -0.00406 -0.00021 -0.00138
O14 -0.00456 0.00042 -0.00034
O15 -0.03791 -0.00078 -0.00850
O16 0.00150 -0.00127 0.00081
O17 0.00292 0.00365 -0.00280
O18 0.00082 -0.00159 0.00053
S1 -0.00180 -0.00370 -0.00102
S2 -0.00181 0.00288 0.00489
Mn1 -0.01580 0.01548 -0.00481
Mn2 0.00198 -0.00026 0.00119
Mn3 0.00211 0.00021 -0.00057
Mn4 0.00125 0.00667 0.00654
Mn5 -0.00713 -0.00381 0.00102
Mn6 -0.00356 0.00216 -0.00185
Sn1 -0.00158 -0.00108 0.00076
Sn2 0.00407 -0.00367 0.00123
Sn3 -0.06860 0.04330 -0.00171
Sn4 -0.03088 -0.00970 -0.01615

O1 moved by -0.00472 0.01424 -0.00005
O1 0.12101 -0.18218 -0.03301
O2 0.01234 0.00706 0.00113
O3 0.00220 0.00287 0.00152
O4 0.00303 0.02527 0.01131
O5 -0.01014 0.02821 -0.01625
O6 0.00073 0.00605 0.00280
O7 0.00088 -0.00021 0.00244
O8 -0.01075 0.01604 0.02816
O9 -0.01392 -0.01356 0.00221
O10 0.00011 0.00393 -0.00069
O11 0.00051 -0.00164 -0.00390
O12 -0.00159 0.00381 -0.00003
O13 -0.00510 -0.00117 -0.00082
O14 -0.00500 0.00320 -0.00104
O15 -0.01742 -0.01190 -0.00931
O16 0.00145 -0.00361 -0.00165
O17 0.00416 0.00597 -0.00359
O18 0.00063 0.00099 0.00394
S1 -0.00252 -0.00588 0.00309
S2 -0.00011 0.00142 0.00390
Mn1 -0.01444 0.02200 -0.00341
Mn2 0.00164 0.00369 -0.00046
Mn3 0.00315 -0.00500 -0.00409
Mn4 -0.00270 0.00009 -0.00657
Mn5 -0.00140 0.01325 -0.00360
Mn6 -0.00389 -0.01043 0.00102
Sn1 -0.00155 -0.00642 -0.00186
Sn2 0.00739 -0.01592 -0.00033
Sn3 -0.06789 0.07068 0.00700
Sn4 -0.00082 0.04331 0.02192

O1 moved by 0.00472 -0.01424 0.00005
O1 -0.11917 0.18136 0.03043
O2 -0.01254 -0.00768 -0.00083
O3 0.00092 -0.00003 -0.00036
O4 -0.00257 -0.02766 -0.01169
O5 0.01084 -0.02758 0.01585
O6 -0.00199 -0.00592 -0.00097
O7 0.00036 0.00017 -0.00250
O8 0.01372 -0.01859 -0.02862
O9 0.01455 0.01570 -0.00201
O10 -0.00048 -0.00363 0.00026
O11 0.00258 0.00075 -0.00476
O12 0.00471 -0.00287 0.00873
O13 -0.00321 0.00016 -0.00029
O14 -0.00331 -0.00220 0.00218
O15 0.01916 0.01419 0.00855
O16 0.00191 0.00057 0.00487
O17 -0.00079 -0.00283 0.00031
O18 0.00114 -0.00321 -0.00317
S1 -0.00190 -0.00096 -0.00957
S2 -0.00425 0.00530 0.00253
Mn1 0.02143 -0.02807 0.00049
Mn2 -0.00198 -0.00875 0.00072
Mn3 -0.00351 0.01014 0.00385
Mn4 0.00690 0.00305 0.00943
Mn5 0.00106 -0.01433 0.00212
Mn6 0.00348 0.01150 -0.00002
Sn1 0.00155 0.00366 0.00225
Sn2 -0.00935 0.01697 0.00011
Sn3 0.05953 -0.06877 -0.00653
Sn4 0.00119 -0.04053 -0.02156

O1 moved by 0.00000 -0.00206 0.01486
O1 -0.02644 -0.01720 -0.12437
O2 -0.00036 0.00070 -0.01594
O3 0.00154 0.00241 0.00765
O4 -0.00030 0.00379 -0.00291
O5 0.00980 -0.01869 0.00098
O6 -0.00039 0.00105 0.00333
O7 0.00069 0.00283 0.00676
O8 -0.01437 0.02417 0.01111
O9 0.00447 0.00481 -0.00353
O10 -0.00076 -0.00409 0.00339
O11 -0.00290 0.00245 0.01905
O12 0.00146 -0.00053 0.00125
O13 -0.00395 -0.00130 0.00466
O14 -0.00503 0.00014 -0.00010
O15 0.01294 0.00230 -0.00132
O16 0.00805 -0.01606 0.02522
O17 0.00207 0.00099 0.00097
O18 -0.00001 -0.00007 0.00549
S1 -0.00051 -0.00059 -0.00318
S2 -0.00371 0.01312 -0.01855
Mn1 0.00333 -0.00391 0.01310
Mn2 0.00134 -0.00217 -0.01057
Mn3 0.00216 -0.00199 -0.00622
Mn4 -0.00054 -0.00821 -0.00640
Mn5 -0.00081 -0.00040 0.00917
Mn6 0.00048 0.00100 0.00619
Sn1 -0.00059 -0.00238 -0.01141
Sn2 -0.00207 0.00345 -0.00890
Sn3 0.00171 -0.00349 0.04200
Sn4 0.01267 0.01777 0.05289

O1 moved by 0.00000 0.00206 -0.01486
O1 0.02170 0.01314 0.12010
O2 -0.00014 -0.00129 0.01620
O3 0.00158 0.00047 -0.00647
O4 0.00086 -0.00582 0.00278
O5 -0.00904 0.01885 -0.00087
O6 -0.00094 -0.00097 -0.00142
O7 0.00053 -0.00286 -0.00684
O8 0.01722 -0.02666 -0.01234
O9 -0.00394 -0.00280 0.00394
O10 0.00047 0.00449 -0.00377
O11 0.00599 -0.00344 -0.02791
O12 0.00160 0.00147 0.00738
O13 -0.00427 0.00031 -0.00576
O14 -0.00330 0.00086 0.00119
O15 -0.01092 -0.00010 0.00042
O16 -0.00462 0.01283 -0.02155
O17 0.00131 0.00213 -0.00427
O18 0.00179 -0.00218 -0.00467
S1 -0.00389 -0.00618 -0.00320
S2 -0.00087 -0.00625 0.02494
Mn1 0.00056 0.00097 -0.01597
Mn2 -0.00166 -0.00302 0.01081
Mn3 -0.00255 0.00715 0.00600
Mn4 0.00481 0.01159 0.00922
Mn5 0.00125 0.00027 -0.01201
Mn6 -0.00087 0.00003 -0.00518
Sn1 0.00063 -0.00041 0.01174
Sn2 0.00005 -0.00240 0.00853
Sn3 -0.00303 0.00206 -0.04173
Sn4 -0.01034 -0.01230 -0.04946

O2 moved by 0.01500 0.00000 0.00000
O1 0.01636 0.01855 0.00151
O2 -0.21139 0.05648 0.04215
O3 0.00100 0.00176 0.00001
O4 -0.00191 0.00036 0.00021
O5 0.03465 0.00441 -0.00441
O6 0.00025 -0.00054 0.00148
O7 -0.00107 0.00037 -0.00228
O8 0.03339 -0.00335 0.00314
O9 -0.00029 -0.01018 -0.00569
O10 -0.00381 0.00055 0.00010
O11 0.00203 -0.00013 -0.00434
O12 0.00358 -0.00390 0.00151
O13 -0.00482 -0.00058 -0.00055
O14 -0.00676 -0.00001 -0.00069
O15 -0.00591 -0.01175 0.00978
O16 0.00186 -0.00069 0.00084
O17 0.00192 0.00183 -0.00238
O18 0.00084 -0.00148 0.00014
S1 -0.00169 -0.00111 0.00000
S2 -0.00101 0.00339 0.00330
Mn1 0.00644 -0.00090 -0.00220
Mn2 -0.00080 -0.00363 -0.00117
Mn3 -0.00035 0.00158 -0.00233
Mn4 -0.00115 0.00298 0.00125
Mn5 0.00572 -0.00020 -0.00415
Mn6 0.01565 -0.02912 0.00692
Sn1 -0.00146 -0.00137 0.00159
Sn2 0.00142 -0.00341 0.00393
Sn3 0.07664 -0.04859 -0.01071
Sn4 0.04067 0.02861 -0.03710

O2 moved by -0.01500 0.00000 0.00000
O1 -0.01780 -0.01902 -0.00348
O2 0.20378 -0.04993 -0.04233
O3 0.00212 0.00112 0.00116
O4 0.00239 -0.00242 -0.00044
O5 -0.03360 -0.00413 0.00385
O6 -0.00153 0.00067 0.00040
O7 0.00237 -0.00037 0.00216
O8 -0.03015 0.00040 -0.00380
O9 0.00066 0.01211 0.00584
O10 0.00344 -0.00023 -0.00036
O11 0.00106 -0.00080 -0.00433
O12 -0.00049 0.00489 0.00720
O13 -0.00348 -0.00043 -0.00057
O14 -0.00156 0.00096 0.00173
O15 0.00742 0.01400 -0.01057
O16 0.00154 -0.00242 0.00244
O17 0.00147 0.00134 -0.00091
O18 0.00092 -0.00076 0.00067
S1 -0.00280 -0.00571 -0.00643
S2 -0.00341 0.00339 0.00311
Mn1 -0.00234 -0.00235 -0.00066
Mn2 0.00049 -0.00145 0.00138
Mn3 0.00005 0.00350 0.00203
Mn4 0.00530 0.00026 0.00160
Mn5 -0.00627 -0.00097 0.00278
Mn6 -0.01588 0.03081 -0.00619
Sn1 0.00141 -0.00139 -0.00123
Sn2 -0.00333 0.00431 -0.00410
Sn3 -0.07065 0.04194 0.01002
Sn4 -0.04119 -0.02736 0.03883

O2 moved by -0.00472 0.01424 -0.00005
O1 0.01077 0.00711 0.00110
O2 0.11399 -0.26341 0.08186
O3 0.00134 -0.00048 -0.00156
O4 0.00729 0.01175 -0.00457
O5 -0.01266 -0.01281 -0.00240
O6 -0.00170 0.00424 -0.00282
O7 0.00155 -0.00698 -0.00269
O8 -0.01034 -0.01015 -0.00326
O9 -0.00590 0.01802 0.01277
O10 0.00063 -0.00335 -0.01512
O11 0.00149 0.00059 -0.00347
O12 -0.00371 0.01016 0.00908
O13 -0.00373 0.00014 -0.00077
O14 -0.00629 0.01337 0.01294
O15 -0.00626 0.03380 -0.02491
O16 0.00258 0.00146 -0.00173
O17 0.00064 0.00071 0.00067
O18 0.00081 0.00018 -0.00057
S1 0.00399 -0.01041 -0.01086
S2 -0.00201 -0.00077 0.00429
Mn1 -0.00197 -0.01685 -0.00342
Mn2 0.00211 0.00173 0.00723
Mn3 -0.00270 0.00557 -0.00330
Mn4 0.00652 -0.00798 -0.00084
Mn5 -0.00210 0.01458 -0.00093
Mn6 -0.03350 0.07090 -0.02068
Sn1 0.00104 -0.00079 0.00444
Sn2 -0.00599 0.00004 0.00627
Sn3 -0.07265 0.07733 0.00148
Sn4 0.01673 0.06226 -0.03837

O2 moved by 0.00472 -0.01424 0.00005
O1 -0.01221 -0.00700 -0.00294
O2 -0.11753 0.26151 -0.07944
O3 0.00178 0.00331 0.00273
O4 -0.00665 -0.01369 0.00427
O5 0.01341 0.01270 0.00239
O6 0.00038 -0.00417 0.00464
O7 -0.00029 0.00696 0.00246
O8 0.01355 0.00734 0.00211
O9 0.00654 -0.01637 -0.01289
O10 -0.00092 0.00356 0.01470
O11 0.00160 -0.00149 -0.00518
O12 0.00673 -0.00912 -0.00030
O13 -0.00459 -0.00115 -0.00033
O14 -0.00195 -0.01221 -0.01163
O15 0.00821 -0.03256 0.02494
O16 0.00080 -0.00451 0.00499
O17 0.00270 0.00235 -0.00390
O18 0.00096 -0.00245 0.00136
S1 -0.00839 0.00363 0.00432
S2 -0.00236 0.00754 0.00211
Mn1 0.00618 0.01356 0.00061
Mn2 -0.00248 -0.00695 -0.00703
Mn3 0.00235 -0.00031 0.00308
Mn4 -0.00242 0.01120 0.00369
Mn5 0.00166 -0.01573 -0.00049
Mn6 0.03010 -0.06387 0.01889
Sn1 -0.00109 -0.00186 -0.00403
Sn2 0.00398 0.00111 -0.00652
Sn3 0.07765 -0.08172 -0.00202
Sn4 -0.01769 -0.05967 0.03926

O2 moved by 0.00000 -0.00206 0.01486
O1 -0.00195 -0.00053 -0.01726
O2 0.03737 0.13495 -0.18587
O3 0.00150 0.00233 0.00875
O4 -0.00259 -0.00834 0.00009
O5 -0.00233 -0.00111 0.00295
O6 0.00041 -0.00133 0.00495
O7 -0.00036 0.00266 0.03120
O8 0.00213 -0.00380 -0.00022
O9 -0.00639 0.01412 -0.00225
O10 -0.00034 -0.01453 0.03659
O11 0.00035 0.00143 0.00318
O12 0.00097 -0.00240 -0.00139
O13 -0.00479 -0.00088 0.00340
O14 -0.00587 0.00661 0.00126
O15 0.00917 -0.02640 0.00258
O16 0.00195 -0.00896 0.00880
O17 0.00094 0.00109 0.00043
O18 0.00036 -0.00239 0.00731
S1 0.00203 -0.00197 -0.00083
S2 -0.00214 0.00614 -0.00617
Mn1 0.00360 0.00203 0.00753
Mn2 -0.00320 -0.00060 -0.00907
Mn3 -0.00340 -0.00368 -0.00727
Mn4 0.00409 0.00252 -0.00067
Mn5 -0.00350 -0.00809 0.00054
Mn6 0.01510 -0.03175 0.02010
Sn1 0.00061 -0.00155 -0.02215
Sn2 0.00384 0.00964 -0.01150
Sn3 -0.00349 -0.00968 0.03527
Sn4 -0.04407 -0.05551 0.08964

O2 moved by 0.00000 0.00206 -0.01486
O1 0.00073 0.00055 0.01531
O2 -0.03176 -0.13118 0.18170
O3 0.00159 0.00054 -0.00754
O4 0.00313 0.00631 -0.00028
O5 0.00321 0.00109 -0.00284
O6 -0.00174 0.00145 -0.00301
O7 0.00164 -0.00267 -0.03055
O8 0.00084 0.00095 -0.00105
O9 0.00697 -0.01207 0.00259
O10 0.00001 0.01524 -0.03782
O11 0.00272 -0.00235 -0.01181
O12 0.00210 0.00332 0.01001
O13 -0.00351 -0.00016 -0.00451
O14 -0.00243 -0.00554 -0.00020
O15 -0.00714 0.02813 -0.00348
O16 0.00143 0.00588 -0.00555
O17 0.00243 0.00208 -0.00375
O18 0.00144 0.00026 -0.00647
S1 -0.00646 -0.00484 -0.00553
S2 -0.00225 0.00064 0.01256
Mn1 0.00055 -0.00530 -0.01034
Mn2 0.00280 -0.00446 0.00930
Mn3 0.00296 0.00876 0.00707
Mn4 0.00009 0.00068 0.00345
Mn5 0.00277 0.00661 -0.00263
Mn6 -0.01603 0.03380 -0.01887
Sn1 -0.00046 -0.00137 0.02241
Sn2 -0.00595 -0.00864 0.01108
Sn3 0.00073 0.00909 -0.03481
Sn4 0.03956 0.05313 -0.08463

O3 moved by 0.01500 0.00000 0.00000
O1 -0.00090 0.00056 -0.00087
O2 -0.00073 -0.00065 0.00003
O3 -0.25588 -0.06653 0.01408
O4 0.00003 -0.00128 -0.00168
O5 -0.00158 0.00051 -0.00179
O6 -0.00118 0.01314 0.01878
O7 0.03420 -0.00303 -0.00294
O8 -0.00128 -0.00172 0.00011
O9 0.00063 0.00277 0.00002
O10 0.03165 0.00219 -0.00028
O11 0.00086 -0.00234 -0.00433
O12 0.00117 0.00056 0.00350
O13 -0.00033 0.00177 -0.00078
O14 -0.00141 -0.00132 0.00065
O15 0.00177 0.00085 0.00081
O16 0.00109 -0.00538 0.00055
O17 0.00529 0.01374 -0.01234
O18 0.02423 -0.02033 -0.00452
S1 -0.00742 -0.00394 0.00137
S2 -0.00459 0.00598 0.00164
Mn1 0.00332 -0.00319 -0.00231
Mn2 0.00917 0.00902 0.00226
Mn3 0.00380 0.00304 -0.00549
Mn4 -0.00193 0.00078 0.00487
Mn5 -0.00059 0.00027 -0.00109
Mn6 -0.00141 0.00277 -0.00055
Sn1 0.13352 0.05976 0.01153
Sn2 0.02906 -0.01041 -0.02508
Sn3 -0.00230 -0.00104 0.00008
Sn4 0.00170 0.00336 0.00359

O3 moved by -0.01500 0.00000 0.00000
O1 -0.00043 -0.00063 -0.00100
O2 0.00039 0.00020 0.00024
O3 0.24735 0.06197 -0.01489
O4 0.00052 -0.00078 0.00144
O5 0.00244 -0.00044 0.00163
O6 -0.00049 -0.01298 -0.01673
O7 -0.03282 0.00290 0.00229
O8 0.00434 -0.00110 -0.00120
O9 -0.00006 -0.00074 0.00021
O10 -0.03189 -0.00190 0.00045
O11 0.00218 0.00143 -0.00432
O12 0.00190 0.00039 0.00514
O13 -0.00800 -0.00284 -0.00034
O14 -0.00690 0.00234 0.00046
O15 0.00003 0.00134 -0.00164
O16 0.00221 0.00224 0.00273
O17 -0.00204 -0.01042 0.00893
O18 -0.02262 0.01847 0.00540
S1 0.00296 -0.00288 -0.00778
S2 0.00021 0.00083 0.00476
Mn1 0.00082 -0.00004 -0.00052
Mn2 -0.00969 -0.01462 -0.00245
Mn3 -0.00436 0.00222 0.00507
Mn4 0.00611 0.00248 -0.00205
Mn5 0.00020 -0.00132 -0.00022
Mn6 0.00109 -0.00181 0.00156
Sn1 -0.12081 -0.05589 -0.01012
Sn2 -0.03129 0.01205 0.02625
Sn3 0.00022 -0.00005 0.00025
Sn4 -0.00159 -0.00050 -0.00375

O3 moved by -0.00472 0.01424 -0.00005
O1 -0.00064 0.00121 0.00015
O2 0.00031 -0.00187 0.00076
O3 0.02131 -0.12739 -0.07501
O4 0.00055 -0.00092 0.00225
O5 0.00075 -0.00462 -0.00672
O6 0.01109 0.00941 0.02167
O7 -0.00761 -0.01046 0.00130
O8 0.00274 -0.00748 0.00401
O9 -0.00030 0.00496 0.00056
O10 -0.00835 -0.00978 -0.00366
O11 0.00102 0.00869 -0.00832
O12 0.00043 0.00140 0.00262
O13 -0.00210 0.00355 -0.00112
O14 -0.00318 0.00121 -0.00052
O15 0.00148 0.00249 0.00367
O16 -0.00724 0.01084 0.00820
O17 0.01123 0.01544 -0.01466
O18 -0.02717 0.01530 0.00574
S1 -0.00503 -0.00907 0.00335
S2 0.00104 -0.00679 0.00592
Mn1 0.00254 -0.00654 -0.00370
Mn2 0.00274 0.01240 0.00353
Mn3 -0.00009 0.01389 0.00415
Mn4 0.00015 -0.00882 -0.00012
Mn5 0.00287 -0.00225 0.00470
Mn6 -0.00102 0.00662 -0.00110
Sn1 0.02307 0.03858 0.00868
Sn2 -0.02100 0.04760 0.04356
Sn3 -0.00197 -0.00189 -0.00186
Sn4 0.00238 0.00422 -0.00821

O3 moved by 0.00472 -0.01424 0.00005
O1 -0.00068 -0.00127 -0.00202
O2 -0.00066 0.00143 -0.00048
O3 -0.01522 0.13025 0.07527
O4 0.00003 -0.00117 -0.00250
O5 0.00011 0.00470 0.00666
O6 -0.01220 -0.00932 -0.01952
O7 0.00890 0.01049 -0.00129
O8 0.00038 0.00467 -0.00514
O9 0.00085 -0.00290 -0.00031
O10 0.00808 0.01019 0.00326
O11 0.00210 -0.00977 -0.00031
O12 0.00264 -0.00047 0.00602
O13 -0.00617 -0.00456 0.00001
O14 -0.00512 -0.00020 0.00162
O15 0.00030 -0.00023 -0.00447
O16 0.01072 -0.01414 -0.00510
O17 -0.00772 -0.01215 0.01123
O18 0.02821 -0.01707 -0.00480
S1 0.00064 0.00227 -0.00975
S2 -0.00552 0.01362 0.00051
Mn1 0.00160 0.00330 0.00088
Mn2 -0.00376 -0.01813 -0.00403
Mn3 -0.00063 -0.00820 -0.00495
Mn4 0.00404 0.01207 0.00290
Mn5 -0.00336 0.00110 -0.00604
Mn6 0.00066 -0.00558 0.00217
Sn1 -0.02387 -0.04203 -0.00848
Sn2 0.01810 -0.04622 -0.04158
Sn3 -0.00006 0.00077 0.00217
Sn4 -0.00239 -0.00153 0.00793

O3 moved by 0.00000 -0.00206 0.01486
O1 -0.00059 0.00071 0.00610
O2 -0.00080 -0.00236 0.00788
O3 0.02722 -0.05273 -0.18252
O4 -0.00023 0.00265 0.00312
O5 -0.00032 -0.01326 0.02917
O6 0.01436 0.02249 0.01221
O7 0.00127 0.00152 0.00364
O8 0.00086 0.00451 0.03322
O9 -0.00055 0.00180 0.00288
O10 -0.00395 -0.00012 0.00045
O11 0.00482 -0.00361 -0.01147
O12 0.00397 0.00191 0.01193
O13 -0.00324 0.00015 -0.00377
O14 -0.00379 -0.00004 0.00309
O15 0.00271 0.00219 0.00495
O16 -0.00424 0.00893 0.00015
O17 -0.00901 -0.01460 0.00622
O18 0.00027 0.00056 -0.01510
S1 -0.00198 -0.00328 -0.01246
S2 -0.00256 0.00045 0.01393
Mn1 0.00153 -0.00364 -0.00745
Mn2 0.00528 0.00615 0.01459
Mn3 -0.00604 0.00742 0.00421
Mn4 -0.00152 -0.00343 0.00291
Mn5 -0.00255 0.00688 -0.00258
Mn6 -0.00262 -0.00008 -0.00969
Sn1 0.00283 0.00225 0.03646
Sn2 -0.02617 0.02496 0.08283
Sn3 0.00067 0.00550 -0.01930
Sn4 0.00435 -0.00396 -0.01577

O3 moved by 0.00000 0.00206 -0.01486
O1 -0.00066 -0.00089 -0.00798
O2 0.00042 0.00192 -0.00757
O3 -0.01924 0.05261 0.17900
O4 0.00080 -0.00475 -0.00341
O5 0.00120 0.01303 -0.02852
O6 -0.01534 -0.02196 -0.01035
O7 -0.00006 -0.00153 -0.00351
O8 0.00224 -0.00748 -0.03509
O9 0.00109 0.00022 -0.00266
O10 0.00345 0.00049 -0.00095
O11 -0.00175 0.00269 0.00277
O12 -0.00089 -0.00096 -0.00324
O13 -0.00505 -0.00115 0.00265
O14 -0.00452 0.00105 -0.00197
O15 -0.00096 0.00002 -0.00571
O16 0.00762 -0.01207 0.00321
O17 0.01247 0.01786 -0.00942
O18 0.00164 -0.00286 0.01580
S1 -0.00240 -0.00348 0.00598
S2 -0.00184 0.00631 -0.00754
Mn1 0.00259 0.00043 0.00462
Mn2 -0.00598 -0.01184 -0.01453
Mn3 0.00531 -0.00169 -0.00515
Mn4 0.00565 0.00669 -0.00002
Mn5 0.00206 -0.00797 0.00138
Mn6 0.00221 0.00103 0.01073
Sn1 -0.00402 -0.00554 -0.03619
Sn2 0.02090 -0.02062 -0.07743
Sn3 -0.00255 -0.00641 0.01959
Sn4 -0.00444 0.00679 0.01534

O4 moved by 0.01500 0.00000 0.00000
O1 -0.00550 0.00125 -0.00135
O2 -0.00232 0.00640 -0.00182
O3 0.00129 0.00161 0.00010
O4 -0.15084 0.00247 0.01441
O5 0.00608 -0.00659 0.00090
O6 0.04378 0.00026 -0.00356
O7 0.00068 0.00021 0.00029
O8 0.00191 -0.00094 0.00030
O9 0.00832 0.00226 -0.00213
O10 -0.00054 0.00693 0.00748
O11 0.00005 -0.00169 -0.00267
O12 0.01426 -0.00350 0.00827
O13 -0.00443 -0.00035 -0.00004
O14 -0.00177 -0.00026 -0.00475
O15 0.00166 0.00381 0.00058
O16 0.00186 -0.00204 0.00272
O17 0.00181 0.00207 -0.00168
O18 -0.00474 0.00073 0.00496
S1 -0.00683 -0.00374 -0.00267
S2 -0.00177 0.00310 0.00146
Mn1 0.03422 0.02032 0.01153
Mn2 -0.00001 -0.00234 -0.00049
Mn3 0.00073 0.00228 -0.00044
Mn4 0.01317 -0.00616 0.00700
Mn5 -0.00193 -0.00232 0.00044
Mn6 0.01327 0.00894 -0.00470
Sn1 -0.00294 0.00148 0.00006
Sn2 0.03871 -0.03341 -0.03239
Sn3 0.00273 0.00047 -0.00185
Sn4 -0.00096 -0.00132 -0.00012

O4 moved by -0.01500 0.00000 0.00000
O1 0.00423 -0.00142 -0.00055
O2 0.00198 -0.00684 0.00211
O3 0.00178 0.00122 0.00109
O4 0.15162 -0.00415 -0.01424
O5 -0.00525 0.00650 -0.00089
O6 -0.04493 -0.00027 0.00485
O7 0.00058 -0.00019 -0.00026
O8 0.00122 -0.00193 -0.00149
O9 -0.00776 -0.00011 0.00235
O10 0.00041 -0.00654 -0.00787
O11 0.00301 0.00075 -0.00598
O12 -0.01116 0.00446 0.00066
O13 -0.00388 -0.00067 -0.00108
O14 -0.00643 0.00124 0.00586
O15 0.00009 -0.00158 -0.00139
O16 0.00153 -0.00108 0.00058
O17 0.00158 0.00103 -0.00156
O18 0.00666 -0.00290 -0.00382
S1 0.00229 -0.00302 -0.00387
S2 -0.00263 0.00369 0.00493
Mn1 -0.02831 -0.02149 -0.01302
Mn2 -0.00035 -0.00280 0.00070
Mn3 -0.00107 0.00286 0.00015
Mn4 -0.00968 0.01025 -0.00488
Mn5 0.00149 0.00117 -0.00167
Mn6 -0.01566 -0.00957 0.00631
Sn1 0.00282 -0.00420 0.00034
Sn2 -0.04046 0.03297 0.03053
Sn3 -0.00475 -0.00154 0.00214
Sn4 0.00099 0.00409 -0.00021

O4 moved by -0.00472 0.01424 -0.00005
O1 -0.00182 0.02521 0.00745
O2 0.00180 0.01084 -0.00440
O3 0.00139 0.00146 0.00432
O4 0.05006 -0.16080 -0.06854
O5 -0.00723 0.01947 -0.00276
O6 -0.01715 -0.01373 0.00407
O7 0.00006 0.00106 0.00246
O8 -0.00023 0.00292 0.00053
O9 -0.00344 0.01262 0.00046
O10 0.01041 0.01168 0.01172
O11 0.00551 0.00299 -0.01028
O12 0.00170 -0.00314 0.00456
O13 -0.00284 0.00116 -0.00073
O14 -0.00311 -0.00221 -0.00002
O15 0.00161 0.00464 0.00214
O16 0.00162 -0.00085 0.00128
O17 0.00184 -0.00007 0.00001
O18 0.00490 -0.01269 0.00062
S1 -0.00254 -0.00205 -0.00582
S2 -0.00615 0.00502 0.00742
Mn1 0.01104 0.01733 0.00386
Mn2 0.00006 -0.00543 -0.00194
Mn3 0.00022 0.00293 -0.00072
Mn4 -0.00679 0.02460 -0.00355
Mn5 0.00038 -0.01426 0.00210
Mn6 0.00585 0.01565 0.00140
Sn1 -0.00219 0.00428 -0.00873
Sn2 -0.04203 0.07978 0.05401
Sn3 0.00078 -0.02058 0.00310
Sn4 -0.00373 -0.00788 -0.00418

O4 moved by 0.00472 -0.01424 0.00005
O1 0.00061 -0.02504 -0.00913
O2 -0.00220 -0.01129 0.00475
O3 0.00170 0.00148 -0.00308
O4 -0.05152 0.16159 0.07537
O5 0.00837 -0.01981 0.00280
O6 0.01598 0.01399 -0.00208
O7 0.00120 -0.00101 -0.00245
O8 0.00333 -0.00574 -0.00166
O9 0.00389 -0.01056 -0.00021
O10 -0.01100 -0.01147 -0.01237
O11 -0.00239 -0.00391 0.00152
O12 0.00133 0.00408 0.00402
O13 -0.00546 -0.00219 -0.00041
O14 -0.00516 0.00322 0.00102
O15 0.00016 -0.00245 -0.00293
O16 0.00176 -0.00226 0.00200
O17 0.00157 0.00321 -0.00332
O18 -0.00311 0.01058 0.00046
S1 -0.00191 -0.00467 -0.00052
S2 0.00171 0.00182 -0.00095
Mn1 -0.00646 -0.02043 -0.00648
Mn2 -0.00041 0.00030 0.00216
Mn3 -0.00056 0.00215 0.00045
Mn4 0.00942 -0.01980 0.00482
Mn5 -0.00087 0.01314 -0.00334
Mn6 -0.00650 -0.01479 -0.00036
Sn1 0.00219 -0.00724 0.00906
Sn2 0.04329 -0.08319 -0.06019
Sn3 -0.00270 0.01959 -0.00289
Sn4 0.00371 0.01064 0.00376

O4 moved by 0.00000 -0.00206 0.01486
O1 -0.00384 0.00704 -0.00350
O2 -0.00005 -0.00663 0.00044
O3 0.00005 0.00341 0.00365
O4 0.01361 -0.04765 -0.17174
O5 0.00092 -0.00073 -0.00653
O6 -0.00272 0.00504 -0.00255
O7 0.00127 0.00312 0.00597
O8 0.00190 -0.00166 0.00201
O9 0.00265 -0.00113 -0.00462
O10 0.00401 0.00966 -0.00307
O11 -0.00125 -0.00283 0.00035
O12 0.00617 0.00068 0.01604
O13 -0.00513 -0.00049 0.00064
O14 -0.00870 -0.00064 0.01843
O15 0.00129 0.00329 0.00177
O16 0.00284 -0.00346 0.00550
O17 -0.00143 -0.00588 0.00851
O18 0.00769 0.00626 0.04330
S1 0.00477 -0.00325 -0.01902
S2 -0.00086 0.00495 -0.00319
Mn1 0.01103 0.00293 0.01350
Mn2 -0.00036 -0.00401 -0.00345
Mn3 0.00209 0.00416 -0.01138
Mn4 0.01037 -0.00642 0.02449
Mn5 -0.00099 -0.00119 0.00465
Mn6 -0.00217 -0.00062 0.01629
Sn1 -0.00915 -0.00809 -0.00939
Sn2 -0.03328 0.04230 0.07636
Sn3 -0.00111 0.00078 0.00317
Sn4 0.00034 0.00101 -0.00686

O4 moved by 0.00000 0.00206 -0.01486
O1 0.00255 -0.00715 0.00156
O2 -0.00032 0.00619 -0.00019
O3 0.00307 -0.00054 -0.00239
O4 -0.01388 0.04777 0.17523
O5 -0.00007 0.00078 0.00652
O6 0.00146 -0.00497 0.00458
O7 -0.00003 -0.00318 -0.00601
O8 0.00123 -0.00123 -0.00325
O9 -0.00211 0.00314 0.00486
O10 -0.00434 -0.00934 0.00277
O11 0.00433 0.00193 -0.00901
O12 -0.00310 0.00025 -0.00741
O13 -0.00316 -0.00051 -0.00174
O14 0.00024 0.00163 -0.01700
O15 0.00047 -0.00105 -0.00262
O16 0.00054 0.00036 -0.00222
O17 0.00474 0.00900 -0.01178
O18 -0.00611 -0.00859 -0.04373
S1 -0.00905 -0.00358 0.01264
S2 -0.00356 0.00180 0.00958
Mn1 -0.00671 -0.00594 -0.01649
Mn2 -0.00001 -0.00112 0.00366
Mn3 -0.00252 0.00104 0.01116
Mn4 -0.00724 0.01076 -0.02238
Mn5 0.00055 0.00005 -0.00593
Mn6 0.00163 0.00153 -0.01535
Sn1 0.00927 0.00542 0.00959
Sn2 0.03332 -0.04448 -0.07865
Sn3 -0.00091 -0.00183 -0.00280
Sn4 -0.00032 0.00178 0.00660

O5 moved by -0.00472 0.01424 -0.00005
O1 -0.01390 0.02655 -0.01794
O2 -0.00678 -0.01079 -0.00155
O3 0.00267 -0.00307 -0.01250
O4 -0.00787 0.01873 0.00179
O5 0.04424 -0.19200 0.12064
O6 0.01224 0.02046 -0.01138
O7 0.00078 -0.00314 -0.00538
O8 0.00172 -0.00598 -0.01421
O9 0.00466 0.01660 0.00173
O10 -0.01507 -0.01208 -0.00380
O11 0.00067 0.00509 0.00291
O12 0.00273 0.00450 0.00968
O13 -0.00546 -0.00107 0.00015
O14 -0.00332 0.00028 0.00120
O15 0.00065 0.00235 -0.00483
O16 0.00213 -0.00101 -0.00042
O17 0.00128 0.00270 -0.00395
O18 0.00059 0.00048 -0.00469
S1 -0.00426 -0.00506 -0.00455
S2 0.00060 0.00217 0.00106
Mn1 0.00135 -0.01817 -0.00401
Mn2 0.00007 0.00033 0.00401
Mn3 -0.00056 0.00491 0.00373
Mn4 0.00288 -0.01466 0.00017
Mn5 0.00972 0.00714 -0.00756
Mn6 -0.00426 0.01035 -0.00638
Sn1 -0.00478 0.00239 0.01294
Sn2 -0.04381 0.08000 -0.04466
Sn3 0.01472 0.05509 -0.02601
Sn4 0.00634 0.00687 0.01366

O5 moved by 0.00472 -0.01424 0.00005
O1 0.01294 -0.02728 0.01656
O2 0.00658 0.01050 0.00177
O3 0.00049 0.00578 0.01361
O4 0.00813 -0.02044 -0.00194
O5 -0.03868 0.18883 -0.11703
O6 -0.01318 -0.01996 0.01300
O7 0.00046 0.00313 0.00535
O8 0.00136 0.00328 0.01292
O9 -0.00421 -0.01458 -0.00152
O10 0.01456 0.01225 0.00347
O11 0.00244 -0.00606 -0.01169
O12 0.00037 -0.00358 -0.00098
O13 -0.00282 0.00007 -0.00127
O14 -0.00500 0.00072 -0.00008
O15 0.00118 -0.00004 0.00401
O16 0.00125 -0.00206 0.00370
O17 0.00209 0.00042 0.00065
O18 0.00123 -0.00277 0.00549
S1 -0.00016 -0.00172 -0.00187
S2 -0.00504 0.00459 0.00539
Mn1 0.00270 0.01491 0.00114
Mn2 -0.00044 -0.00551 -0.00379
Mn3 0.00017 0.00028 -0.00394
Mn4 0.00128 0.01788 0.00271
Mn5 -0.00955 -0.00892 0.00611
Mn6 0.00403 -0.00909 0.00736
Sn1 0.00479 -0.00503 -0.01257
Sn2 0.03794 -0.07328 0.03888
Sn3 -0.01860 -0.05810 0.02837
Sn4 -0.00634 -0.00430 -0.01401

O5 moved by 0.00000 -0.00206 0.01486
O1 0.00848 -0.01797 0.00008
O2 -0.00490 -0.00238 0.00284
O3 -0.00018 -0.00528 0.02999
O4 0.00206 -0.00622 -0.00723
O5 0.00300 0.15100 -0.18405
O6 -0.00962 -0.01760 0.00205
O7 0.00063 0.00230 0.00888
O8 0.00333 -0.00831 0.02946
O9 -0.00151 -0.00414 -0.00705
O10 0.00448 -0.00203 0.00259
O11 -0.00044 0.00225 -0.00050
O12 0.00351 0.00319 0.00811
O13 -0.00405 0.00000 0.00069
O14 -0.00427 0.00103 0.00179
O15 -0.00005 -0.00161 0.00347
O16 0.00284 -0.00558 0.00738
O17 0.00057 -0.00241 0.00407
O18 0.00182 -0.00385 0.00434
S1 -0.00213 -0.00135 -0.00874
S2 -0.00228 0.00546 -0.00238
Mn1 0.00120 0.00428 0.00241
Mn2 -0.00086 -0.00417 -0.01035
Mn3 0.00055 0.00087 -0.01058
Mn4 0.00294 0.00750 0.00520
Mn5 0.00018 -0.00791 0.01543
Mn6 -0.00051 -0.00682 0.01656
Sn1 0.00774 0.00526 -0.01553
Sn2 0.02870 -0.04427 0.05703
Sn3 -0.03342 -0.04944 0.05964
Sn4 -0.00784 0.00812 -0.01581

O7 moved by -0.00472 0.01424 -0.00005
O1 0.00018 -0.00002 0.00176
O2 0.00072 -0.00717 0.00202
O3 -0.01184 -0.01077 0.00012
O4 0.00044 0.00025 0.00285
O5 0.00058 -0.00312 0.00176
O6 -0.00161 0.00024 0.00368
O7 0.05694 -0.17084 -0.12907
O8 -0.00614 -0.01204 -0.00040
O9 0.00007 0.00195 0.00345
O10 0.00004 -0.00654 0.00099
O11 0.00477 0.00205 -0.00916
O12 -0.00182 0.00314 -0.00132
O13 0.00215 0.01558 -0.00674
O14 -0.00650 0.01375 -0.00531
O15 -0.00608 0.01869 0.02597
O16 0.00750 0.01217 -0.00164
O17 -0.00806 0.02464 -0.00745
O18 0.01040 0.01235 0.02088
S1 0.00064 -0.01846 0.00797
S2 -0.00883 -0.00967 0.00977
Mn1 -0.00049 -0.00931 -0.00448
Mn2 -0.01049 0.01996 0.00109
Mn3 0.00557 0.01862 0.00219
Mn4 0.00430 -0.00578 -0.00148
Mn5 -0.00048 0.00259 0.00019
Mn6 -0.00003 0.00322 0.00133
Sn1 -0.04449 0.05245 0.06610
Sn2 -0.00392 0.00769 -0.00812
Sn3 0.00273 0.00840 -0.00772
Sn4 0.01373 0.03592 0.03057

O7 moved by 0.00472 -0.01424 0.00005
O1 -0.00147 -0.00002 -0.00359
O2 -0.00108 0.00676 -0.00159
O3 0.01487 0.01357 0.00101
O4 0.00010 -0.00232 -0.00309
O5 0.00026 0.00311 -0.00174
O6 0.00032 -0.00020 -0.00184
O7 -0.05601 0.17093 0.12499
O8 0.00935 0.00926 -0.00077
O9 0.00048 0.00012 -0.00322
O10 -0.00033 0.00688 -0.00142
O11 -0.00173 -0.00296 0.00053
O12 0.00487 -0.00222 0.00992
O13 -0.01054 -0.01691 0.00578
O14 -0.00175 -0.01255 0.00628
O15 0.00799 -0.01681 -0.02733
O16 -0.00430 -0.01531 0.00490
O17 0.01104 -0.02094 0.00408
O18 -0.00837 -0.01438 -0.01977
S1 -0.00510 0.01160 -0.01426
S2 0.00453 0.01644 -0.00333
Mn1 0.00464 0.00607 0.00168
Mn2 0.01229 -0.02694 -0.00063
Mn3 -0.00548 -0.01324 -0.00241
Mn4 -0.00015 0.00903 0.00429
Mn5 0.00003 -0.00376 -0.00150
Mn6 -0.00036 -0.00215 -0.00027
Sn1 0.04260 -0.05425 -0.06166
Sn2 0.00193 -0.00656 0.00783
Sn3 -0.00471 -0.00958 0.00798
Sn4 -0.01394 -0.03273 -0.03104

O7 moved by 0.00000 -0.00206 0.01486
O1 0.00089 0.00310 0.00594
O2 -0.00239 -0.00252 0.02999
O3 -0.00067 0.00358 0.00419
O4 0.00052 0.00151 0.00578
O5 0.00044 -0.00512 0.00786
O6 -0.00219 0.00317 0.00775
O7 0.00472 -0.10881 -0.28695
O8 0.00370 0.00074 0.00313
O9 0.00004 0.00352 0.00602
O10 0.00213 -0.00215 0.03032
O11 0.00169 0.00030 -0.00514
O12 0.00140 0.00124 0.00359
O13 -0.00715 -0.01021 -0.00040
O14 -0.00113 -0.00913 0.00076
O15 -0.00635 0.01958 0.01057
O16 -0.00042 0.00404 -0.00912
O17 0.00380 0.00710 -0.01240
O18 0.00830 0.01769 0.01136
S1 -0.00875 -0.00444 0.00393
S2 0.00433 0.00232 0.01044
Mn1 -0.00021 -0.00709 -0.00682
Mn2 0.00403 -0.00401 0.01833
Mn3 -0.00445 0.00100 0.01824
Mn4 0.00435 -0.00387 -0.00396
Mn5 0.00030 0.00427 -0.01082
Mn6 -0.00066 0.00523 -0.00971
Sn1 -0.05293 0.04165 0.10337
Sn2 -0.00846 -0.00103 -0.01727
Sn3 0.00637 -0.00197 -0.01700
Sn4 0.04872 0.04024 0.09783

O11 moved by 0.01500 0.00000 0.00000
O1 -0.00185 -0.00155 -0.00562
O2 0.00030 -0.00012 -0.00105
O3 0.00092 0.00067 0.00380
O4 -0.00120 0.00263 -0.00242
O5 -0.00003 -0.00109 -0.00214
O6 0.00099 0.00280 0.00140
O7 0.00076 0.00349 0.00062
O8 0.00121 -0.00015 -0.00287
O9 0.01292 -0.00339 -0.00512
O10 0.00187 0.00501 0.00104
O11 -0.24303 -0.02004 0.16894
O12 0.00051 0.00000 0.00201
O13 0.07565 0.01212 -0.04543
O14 -0.00564 -0.00122 -0.00130
O15 0.00051 0.00192 -0.00548
O16 -0.01172 0.01213 -0.00017
O17 0.00232 -0.00055 -0.00028
O18 -0.00286 0.00663 0.00526
S1 0.00027 -0.00191 -0.00247
S2 0.15261 -0.02936 -0.12812
Mn1 0.00258 -0.00177 0.00212
Mn2 -0.00970 -0.00704 -0.00296
Mn3 -0.00025 0.00471 -0.00186
Mn4 0.00739 0.00994 -0.00444
Mn5 0.02063 0.01522 0.01489
Mn6 -0.00004 -0.00070 0.00231
Sn1 0.00049 -0.00561 -0.00428
Sn2 -0.00238 -0.00160 -0.00080
Sn3 -0.00200 0.00062 0.00731
Sn4 -0.00124 -0.00185 0.00692

O11 moved by -0.01500 0.00000 0.00000
O1 0.00057 0.00147 0.00378
O2 -0.00067 -0.00032 0.00132
O3 0.00225 0.00222 -0.00261
O4 0.00175 -0.00470 0.00219
O5 0.00091 0.00110 0.00215
O6 -0.00232 -0.00274 0.00049
O7 0.00046 -0.00346 -0.00063
O8 0.00193 -0.00271 0.00167
O9 -0.01250 0.00546 0.00546
O10 -0.00220 -0.00465 -0.00145
O11 0.23798 0.02046 -0.16699
O12 0.00254 0.00091 0.00664
O13 -0.08099 -0.01271 0.04207
O14 -0.00263 0.00221 0.00241
O15 0.00123 0.00032 0.00465
O16 0.01513 -0.01546 0.00389
O17 0.00102 0.00368 -0.00300
O18 0.00472 -0.00879 -0.00444
S1 -0.00469 -0.00479 -0.00393
S2 -0.15183 0.03459 0.12401
Mn1 0.00157 -0.00147 -0.00496
Mn2 0.00926 0.00170 0.00338
Mn3 -0.00013 0.00039 0.00160
Mn4 -0.00345 -0.00730 0.00781
Mn5 -0.02087 -0.01571 -0.01519
Mn6 -0.00034 0.00172 -0.00127
Sn1 -0.00050 0.00286 0.00461
Sn2 0.00042 0.00262 0.00050
Sn3 0.00002 -0.00169 -0.00707
Sn4 0.00132 0.00471 -0.00729

O11 moved by -0.00472 0.01424 -0.00005
O1 -0.00092 -0.00098 0.00314
O2 -0.00001 0.00089 0.00247
O3 -0.00003 0.01043 -0.00225
O4 -0.00043 0.00091 -0.00126
O5 -0.00175 0.00516 0.00397
O6 0.00004 0.00214 0.00027
O7 0.00085 0.00149 0.00088
O8 0.00159 -0.00087 0.00161
O9 0.00004 -0.00246 0.00128
O10 0.00338 0.00692 -0.00217
O11 0.05760 -0.11985 -0.07499
O12 0.00229 0.00061 0.00695
O13 -0.00850 -0.03094 -0.01523
O14 -0.00169 0.00158 0.00257
O15 0.00156 0.00005 0.00133
O16 0.02387 -0.02490 -0.03518
O17 -0.00057 0.00437 -0.00184
O18 0.00112 0.01446 0.00141
S1 -0.00304 -0.00210 -0.00592
S2 -0.09628 0.13032 0.12569
Mn1 0.00161 0.00145 -0.00288
Mn2 0.00741 -0.00339 0.00692
Mn3 0.00069 -0.00473 -0.00123
Mn4 0.01660 0.02956 -0.01246
Mn5 -0.00137 0.00188 0.00116
Mn6 -0.00080 -0.00243 -0.00133
Sn1 -0.00490 -0.01024 0.00372
Sn2 0.00166 -0.00859 0.00201
Sn3 0.00104 0.00008 -0.00491
Sn4 -0.00111 -0.00086 -0.00392

O11 moved by 0.00472 -0.01424 0.00005
O1 -0.00038 0.00088 -0.00492
O2 -0.00034 -0.00135 -0.00216
O3 0.00313 -0.00735 0.00337
O4 0.00096 -0.00294 0.00103
O5 0.00258 -0.00512 -0.00390
O6 -0.00135 -0.00201 0.00164
O7 0.00040 -0.00154 -0.00092
O8 0.00153 -0.00201 -0.00280
O9 0.00047 0.00448 -0.00103
O10 -0.00366 -0.00652 0.00178
O11 -0.05434 0.11861 0.06768
O12 0.00080 0.00034 0.00174
O13 -0.00025 0.02984 0.01448
O14 -0.00664 -0.00055 -0.00145
O15 0.00020 0.00217 -0.00210
O16 -0.02070 0.02167 0.03851
O17 0.00394 -0.00121 -0.00146
O18 0.00059 -0.01708 -0.00069
S1 -0.00141 -0.00471 -0.00052
S2 0.09305 -0.12248 -0.12186
Mn1 0.00251 -0.00469 0.00005
Mn2 -0.00766 -0.00164 -0.00660
Mn3 -0.00106 0.00985 0.00102
Mn4 -0.01323 -0.02666 0.01599
Mn5 0.00097 -0.00311 -0.00229
Mn6 0.00042 0.00342 0.00235
Sn1 0.00491 0.00739 -0.00334
Sn2 -0.00367 0.00958 -0.00238
Sn3 -0.00299 -0.00110 0.00513
Sn4 0.00117 0.00376 0.00349

O11 moved by 0.00000 -0.00206 0.01486
O1 0.00033 0.00100 0.02233
O2 -0.00024 0.00054 0.00747
O3 0.00181 -0.00406 -0.00684
O4 0.00208 -0.00712 0.00406
O5 -0.00234 0.00595 0.00424
O6 -0.00279 -0.00430 -0.00261
O7 -0.00061 -0.00582 -0.00165
O8 0.00234 -0.00353 0.00651
O9 -0.00407 0.00329 0.01216
O10 0.00205 0.00292 -0.00515
O11 0.16266 -0.00094 -0.33605
O12 0.00378 0.00246 0.01171
O13 -0.03544 -0.01878 -0.01331
O14 -0.00268 0.00350 0.00375
O15 -0.00192 -0.00093 0.01152
O16 -0.00820 -0.03964 0.08042
O17 -0.00146 0.00596 -0.00272
O18 0.00375 -0.00743 -0.01115
S1 -0.00387 -0.00793 -0.00870
S2 -0.11807 0.05218 0.23555
Mn1 0.00043 0.00167 -0.01212
Mn2 -0.00409 0.00953 -0.00196
Mn3 -0.00108 -0.00223 0.00102
Mn4 -0.00619 -0.00849 0.01574
Mn5 0.00534 0.00338 0.01445
Mn6 0.00054 -0.00021 -0.00445
Sn1 0.00264 0.00193 0.01327
Sn2 -0.00182 0.00214 0.00821
Sn3 0.00081 -0.00368 -0.01861
Sn4 0.00630 0.01857 -0.02729

O11 moved by 0.00000 0.00206 -0.01486
O1 -0.00162 -0.00105 -0.02409
O2 -0.00013 -0.00096 -0.00721
O3 0.00130 0.00685 0.00804
O4 -0.00153 0.00497 -0.00429
O5 0.00318 -0.00586 -0.00426
O6 0.00152 0.00440 0.00445
O7 0.00191 0.00587 0.00174
O8 0.00069 0.00078 -0.00766
O9 0.00457 -0.00126 -0.01186
O10 -0.00238 -0.00258 0.00470
O11 -0.17594 0.00358 0.34744
O12 -0.00068 -0.00151 -0.00300
O13 0.02703 0.01768 0.01252
O14 -0.00562 -0.00247 -0.00261
O15 0.00381 0.00314 -0.01230
O16 0.01262 0.03748 -0.08061
O17 0.00484 -0.00286 -0.00054
O18 -0.00197 0.00545 0.01194
S1 -0.00059 0.00114 0.00222
S2 0.12926 -0.04964 -0.24806
Mn1 0.00366 -0.00483 0.00927
Mn2 0.00375 -0.01452 0.00192
Mn3 0.00074 0.00735 -0.00133
Mn4 0.00931 0.01051 -0.01207
Mn5 -0.00488 -0.00359 -0.01460
Mn6 -0.00091 0.00120 0.00551
Sn1 -0.00264 -0.00471 -0.01297
Sn2 -0.00015 -0.00110 -0.00837
Sn3 -0.00273 0.00255 0.01890
Sn4 -0.00644 -0.01608 0.02701

O13 moved by 0.01500 0.00000 0.00000
O1 -0.00076 -0.00107 -0.00093
O2 -0.00085 0.00001 -0.00047
O3 0.00543 0.00490 0.00199
O4 0.00000 0.00024 -0.00094
O5 0.00120 -0.00114 -0.00004
O6 -0.00025 0.00081 0.00192
O7 -0.00569 0.00452 -0.00237
O8 0.00430 -0.00335 -0.00124
O9 0.00253 -0.00081 0.00438
O10 -0.00279 0.00329 0.00195
O11 0.07847 0.02044 -0.03249
O12 0.00003 -0.00166 0.00254
O13 -0.51154 -0.20030 -0.07698
O14 0.00225 -0.00281 0.00023
O15 -0.00263 0.00180 -0.00760
O16 0.04724 -0.02232 0.03526
O17 0.00024 0.00130 -0.00333
O18 0.00223 0.00556 -0.00048
S1 -0.00369 0.00133 -0.00216
S2 0.36665 0.17319 0.09591
Mn1 0.00460 -0.00146 -0.00139
Mn2 0.00590 0.01530 -0.01076
Mn3 0.00031 -0.00230 -0.00096
Mn4 -0.00766 -0.00344 0.00489
Mn5 0.01092 0.00354 0.00076
Mn6 -0.00051 0.00020 0.00031
Sn1 -0.00148 -0.00334 -0.00132
Sn2 -0.00008 -0.00308 -0.00165
Sn3 -0.00471 -0.00122 0.00054
Sn4 0.01029 0.01180 -0.00576

O13 moved by -0.01500 0.00000 0.00000
O1 -0.00055 0.00100 -0.00097
O2 0.00049 -0.00045 0.00076
O3 -0.00224 -0.00194 -0.00079
O4 0.00055 -0.00233 0.00070
O5 -0.00033 0.00114 0.00006
O6 -0.00107 -0.00071 -0.00004
O7 0.00690 -0.00465 0.00244
O8 -0.00119 0.00052 0.00004
O9 -0.00213 0.00286 -0.00413
O10 0.00241 -0.00302 -0.00241
O11 -0.07816 -0.02265 0.02463
O12 0.00304 0.00257 0.00610
O13 0.54329 0.21915 0.09013
O14 -0.01053 0.00379 0.00089
O15 0.00433 0.00041 0.00681
O16 -0.04484 0.01885 -0.03284
O17 0.00313 0.00180 0.00006
O18 -0.00043 -0.00779 0.00126
S1 -0.00076 -0.00804 -0.00429
S2 -0.40833 -0.18618 -0.10244
Mn1 -0.00047 -0.00178 -0.00144
Mn2 -0.00485 -0.01889 0.00966
Mn3 -0.00066 0.00741 0.00071
Mn4 0.01181 0.00685 -0.00217
Mn5 -0.01150 -0.00461 -0.00175
Mn6 0.00012 0.00082 0.00073
Sn1 0.00143 0.00062 0.00168
Sn2 -0.00187 0.00408 0.00133
Sn3 0.00276 0.00018 -0.00025
Sn4 -0.01038 -0.00908 0.00535

O13 moved by -0.00472 0.01424 -0.00005
O1 -0.00091 -0.00049 -0.00183
O2 -0.00003 0.00032 0.00007
O3 0.00254 0.00514 0.00145
O4 0.00051 0.00031 0.00038
O5 0.00072 -0.00004 0.00046
O6 -0.00086 0.00254 0.00068
O7 -0.00205 0.01341 -0.00657
O8 0.00243 -0.00071 -0.00091
O9 0.00025 -0.00135 -0.00277
O10 0.00114 0.01194 0.00677
O11 -0.01096 -0.03370 -0.01647
O12 0.00362 0.00166 0.00781
O13 -0.03807 -0.10413 0.00511
O14 -0.00302 0.00482 0.00319
O15 0.00026 -0.00019 -0.00547
O16 -0.02877 -0.03995 -0.01148
O17 0.00102 0.00525 -0.00134
O18 0.00219 0.00509 -0.00283
S1 -0.00740 -0.00435 -0.00405
S2 0.05903 0.14962 0.03716
Mn1 0.00192 0.00026 -0.00178
Mn2 0.00963 0.00553 -0.00837
Mn3 -0.00090 -0.00598 -0.00041
Mn4 0.00246 0.00077 0.00458
Mn5 0.00332 0.00293 -0.00655
Mn6 0.00061 -0.00168 -0.00211
Sn1 0.00268 -0.01356 -0.00012
Sn2 -0.00321 -0.00466 -0.00075
Sn3 -0.00162 -0.00021 0.00146
Sn4 0.00345 0.00135 0.00451

O13 moved by 0.00472 -0.01424 0.00005
O1 -0.00040 0.00039 -0.00004
O2 -0.00032 -0.00078 0.00022
O3 0.00058 -0.00227 -0.00027
O4 0.00003 -0.00233 -0.00062
O5 0.00014 0.00002 -0.00044
O6 -0.00045 -0.00244 0.00122
O7 0.00331 -0.01309 0.00637
O8 0.00069 -0.00219 -0.00028
O9 0.00033 0.00339 0.00301
O10 -0.00140 -0.01132 -0.00700
O11 0.01453 0.03279 0.00775
O12 -0.00058 -0.00073 0.00084
O13 0.02690 0.10102 -0.00647
O14 -0.00526 -0.00383 -0.00210
O15 0.00150 0.00238 0.00469
O16 0.03206 0.03671 0.01443
O17 0.00236 -0.00218 -0.00203
O18 -0.00038 -0.00722 0.00363
S1 0.00302 -0.00249 -0.00236
S2 -0.06140 -0.14090 -0.02990
Mn1 0.00222 -0.00352 -0.00106
Mn2 -0.00982 -0.01080 0.00855
Mn3 0.00051 0.01109 0.00016
Mn4 0.00163 0.00238 -0.00169
Mn5 -0.00369 -0.00396 0.00526
Mn6 -0.00098 0.00267 0.00313
Sn1 -0.00264 0.01067 0.00041
Sn2 0.00119 0.00565 0.00044
Sn3 -0.00037 -0.00078 -0.00117
Sn4 -0.00334 0.00158 -0.00485

O13 moved by 0.00000 -0.00206 0.01486
O1 0.00020 0.00007 0.00441
O2 -0.00017 -0.00051 0.00411
O3 0.00103 0.00008 -0.00290
O4 0.00076 -0.00127 0.00104
O5 0.00024 0.00077 0.00128
O6 -0.00153 -0.00175 0.00010
O7 0.00201 -0.00836 0.00035
O8 0.00123 -0.00252 0.00188
O9 0.00554 -0.00083 0.01793
O10 0.00099 0.01085 0.00114
O11 -0.04378 -0.02652 -0.01850
O12 0.00314 0.00189 0.00731
O13 -0.05849 0.00129 -0.13554
O14 -0.00425 0.00269 0.00230
O15 -0.00001 -0.00133 0.01394
O16 0.03596 0.00413 0.01322
O17 0.00296 0.00210 -0.00347
O18 0.00294 0.00030 -0.00390
S1 -0.00731 -0.00634 -0.00206
S2 0.08284 0.04327 0.10495
Mn1 0.00240 -0.00071 -0.00624
Mn2 -0.02872 -0.02396 0.02573
Mn3 0.00083 0.00228 0.00054
Mn4 -0.00085 0.00778 -0.00123
Mn5 0.00617 -0.00685 -0.01381
Mn6 0.00010 -0.00001 -0.00251
Sn1 0.00009 -0.00131 0.00815
Sn2 -0.00250 -0.00068 0.00217
Sn3 -0.00123 -0.00192 -0.00991
Sn4 -0.00061 0.00728 -0.01064

O13 moved by 0.00000 0.00206 -0.01486
O1 -0.00150 -0.00017 -0.00626
O2 -0.00020 0.00010 -0.00381
O3 0.00211 0.00280 0.00407
O4 -0.00022 -0.00079 -0.00128
O5 0.00061 -0.00076 -0.00127
O6 0.00022 0.00182 0.00178
O7 -0.00080 0.00848 -0.00036
O8 0.00192 -0.00034 -0.00303
O9 -0.00477 0.00278 -0.01732
O10 -0.00128 -0.01034 -0.00158
O11 0.04626 0.02565 0.00951
O12 -0.00006 -0.00095 0.00139
O13 0.04893 -0.00401 0.13282
O14 -0.00399 -0.00168 -0.00117
O15 0.00181 0.00363 -0.01495
O16 -0.03368 -0.00750 -0.00997
O17 0.00039 0.00104 0.00017
O18 -0.00114 -0.00244 0.00466
S1 0.00288 -0.00043 -0.00438
S2 -0.08593 -0.03574 -0.09642
Mn1 0.00176 -0.00247 0.00338
Mn2 0.02961 0.01981 -0.02576
Mn3 -0.00120 0.00277 -0.00079
Mn4 0.00492 -0.00455 0.00411
Mn5 -0.00655 0.00569 0.01259
Mn6 -0.00047 0.00099 0.00352
Sn1 -0.00008 -0.00148 -0.00778
Sn2 0.00051 0.00169 -0.00245
Sn3 -0.00080 0.00081 0.01019
Sn4 0.00072 -0.00449 0.01022

O15 moved by 0.01500 0.00000 0.00000
O1 0.03810 -0.00636 0.00988
O2 -0.00671 -0.01012 0.00706
O3 0.00243 0.00235 0.00258
O4 0.00106 -0.00001 0.00044
O5 0.00135 0.00003 -0.00093
O6 -0.00058 0.00030 0.00189
O7 -0.00299 -0.00872 -0.00863
O8 0.02513 0.02024 0.00314
O9 -0.00549 -0.00133 -0.00704
O10 -0.00020 0.00029 0.00036
O11 0.00118 0.00011 -0.00710
O12 -0.00227 0.00148 0.00156
O13 -0.00756 -0.00229 -0.00173
O14 -0.00285 -0.00128 -0.00175
O15 -0.19329 0.05715 0.01558
O16 0.01937 0.00320 -0.01197
O17 0.00115 -0.00215 0.00025
O18 0.00047 -0.00186 0.00029
S1 -0.00132 -0.00021 0.00241
S2 0.00411 -0.00145 0.01104
Mn1 0.01167 -0.00083 -0.00182
Mn2 0.00765 -0.00018 0.00050
Mn3 0.00387 0.00011 -0.00314
Mn4 -0.00039 0.00182 0.00142
Mn5 0.00146 -0.00067 -0.00198
Mn6 -0.00188 0.00148 0.00118
Sn1 -0.00441 0.00066 0.00033
Sn2 0.00061 -0.00089 -0.00169
Sn3 0.01750 0.00950 -0.00261
Sn4 0.09282 -0.06044 -0.00969

O15 moved by -0.01500 0.00000 0.00000
O1 -0.03965 0.00632 -0.01246
O2 0.00662 0.00950 -0.00668
O3 0.00069 0.00052 -0.00138
O4 -0.00051 -0.00208 -0.00068
O5 -0.00052 -0.00002 0.00094
O6 -0.00073 -0.00020 0.00000
O7 0.00447 0.00863 0.00856
O8 -0.02172 -0.02258 -0.00419
O9 0.00591 0.00337 0.00754
O10 -0.00011 0.00010 -0.00075
O11 0.00190 -0.00106 -0.00148
O12 0.00531 -0.00047 0.00707
O13 -0.00061 0.00133 0.00061
O14 -0.00551 0.00233 0.00287
O15 0.20216 -0.06315 -0.01650
O16 -0.01622 -0.00656 0.01582
O17 0.00224 0.00526 -0.00353
O18 0.00128 -0.00039 0.00051
S1 -0.00311 -0.00654 -0.00880
S2 -0.00872 0.00836 -0.00486
Mn1 -0.00781 -0.00259 -0.00122
Mn2 -0.00778 -0.00482 0.00017
Mn3 -0.00420 0.00502 0.00288
Mn4 0.00460 0.00144 0.00143
Mn5 -0.00199 -0.00051 0.00074
Mn6 0.00150 -0.00044 -0.00016
Sn1 0.00440 -0.00343 0.00003
Sn2 -0.00261 0.00193 0.00138
Sn3 -0.01847 -0.00934 0.00148
Sn4 -0.10084 0.06999 0.01049

O15 moved by -0.00472 0.01424 -0.00005
O1 -0.01114 -0.01053 -0.00506
O2 -0.01045 0.03249 -0.02452
O3 0.00103 0.00239 0.00117
O4 0.00260 0.00307 0.00238
O5 0.00078 0.00138 -0.00213
O6 -0.00113 0.00222 0.00195
O7 -0.00480 0.01843 0.02295
O8 0.01264 0.00179 0.00132
O9 0.00035 -0.00925 0.00799
O10 0.00020 0.00136 -0.00151
O11 0.00243 -0.00146 -0.00555
O12 -0.00458 0.01811 0.00158
O13 -0.00235 -0.00096 -0.00276
O14 -0.01088 0.00932 0.00373
O15 0.12455 -0.20990 0.00837
O16 0.00076 -0.00823 0.00359
O17 0.00581 0.01564 -0.00866
O18 0.00172 0.00286 0.00224
S1 -0.00077 -0.01239 -0.00024
S2 -0.00665 0.00415 0.00489
Mn1 -0.00424 0.00278 -0.00788
Mn2 -0.00045 0.01078 0.00467
Mn3 -0.00300 -0.00558 0.00029
Mn4 0.00322 0.00078 0.00029
Mn5 -0.00003 0.00492 0.00395
Mn6 0.00386 -0.01073 -0.00076
Sn1 0.00686 -0.01047 -0.00444
Sn2 -0.00241 -0.00452 -0.00114
Sn3 0.00319 0.04246 -0.01589
Sn4 -0.10714 0.10899 0.00905

O15 moved by 0.00472 -0.01424 0.00005
O1 0.00983 0.01034 0.00311
O2 0.00986 -0.03194 0.02400
O3 0.00205 0.00042 0.00001
O4 -0.00202 -0.00507 -0.00263
O5 0.00006 -0.00144 0.00215
O6 -0.00019 -0.00211 -0.00007
O7 0.00601 -0.01812 -0.02244
O8 -0.00940 -0.00486 -0.00254
O9 0.00018 0.01137 -0.00749
O10 -0.00050 -0.00098 0.00109
O11 0.00065 0.00054 -0.00312
O12 0.00765 -0.01764 0.00707
O13 -0.00590 0.00000 0.00164
O14 0.00264 -0.00837 -0.00268
O15 -0.11409 0.20646 -0.00908
O16 0.00262 0.00512 -0.00029
O17 -0.00254 -0.01268 0.00545
O18 0.00008 -0.00505 -0.00139
S1 -0.00356 0.00554 -0.00610
S2 0.00221 0.00254 0.00153
Mn1 0.00814 -0.00637 0.00479
Mn2 0.00004 -0.01594 -0.00452
Mn3 0.00260 0.01077 -0.00053
Mn4 0.00098 0.00237 0.00253
Mn5 -0.00042 -0.00593 -0.00518
Mn6 -0.00420 0.01168 0.00187
Sn1 -0.00680 0.00771 0.00472
Sn2 0.00037 0.00556 0.00084
Sn3 -0.00457 -0.04304 0.01540
Sn4 0.09822 -0.10097 -0.00831

O15 moved by 0.00000 -0.00206 0.01486
O1 0.00746 -0.00481 -0.00254
O2 0.01158 -0.02694 0.00330
O3 0.00281 0.00592 0.00639
O4 0.00089 0.00132 0.00212
O5 -0.00073 -0.00518 0.00360
O6 -0.00047 0.00339 0.00635
O7 -0.00841 0.02241 0.01144
O8 0.00373 0.00089 -0.01599
O9 -0.00375 0.00422 0.04245
O10 0.00006 -0.00104 0.00671
O11 -0.00362 -0.00017 0.00792
O12 -0.00224 0.00053 -0.00634
O13 -0.01146 -0.00805 0.01333
O14 -0.00238 -0.00438 -0.00461
O15 0.00660 0.04110 -0.16179
O16 -0.00396 -0.00800 0.01151
O17 -0.00064 -0.00064 -0.00272
O18 0.00090 0.00022 0.00597
S1 0.00305 0.00120 0.00842
S2 0.00427 0.01267 -0.01089
Mn1 0.00193 -0.00754 0.01378
Mn2 0.00217 -0.00467 0.01614
Mn3 -0.00242 0.00135 0.00197
Mn4 0.00869 -0.00343 -0.00712
Mn5 -0.00494 0.00346 -0.01180
Mn6 -0.00168 0.00452 0.00004
Sn1 0.00237 -0.00562 -0.01282
Sn2 -0.00158 0.00041 -0.01058
Sn3 -0.01227 -0.01546 0.04999
Sn4 0.00402 -0.00774 0.03557

O15 moved by 0.00000 0.00206 -0.01486
O1 -0.00867 0.00471 0.00085
O2 -0.01212 0.02681 -0.00287
O3 0.00031 -0.00304 -0.00520
O4 -0.00032 -0.00336 -0.00232
O5 0.00156 0.00514 -0.00354
O6 -0.00086 -0.00332 -0.00445
O7 0.00956 -0.02217 -0.01150
O8 -0.00076 -0.00383 0.01473
O9 0.00445 -0.00231 -0.04344
O10 -0.00037 0.00145 -0.00708
O11 0.00665 -0.00074 -0.01655
O12 0.00525 0.00048 0.01496
O13 0.00301 0.00690 -0.01417
O14 -0.00593 0.00536 0.00568
O15 -0.00866 -0.04147 0.16295
O16 0.00718 0.00495 -0.00826
O17 0.00399 0.00378 -0.00061
O18 0.00088 -0.00246 -0.00517
S1 -0.00739 -0.00797 -0.01476
S2 -0.00848 -0.00585 0.01734
Mn1 0.00186 0.00377 -0.01719
Mn2 -0.00148 0.00020 -0.01386
Mn3 0.00203 0.00382 -0.00216
Mn4 -0.00461 0.00673 0.00992
Mn5 0.00455 -0.00464 0.01046
Mn6 0.00130 -0.00349 0.00096
Sn1 -0.00237 0.00285 0.01319
Sn2 -0.00042 0.00063 0.01022
Sn3 0.01284 0.01725 -0.05251
Sn4 -0.00304 0.00978 -0.03582

O16 moved by 0.01500 0.00000 0.00000
O1 -0.00047 -0.00021 0.00542
O2 -0.00002 0.00078 0.00055
O3 0.00104 -0.00822 -0.00673
O4 0.00044 -0.00104 0.00103
O5 0.00037 0.00045 0.00120
O6 -0.00189 -0.00215 0.00025
O7 0.00642 0.00819 -0.00100
O8 0.00523 -0.01250 0.00867
O9 0.00039 0.00084 0.00321
O10 0.00007 0.00122 0.00068
O11 -0.01179 0.01859 -0.01224
O12 0.00218 0.00261 0.00779
O13 0.04243 -0.01763 0.03316
O14 -0.00558 0.00167 -0.00057
O15 0.01871 0.00607 -0.00549
O16 -0.20683 0.06108 -0.05128
O17 0.00316 0.00513 -0.00483
O18 0.00036 -0.00529 0.00215
S1 0.00144 -0.00721 -0.00158
S2 0.09658 -0.06318 0.05375
Mn1 0.00328 -0.00089 -0.00253
Mn2 0.02092 -0.01768 -0.00415
Mn3 -0.00305 0.00652 0.00258
Mn4 0.00127 0.00399 -0.00151
Mn5 0.00200 -0.00234 -0.00576
Mn6 0.00052 0.00043 -0.00076
Sn1 0.00620 -0.00082 0.00093
Sn2 -0.00404 0.00251 0.00108
Sn3 -0.00573 -0.00486 -0.00436
Sn4 0.02634 0.02384 -0.01985

O16 moved by -0.01500 0.00000 0.00000
O1 -0.00080 0.00012 -0.00732
O2 -0.00035 -0.00121 -0.00025
O3 0.00215 0.01112 0.00793
O4 0.00010 -0.00101 -0.00129
O5 0.00048 -0.00045 -0.00121
O6 0.00058 0.00225 0.00163
O7 -0.00516 -0.00808 0.00101
O8 -0.00209 0.00984 -0.00992
O9 0.00017 0.00118 -0.00298
O10 -0.00038 -0.00081 -0.00111
O11 0.01506 -0.01940 0.00349
O12 0.00088 -0.00173 0.00082
O13 -0.04965 0.01570 -0.03254
O14 -0.00269 -0.00069 0.00169
O15 -0.01687 -0.00374 0.00438
O16 0.21223 -0.06339 0.04979
O17 0.00016 -0.00207 0.00159
O18 0.00146 0.00314 -0.00135
S1 -0.00591 0.00051 -0.00488
S2 -0.10040 0.06735 -0.04411
Mn1 0.00087 -0.00234 -0.00029
Mn2 -0.02489 0.01428 0.00512
Mn3 0.00268 -0.00144 -0.00286
Mn4 0.00283 -0.00076 0.00437
Mn5 -0.00240 0.00122 0.00452
Mn6 -0.00090 0.00057 0.00181
Sn1 -0.00621 -0.00195 -0.00060
Sn2 0.00205 -0.00150 -0.00136
Sn3 0.00373 0.00379 0.00472
Sn4 -0.02676 -0.02059 0.01900

O16 moved by -0.00472 0.01424 -0.00005
O1 -0.00095 -0.00226 -0.01716
O2 0.00058 0.00268 -0.00664
O3 -0.00193 0.01590 0.01464
O4 -0.00024 -0.00046 -0.00223
O5 0.00137 0.00068 -0.00410
O6 0.00173 0.00450 0.00115
O7 0.01259 0.01580 0.00824
O8 -0.01132 0.02001 -0.01687
O9 -0.00025 -0.00044 -0.00820
O10 -0.00046 -0.00088 -0.00105
O11 0.01875 -0.02503 -0.04168
O12 0.00335 0.00195 0.00779
O13 -0.03822 -0.03972 -0.01159
O14 -0.00348 0.00379 0.00193
O15 -0.00015 -0.00567 -0.00571
O16 0.12376 -0.22473 0.16033
O17 -0.00216 0.00796 0.00046
O18 0.00454 0.01323 -0.00045
S1 -0.00053 -0.00222 -0.00789
S2 -0.09402 0.22464 -0.09175
Mn1 0.00149 0.00279 0.00136
Mn2 -0.01107 0.01586 -0.00871
Mn3 0.00018 -0.01571 -0.00707
Mn4 -0.00185 -0.00519 0.01082
Mn5 0.00084 0.00597 0.01307
Mn6 -0.00035 -0.00285 0.00183
Sn1 -0.00379 -0.01515 -0.00999
Sn2 0.00352 -0.00584 -0.00215
Sn3 0.00391 0.00243 0.01843
Sn4 -0.00585 0.00787 0.00302

O16 moved by 0.00472 -0.01424 0.00005
O1 -0.00035 0.00204 0.01529
O2 -0.00097 -0.00318 0.00698
O3 0.00495 -0.01280 -0.01326
O4 0.00078 -0.00156 0.00203
O5 -0.00052 -0.00069 0.00413
O6 -0.00302 -0.00438 0.00079
O7 -0.01105 -0.01568 -0.00821
O8 0.01397 -0.02224 0.01526
O9 0.00081 0.00247 0.00849
O10 0.00014 0.00126 0.00068
O11 -0.01591 0.02484 0.03299
O12 -0.00027 -0.00095 0.00093
O13 0.03004 0.03940 0.01046
O14 -0.00485 -0.00274 -0.00082
O15 0.00171 0.00772 0.00507
O16 -0.12678 0.22961 -0.16996
O17 0.00563 -0.00473 -0.00385
O18 -0.00284 -0.01545 0.00127
S1 -0.00395 -0.00476 0.00150
S2 0.09791 -0.22990 0.11212
Mn1 0.00265 -0.00607 -0.00429
Mn2 0.00884 -0.02038 0.00930
Mn3 -0.00052 0.02084 0.00689
Mn4 0.00602 0.00842 -0.00802
Mn5 -0.00130 -0.00708 -0.01437
Mn6 -0.00003 0.00383 -0.00084
Sn1 0.00377 0.01228 0.01032
Sn2 -0.00550 0.00686 0.00177
Sn3 -0.00583 -0.00329 -0.01815
Sn4 0.00643 -0.00376 -0.00469

O16 moved by 0.00000 -0.00206 0.01486
O1 0.00014 -0.00275 0.02381
O2 -0.00111 -0.00443 0.00778
O3 0.00100 0.00632 -0.00176
O4 0.00139 -0.00115 0.00398
O5 -0.00010 -0.00234 0.00593
O6 -0.00210 -0.00215 0.00330
O7 -0.00529 -0.00745 -0.01247
O8 0.01358 -0.02071 0.00677
O9 0.00039 0.00299 0.01155
O10 0.00061 0.00247 0.00224
O11 -0.00231 -0.03756 0.07819
O12 -0.00007 0.00042 0.00268
O13 0.03269 0.00345 0.01089
O14 -0.00252 -0.00022 -0.00142
O15 -0.01338 -0.00067 0.01014
O16 -0.06243 0.18881 -0.28039
O17 0.00535 0.00168 -0.00667
O18 -0.00147 -0.00972 -0.00159
S1 -0.00523 -0.00556 0.00254
S2 0.06057 -0.11674 0.14880
Mn1 0.00409 -0.00741 -0.01003
Mn2 -0.01668 -0.00858 0.02313
Mn3 -0.00060 0.01203 0.00812
Mn4 0.00825 0.01110 -0.01056
Mn5 -0.00263 -0.00712 -0.01956
Mn6 -0.00013 0.00290 -0.00331
Sn1 -0.00111 0.00130 0.00835
Sn2 -0.00249 0.00306 -0.00464
Sn3 -0.00539 0.00365 -0.02035
Sn4 -0.00307 -0.00569 0.01434

O16 moved by 0.00000 0.00206 -0.01486
O1 -0.00150 0.00274 -0.02621
O2 0.00072 0.00400 -0.00746
O3 0.00211 -0.00355 0.00283
O4 -0.00085 -0.00096 -0.00424
O5 0.00093 0.00241 -0.00597
O6 0.00078 0.00222 -0.00148
O7 0.00651 0.00736 0.01265
O8 -0.01080 0.01836 -0.00795
O9 0.00013 -0.00095 -0.01135
O10 -0.00091 -0.00205 -0.00270
O11 0.00552 0.03469 -0.08351
O12 0.00320 0.00055 0.00610
O13 -0.04042 -0.00495 -0.01185
O14 -0.00581 0.00124 0.00257
O15 0.01548 0.00286 -0.01095
O16 0.05496 -0.18102 0.27240
O17 -0.00199 0.00148 0.00340
O18 0.00330 0.00753 0.00231
S1 0.00086 -0.00124 -0.00905
S2 -0.05651 0.11203 -0.13156
Mn1 -0.00004 0.00429 0.00724
Mn2 0.01660 0.00341 -0.02337
Mn3 0.00025 -0.00694 -0.00844
Mn4 -0.00402 -0.00771 0.01345
Mn5 0.00209 0.00586 0.01836
Mn6 -0.00023 -0.00193 0.00434
Sn1 0.00116 -0.00404 -0.00792
Sn2 0.00048 -0.00203 0.00447
Sn3 0.00350 -0.00481 0.02071
Sn4 0.00448 0.01109 -0.01701

S1 moved by 0.01500 0.00000 0.00000
O1 -0.00107 -0.00051 0.00073
O2 0.00038 0.00650 0.00539
O3 -0.00371 -0.00336 0.00016
O4 -0.00430 -0.00284 0.00662
O5 -0.00080 -0.00259 -0.00027
O6 -0.00102 -0.00202 0.00211
O7 0.00674 0.00497 -0.00595
O8 -0.00085 -0.00409 -0.00059
O9 0.00070 0.00504 -0.00069
O10 0.00105 -0.00040 -0.00034
O11 0.00404 -0.00052 -0.00604
O12 0.15137 0.04901 0.13035
O13 -0.00562 -0.00650 -0.00652
O14 0.40212 -0.20274 -0.11850
O15 0.00185 0.00289 0.00513
O16 0.00539 0.00152 -0.00101
O17 0.09995 0.06788 -0.04934
O18 0.00734 0.00145 -0.00572
S1 -0.70299 0.08291 0.03408
S2 0.00049 0.00583 0.00947
Mn1 0.02274 -0.01393 0.00857
Mn2 0.00048 -0.00009 0.00054
Mn3 0.05882 -0.01123 0.01308
Mn4 -0.00240 0.00014 0.00139
Mn5 -0.00027 -0.00051 -0.00077
Mn6 -0.02580 0.00606 -0.00926
Sn1 -0.01975 0.02006 -0.00932
Sn2 0.00616 0.00053 -0.00107
Sn3 0.00083 -0.00261 -0.00145
Sn4 -0.00191 -0.00092 -0.00095

S1 moved by -0.01500 0.00000 0.00000
O1 -0.00023 0.00041 -0.00256
O2 -0.00072 -0.00694 -0.00505
O3 0.00667 0.00606 0.00104
O4 0.00482 0.00081 -0.00682
O5 0.00164 0.00254 0.00029
O6 -0.00031 0.00210 -0.00018
O7 -0.00536 -0.00506 0.00585
O8 0.00395 0.00122 -0.00059
O9 -0.00015 -0.00295 0.00093
O10 -0.00136 0.00077 -0.00006
O11 -0.00092 -0.00044 -0.00271
O12 -0.15305 -0.05038 -0.13289
O13 -0.00270 0.00549 0.00543
O14 -0.37290 0.18248 0.10580
O15 0.00006 -0.00068 -0.00591
O16 -0.00195 -0.00451 0.00430
O17 -0.09704 -0.06847 0.04971
O18 -0.00549 -0.00359 0.00645
S1 0.66602 -0.06247 -0.01921
S2 -0.00485 0.00102 -0.00298
Mn1 -0.01852 0.01065 -0.01157
Mn2 -0.00086 -0.00483 -0.00025
Mn3 -0.05894 0.01584 -0.01302
Mn4 0.00649 0.00304 0.00145
Mn5 -0.00017 -0.00059 -0.00049
Mn6 0.02526 -0.00493 0.01034
Sn1 0.01948 -0.02255 0.00943
Sn2 -0.00805 0.00051 0.00073
Sn3 -0.00282 0.00160 0.00170
Sn4 0.00194 0.00380 0.00063

S1 moved by -0.00472 0.01424 -0.00005
O1 -0.00020 -0.00224 0.00094
O2 0.00184 -0.00864 -0.00091
O3 0.00262 -0.00305 0.00002
O4 0.00135 0.00076 -0.00190
O5 0.00150 -0.00068 0.00188
O6 -0.00102 -0.00108 0.00968
O7 0.00174 -0.01565 -0.00124
O8 -0.00015 -0.01003 -0.00473
O9 0.00041 0.00131 0.00215
O10 -0.00054 -0.00380 0.00191
O11 0.00216 0.00133 -0.00791
O12 -0.01598 0.10110 0.02756
O13 0.00078 0.00200 -0.00143
O14 -0.28420 0.25801 0.09698
O15 0.00363 -0.00745 0.00112
O16 -0.00315 -0.00236 0.00036
O17 0.03052 0.18387 -0.06473
O18 0.00358 -0.00267 0.01111
S1 0.27177 -0.59521 -0.05822
S2 -0.00542 -0.00487 0.01109
Mn1 -0.01105 -0.00334 -0.01372
Mn2 -0.00048 0.02043 0.00685
Mn3 -0.01029 0.02541 -0.00380
Mn4 0.00296 -0.00557 -0.00059
Mn5 0.00027 0.00286 0.00073
Mn6 0.01143 0.00212 0.01533
Sn1 0.00140 0.02560 -0.02259
Sn2 -0.00351 0.00758 -0.00679
Sn3 0.00106 0.01020 -0.00279
Sn4 -0.00309 0.02401 0.00346

S1 moved by 0.00472 -0.01424 0.00005
O1 -0.00108 0.00220 -0.00272
O2 -0.00216 0.00814 0.00138
O3 0.00039 0.00570 0.00113
O4 -0.00084 -0.00280 0.00159
O5 -0.00067 0.00056 -0.00188
O6 -0.00029 0.00113 -0.00780
O7 -0.00044 0.01567 0.00103
O8 0.00324 0.00711 0.00357
O9 0.00013 0.00082 -0.00183
O10 0.00021 0.00414 -0.00234
O11 0.00100 -0.00221 -0.00079
O12 0.02003 -0.10018 -0.01779
O13 -0.00902 -0.00285 0.00033
O14 0.29987 -0.26656 -0.10483
O15 -0.00179 0.00962 -0.00190
O16 0.00650 -0.00059 0.00284
O17 -0.03167 -0.18645 0.06652
O18 -0.00174 0.00036 -0.01035
S1 -0.29671 0.60363 0.05432
S2 0.00079 0.01126 -0.00465
Mn1 0.01515 -0.00029 0.01079
Mn2 0.00023 -0.02533 -0.00639
Mn3 0.01047 -0.02016 0.00372
Mn4 0.00117 0.00871 0.00337
Mn5 -0.00074 -0.00397 -0.00202
Mn6 -0.01203 -0.00077 -0.01435
Sn1 -0.00158 -0.02821 0.02338
Sn2 0.00157 -0.00641 0.00657
Sn3 -0.00288 -0.01110 0.00281
Sn4 0.00285 -0.02126 -0.00387

S1 moved by 0.00000 -0.00206 0.01486
O1 -0.00287 0.00617 -0.00048
O2 0.00268 -0.00615 0.00142
O3 0.00612 0.01053 -0.00732
O4 0.00089 -0.00381 -0.01635
O5 -0.00095 -0.00161 -0.00607
O6 0.00107 0.00042 -0.02201
O7 -0.00699 0.01123 0.00892
O8 0.00348 0.00224 0.01104
O9 0.00195 0.00457 -0.00599
O10 -0.00026 0.00196 -0.00969
O11 0.00206 -0.00330 -0.00952
O12 0.11407 0.06950 0.23950
O13 -0.00371 -0.00106 0.00095
O14 -0.07806 0.03907 0.10197
O15 0.00593 0.00723 0.01140
O16 0.00383 -0.00593 0.00716
O17 -0.06040 -0.12442 0.14319
O18 -0.00769 0.00335 -0.01433
S1 0.02751 0.03771 -0.55452
S2 -0.00809 0.01466 0.00247
Mn1 0.01882 -0.02792 0.02384
Mn2 -0.00011 -0.00345 -0.00525
Mn3 -0.02321 -0.00324 -0.02557
Mn4 0.00247 0.00240 0.01822
Mn5 0.00036 -0.00110 0.00650
Mn6 -0.01207 0.02798 0.04466
Sn1 0.01542 -0.04798 0.04915
Sn2 -0.00173 -0.00043 0.02594
Sn3 -0.00304 -0.00408 -0.00191
Sn4 0.00249 -0.00461 -0.01747

S1 moved by 0.00000 0.00206 -0.01486
O1 0.00158 -0.00628 -0.00146
O2 -0.00306 0.00574 -0.00123
O3 -0.00309 -0.00779 0.00860
O4 -0.00041 0.00177 0.01613
O5 0.00185 0.00167 0.00608
O6 -0.00238 -0.00028 0.02406
O7 0.00825 -0.01133 -0.00888
O8 -0.00033 -0.00517 -0.01227
O9 -0.00140 -0.00255 0.00623
O10 -0.00007 -0.00153 0.00932
O11 0.00102 0.00240 0.00093
O12 -0.12715 -0.07410 -0.24993
O13 -0.00454 0.00015 -0.00202
O14 0.06855 -0.03813 -0.09913
O15 -0.00430 -0.00496 -0.01220
O16 -0.00050 0.00277 -0.00382
O17 0.05472 0.11511 -0.13570
O18 0.00940 -0.00549 0.01523
S1 -0.00485 -0.02610 0.55509
S2 0.00358 -0.00797 0.00381
Mn1 -0.01498 0.02483 -0.02683
Mn2 -0.00022 -0.00156 0.00547
Mn3 0.02270 0.00855 0.02510
Mn4 0.00170 0.00088 -0.01540
Mn5 -0.00082 -0.00003 -0.00776
Mn6 0.01190 -0.02742 -0.04406
Sn1 -0.01548 0.04484 -0.04873
Sn2 -0.00026 0.00139 -0.02634
Sn3 0.00108 0.00306 0.00231
Sn4 -0.00252 0.00746 0.01720

Mn1 moved by 0.01500 0.00000 0.00000
O1 0.01721 -0.01189 -0.00126
O2 0.00420 -0.00306 0.00128
O3 0.00280 0.00234 0.00019
O4 0.03058 0.01759 0.01092
O5 0.00023 -0.00076 -0.00099
O6 0.00015 0.00484 0.00426
O7 0.00116 -0.00253 -0.00265
O8 -0.00244 0.00197 0.00350
O9 0.01203 0.00618 -0.00850
O10 -0.00338 -0.00346 -0.00273
O11 0.00203 -0.00078 -0.00600
O12 0.00708 -0.01739 0.01006
O13 -0.00162 0.00017 -0.00014
O14 -0.01384 0.00332 0.00384
O15 0.01075 -0.00199 -0.00066
O16 0.00289 -0.00176 0.00369
O17 0.00092 0.00596 -0.00723
O18 -0.00160 -0.00147 -0.00635
S1 0.01835 -0.01037 0.01291
S2 -0.00664 0.00391 0.00288
Mn1 -0.11155 0.00028 -0.03097
Mn2 0.00251 -0.00091 0.00234
Mn3 -0.00173 0.00181 0.00061
Mn4 0.02495 -0.00331 0.00497
Mn5 -0.00973 -0.00196 0.00409
Mn6 0.01203 -0.00275 -0.00418
Sn1 0.00394 -0.00340 0.00265
Sn2 -0.01160 0.01086 0.01328
Sn3 0.02579 0.01582 0.00251
Sn4 -0.01550 -0.00732 -0.01251

Mn1 moved by -0.01500 0.00000 0.00000
O1 -0.01992 0.01356 -0.00053
O2 -0.00458 0.00261 -0.00101
O3 0.00031 0.00053 0.00100
O4 -0.03195 -0.02170 -0.01247
O5 0.00063 0.00079 0.00098
O6 -0.00140 -0.00478 -0.00247
O7 0.00008 0.00254 0.00265
O8 0.00560 -0.00482 -0.00468
O9 -0.01083 -0.00325 0.00796
O10 0.00307 0.00383 0.00232
O11 0.00102 -0.00016 -0.00265
O12 -0.00376 0.01761 -0.00072
O13 -0.00669 -0.00120 -0.00097
O14 0.00563 -0.00229 -0.00276
O15 -0.00873 0.00459 0.00019
O16 0.00048 -0.00135 -0.00042
O17 0.00247 -0.00281 0.00395
O18 0.00338 -0.00072 0.00718
S1 -0.02290 0.00344 -0.01929
S2 0.00225 0.00285 0.00351
Mn1 0.11768 -0.00371 0.02948
Mn2 -0.00288 -0.00421 -0.00214
Mn3 0.00137 0.00333 -0.00085
Mn4 -0.02086 0.00653 -0.00239
Mn5 0.00934 0.00078 -0.00533
Mn6 -0.01244 0.00367 0.00519
Sn1 -0.00393 0.00061 -0.00229
Sn2 0.00967 -0.00981 -0.01357
Sn3 -0.02780 -0.01655 -0.00220
Sn4 0.01566 0.01001 0.01217

Mn1 moved by -0.00472 0.01424 -0.00005
O1 -0.02506 0.02481 -0.00046
O2 -0.00090 -0.01430 0.00118
O3 -0.00032 -0.00427 -0.00196
O4 0.00991 0.01816 0.00380
O5 0.00092 -0.01612 0.00369
O6 0.00383 -0.00456 -0.01000
O7 0.00088 -0.00675 -0.00546
O8 0.00367 -0.01322 -0.00823
O9 0.00473 0.01935 -0.00308
O10 -0.00044 -0.00784 0.00022
O11 0.00123 0.00268 -0.00023
O12 -0.00757 0.03583 -0.00124
O13 -0.00480 0.00122 0.00044
O14 0.00379 -0.00279 0.00511
O15 -0.00122 0.00717 -0.00487
O16 0.00199 0.00316 -0.00394
O17 -0.00034 -0.00586 0.00831
O18 0.00148 -0.00175 -0.00244
S1 -0.02032 -0.00671 -0.03433
S2 0.00058 -0.00437 0.00292
Mn1 0.04075 -0.16512 0.01040
Mn2 0.00111 -0.00063 0.00649
Mn3 0.00044 0.01194 -0.00158
Mn4 -0.00046 -0.01776 -0.00215
Mn5 -0.00145 0.02249 -0.01903
Mn6 -0.00799 0.02106 0.00490
Sn1 -0.00458 0.01071 0.00503
Sn2 0.00330 0.02374 0.01329
Sn3 -0.00137 0.03091 -0.00058
Sn4 -0.00180 0.03872 0.03361

Mn1 moved by 0.00472 -0.01424 0.00005
O1 0.02071 -0.02199 -0.00131
O2 0.00048 0.01385 -0.00091
O3 0.00344 0.00714 0.00315
O4 -0.00997 -0.02038 -0.00431
O5 -0.00001 0.01617 -0.00365
O6 -0.00514 0.00460 0.01190
O7 0.00036 0.00677 0.00544
O8 -0.00050 0.01039 0.00704
O9 -0.00368 -0.01688 0.00290
O10 0.00010 0.00818 -0.00061
O11 0.00186 -0.00359 -0.00842
O12 0.01228 -0.03695 0.01191
O13 -0.00351 -0.00224 -0.00156
O14 -0.01213 0.00382 -0.00398
O15 0.00324 -0.00461 0.00445
O16 0.00137 -0.00624 0.00722
O17 0.00370 0.00902 -0.01161
O18 0.00028 -0.00049 0.00319
S1 0.01606 -0.00017 0.02803
S2 -0.00496 0.01114 0.00348
Mn1 -0.03552 0.15984 -0.01524
Mn2 -0.00149 -0.00452 -0.00629
Mn3 -0.00083 -0.00681 0.00138
Mn4 0.00460 0.02098 0.00509
Mn5 0.00104 -0.02331 0.01741
Mn6 0.00782 -0.02012 -0.00394
Sn1 0.00465 -0.01350 -0.00469
Sn2 -0.00546 -0.02269 -0.01373
Sn3 -0.00062 -0.03198 0.00084
Sn4 0.00182 -0.03552 -0.03334

Mn1 moved by 0.00000 -0.00206 0.01486
O1 0.00520 -0.00382 0.01345
O2 -0.00103 -0.00038 0.00855
O3 0.00088 -0.00049 -0.00543
O4 0.00943 0.00463 0.01513
O5 0.00242 0.00040 0.00302
O6 0.00368 -0.00953 -0.00689
O7 0.00086 -0.00203 -0.00490
O8 -0.00198 -0.00028 0.00177
O9 -0.00623 -0.00361 0.02365
O10 0.00019 -0.00092 -0.00256
O11 0.00508 -0.00131 -0.01562
O12 0.00931 -0.02149 0.01700
O13 -0.00415 -0.00119 -0.00558
O14 -0.00833 0.00531 -0.00230
O15 0.00067 -0.00597 0.01515
O16 0.00049 0.00030 -0.00591
O17 0.00493 0.01129 -0.01360
O18 0.00093 -0.00219 -0.00758
S1 0.00952 -0.01213 0.02462
S2 -0.00237 0.00248 0.01980
Mn1 -0.02939 0.02504 -0.08818
Mn2 0.00130 0.00059 0.00717
Mn3 -0.00104 -0.00287 0.00702
Mn4 -0.00221 0.00210 0.01116
Mn5 0.00599 -0.01585 0.00489
Mn6 0.00365 -0.00015 -0.01383
Sn1 -0.00050 -0.00043 0.01709
Sn2 0.00261 0.01631 0.01083
Sn3 -0.00057 -0.00436 -0.02584
Sn4 -0.00936 0.02047 -0.00225

Mn1 moved by 0.00000 0.00206 -0.01486
O1 -0.00638 0.00357 -0.01527
O2 0.00070 -0.00006 -0.00825
O3 0.00223 0.00335 0.00660
O4 -0.00910 -0.00693 -0.01523
O5 -0.00155 -0.00036 -0.00305
O6 -0.00500 0.00967 0.00864
O7 0.00038 0.00204 0.00492
O8 0.00510 -0.00253 -0.00289
O9 0.00780 0.00673 -0.02417
O10 -0.00053 0.00129 0.00212
O11 -0.00199 0.00037 0.00691
O12 -0.00520 0.02110 -0.00755
O13 -0.00416 0.00014 0.00447
O14 0.00007 -0.00424 0.00344
O15 0.00150 0.00875 -0.01534
O16 0.00291 -0.00347 0.00921
O17 -0.00155 -0.00811 0.01033
O18 0.00086 0.00000 0.00835
S1 -0.01381 0.00509 -0.03098
S2 -0.00203 0.00432 -0.01335
Mn1 0.03100 -0.02817 0.08456
Mn2 -0.00167 -0.00566 -0.00699
Mn3 0.00066 0.00795 -0.00725
Mn4 0.00644 0.00111 -0.00823
Mn5 -0.00651 0.01493 -0.00609
Mn6 -0.00402 0.00121 0.01484
Sn1 0.00055 -0.00240 -0.01673
Sn2 -0.00469 -0.01539 -0.01100
Sn3 -0.00135 0.00322 0.02613
Sn4 0.00933 -0.01759 0.00168

Mn2 moved by 0.01500 0.00000 0.00000
O1 -0.00284 0.00114 0.00075
O2 -0.00083 0.00198 -0.00257
O3 0.01109 0.00829 0.00739
O4 0.00044 -0.00072 -0.00026
O5 0.00059 0.00032 -0.00067
O6 -0.00295 -0.00269 -0.00180
O7 0.00921 -0.00821 0.00295
O8 0.00574 -0.00299 0.00484
O9 0.00118 0.00031 -0.00232
O10 -0.00037 0.00292 0.00337
O11 -0.00794 0.00436 -0.00768
O12 0.00147 -0.00044 0.00511
O13 0.00050 0.01062 -0.02766
O14 -0.00365 0.00106 -0.00039
O15 0.00847 0.00337 0.00149
O16 0.02651 -0.00536 -0.01596
O17 -0.00119 0.00214 -0.00113
O18 0.00492 0.00050 0.00287
S1 -0.00154 -0.00350 -0.00316
S2 0.05679 -0.00551 0.02540
Mn1 0.00477 0.00066 0.00041
Mn2 -0.15956 -0.00816 0.00669
Mn3 -0.00979 0.00312 -0.00067
Mn4 0.00051 0.00146 0.00226
Mn5 0.00454 -0.00027 -0.00170
Mn6 0.00120 -0.00016 0.00087
Sn1 0.01994 -0.00549 -0.00896
Sn2 -0.00870 0.00285 0.00514
Sn3 -0.01234 -0.00755 -0.00079
Sn4 0.05376 0.00591 0.00601

Mn2 moved by -0.01500 0.00000 0.00000
O1 0.00152 -0.00124 -0.00261
O2 0.00047 -0.00241 0.00288
O3 -0.00777 -0.00485 -0.00580
O4 0.00010 -0.00133 0.00001
O5 0.00026 -0.00033 0.00068
O6 0.00165 0.00282 0.00371
O7 -0.00936 0.00959 -0.00314
O8 -0.00242 0.00027 -0.00618
O9 -0.00062 0.00174 0.00253
O10 0.00003 -0.00255 -0.00381
O11 0.01102 -0.00521 -0.00109
O12 0.00159 0.00135 0.00353
O13 -0.01025 -0.01329 0.02793
O14 -0.00462 -0.00010 0.00149
O15 -0.00695 -0.00125 -0.00281
O16 -0.01932 0.00057 0.01848
O17 0.00454 0.00097 -0.00215
O18 -0.00315 -0.00273 -0.00208
S1 -0.00289 -0.00319 -0.00324
S2 -0.06097 0.01156 -0.01859
Mn1 -0.00061 -0.00388 -0.00323
Mn2 0.15794 0.00467 -0.00626
Mn3 0.00945 0.00185 0.00045
Mn4 0.00361 0.00176 0.00059
Mn5 -0.00498 -0.00085 0.00050
Mn6 -0.00159 0.00118 0.00018
Sn1 -0.02002 0.00297 0.00945
Sn2 0.00674 -0.00186 -0.00550
Sn3 0.01033 0.00648 0.00120
Sn4 -0.05378 -0.00278 -0.00732

Mn2 moved by -0.00472 0.01424 -0.00005
O1 -0.00217 0.00507 -0.00028
O2 -0.00101 0.00311 0.00344
O3 0.01019 0.01874 0.01012
O4 0.00043 -0.00392 -0.00183
O5 -0.00054 0.00251 -0.00098
O6 -0.00218 -0.00589 -0.00348
O7 -0.01476 0.02346 0.00013
O8 -0.00004 0.01042 0.00344
O9 0.00027 0.00155 0.00244
O10 0.00082 0.00198 -0.00693
O11 0.00034 -0.00421 0.00793
O12 -0.00047 -0.00583 -0.00136
O13 0.01016 0.00925 -0.01090
O14 0.00028 -0.00971 -0.00076
O15 0.00066 0.01448 -0.00149
O16 -0.01975 0.01228 0.00292
O17 -0.00118 -0.01553 0.00487
O18 0.00194 -0.01059 -0.00285
S1 -0.00020 0.02015 -0.00088
S2 -0.00759 0.02460 -0.00670
Mn1 0.00279 0.00017 0.00133
Mn2 0.04354 -0.11490 0.00756
Mn3 0.00229 0.03622 -0.00599
Mn4 0.00327 0.01081 -0.00277
Mn5 -0.00172 -0.00960 -0.00705
Mn6 -0.00061 0.00352 0.00341
Sn1 -0.00301 0.01764 0.01255
Sn2 -0.00277 0.00960 0.01433
Sn3 -0.00351 -0.01411 -0.00816
Sn4 -0.01552 -0.03136 -0.01224

Mn2 moved by 0.00472 -0.01424 0.00005
O1 0.00085 -0.00517 -0.00162
O2 0.00064 -0.00348 -0.00314
O3 -0.00630 -0.01513 -0.00817
O4 0.00010 0.00186 0.00160
O5 0.00139 -0.00249 0.00098
O6 0.00089 0.00603 0.00539
O7 0.01376 -0.02153 -0.00040
O8 0.00335 -0.01297 -0.00491
O9 0.00029 0.00049 -0.00223
O10 -0.00112 -0.00155 0.00648
O11 0.00264 0.00327 -0.01659
O12 0.00361 0.00685 0.01017
O13 -0.01894 -0.01027 0.00993
O14 -0.00862 0.01079 0.00191
O15 0.00111 -0.01221 0.00073
O16 0.02495 -0.01581 0.00005
O17 0.00456 0.01880 -0.00822
O18 -0.00016 0.00834 0.00358
S1 -0.00427 -0.02719 -0.00563
S2 0.00373 -0.01780 0.01316
Mn1 0.00136 -0.00331 -0.00416
Mn2 -0.04423 0.10680 -0.00757
Mn3 -0.00257 -0.03060 0.00565
Mn4 0.00085 -0.00754 0.00564
Mn5 0.00129 0.00846 0.00577
Mn6 0.00023 -0.00255 -0.00241
Sn1 0.00282 -0.02039 -0.01204
Sn2 0.00084 -0.00861 -0.01456
Sn3 0.00151 0.01296 0.00859
Sn4 0.01537 0.03389 0.01182

Mn2 moved by 0.00000 -0.00206 0.01486
O1 -0.00144 -0.00184 -0.01192
O2 -0.00127 0.00617 -0.00841
O3 0.00242 0.00372 0.01432
O4 -0.00035 -0.00297 -0.00374
O5 0.00044 0.00359 -0.00973
O6 -0.00078 -0.00296 -0.00492
O7 0.00452 -0.00115 0.01836
O8 0.00701 0.00029 0.00325
O9 0.00054 0.00026 -0.01149
O10 0.00191 -0.00430 -0.00711
O11 -0.00109 0.00590 -0.00696
O12 0.00353 -0.00032 0.00603
O13 -0.01731 -0.01515 0.02654
O14 -0.00399 0.00138 0.00136
O15 0.00021 0.00365 0.01426
O16 -0.00079 -0.01429 0.02404
O17 -0.00047 -0.00233 0.00477
O18 0.00352 -0.00037 0.00277
S1 -0.00214 0.00023 -0.00790
S2 -0.01693 0.00107 -0.02180
Mn1 0.00406 0.00543 0.00621
Mn2 0.00816 0.02364 -0.09465
Mn3 0.00044 -0.00864 -0.01232
Mn4 0.00126 -0.00101 0.00893
Mn5 -0.00054 -0.00153 0.01453
Mn6 -0.00013 -0.00177 0.00682
Sn1 0.00674 0.00605 -0.01005
Sn2 -0.00165 0.00998 0.01553
Sn3 -0.00298 -0.00898 0.04078
Sn4 0.00708 -0.00380 0.00235

Mn2 moved by 0.00000 0.00206 -0.01486
O1 0.00009 0.00177 0.01008
O2 0.00095 -0.00666 0.00871
O3 0.00101 -0.00030 -0.01286
O4 0.00089 0.00091 0.00351
O5 0.00040 -0.00365 0.00973
O6 -0.00051 0.00308 0.00687
O7 -0.00328 0.00113 -0.01833
O8 -0.00356 -0.00253 -0.00523
O9 0.00003 0.00184 0.01171
O10 -0.00215 0.00460 0.00674
O11 0.00399 -0.00675 -0.00151
O12 -0.00049 0.00124 0.00257
O13 0.00761 0.01298 -0.02712
O14 -0.00431 -0.00039 -0.00028
O15 0.00049 -0.00209 -0.01721
O16 0.00399 0.01121 -0.02058
O17 0.00383 0.00548 -0.00807
O18 -0.00176 -0.00184 -0.00192
S1 -0.00226 -0.00695 0.00156
S2 0.01264 0.00586 0.02790
Mn1 0.00007 -0.00872 -0.00904
Mn2 -0.00640 -0.02848 0.09726
Mn3 -0.00085 0.01370 0.01220
Mn4 0.00291 0.00420 -0.00612
Mn5 0.00007 0.00040 -0.01579
Mn6 -0.00025 0.00282 -0.00577
Sn1 -0.00674 -0.00887 0.01021
Sn2 -0.00030 -0.00878 -0.01589
Sn3 0.00103 0.00811 -0.04109
Sn4 -0.00719 0.00664 -0.00240

Mn5 moved by 0.01500 0.00000 0.00000
O1 0.00627 0.00089 -0.00161
O2 0.00589 -0.00016 -0.00289
O3 0.00116 0.00456 -0.00127
O4 -0.00143 -0.00094 -0.00088
O5 -0.00863 0.00742 0.00144
O6 0.00269 0.00281 0.00066
O7 0.00077 -0.00022 0.00047
O8 0.00031 -0.00012 0.00201
O9 0.01578 -0.01117 0.00073
O10 0.01556 0.02885 -0.01216
O11 0.02211 0.00491 0.00117
O12 0.00168 0.00106 0.00368
O13 0.00711 0.00692 0.00685
O14 -0.00448 -0.00022 0.00017
O15 0.00262 0.00187 -0.00512
O16 0.00389 0.00030 -0.00048
O17 0.00240 0.00150 -0.00170
O18 -0.00080 -0.00477 0.00139
S1 -0.00225 -0.00287 -0.00253
S2 -0.02772 -0.00041 0.01486
Mn1 -0.00751 -0.00605 0.00426
Mn2 0.00457 -0.00258 -0.00022
Mn3 0.00119 0.00255 -0.00018
Mn4 0.01434 0.00582 -0.00187
Mn5 -0.09817 -0.04165 -0.01892
Mn6 -0.00757 0.00060 0.00107
Sn1 -0.00743 0.00018 -0.00363
Sn2 0.01292 -0.00322 0.00635
Sn3 0.05640 0.00968 0.01069
Sn4 -0.01167 -0.00554 -0.00241

Mn5 moved by -0.01500 0.00000 0.00000
O1 -0.00776 -0.00118 0.00016
O2 -0.00610 -0.00015 0.00344
O3 0.00195 -0.00174 0.00251
O4 0.00199 -0.00111 0.00066
O5 0.00883 -0.00710 -0.00131
O6 -0.00405 -0.00271 0.00126
O7 0.00049 0.00022 -0.00048
O8 0.00281 -0.00273 -0.00323
O9 -0.01315 0.01148 0.00001
O10 -0.01597 -0.02755 0.01143
O11 -0.01939 -0.00644 -0.01072
O12 0.00138 -0.00013 0.00497
O13 -0.01531 -0.00796 -0.00806
O14 -0.00385 0.00125 0.00095
O15 -0.00083 0.00034 0.00425
O16 -0.00052 -0.00340 0.00376
O17 0.00097 0.00163 -0.00159
O18 0.00258 0.00259 -0.00060
S1 -0.00215 -0.00392 -0.00387
S2 0.02335 0.00728 -0.00827
Mn1 0.01156 0.00287 -0.00711
Mn2 -0.00495 -0.00256 0.00040
Mn3 -0.00159 0.00260 -0.00006
Mn4 -0.01013 -0.00270 0.00469
Mn5 0.09671 0.04180 0.01684
Mn6 0.00727 0.00026 -0.00008
Sn1 0.00756 -0.00307 0.00402
Sn2 -0.01512 0.00449 -0.00679
Sn3 -0.05836 -0.01077 -0.00934
Sn4 0.01172 0.00833 0.00196

Mn5 moved by -0.00472 0.01424 -0.00005
O1 0.00025 0.01446 0.00119
O2 -0.00163 0.01511 -0.00371
O3 0.00246 -0.00098 0.00815
O4 -0.00084 -0.01531 -0.00246
O5 0.00539 0.00690 -0.00619
O6 -0.00015 -0.01232 -0.00009
O7 -0.00015 0.00302 0.00489
O8 -0.00023 0.00501 -0.00097
O9 -0.01191 0.02191 0.00174
O10 0.02440 0.05061 -0.02064
O11 0.00957 0.00513 -0.00200
O12 0.00263 -0.00303 0.00339
O13 -0.00378 0.00184 -0.00826
O14 -0.00377 -0.00153 -0.00012
O15 0.00028 0.00627 0.00570
O16 -0.00068 0.00379 -0.00305
O17 0.00153 -0.00178 0.00024
O18 0.00051 -0.01083 0.00242
S1 -0.00213 -0.00013 -0.00345
S2 0.00054 0.00788 0.02646
Mn1 0.00374 0.02214 -0.01468
Mn2 -0.00140 -0.01151 -0.00200
Mn3 0.00000 0.00538 -0.00194
Mn4 0.00129 0.01989 0.00455
Mn5 -0.01090 -0.14194 0.02433
Mn6 0.00204 0.02496 0.01561
Sn1 -0.00310 0.01939 -0.01841
Sn2 0.00436 0.02624 -0.00349
Sn3 -0.01462 -0.04321 -0.00467
Sn4 -0.00367 -0.01742 -0.00265

Mn5 moved by 0.00472 -0.01424 0.00005
O1 -0.00168 -0.01461 -0.00282
O2 0.00139 -0.01542 0.00416
O3 0.00070 0.00385 -0.00689
O4 0.00140 0.01327 0.00224
O5 -0.00521 -0.00628 0.00637
O6 -0.00117 0.01240 0.00202
O7 0.00141 -0.00300 -0.00485
O8 0.00333 -0.00783 -0.00022
O9 0.01480 -0.02150 -0.00089
O10 -0.02264 -0.04738 0.01882
O11 -0.00663 -0.00601 -0.00688
O12 0.00042 0.00395 0.00522
O13 -0.00445 -0.00293 0.00706
O14 -0.00456 0.00254 0.00121
O15 0.00151 -0.00406 -0.00658
O16 0.00405 -0.00686 0.00630
O17 0.00185 0.00489 -0.00352
O18 0.00127 0.00863 -0.00161
S1 -0.00225 -0.00664 -0.00292
S2 -0.00505 -0.00100 -0.01995
Mn1 0.00037 -0.02564 0.01219
Mn2 0.00104 0.00633 0.00223
Mn3 -0.00039 -0.00024 0.00168
Mn4 0.00293 -0.01657 -0.00174
Mn5 0.00684 0.13850 -0.02526
Mn6 -0.00232 -0.02367 -0.01428
Sn1 0.00321 -0.02203 0.01847
Sn2 -0.00649 -0.02510 0.00310
Sn3 0.01261 0.04215 0.00499
Sn4 0.00366 0.02015 0.00216

Mn5 moved by 0.00000 -0.00206 0.01486
O1 -0.00341 -0.00627 0.00974
O2 -0.00350 -0.00354 0.00277
O3 0.00103 0.00706 -0.00167
O4 0.00155 0.00427 0.00601
O5 -0.00005 -0.00835 0.01595
O6 -0.00324 0.00306 0.00696
O7 0.00066 0.00037 -0.01083
O8 0.00293 -0.00452 -0.01116
O9 0.00713 -0.00253 0.01559
O10 -0.01048 -0.02602 0.02015
O11 0.01388 0.00475 0.00990
O12 -0.00039 -0.00040 -0.00065
O13 -0.00341 -0.00693 -0.01383
O14 -0.00399 -0.00197 -0.00273
O15 -0.00047 0.00462 -0.01160
O16 -0.00314 0.01018 -0.01479
O17 0.00295 0.00301 -0.00561
O18 0.00036 -0.00066 -0.00059
S1 -0.00236 -0.00249 0.00412
S2 0.00807 0.01506 0.04517
Mn1 0.00695 -0.02245 0.00331
Mn2 -0.00129 -0.00825 0.01459
Mn3 -0.00062 0.00535 0.00689
Mn4 0.00628 0.00184 -0.01279
Mn5 -0.01174 0.04174 -0.12514
Mn6 -0.00074 0.01269 -0.00734
Sn1 0.00282 -0.01773 0.01104
Sn2 -0.01010 -0.00472 -0.01450
Sn3 0.00570 0.00508 0.01159
Sn4 -0.00131 -0.00221 0.04950

Mn5 moved by 0.00000 0.00206 -0.01486
O1 0.00118 0.00518 -0.00995
O2 0.00348 0.00360 -0.00143
O3 0.00211 -0.00426 0.00279
O4 -0.00101 -0.00626 -0.00620
O5 0.00079 0.00842 -0.01586
O6 0.00191 -0.00296 -0.00510
O7 0.00059 -0.00043 0.01080
O8 0.00021 0.00163 0.00996
O9 -0.00631 0.00440 -0.01539
O10 0.01075 0.02754 -0.02049
O11 -0.01166 -0.00670 -0.01977
O12 0.00348 0.00135 0.00935
O13 -0.00477 0.00603 0.01263
O14 -0.00433 0.00299 0.00385
O15 0.00220 -0.00237 0.01081
O16 0.00655 -0.01324 0.01808
O17 0.00043 0.00012 0.00231
O18 0.00143 -0.00152 0.00133
S1 -0.00207 -0.00432 -0.01054
S2 -0.01286 -0.00883 -0.03917
Mn1 -0.00275 0.01896 -0.00619
Mn2 0.00097 0.00317 -0.01441
Mn3 0.00024 -0.00018 -0.00711
Mn4 -0.00212 0.00146 0.01564
Mn5 0.01219 -0.04183 0.12280
Mn6 0.00035 -0.01175 0.00822
Sn1 -0.00276 0.01513 -0.01060
Sn2 0.00805 0.00566 0.01430
Sn3 -0.00757 -0.00603 -0.01154
Sn4 0.00130 0.00502 -0.04920

Sn1 moved by 0.01500 0.00000 0.00000
O1 0.00093 -0.00114 -0.00170
O2 -0.00161 0.00042 0.00077
O3 0.12215 0.06503 0.01277
O4 -0.00263 -0.00432 -0.00990
O5 -0.00202 -0.00582 0.00702
O6 0.03029 -0.00896 -0.01144
O7 0.04797 -0.03110 -0.05677
O8 0.00320 -0.00448 -0.00541
O9 -0.00069 0.00527 0.00037
O10 0.04100 -0.03213 0.03859
O11 0.00202 -0.00546 -0.00236
O12 0.00026 0.00208 -0.00190
O13 -0.00561 0.00179 -0.00015
O14 0.00623 -0.00653 0.00027
O15 -0.00350 0.00684 0.00277
O16 0.00788 -0.00347 0.00024
O17 0.02825 -0.00053 0.00163
O18 0.10183 0.07846 0.00798
S1 -0.02191 -0.00834 0.01178
S2 -0.00412 0.00717 0.00119
Mn1 0.00603 -0.00518 -0.00244
Mn2 0.01974 0.00094 0.00736
Mn3 0.05361 0.00112 -0.00797
Mn4 -0.01357 0.00870 0.01182
Mn5 -0.00770 -0.00632 0.00136
Mn6 -0.01189 0.00825 0.00285
Sn1 -0.52129 -0.04672 0.00692
Sn2 0.13561 -0.01223 -0.00687
Sn3 0.00491 0.00140 -0.00123
Sn4 -0.01538 -0.00484 -0.00773

Sn1 moved by -0.01500 0.00000 0.00000
O1 -0.00226 0.00107 -0.00016
O2 0.00126 -0.00087 -0.00049
O3 -0.13218 -0.06902 -0.01277
O4 0.00313 0.00226 0.00960
O5 0.00291 0.00585 -0.00709
O6 -0.03183 0.00962 0.01433
O7 -0.04631 0.02973 0.05425
O8 -0.00009 0.00168 0.00432
O9 0.00126 -0.00322 -0.00014
O10 -0.04086 0.03108 -0.03698
O11 0.00103 0.00453 -0.00630
O12 0.00282 -0.00113 0.01051
O13 -0.00271 -0.00285 -0.00097
O14 -0.01445 0.00748 0.00087
O15 0.00530 -0.00465 -0.00361
O16 -0.00453 0.00039 0.00307
O17 -0.02486 0.00412 -0.00531
O18 -0.09183 -0.07370 -0.00603
S1 0.01733 0.00144 -0.01806
S2 -0.00026 -0.00036 0.00520
Mn1 -0.00185 0.00194 -0.00040
Mn2 -0.02022 -0.00622 -0.00724
Mn3 -0.05394 0.00430 0.00688
Mn4 0.01759 -0.00552 -0.00902
Mn5 0.00730 0.00528 -0.00266
Mn6 0.01150 -0.00726 -0.00193
Sn1 0.52592 0.04553 -0.00792
Sn2 -0.13777 0.01321 0.00882
Sn3 -0.00698 -0.00249 0.00152
Sn4 0.01553 0.00770 0.00752

Sn1 moved by -0.00472 0.01424 -0.00005
O1 -0.00143 -0.00484 -0.00232
O2 0.00028 0.00009 0.00000
O3 0.01676 0.03921 0.00835
O4 0.00385 0.00671 -0.00253
O5 0.00406 0.00643 0.00491
O6 -0.02184 0.04908 0.02696
O7 -0.04172 0.05288 0.06046
O8 -0.00077 0.00301 -0.00370
O9 0.00316 -0.01043 -0.00174
O10 -0.03829 0.07853 -0.05214
O11 -0.00261 -0.00903 -0.00325
O12 0.00510 -0.00332 0.02257
O13 -0.00555 -0.01392 -0.00237
O14 -0.01739 0.00591 0.00679
O15 0.00422 -0.00920 -0.00660
O16 0.00030 -0.01448 0.00281
O17 -0.02854 0.01634 -0.01047
O18 0.03256 0.05922 0.00144
S1 0.02424 0.03186 -0.04808
S2 0.00055 0.02401 0.00110
Mn1 -0.00109 0.01094 0.00137
Mn2 -0.01039 0.01405 0.00737
Mn3 -0.02135 -0.02831 -0.00707
Mn4 0.01528 0.03382 0.02135
Mn5 0.00370 0.02249 -0.01396
Mn6 0.01008 -0.02293 -0.00685
Sn1 0.11918 -0.29420 -0.03210
Sn2 -0.05974 -0.06824 -0.00401
Sn3 -0.00345 0.00748 0.00304
Sn4 0.01083 0.01675 0.02848

Sn1 moved by 0.00472 -0.01424 0.00005
O1 0.00013 0.00472 0.00043
O2 -0.00063 -0.00056 0.00028
O3 -0.01274 -0.03561 -0.00710
O4 -0.00336 -0.00868 0.00236
O5 -0.00313 -0.00650 -0.00485
O6 0.01932 -0.04777 -0.02227
O7 0.04500 -0.05393 -0.06450
O8 0.00390 -0.00590 0.00248
O9 -0.00259 0.01245 0.00191
O10 0.04088 -0.08101 0.05690
O11 0.00572 0.00813 -0.00547
O12 -0.00199 0.00427 -0.01380
O13 -0.00272 0.01303 0.00132
O14 0.00898 -0.00487 -0.00563
O15 -0.00243 0.01132 0.00579
O16 0.00315 0.01132 0.00061
O17 0.03051 -0.01075 0.00435
O18 -0.03006 -0.06174 -0.00060
S1 -0.02862 -0.03835 0.04125
S2 -0.00514 -0.01736 0.00522
Mn1 0.00522 -0.01422 -0.00424
Mn2 0.01017 -0.01906 -0.00730
Mn3 0.02072 0.03320 0.00696
Mn4 -0.01091 -0.03044 -0.01811
Mn5 -0.00413 -0.02364 0.01297
Mn6 -0.01044 0.02391 0.00773
Sn1 -0.12333 0.29091 0.03129
Sn2 0.05779 0.06924 0.00352
Sn3 0.00146 -0.00840 -0.00272
Sn4 -0.01075 -0.01376 -0.02894

Sn1 moved by 0.00000 -0.00206 0.01486
O1 -0.00119 -0.00167 -0.01259
O2 0.00121 0.00456 -0.02146
O3 0.00494 0.00586 0.03701
O4 -0.00033 -0.01138 -0.01006
O5 0.00180 0.01318 -0.01475
O6 -0.01670 0.02318 0.05503
O7 -0.04512 0.04132 0.09822
O8 -0.00176 -0.00913 -0.01646
O9 -0.00014 -0.00165 -0.00692
O10 0.04363 -0.06534 0.08855
O11 -0.00227 0.00328 0.00885
O12 -0.00594 -0.00069 -0.02541
O13 -0.00537 0.00058 0.00755
O14 0.00278 0.00300 -0.01033
O15 0.00077 -0.00247 -0.01335
O16 0.00237 -0.00992 0.00822
O17 0.02331 -0.00121 0.01342
O18 0.00136 -0.00788 0.03636
S1 -0.01454 -0.03493 0.04768
S2 -0.00175 0.00374 -0.01323
Mn1 0.00481 0.00267 0.01592
Mn2 -0.00871 0.00469 -0.00999
Mn3 -0.00616 -0.00327 0.00229
Mn4 0.01311 0.02754 0.00032
Mn5 -0.00420 -0.02418 0.00919
Mn6 0.00104 0.00049 0.05065
Sn1 0.01095 0.01311 -0.40743
Sn2 -0.00231 0.00575 0.00488
Sn3 -0.00240 -0.00620 0.03006
Sn4 0.00677 0.02687 0.04760

Sn1 moved by 0.00000 0.00206 -0.01486
O1 -0.00012 0.00160 0.01074
O2 -0.00159 -0.00491 0.02176
O3 -0.00058 -0.00243 -0.03571
O4 0.00073 0.00927 0.00992
O5 -0.00077 -0.01313 0.01479
O6 0.01313 -0.02034 -0.04919
O7 0.05058 -0.04552 -0.10366
O8 0.00497 0.00641 0.01532
O9 0.00069 0.00373 0.00718
O10 -0.03937 0.06042 -0.08335
O11 0.00537 -0.00420 -0.01751
O12 0.00904 0.00160 0.03401
O13 -0.00294 -0.00162 -0.00866
O14 -0.01110 -0.00213 0.01145
O15 0.00104 0.00464 0.01247
O16 0.00101 0.00682 -0.00499
O17 -0.02132 0.00716 -0.01910
O18 -0.00068 0.00489 -0.03569
S1 0.00990 0.02862 -0.05427
S2 -0.00266 0.00306 0.01968
Mn1 -0.00064 -0.00589 -0.01881
Mn2 0.00836 -0.00973 0.01034
Mn3 0.00585 0.00839 -0.00230
Mn4 -0.00894 -0.02424 0.00234
Mn5 0.00382 0.02291 -0.01047
Mn6 -0.00138 0.00055 -0.04905
Sn1 -0.01646 -0.01192 0.40621
Sn2 0.00027 -0.00461 -0.00567
Sn3 0.00037 0.00505 -0.02982
Sn4 -0.00661 -0.02450 -0.04816

Sn2 moved by 0.01500 0.00000 0.00000
O1 -0.00569 0.00708 -0.00100
O2 0.00219 -0.00461 0.00443
O3 0.03179 -0.00946 -0.02521
O4 0.03981 -0.03224 -0.03744
O5 0.03900 -0.03100 0.02781
O6 0.06709 0.04880 0.00508
O7 -0.00062 -0.00353 -0.00795
O8 0.00030 -0.00001 -0.00202
O9 0.00399 -0.00206 -0.00021
O10 0.06935 0.05210 0.00904
O11 0.00015 0.00187 -0.00487
O12 0.00053 -0.00135 0.00226
O13 -0.00324 -0.00252 -0.00235
O14 -0.00791 0.00241 0.00103
O15 0.00249 0.00019 -0.00112
O16 -0.00135 0.00217 0.00066
O17 -0.00306 -0.00198 0.00235
O18 0.01849 -0.01062 0.01103
S1 0.00493 -0.00371 -0.00398
S2 -0.00040 0.00072 0.00492
Mn1 -0.00863 -0.00054 0.00240
Mn2 -0.00787 -0.00701 -0.00118
Mn3 -0.01151 0.00896 0.00284
Mn4 0.02890 -0.00676 -0.00014
Mn5 0.01374 0.00970 -0.00834
Mn6 0.05717 -0.00422 -0.00635
Sn1 0.13670 -0.01796 -0.00458
Sn2 -0.45917 0.01256 0.02400
Sn3 -0.01311 -0.00905 0.00738
Sn4 0.00591 0.00198 0.00132

Sn2 moved by -0.01500 0.00000 0.00000
O1 0.00442 -0.00720 -0.00084
O2 -0.00256 0.00429 -0.00423
O3 -0.02856 0.01187 0.02520
O4 -0.03936 0.03158 0.03863
O5 -0.03778 0.02940 -0.02650
O6 -0.06014 -0.04332 -0.00291
O7 0.00191 0.00352 0.00799
O8 0.00282 -0.00285 0.00084
O9 -0.00348 0.00409 0.00044
O10 -0.07794 -0.05749 -0.01044
O11 0.00294 -0.00281 -0.00383
O12 0.00255 0.00224 0.00634
O13 -0.00504 0.00153 0.00125
O14 -0.00043 -0.00139 0.00007
O15 -0.00073 0.00205 0.00031
O16 0.00474 -0.00530 0.00262
O17 0.00640 0.00512 -0.00564
O18 -0.01749 0.00943 -0.01151
S1 -0.00928 -0.00307 -0.00241
S2 -0.00405 0.00606 0.00150
Mn1 0.01263 -0.00274 -0.00527
Mn2 0.00756 0.00192 0.00143
Mn3 0.01116 -0.00386 -0.00298
Mn4 -0.02468 0.01024 0.00301
Mn5 -0.01430 -0.01098 0.00711
Mn6 -0.05759 0.00522 0.00837
Sn1 -0.13668 0.01520 0.00263
Sn2 0.45768 -0.01165 -0.02256
Sn3 0.01125 0.00809 -0.00715
Sn4 -0.00597 0.00075 -0.00165

Sn2 moved by -0.00472 0.01424 -0.00005
O1 0.00495 -0.01746 -0.00020
O2 -0.00458 -0.00058 0.00732
O3 -0.01814 0.04789 0.03499
O4 -0.04529 0.08230 0.06602
O5 -0.03996 0.07326 -0.04169
O6 0.01835 0.04213 0.00480
O7 0.00386 0.00918 0.00221
O8 0.00242 -0.00335 0.00541
O9 -0.00186 -0.01779 -0.00133
O10 0.01954 0.04846 -0.00327
O11 -0.00006 -0.01095 -0.00394
O12 0.00077 0.00200 0.00218
O13 -0.00782 -0.00616 -0.00200
O14 -0.00231 -0.00003 -0.00086
O15 -0.00096 -0.00408 -0.00103
O16 0.00456 -0.00848 0.00364
O17 0.00725 0.00417 0.00139
O18 -0.01479 0.04899 -0.01413
S1 -0.00443 0.00371 -0.00293
S2 -0.00077 0.01424 0.00056
Mn1 0.01521 0.02453 0.01632
Mn2 0.00447 0.00871 0.01077
Mn3 0.01005 -0.01524 -0.01151
Mn4 -0.02197 0.04102 0.00348
Mn5 -0.00829 0.02065 0.00031
Mn6 -0.02789 -0.03747 0.00258
Sn1 -0.05515 -0.06894 -0.00377
Sn2 0.15552 -0.32947 -0.04601
Sn3 0.01103 0.03892 -0.02457
Sn4 -0.00371 0.00977 -0.00492

Sn2 moved by 0.00472 -0.01424 0.00005
O1 -0.00621 0.01728 -0.00170
O2 0.00428 0.00011 -0.00705
O3 0.02203 -0.04553 -0.03604
O4 0.04250 -0.07989 -0.06041
O5 0.04472 -0.07903 0.04714
O6 -0.01973 -0.04240 -0.00286
O7 -0.00255 -0.00921 -0.00229
O8 0.00070 0.00047 -0.00662
O9 0.00241 0.01985 0.00148
O10 -0.01983 -0.04762 0.00293
O11 0.00307 0.01004 -0.00461
O12 0.00229 -0.00104 0.00649
O13 -0.00047 0.00513 0.00091
O14 -0.00600 0.00105 0.00197
O15 0.00273 0.00629 0.00019
O16 -0.00116 0.00529 -0.00029
O17 -0.00391 -0.00098 -0.00473
O18 0.01446 -0.04883 0.01193
S1 0.00002 -0.01053 -0.00347
S2 -0.00360 -0.00742 0.00569
Mn1 -0.01102 -0.02772 -0.01893
Mn2 -0.00484 -0.01377 -0.01066
Mn3 -0.01040 0.02030 0.01133
Mn4 0.02562 -0.03744 -0.00057
Mn5 0.00791 -0.02175 -0.00149
Mn6 0.02759 0.03847 -0.00168
Sn1 0.05504 0.06611 0.00427
Sn2 -0.15643 0.32970 0.03904
Sn3 -0.01296 -0.04009 0.02524
Sn4 0.00373 -0.00691 0.00461

Sn2 moved by 0.00000 -0.00206 0.01486
O1 -0.00257 0.00142 -0.00979
O2 0.00439 0.00807 -0.01127
O3 -0.02075 0.02980 0.07879
O4 -0.02736 0.03977 0.07784
O5 0.02899 -0.04752 0.05976
O6 -0.00860 -0.00057 0.04314
O7 0.00047 -0.00945 -0.01826
O8 0.00156 -0.00336 -0.02112
O9 0.00238 0.00639 0.00369
O10 0.00433 -0.01046 0.03466
O11 0.00119 0.00304 0.00419
O12 -0.00546 -0.00263 -0.01444
O13 -0.00513 -0.00071 0.00187
O14 -0.00463 0.00195 -0.00911
O15 -0.00044 0.00034 -0.01088
O16 0.00262 -0.00239 -0.00340
O17 0.00555 0.01887 -0.02037
O18 0.00302 -0.02318 0.04917
S1 -0.00310 -0.01157 0.02193
S2 -0.00093 -0.00149 0.00095
Mn1 0.01394 0.01317 0.00929
Mn2 0.00478 0.01284 0.01665
Mn3 -0.00018 -0.00403 0.04080
Mn4 0.00198 -0.00379 -0.02475
Mn5 0.00682 -0.00540 -0.01503
Mn6 -0.00875 0.00455 0.01175
Sn1 -0.00601 0.00259 0.00551
Sn2 0.01957 0.01046 -0.36214
Sn3 -0.00930 -0.02954 0.02964
Sn4 0.00161 0.00274 0.03074

Sn2 moved by 0.00000 0.00206 -0.01486
O1 0.00133 -0.00153 0.00803
O2 -0.00463 -0.00835 0.01157
O3 0.02709 -0.03020 -0.08348
O4 0.02586 -0.03857 -0.07600
O5 -0.02546 0.04336 -0.05731
O6 0.00652 0.00022 -0.04125
O7 0.00091 0.00951 0.01823
O8 0.00153 0.00060 0.01998
O9 -0.00184 -0.00430 -0.00341
O10 -0.00375 0.01140 -0.03500
O11 0.00190 -0.00400 -0.01292
O12 0.00847 0.00352 0.02307
O13 -0.00316 -0.00032 -0.00303
O14 -0.00366 -0.00097 0.01020
O15 0.00221 0.00190 0.01010
O16 0.00075 -0.00072 0.00666
O17 -0.00226 -0.01577 0.01706
O18 -0.00365 0.02379 -0.05135
S1 -0.00131 0.00483 -0.02833
S2 -0.00348 0.00830 0.00553
Mn1 -0.00982 -0.01626 -0.01223
Mn2 -0.00511 -0.01807 -0.01646
Mn3 -0.00023 0.00928 -0.04160
Mn4 0.00219 0.00690 0.02764
Mn5 -0.00726 0.00434 0.01369
Mn6 0.00827 -0.00347 -0.01094
Sn1 0.00604 -0.00552 -0.00472
Sn2 -0.02326 -0.00805 0.36657
Sn3 0.00745 0.02815 -0.02939
Sn4 -0.00165 -0.00009 -0.03110
```

### The stretched cell

Its vectors, as rows in Å, are:

```
 5.3710   0.0000   0.0001
-2.6855   8.1247   0.0100
-0.0002  -1.1657   8.6702
```

It returned this stress in GPa, positive in tension:

```
1.1998  0.0000  0.0000
0.0000  1.1917  0.0012
0.0000  0.0012  1.1985
```

So its pressure is -1.1977 GPa from the relaxed cell's 0.0010, at a volume +1.20% from it. The largest force left on an atom is 4.8 meV/Å. Its displaced cells returned these forces in eV/Å, with the shifts in Å:

```
at rest
O1 -0.00070 -0.00029 -0.00104
O2 -0.00015 -0.00014 0.00025
O3 0.00143 0.00121 0.00043
O4 0.00005 -0.00092 0.00001
O5 0.00037 0.00001 0.00000
O6 -0.00070 0.00029 0.00105
O7 0.00079 0.00000 0.00000
O8 0.00143 -0.00121 -0.00043
O9 0.00004 0.00092 -0.00002
O10 -0.00014 0.00015 -0.00025
O11 0.00111 -0.00023 -0.00455
O12 0.00111 0.00023 0.00455
O13 -0.00412 -0.00034 -0.00040
O14 -0.00412 0.00034 0.00040
O15 0.00082 0.00109 -0.00041
O16 0.00181 -0.00171 0.00142
O17 0.00181 0.00171 -0.00141
O18 0.00083 -0.00109 0.00041
S1 -0.00181 -0.00297 -0.00337
S2 -0.00183 0.00297 0.00337
Mn1 0.00218 -0.00144 -0.00150
Mn2 -0.00021 -0.00249 0.00020
Mn3 -0.00021 0.00250 -0.00019
Mn4 0.00218 0.00144 0.00151
Mn5 -0.00017 -0.00051 -0.00052
Mn6 -0.00018 0.00054 0.00050
Sn1 0.00010 -0.00131 0.00023
Sn2 -0.00093 0.00039 -0.00010
Sn3 -0.00092 -0.00040 0.00010
Sn4 0.00009 0.00131 -0.00023

O1 moved by 0.01500 0.00000 0.00000
O1 -0.20339 0.04925 -0.01891
O2 0.01679 0.01805 0.00135
O3 0.00120 0.00112 0.00040
O4 -0.00416 -0.00387 -0.00354
O5 0.00189 -0.01328 0.00708
O6 -0.00161 -0.00086 0.00077
O7 0.00096 0.00098 0.00166
O8 0.00175 -0.01371 -0.01749
O9 0.04256 0.00374 0.00213
O10 0.00075 0.00096 -0.00125
O11 0.00002 -0.00089 -0.00384
O12 0.00278 -0.00093 0.00635
O13 -0.00426 -0.00065 0.00038
O14 -0.00373 0.00036 0.00133
O15 0.03967 0.00303 0.00885
O16 0.00190 -0.00181 0.00195
O17 0.00050 -0.00034 -0.00032
O18 0.00092 -0.00069 0.00021
S1 -0.00209 -0.00270 -0.00558
S2 -0.00210 0.00343 0.00191
Mn1 0.01975 -0.01868 0.00191
Mn2 -0.00255 -0.00496 -0.00092
Mn3 -0.00255 0.00494 0.00039
Mn4 0.00295 -0.00306 -0.00311
Mn5 0.00666 0.00223 -0.00138
Mn6 0.00321 -0.00117 0.00288
Sn1 0.00174 -0.00157 -0.00031
Sn2 -0.00598 0.00462 -0.00154
Sn3 0.05477 -0.03578 0.00266
Sn4 0.03163 0.01230 0.01597

O1 moved by -0.01500 0.00000 0.00000
O1 0.20759 -0.05458 0.01585
O2 -0.01699 -0.01799 -0.00083
O3 0.00166 0.00129 0.00043
O4 0.00427 0.00209 0.00360
O5 -0.00097 0.01342 -0.00715
O6 0.00020 0.00141 0.00130
O7 0.00062 -0.00097 -0.00169
O8 0.00143 0.01133 0.01676
O9 -0.04278 -0.00209 -0.00273
O10 -0.00103 -0.00068 0.00075
O11 0.00221 0.00046 -0.00526
O12 -0.00056 0.00138 0.00275
O13 -0.00401 -0.00004 -0.00120
O14 -0.00448 0.00031 -0.00053
O15 -0.03785 -0.00089 -0.00908
O16 0.00167 -0.00156 0.00080
O17 0.00311 0.00376 -0.00249
O18 0.00074 -0.00150 0.00061
S1 -0.00156 -0.00322 -0.00117
S2 -0.00147 0.00247 0.00487
Mn1 -0.01409 0.01423 -0.00500
Mn2 0.00210 -0.00006 0.00129
Mn3 0.00211 0.00009 -0.00074
Mn4 0.00133 0.00602 0.00621
Mn5 -0.00677 -0.00307 -0.00003
Mn6 -0.00359 0.00228 -0.00188
Sn1 -0.00154 -0.00102 0.00079
Sn2 0.00415 -0.00382 0.00133
Sn3 -0.06442 0.04000 -0.00242
Sn4 -0.03111 -0.00900 -0.01516

O1 moved by -0.00471 0.01424 0.00002
O1 0.11453 -0.17595 -0.03432
O2 0.01278 0.00699 0.00114
O3 0.00207 0.00266 0.00134
O4 0.00273 0.02338 0.01124
O5 -0.00981 0.02668 -0.01589
O6 0.00069 0.00601 0.00268
O7 0.00102 -0.00019 0.00237
O8 -0.01152 0.01638 0.02895
O9 -0.01380 -0.01336 0.00231
O10 0.00001 0.00365 -0.00081
O11 0.00009 -0.00135 -0.00389
O12 -0.00210 0.00357 0.00033
O13 -0.00503 -0.00103 -0.00059
O14 -0.00489 0.00315 -0.00129
O15 -0.01771 -0.01204 -0.00949
O16 0.00171 -0.00390 -0.00140
O17 0.00443 0.00631 -0.00348
O18 0.00063 0.00097 0.00374
S1 -0.00234 -0.00564 0.00316
S2 0.00018 0.00120 0.00382
Mn1 -0.01198 0.02087 -0.00371
Mn2 0.00176 0.00390 -0.00045
Mn3 0.00313 -0.00509 -0.00410
Mn4 -0.00232 -0.00030 -0.00615
Mn5 -0.00176 0.01318 -0.00278
Mn6 -0.00368 -0.01002 0.00088
Sn1 -0.00143 -0.00617 -0.00152
Sn2 0.00723 -0.01564 -0.00008
Sn3 -0.06336 0.06815 0.00637
Sn4 -0.00131 0.04365 0.02157

O1 moved by 0.00471 -0.01424 -0.00002
O1 -0.11298 0.17473 0.03150
O2 -0.01292 -0.00744 -0.00064
O3 0.00079 -0.00025 -0.00052
O4 -0.00271 -0.02551 -0.01135
O5 0.01040 -0.02609 0.01550
O6 -0.00203 -0.00539 -0.00062
O7 0.00055 0.00015 -0.00243
O8 0.01421 -0.01850 -0.02907
O9 0.01398 0.01530 -0.00237
O10 -0.00035 -0.00345 0.00029
O11 0.00213 0.00092 -0.00521
O12 0.00436 -0.00311 0.00879
O13 -0.00322 0.00035 -0.00022
O14 -0.00336 -0.00248 0.00212
O15 0.01932 0.01429 0.00871
O16 0.00188 0.00055 0.00415
O17 -0.00081 -0.00287 0.00068
O18 0.00102 -0.00315 -0.00296
S1 -0.00129 -0.00035 -0.00997
S2 -0.00378 0.00466 0.00294
Mn1 0.01909 -0.02657 0.00059
Mn2 -0.00215 -0.00881 0.00089
Mn3 -0.00354 0.01009 0.00372
Mn4 0.00674 0.00307 0.00921
Mn5 0.00153 -0.01416 0.00153
Mn6 0.00328 0.01118 0.00009
Sn1 0.00160 0.00358 0.00202
Sn2 -0.00905 0.01645 -0.00004
Sn3 0.05542 -0.06616 -0.00607
Sn4 0.00187 -0.04099 -0.02128

O1 moved by 0.00000 -0.00200 0.01487
O1 -0.02647 -0.01982 -0.12116
O2 -0.00078 0.00038 -0.01588
O3 0.00144 0.00218 0.00738
O4 -0.00032 0.00358 -0.00215
O5 0.00947 -0.01801 0.00121
O6 -0.00060 0.00117 0.00356
O7 0.00079 0.00279 0.00665
O8 -0.01465 0.02452 0.01146
O9 0.00438 0.00477 -0.00347
O10 -0.00065 -0.00400 0.00333
O11 -0.00321 0.00267 0.01831
O12 0.00092 -0.00079 0.00127
O13 -0.00406 -0.00135 0.00451
O14 -0.00501 -0.00002 -0.00026
O15 0.01345 0.00249 -0.00143
O16 0.00811 -0.01540 0.02318
O17 0.00218 0.00125 0.00102
O18 0.00002 -0.00015 0.00534
S1 -0.00007 -0.00028 -0.00288
S2 -0.00337 0.01282 -0.01761
Mn1 0.00311 -0.00356 0.01328
Mn2 0.00139 -0.00210 -0.01041
Mn3 0.00211 -0.00204 -0.00630
Mn4 -0.00023 -0.00780 -0.00627
Mn5 0.00060 0.00111 0.00735
Mn6 0.00043 0.00110 0.00593
Sn1 -0.00045 -0.00226 -0.01113
Sn2 -0.00193 0.00336 -0.00891
Sn3 0.00141 -0.00322 0.04243
Sn4 0.01195 0.01668 0.05161

O1 moved by 0.00000 0.00200 -0.01487
O1 0.02180 0.01537 0.11665
O2 0.00034 -0.00080 0.01635
O3 0.00142 0.00026 -0.00653
O4 0.00044 -0.00540 0.00226
O5 -0.00881 0.01818 -0.00112
O6 -0.00082 -0.00060 -0.00144
O7 0.00077 -0.00281 -0.00673
O8 0.01723 -0.02656 -0.01234
O9 -0.00433 -0.00297 0.00360
O10 0.00038 0.00430 -0.00381
O11 0.00544 -0.00320 -0.02760
O12 0.00128 0.00126 0.00779
O13 -0.00410 0.00070 -0.00530
O14 -0.00324 0.00069 0.00104
O15 -0.01154 -0.00035 0.00052
O16 -0.00444 0.01187 -0.02003
O17 0.00144 0.00218 -0.00385
O18 0.00163 -0.00205 -0.00452
S1 -0.00354 -0.00564 -0.00381
S2 -0.00045 -0.00682 0.02433
Mn1 0.00102 0.00096 -0.01631
Mn2 -0.00177 -0.00293 0.01083
Mn3 -0.00255 0.00706 0.00593
Mn4 0.00472 0.01081 0.00929
Mn5 -0.00011 -0.00121 -0.00986
Mn6 -0.00082 0.00001 -0.00496
Sn1 0.00067 -0.00037 0.01159
Sn2 0.00005 -0.00256 0.00865
Sn3 -0.00264 0.00208 -0.04224
Sn4 -0.00950 -0.01140 -0.04837

O2 moved by 0.01500 0.00000 0.00000
O1 0.01613 0.01863 0.00092
O2 -0.19930 0.04947 0.03894
O3 0.00091 0.00156 -0.00023
O4 -0.00199 0.00030 0.00039
O5 0.03372 0.00446 -0.00479
O6 0.00021 -0.00017 0.00151
O7 -0.00078 0.00043 -0.00214
O8 0.03183 -0.00302 0.00294
O9 -0.00036 -0.00984 -0.00543
O10 -0.00375 0.00044 0.00016
O11 0.00157 0.00013 -0.00455
O12 0.00307 -0.00420 0.00172
O13 -0.00477 -0.00040 -0.00037
O14 -0.00657 0.00001 -0.00063
O15 -0.00594 -0.01174 0.00984
O16 0.00197 -0.00085 0.00059
O17 0.00208 0.00203 -0.00219
O18 0.00078 -0.00146 0.00013
S1 -0.00116 -0.00090 -0.00019
S2 -0.00062 0.00294 0.00346
Mn1 0.00659 -0.00088 -0.00231
Mn2 -0.00085 -0.00359 -0.00103
Mn3 -0.00038 0.00160 -0.00221
Mn4 -0.00089 0.00284 0.00148
Mn5 0.00591 -0.00009 -0.00397
Mn6 0.01463 -0.02547 0.00571
Sn1 -0.00137 -0.00127 0.00169
Sn2 0.00168 -0.00352 0.00394
Sn3 0.06822 -0.04255 -0.00951
Sn4 0.03939 0.02517 -0.03386

O2 moved by -0.01500 0.00000 0.00000
O1 -0.01765 -0.01959 -0.00309
O2 0.19221 -0.04316 -0.03898
O3 0.00196 0.00088 0.00107
O4 0.00204 -0.00216 -0.00037
O5 -0.03276 -0.00418 0.00423
O6 -0.00158 0.00079 0.00059
O7 0.00240 -0.00043 0.00203
O8 -0.02885 0.00050 -0.00328
O9 0.00027 0.01156 0.00531
O10 0.00341 -0.00022 -0.00051
O11 0.00065 -0.00059 -0.00456
O12 -0.00083 0.00471 0.00741
O13 -0.00346 -0.00027 -0.00044
O14 -0.00166 0.00061 0.00137
O15 0.00733 0.01394 -0.01065
O16 0.00167 -0.00257 0.00224
O17 0.00157 0.00144 -0.00063
O18 0.00085 -0.00073 0.00068
S1 -0.00254 -0.00507 -0.00655
S2 -0.00304 0.00298 0.00328
Mn1 -0.00227 -0.00201 -0.00072
Mn2 0.00050 -0.00133 0.00143
Mn3 0.00001 0.00334 0.00177
Mn4 0.00525 0.00004 0.00155
Mn5 -0.00635 -0.00099 0.00279
Mn6 -0.01488 0.02717 -0.00499
Sn1 0.00149 -0.00132 -0.00121
Sn2 -0.00344 0.00418 -0.00401
Sn3 -0.06256 0.03652 0.00883
Sn4 -0.03975 -0.02398 0.03539

O2 moved by -0.00471 0.01424 0.00002
O1 0.01105 0.00668 0.00062
O2 0.10377 -0.24851 0.07824
O3 0.00119 -0.00069 -0.00161
O4 0.00670 0.01133 -0.00414
O5 -0.01213 -0.01264 -0.00205
O6 -0.00176 0.00424 -0.00258
O7 0.00170 -0.00686 -0.00232
O8 -0.01011 -0.00980 -0.00290
O9 -0.00604 0.01739 0.01210
O10 0.00068 -0.00347 -0.01480
O11 0.00112 0.00082 -0.00372
O12 -0.00409 0.01012 0.00935
O13 -0.00365 0.00025 -0.00076
O14 -0.00609 0.01205 0.01164
O15 -0.00612 0.03325 -0.02532
O16 0.00262 0.00107 -0.00192
O17 0.00073 0.00075 0.00092
O18 0.00079 0.00017 -0.00049
S1 0.00395 -0.00959 -0.01081
S2 -0.00170 -0.00098 0.00443
Mn1 -0.00169 -0.01633 -0.00346
Mn2 0.00208 0.00203 0.00721
Mn3 -0.00262 0.00541 -0.00325
Mn4 0.00654 -0.00800 -0.00076
Mn5 -0.00196 0.01475 -0.00066
Mn6 -0.02964 0.06401 -0.01813
Sn1 0.00117 -0.00071 0.00429
Sn2 -0.00589 0.00007 0.00594
Sn3 -0.06490 0.07290 0.00042
Sn4 0.01427 0.06035 -0.03553

O2 moved by 0.00471 -0.01424 -0.00002
O1 -0.01257 -0.00706 -0.00268
O2 -0.10716 0.24698 -0.07578
O3 0.00167 0.00309 0.00244
O4 -0.00650 -0.01306 0.00409
O5 0.01277 0.01254 0.00203
O6 0.00035 -0.00368 0.00462
O7 -0.00011 0.00684 0.00209
O8 0.01304 0.00741 0.00209
O9 0.00621 -0.01595 -0.01247
O10 -0.00094 0.00359 0.01427
O11 0.00110 -0.00125 -0.00537
O12 0.00626 -0.00954 -0.00015
O13 -0.00461 -0.00092 -0.00004
O14 -0.00208 -0.01125 -0.01067
O15 0.00794 -0.03204 0.02534
O16 0.00099 -0.00442 0.00471
O17 0.00286 0.00261 -0.00368
O18 0.00086 -0.00239 0.00128
S1 -0.00757 0.00365 0.00395
S2 -0.00191 0.00689 0.00230
Mn1 0.00612 0.01340 0.00047
Mn2 -0.00251 -0.00710 -0.00683
Mn3 0.00221 -0.00030 0.00288
Mn4 -0.00222 0.01085 0.00380
Mn5 0.00161 -0.01580 -0.00057
Mn6 0.02651 -0.05733 0.01646
Sn1 -0.00104 -0.00178 -0.00376
Sn2 0.00403 0.00084 -0.00608
Sn3 0.06960 -0.07687 -0.00098
Sn4 -0.01497 -0.05789 0.03621

O2 moved by 0.00000 -0.00200 0.01487
O1 -0.00197 -0.00073 -0.01734
O2 0.03517 0.12800 -0.18074
O3 0.00139 0.00212 0.00847
O4 -0.00268 -0.00795 0.00009
O5 -0.00286 -0.00112 0.00275
O6 0.00039 -0.00113 0.00501
O7 -0.00020 0.00292 0.02994
O8 0.00213 -0.00360 -0.00003
O9 -0.00647 0.01357 -0.00262
O10 -0.00044 -0.01433 0.03560
O11 -0.00016 0.00165 0.00305
O12 0.00054 -0.00262 -0.00131
O13 -0.00479 -0.00086 0.00347
O14 -0.00571 0.00600 0.00106
O15 0.00894 -0.02661 0.00304
O16 0.00219 -0.00906 0.00865
O17 0.00108 0.00134 0.00057
O18 0.00030 -0.00242 0.00724
S1 0.00237 -0.00180 -0.00077
S2 -0.00178 0.00591 -0.00605
Mn1 0.00363 0.00212 0.00735
Mn2 -0.00319 -0.00067 -0.00895
Mn3 -0.00332 -0.00350 -0.00733
Mn4 0.00411 0.00234 -0.00062
Mn5 -0.00328 -0.00802 0.00119
Mn6 0.01338 -0.02870 0.01990
Sn1 0.00060 -0.00154 -0.02188
Sn2 0.00388 0.00936 -0.01117
Sn3 -0.00306 -0.00982 0.03605
Sn4 -0.04020 -0.05080 0.08536

O2 moved by 0.00000 0.00200 -0.01487
O1 0.00068 0.00027 0.01518
O2 -0.02980 -0.12421 0.17692
O3 0.00146 0.00031 -0.00761
O4 0.00278 0.00613 -0.00003
O5 0.00363 0.00110 -0.00264
O6 -0.00181 0.00175 -0.00286
O7 0.00181 -0.00292 -0.02933
O8 0.00059 0.00117 -0.00091
O9 0.00658 -0.01172 0.00269
O10 0.00014 0.01493 -0.03688
O11 0.00237 -0.00210 -0.01211
O12 0.00168 0.00307 0.01035
O13 -0.00345 0.00016 -0.00427
O14 -0.00251 -0.00527 -0.00031
O15 -0.00704 0.02827 -0.00395
O16 0.00143 0.00567 -0.00585
O17 0.00254 0.00213 -0.00341
O18 0.00138 0.00034 -0.00640
S1 -0.00600 -0.00417 -0.00591
S2 -0.00186 0.00002 0.01277
Mn1 0.00073 -0.00503 -0.01033
Mn2 0.00274 -0.00425 0.00937
Mn3 0.00283 0.00844 0.00697
Mn4 0.00029 0.00049 0.00360
Mn5 0.00262 0.00657 -0.00317
Mn6 -0.01429 0.03081 -0.01875
Sn1 -0.00027 -0.00121 0.02226
Sn2 -0.00584 -0.00861 0.01086
Sn3 0.00053 0.00941 -0.03571
Sn4 0.03603 0.04851 -0.08056

O3 moved by 0.01500 0.00000 0.00000
O1 -0.00094 0.00032 -0.00095
O2 -0.00067 -0.00057 0.00015
O3 -0.24804 -0.06067 0.01308
O4 -0.00020 -0.00117 -0.00154
O5 -0.00145 0.00047 -0.00178
O6 -0.00072 0.01380 0.01903
O7 0.03336 -0.00284 -0.00294
O8 -0.00129 -0.00144 0.00037
O9 0.00035 0.00263 -0.00006
O10 0.03024 0.00227 -0.00046
O11 0.00057 -0.00193 -0.00462
O12 0.00082 0.00039 0.00368
O13 -0.00034 0.00194 -0.00064
O14 -0.00128 -0.00155 0.00053
O15 0.00169 0.00079 0.00076
O16 0.00130 -0.00562 0.00027
O17 0.00556 0.01349 -0.01189
O18 0.02448 -0.02042 -0.00466
S1 -0.00724 -0.00354 0.00096
S2 -0.00429 0.00541 0.00192
Mn1 0.00336 -0.00295 -0.00233
Mn2 0.00780 0.00621 0.00029
Mn3 0.00418 0.00256 -0.00522
Mn4 -0.00189 0.00053 0.00501
Mn5 -0.00049 0.00022 -0.00092
Mn6 -0.00145 0.00288 -0.00058
Sn1 0.12858 0.05554 0.01093
Sn2 0.02833 -0.00896 -0.02173
Sn3 -0.00223 -0.00097 0.00000
Sn4 0.00186 0.00324 0.00333

O3 moved by -0.01500 0.00000 0.00000
O1 -0.00048 -0.00088 -0.00113
O2 0.00038 0.00029 0.00033
O3 0.23946 0.05592 -0.01413
O4 0.00031 -0.00067 0.00156
O5 0.00221 -0.00039 0.00161
O6 -0.00104 -0.01314 -0.01676
O7 -0.03164 0.00271 0.00231
O8 0.00409 -0.00095 -0.00112
O9 -0.00025 -0.00081 0.00003
O10 -0.03045 -0.00206 0.00051
O11 0.00161 0.00147 -0.00448
O12 0.00140 0.00008 0.00539
O13 -0.00792 -0.00266 -0.00017
O14 -0.00695 0.00224 0.00027
O15 -0.00002 0.00134 -0.00160
O16 0.00224 0.00217 0.00256
O17 -0.00206 -0.00988 0.00895
O18 -0.02300 0.01861 0.00555
S1 0.00357 -0.00243 -0.00769
S2 0.00067 0.00054 0.00481
Mn1 0.00099 0.00008 -0.00066
Mn2 -0.00838 -0.01159 -0.00026
Mn3 -0.00480 0.00257 0.00462
Mn4 0.00628 0.00236 -0.00201
Mn5 0.00021 -0.00117 -0.00018
Mn6 0.00112 -0.00183 0.00157
Sn1 -0.11587 -0.05181 -0.00946
Sn2 -0.03044 0.01034 0.02295
Sn3 0.00030 0.00013 0.00023
Sn4 -0.00158 -0.00054 -0.00362

O3 moved by -0.00471 0.01424 0.00002
O1 -0.00071 0.00096 0.00005
O2 0.00034 -0.00179 0.00090
O3 0.02409 -0.12350 -0.06961
O4 0.00036 -0.00076 0.00240
O5 0.00062 -0.00450 -0.00632
O6 0.01126 0.00957 0.02186
O7 -0.00733 -0.01017 0.00140
O8 0.00250 -0.00691 0.00455
O9 -0.00050 0.00474 0.00051
O10 -0.00798 -0.00968 -0.00361
O11 0.00111 0.00767 -0.00853
O12 -0.00001 0.00119 0.00279
O13 -0.00202 0.00365 -0.00104
O14 -0.00312 0.00102 -0.00073
O15 0.00144 0.00240 0.00360
O16 -0.00731 0.01092 0.00773
O17 0.01134 0.01483 -0.01393
O18 -0.02721 0.01463 0.00570
S1 -0.00461 -0.00867 0.00288
S2 0.00119 -0.00685 0.00674
Mn1 0.00259 -0.00629 -0.00362
Mn2 0.00051 0.00990 0.00133
Mn3 -0.00073 0.01490 0.00315
Mn4 0.00019 -0.00896 -0.00013
Mn5 0.00276 -0.00204 0.00451
Mn6 -0.00108 0.00670 -0.00114
Sn1 0.02120 0.03852 0.00851
Sn2 -0.01938 0.04632 0.04020
Sn3 -0.00191 -0.00176 -0.00204
Sn4 0.00239 0.00400 -0.00810

O3 moved by 0.00471 -0.01424 -0.00002
O1 -0.00070 -0.00151 -0.00213
O2 -0.00063 0.00152 -0.00042
O3 -0.01834 0.12586 0.06962
O4 -0.00022 -0.00112 -0.00240
O5 0.00013 0.00459 0.00625
O6 -0.01245 -0.00899 -0.01950
O7 0.00895 0.01020 -0.00140
O8 0.00035 0.00453 -0.00535
O9 0.00058 -0.00290 -0.00053
O10 0.00773 0.00999 0.00312
O11 0.00114 -0.00826 -0.00054
O12 0.00222 -0.00073 0.00628
O13 -0.00619 -0.00433 0.00024
O14 -0.00509 -0.00035 0.00151
O15 0.00022 -0.00021 -0.00442
O16 0.01103 -0.01453 -0.00509
O17 -0.00759 -0.01126 0.01098
O18 0.02813 -0.01637 -0.00476
S1 0.00100 0.00271 -0.00960
S2 -0.00491 0.01283 0.00001
Mn1 0.00176 0.00341 0.00063
Mn2 -0.00150 -0.01544 -0.00158
Mn3 -0.00007 -0.00934 -0.00415
Mn4 0.00421 0.01184 0.00310
Mn5 -0.00313 0.00099 -0.00564
Mn6 0.00073 -0.00558 0.00217
Sn1 -0.02181 -0.04176 -0.00818
Sn2 0.01665 -0.04518 -0.03819
Sn3 0.00003 0.00090 0.00225
Sn4 -0.00224 -0.00146 0.00769

O3 moved by 0.00000 -0.00200 0.01487
O1 -0.00067 0.00043 0.00588
O2 -0.00085 -0.00222 0.00789
O3 0.02506 -0.04824 -0.17566
O4 -0.00039 0.00272 0.00323
O5 -0.00053 -0.01303 0.02790
O6 0.01477 0.02327 0.01257
O7 0.00142 0.00174 0.00344
O8 0.00065 0.00491 0.03181
O9 -0.00080 0.00163 0.00281
O10 -0.00356 -0.00016 0.00042
O11 0.00434 -0.00308 -0.01161
O12 0.00365 0.00168 0.01242
O13 -0.00325 0.00041 -0.00358
O14 -0.00383 -0.00030 0.00293
O15 0.00264 0.00212 0.00482
O16 -0.00411 0.00870 -0.00036
O17 -0.00931 -0.01463 0.00685
O18 0.00025 0.00042 -0.01512
S1 -0.00147 -0.00255 -0.01290
S2 -0.00208 0.00009 0.01406
Mn1 0.00158 -0.00328 -0.00738
Mn2 0.00356 0.00354 0.01319
Mn3 -0.00565 0.00641 0.00516
Mn4 -0.00156 -0.00376 0.00291
Mn5 -0.00234 0.00677 -0.00262
Mn6 -0.00255 0.00001 -0.00962
Sn1 0.00307 0.00251 0.03745
Sn2 -0.02301 0.02224 0.07763
Sn3 0.00065 0.00567 -0.01907
Sn4 0.00429 -0.00396 -0.01543

O3 moved by 0.00000 0.00200 -0.01487
O1 -0.00067 -0.00109 -0.00798
O2 0.00053 0.00195 -0.00739
O3 -0.01753 0.04767 0.17208
O4 0.00052 -0.00460 -0.00327
O5 0.00129 0.01282 -0.02731
O6 -0.01583 -0.02225 -0.01049
O7 0.00011 -0.00174 -0.00331
O8 0.00219 -0.00746 -0.03329
O9 0.00088 0.00018 -0.00285
O10 0.00308 0.00044 -0.00102
O11 -0.00213 0.00262 0.00248
O12 -0.00142 -0.00121 -0.00330
O13 -0.00498 -0.00108 0.00276
O14 -0.00440 0.00098 -0.00212
O15 -0.00101 0.00004 -0.00559
O16 0.00772 -0.01214 0.00326
O17 0.01302 0.01819 -0.00959
O18 0.00153 -0.00267 0.01584
S1 -0.00212 -0.00335 0.00612
S2 -0.00156 0.00581 -0.00733
Mn1 0.00276 0.00043 0.00438
Mn2 -0.00428 -0.00903 -0.01297
Mn3 0.00481 -0.00075 -0.00632
Mn4 0.00590 0.00666 0.00017
Mn5 0.00197 -0.00776 0.00163
Mn6 0.00216 0.00103 0.01064
Sn1 -0.00401 -0.00559 -0.03706
Sn2 0.01804 -0.01831 -0.07232
Sn3 -0.00240 -0.00634 0.01925
Sn4 -0.00422 0.00662 0.01488

O4 moved by 0.01500 0.00000 0.00000
O1 -0.00489 0.00116 -0.00124
O2 -0.00216 0.00614 -0.00167
O3 0.00115 0.00142 -0.00001
O4 -0.13919 0.00697 0.01321
O5 0.00568 -0.00652 0.00085
O6 0.04205 0.00077 -0.00355
O7 0.00084 0.00020 0.00034
O8 0.00173 -0.00075 0.00049
O9 0.00803 0.00200 -0.00226
O10 -0.00037 0.00669 0.00722
O11 -0.00057 -0.00144 -0.00292
O12 0.01353 -0.00373 0.00755
O13 -0.00437 -0.00019 0.00015
O14 -0.00201 -0.00034 -0.00395
O15 0.00156 0.00363 0.00050
O16 0.00201 -0.00220 0.00247
O17 0.00185 0.00221 -0.00155
O18 -0.00452 0.00067 0.00518
S1 -0.00560 -0.00340 -0.00280
S2 -0.00146 0.00261 0.00165
Mn1 0.02904 0.01554 0.00902
Mn2 -0.00003 -0.00226 -0.00041
Mn3 0.00065 0.00223 -0.00056
Mn4 0.01284 -0.00542 0.00604
Mn5 -0.00190 -0.00229 0.00055
Mn6 0.00965 0.00596 -0.00355
Sn1 -0.00278 0.00159 0.00019
Sn2 0.03728 -0.03060 -0.02877
Sn3 0.00283 0.00062 -0.00192
Sn4 -0.00092 -0.00124 -0.00027

O4 moved by -0.01500 0.00000 0.00000
O1 0.00353 -0.00179 -0.00087
O2 0.00188 -0.00642 0.00215
O3 0.00167 0.00098 0.00086
O4 0.13968 -0.00842 -0.01270
O5 -0.00496 0.00645 -0.00086
O6 -0.04330 -0.00029 0.00509
O7 0.00075 -0.00018 -0.00031
O8 0.00113 -0.00169 -0.00134
O9 -0.00795 -0.00006 0.00221
O10 0.00025 -0.00640 -0.00771
O11 0.00277 0.00097 -0.00617
O12 -0.01129 0.00421 0.00179
O13 -0.00388 -0.00049 -0.00095
O14 -0.00611 0.00098 0.00474
O15 0.00007 -0.00145 -0.00133
O16 0.00161 -0.00123 0.00037
O17 0.00179 0.00118 -0.00122
O18 0.00632 -0.00279 -0.00404
S1 0.00186 -0.00251 -0.00405
S2 -0.00218 0.00333 0.00507
Mn1 -0.02319 -0.01664 -0.01080
Mn2 -0.00038 -0.00272 0.00079
Mn3 -0.00104 0.00276 0.00013
Mn4 -0.00918 0.00913 -0.00372
Mn5 0.00158 0.00124 -0.00156
Mn6 -0.01183 -0.00633 0.00506
Sn1 0.00284 -0.00415 0.00032
Sn2 -0.03890 0.02999 0.02712
Sn3 -0.00471 -0.00146 0.00210
Sn4 0.00111 0.00386 -0.00019

O4 moved by -0.00471 0.01424 0.00002
O1 -0.00217 0.02287 0.00656
O2 0.00163 0.01048 -0.00418
O3 0.00126 0.00128 0.00411
O4 0.05022 -0.15283 -0.06597
O5 -0.00691 0.01926 -0.00287
O6 -0.01678 -0.01320 0.00436
O7 0.00027 0.00117 0.00250
O8 -0.00031 0.00302 0.00060
O9 -0.00350 0.01275 0.00063
O10 0.00998 0.01131 0.01119
O11 0.00530 0.00349 -0.01096
O12 0.00143 -0.00350 0.00516
O13 -0.00278 0.00134 -0.00070
O14 -0.00311 -0.00229 0.00006
O15 0.00154 0.00465 0.00204
O16 0.00167 -0.00075 0.00073
O17 0.00188 -0.00005 0.00045
O18 0.00478 -0.01211 0.00146
S1 -0.00218 -0.00157 -0.00632
S2 -0.00576 0.00446 0.00819
Mn1 0.00836 0.01614 0.00274
Mn2 0.00000 -0.00540 -0.00174
Mn3 0.00022 0.00286 -0.00102
Mn4 -0.00515 0.02315 -0.00139
Mn5 0.00055 -0.01421 0.00204
Mn6 0.00403 0.01499 0.00198
Sn1 -0.00227 0.00386 -0.00881
Sn2 -0.03923 0.07681 0.04998
Sn3 0.00045 -0.02016 0.00303
Sn4 -0.00348 -0.00774 -0.00385

O4 moved by 0.00471 -0.01424 -0.00002
O1 0.00086 -0.02323 -0.00847
O2 -0.00197 -0.01075 0.00472
O3 0.00157 0.00121 -0.00321
O4 -0.05207 0.15395 0.07275
O5 0.00793 -0.01958 0.00291
O6 0.01554 0.01395 -0.00215
O7 0.00132 -0.00112 -0.00249
O8 0.00314 -0.00541 -0.00139
O9 0.00348 -0.01090 -0.00065
O10 -0.01054 -0.01119 -0.01192
O11 -0.00305 -0.00395 0.00177
O12 0.00075 0.00396 0.00385
O13 -0.00545 -0.00203 -0.00012
O14 -0.00509 0.00296 0.00063
O15 0.00010 -0.00252 -0.00285
O16 0.00195 -0.00267 0.00209
O17 0.00177 0.00349 -0.00329
O18 -0.00312 0.01007 -0.00039
S1 -0.00149 -0.00431 -0.00034
S2 0.00207 0.00152 -0.00138
Mn1 -0.00355 -0.01881 -0.00550
Mn2 -0.00041 0.00041 0.00214
Mn3 -0.00062 0.00208 0.00060
Mn4 0.00805 -0.01881 0.00297
Mn5 -0.00093 0.01320 -0.00306
Mn6 -0.00467 -0.01409 -0.00097
Sn1 0.00245 -0.00665 0.00926
Sn2 0.04054 -0.08049 -0.05589
Sn3 -0.00223 0.01941 -0.00293
Sn4 0.00362 0.01034 0.00331

O4 moved by 0.00000 -0.00200 0.01487
O1 -0.00383 0.00703 -0.00289
O2 0.00006 -0.00607 0.00043
O3 -0.00007 0.00319 0.00348
O4 0.01146 -0.04661 -0.16533
O5 0.00090 -0.00061 -0.00643
O6 -0.00269 0.00541 -0.00224
O7 0.00142 0.00311 0.00599
O8 0.00170 -0.00131 0.00227
O9 0.00240 -0.00086 -0.00485
O10 0.00374 0.00932 -0.00332
O11 -0.00174 -0.00276 0.00012
O12 0.00552 0.00035 0.01632
O13 -0.00511 -0.00043 0.00078
O14 -0.00817 -0.00090 0.01690
O15 0.00125 0.00325 0.00187
O16 0.00296 -0.00365 0.00524
O17 -0.00127 -0.00570 0.00853
O18 0.00786 0.00679 0.04193
S1 0.00478 -0.00238 -0.01925
S2 -0.00050 0.00452 -0.00299
Mn1 0.00966 0.00184 0.01367
Mn2 -0.00036 -0.00383 -0.00335
Mn3 0.00209 0.00399 -0.01126
Mn4 0.00938 -0.00503 0.02343
Mn5 -0.00091 -0.00127 0.00487
Mn6 -0.00061 0.00052 0.01640
Sn1 -0.00887 -0.00813 -0.00923
Sn2 -0.03047 0.03900 0.07309
Sn3 -0.00085 0.00049 0.00292
Sn4 0.00026 0.00078 -0.00712

O4 moved by 0.00000 0.00200 -0.01487
O1 0.00245 -0.00762 0.00075
O2 -0.00037 0.00580 0.00002
O3 0.00294 -0.00077 -0.00256
O4 -0.01220 0.04686 0.16884
O5 -0.00016 0.00067 0.00641
O6 0.00134 -0.00484 0.00449
O7 0.00016 -0.00317 -0.00602
O8 0.00116 -0.00113 -0.00316
O9 -0.00232 0.00266 0.00481
O10 -0.00405 -0.00909 0.00292
O11 0.00395 0.00233 -0.00921
O12 -0.00331 0.00010 -0.00726
O13 -0.00312 -0.00023 -0.00157
O14 -0.00019 0.00157 -0.01583
O15 0.00040 -0.00108 -0.00272
O16 0.00065 0.00024 -0.00242
O17 0.00483 0.00912 -0.01134
O18 -0.00641 -0.00909 -0.04229
S1 -0.00828 -0.00360 0.01255
S2 -0.00316 0.00138 0.00971
Mn1 -0.00504 -0.00443 -0.01675
Mn2 -0.00005 -0.00116 0.00375
Mn3 -0.00257 0.00107 0.01090
Mn4 -0.00599 0.00891 -0.02106
Mn5 0.00058 0.00023 -0.00593
Mn6 0.00008 0.00047 -0.01546
Sn1 0.00917 0.00561 0.00955
Sn2 0.03055 -0.04133 -0.07520
Sn3 -0.00102 -0.00130 -0.00265
Sn4 -0.00006 0.00184 0.00673

O5 moved by -0.00471 0.01424 0.00002
O1 -0.01365 0.02481 -0.01763
O2 -0.00640 -0.01063 -0.00125
O3 0.00243 -0.00316 -0.01225
O4 -0.00791 0.01853 0.00185
O5 0.04105 -0.17863 0.11162
O6 0.01170 0.01948 -0.01096
O7 0.00094 -0.00322 -0.00542
O8 0.00158 -0.00564 -0.01371
O9 0.00448 0.01638 0.00160
O10 -0.01477 -0.01186 -0.00390
O11 0.00023 0.00522 0.00246
O12 0.00225 0.00417 0.00971
O13 -0.00539 -0.00091 0.00018
O14 -0.00333 0.00013 0.00097
O15 0.00050 0.00211 -0.00477
O16 0.00218 -0.00124 -0.00062
O17 0.00147 0.00274 -0.00367
O18 0.00065 0.00028 -0.00456
S1 -0.00381 -0.00448 -0.00472
S2 0.00092 0.00195 0.00126
Mn1 0.00138 -0.01773 -0.00412
Mn2 -0.00001 0.00036 0.00418
Mn3 -0.00055 0.00485 0.00373
Mn4 0.00313 -0.01453 0.00024
Mn5 0.01127 0.00602 -0.00790
Mn6 -0.00489 0.00991 -0.00656
Sn1 -0.00461 0.00256 0.01291
Sn2 -0.03856 0.07379 -0.03917
Sn3 0.01131 0.05187 -0.02286
Sn4 0.00638 0.00694 0.01337

O5 moved by 0.00471 -0.01424 -0.00002
O1 0.01258 -0.02598 0.01601
O2 0.00626 0.01051 0.00166
O3 0.00047 0.00543 0.01302
O4 0.00774 -0.02003 -0.00175
O5 -0.03593 0.17569 -0.10833
O6 -0.01274 -0.01853 0.01281
O7 0.00064 0.00321 0.00539
O8 0.00124 0.00338 0.01277
O9 -0.00449 -0.01458 -0.00165
O10 0.01429 0.01194 0.00348
O11 0.00201 -0.00572 -0.01166
O12 0.00000 -0.00373 -0.00059
O13 -0.00283 0.00025 -0.00099
O14 -0.00491 0.00054 -0.00017
O15 0.00121 0.00013 0.00393
O16 0.00142 -0.00214 0.00344
O17 0.00214 0.00067 0.00085
O18 0.00105 -0.00253 0.00538
S1 0.00018 -0.00145 -0.00202
S2 -0.00460 0.00396 0.00552
Mn1 0.00288 0.01482 0.00108
Mn2 -0.00041 -0.00538 -0.00377
Mn3 0.00011 0.00021 -0.00408
Mn4 0.00124 0.01738 0.00283
Mn5 -0.01108 -0.00763 0.00670
Mn6 0.00466 -0.00855 0.00751
Sn1 0.00480 -0.00504 -0.01243
Sn2 0.03318 -0.06763 0.03382
Sn3 -0.01493 -0.05463 0.02506
Sn4 -0.00622 -0.00453 -0.01384

O5 moved by 0.00000 -0.00200 0.01487
O1 0.00822 -0.01759 0.00020
O2 -0.00524 -0.00214 0.00276
O3 -0.00029 -0.00525 0.02858
O4 0.00176 -0.00610 -0.00699
O5 0.00275 0.13986 -0.17458
O6 -0.00945 -0.01674 0.00239
O7 0.00080 0.00241 0.00882
O8 0.00318 -0.00783 0.02834
O9 -0.00167 -0.00423 -0.00707
O10 0.00486 -0.00192 0.00237
O11 -0.00082 0.00229 -0.00098
O12 0.00303 0.00275 0.00805
O13 -0.00397 0.00011 0.00085
O14 -0.00428 0.00080 0.00163
O15 -0.00004 -0.00149 0.00344
O16 0.00303 -0.00567 0.00709
O17 0.00062 -0.00219 0.00424
O18 0.00169 -0.00367 0.00432
S1 -0.00159 -0.00088 -0.00873
S2 -0.00204 0.00508 -0.00204
Mn1 0.00136 0.00449 0.00226
Mn2 -0.00075 -0.00399 -0.01017
Mn3 0.00038 0.00092 -0.01057
Mn4 0.00300 0.00734 0.00523
Mn5 0.00049 -0.00808 0.01557
Mn6 -0.00075 -0.00699 0.01658
Sn1 0.00779 0.00491 -0.01547
Sn2 0.02465 -0.03951 0.05364
Sn3 -0.02902 -0.04424 0.05610
Sn4 -0.00771 0.00761 -0.01587

O7 moved by -0.00471 0.01424 0.00002
O1 0.00018 -0.00022 0.00167
O2 0.00075 -0.00697 0.00254
O3 -0.01145 -0.01056 0.00029
O4 0.00022 0.00044 0.00301
O5 0.00051 -0.00322 0.00189
O6 -0.00167 0.00050 0.00375
O7 0.05462 -0.16697 -0.12338
O8 -0.00609 -0.01155 0.00007
O9 -0.00016 0.00196 0.00333
O10 -0.00004 -0.00646 0.00137
O11 0.00443 0.00219 -0.00951
O12 -0.00229 0.00280 -0.00127
O13 0.00208 0.01546 -0.00657
O14 -0.00626 0.01310 -0.00540
O15 -0.00593 0.01804 0.02530
O16 0.00772 0.01201 -0.00203
O17 -0.00805 0.02498 -0.00744
O18 0.01007 0.01192 0.02046
S1 0.00060 -0.01764 0.00795
S2 -0.00827 -0.00978 0.01013
Mn1 -0.00028 -0.00918 -0.00444
Mn2 -0.00936 0.01887 0.00151
Mn3 0.00484 0.01815 0.00237
Mn4 0.00435 -0.00600 -0.00127
Mn5 -0.00037 0.00274 0.00012
Mn6 -0.00010 0.00339 0.00115
Sn1 -0.04141 0.05065 0.06159
Sn2 -0.00394 0.00743 -0.00834
Sn3 0.00284 0.00834 -0.00796
Sn4 0.01240 0.03562 0.02910

O7 moved by 0.00471 -0.01424 -0.00002
O1 -0.00156 -0.00030 -0.00371
O2 -0.00106 0.00673 -0.00192
O3 0.01422 0.01291 0.00051
O4 -0.00012 -0.00230 -0.00299
O5 0.00022 0.00323 -0.00189
O6 0.00029 0.00003 -0.00170
O7 -0.05326 0.16702 0.11952
O8 0.00903 0.00920 -0.00090
O9 0.00024 -0.00010 -0.00337
O10 -0.00023 0.00671 -0.00189
O11 -0.00225 -0.00264 0.00045
O12 0.00449 -0.00236 0.01029
O13 -0.01039 -0.01645 0.00591
O14 -0.00190 -0.01225 0.00607
O15 0.00771 -0.01622 -0.02666
O16 -0.00428 -0.01546 0.00484
O17 0.01127 -0.02097 0.00453
O18 -0.00817 -0.01390 -0.01935
S1 -0.00429 0.01163 -0.01455
S2 0.00473 0.01570 -0.00336
Mn1 0.00466 0.00629 0.00147
Mn2 0.01102 -0.02560 -0.00090
Mn3 -0.00484 -0.01293 -0.00272
Mn4 0.00002 0.00888 0.00427
Mn5 0.00002 -0.00381 -0.00120
Mn6 -0.00029 -0.00224 -0.00012
Sn1 0.03975 -0.05225 -0.05714
Sn2 0.00209 -0.00656 0.00815
Sn3 -0.00469 -0.00927 0.00812
Sn4 -0.01248 -0.03266 -0.02977

O7 moved by 0.00000 -0.00200 0.01487
O1 0.00084 0.00275 0.00571
O2 -0.00224 -0.00220 0.02889
O3 -0.00085 0.00335 0.00380
O4 0.00035 0.00163 0.00594
O5 0.00038 -0.00520 0.00780
O6 -0.00222 0.00331 0.00774
O7 0.00468 -0.10307 -0.27318
O8 0.00361 0.00095 0.00307
O9 -0.00025 0.00344 0.00591
O10 0.00202 -0.00195 0.02903
O11 0.00127 0.00058 -0.00524
O12 0.00097 0.00106 0.00391
O13 -0.00695 -0.00970 -0.00033
O14 -0.00126 -0.00896 0.00052
O15 -0.00616 0.01912 0.01055
O16 -0.00062 0.00350 -0.00916
O17 0.00424 0.00686 -0.01198
O18 0.00798 0.01728 0.01136
S1 -0.00834 -0.00409 0.00336
S2 0.00470 0.00182 0.01019
Mn1 -0.00012 -0.00691 -0.00686
Mn2 0.00361 -0.00351 0.01863
Mn3 -0.00408 0.00136 0.01836
Mn4 0.00447 -0.00404 -0.00382
Mn5 0.00029 0.00422 -0.01065
Mn6 -0.00059 0.00518 -0.00966
Sn1 -0.04824 0.03855 0.09784
Sn2 -0.00833 -0.00087 -0.01711
Sn3 0.00639 -0.00157 -0.01694
Sn4 0.04442 0.03714 0.09232

O11 moved by 0.01500 0.00000 0.00000
O1 -0.00178 -0.00171 -0.00558
O2 0.00030 0.00002 -0.00102
O3 0.00094 0.00104 0.00366
O4 -0.00161 0.00292 -0.00234
O5 0.00001 -0.00105 -0.00208
O6 0.00096 0.00312 0.00162
O7 0.00086 0.00356 0.00063
O8 0.00114 0.00006 -0.00282
O9 0.01238 -0.00352 -0.00502
O10 0.00179 0.00493 0.00097
O11 -0.23180 -0.02334 0.16149
O12 0.00007 -0.00032 0.00208
O13 0.07259 0.01240 -0.04622
O14 -0.00533 -0.00124 -0.00124
O15 0.00034 0.00192 -0.00559
O16 -0.01150 0.01160 0.00098
O17 0.00230 -0.00020 -0.00020
O18 -0.00257 0.00658 0.00524
S1 0.00041 -0.00133 -0.00234
S2 0.14429 -0.02523 -0.12221
Mn1 0.00277 -0.00153 0.00196
Mn2 -0.00905 -0.00771 -0.00196
Mn3 -0.00020 0.00425 -0.00192
Mn4 0.00800 0.00901 -0.00307
Mn5 0.01945 0.01502 0.01406
Mn6 -0.00010 -0.00071 0.00220
Sn1 0.00041 -0.00558 -0.00421
Sn2 -0.00217 -0.00187 -0.00101
Sn3 -0.00194 0.00065 0.00718
Sn4 -0.00100 -0.00168 0.00677

O11 moved by -0.01500 0.00000 0.00000
O1 0.00041 0.00115 0.00353
O2 -0.00061 -0.00030 0.00149
O3 0.00197 0.00141 -0.00281
O4 0.00173 -0.00479 0.00236
O5 0.00075 0.00106 0.00208
O6 -0.00238 -0.00258 0.00049
O7 0.00070 -0.00353 -0.00063
O8 0.00172 -0.00248 0.00196
O9 -0.01243 0.00539 0.00509
O10 -0.00211 -0.00467 -0.00148
O11 0.22696 0.02401 -0.16070
O12 0.00214 0.00076 0.00700
O13 -0.07803 -0.01264 0.04317
O14 -0.00287 0.00190 0.00205
O15 0.00127 0.00025 0.00475
O16 0.01517 -0.01526 0.00230
O17 0.00129 0.00362 -0.00261
O18 0.00430 -0.00871 -0.00442
S1 -0.00404 -0.00453 -0.00438
S2 -0.14351 0.02998 0.11922
Mn1 0.00160 -0.00135 -0.00497
Mn2 0.00857 0.00254 0.00255
Mn3 -0.00023 0.00071 0.00152
Mn4 -0.00395 -0.00682 0.00666
Mn5 -0.01963 -0.01545 -0.01422
Mn6 -0.00027 0.00182 -0.00119
Sn1 -0.00022 0.00300 0.00468
Sn2 0.00035 0.00265 0.00082
Sn3 0.00010 -0.00148 -0.00704
Sn4 0.00124 0.00439 -0.00729

O11 moved by -0.00471 0.01424 0.00002
O1 -0.00099 -0.00119 0.00309
O2 0.00005 0.00095 0.00260
O3 -0.00003 0.00879 -0.00236
O4 -0.00058 0.00122 -0.00123
O5 -0.00183 0.00507 0.00373
O6 -0.00012 0.00239 0.00029
O7 0.00102 0.00135 0.00090
O8 0.00138 -0.00062 0.00186
O9 -0.00011 -0.00267 0.00104
O10 0.00349 0.00709 -0.00222
O11 0.05096 -0.11473 -0.07480
O12 0.00196 0.00042 0.00711
O13 -0.00770 -0.03004 -0.01570
O14 -0.00188 0.00141 0.00226
O15 0.00153 0.00002 0.00138
O16 0.02333 -0.02466 -0.03543
O17 -0.00011 0.00425 -0.00145
O18 0.00132 0.01300 0.00141
S1 -0.00281 -0.00194 -0.00616
S2 -0.08898 0.12699 0.12387
Mn1 0.00175 0.00165 -0.00289
Mn2 0.00646 -0.00290 0.00598
Mn3 0.00060 -0.00420 -0.00124
Mn4 0.01597 0.02720 -0.00954
Mn5 -0.00094 0.00280 0.00157
Mn6 -0.00077 -0.00242 -0.00122
Sn1 -0.00425 -0.00978 0.00380
Sn2 0.00132 -0.00858 0.00220
Sn3 0.00107 0.00021 -0.00486
Sn4 -0.00114 -0.00101 -0.00400

O11 moved by 0.00471 -0.01424 -0.00002
O1 -0.00039 0.00061 -0.00508
O2 -0.00035 -0.00124 -0.00210
O3 0.00287 -0.00619 0.00315
O4 0.00067 -0.00304 0.00126
O5 0.00255 -0.00502 -0.00368
O6 -0.00127 -0.00177 0.00182
O7 0.00056 -0.00140 -0.00094
O8 0.00148 -0.00182 -0.00270
O9 0.00015 0.00448 -0.00106
O10 -0.00375 -0.00677 0.00174
O11 -0.04838 0.11381 0.06669
O12 0.00028 0.00006 0.00200
O13 -0.00096 0.02925 0.01525
O14 -0.00636 -0.00072 -0.00145
O15 0.00011 0.00214 -0.00215
O16 -0.01991 0.02112 0.03827
O17 0.00372 -0.00079 -0.00137
O18 0.00027 -0.01551 -0.00069
S1 -0.00085 -0.00402 -0.00060
S2 0.08618 -0.11994 -0.11927
Mn1 0.00259 -0.00453 -0.00012
Mn2 -0.00677 -0.00199 -0.00549
Mn3 -0.00103 0.00918 0.00088
Mn4 -0.01232 -0.02461 0.01316
Mn5 0.00070 -0.00390 -0.00242
Mn6 0.00040 0.00350 0.00221
Sn1 0.00444 0.00710 -0.00329
Sn2 -0.00318 0.00932 -0.00245
Sn3 -0.00288 -0.00099 0.00498
Sn4 0.00137 0.00374 0.00343

O11 moved by 0.00000 -0.00200 0.01487
O1 0.00010 0.00082 0.02171
O2 -0.00020 0.00057 0.00765
O3 0.00158 -0.00405 -0.00694
O4 0.00182 -0.00756 0.00413
O5 -0.00233 0.00575 0.00395
O6 -0.00261 -0.00394 -0.00266
O7 -0.00048 -0.00593 -0.00153
O8 0.00225 -0.00341 0.00695
O9 -0.00336 0.00322 0.01209
O10 0.00207 0.00297 -0.00533
O11 0.15583 -0.00239 -0.33411
O12 0.00349 0.00208 0.01208
O13 -0.03703 -0.01981 -0.01206
O14 -0.00264 0.00315 0.00361
O15 -0.00192 -0.00092 0.01172
O16 -0.00536 -0.04071 0.07693
O17 -0.00102 0.00570 -0.00215
O18 0.00351 -0.00647 -0.01065
S1 -0.00368 -0.00714 -0.00942
S2 -0.11443 0.05201 0.24005
Mn1 0.00038 0.00195 -0.01241
Mn2 -0.00382 0.00985 -0.00248
Mn3 -0.00105 -0.00191 0.00092
Mn4 -0.00402 -0.00484 0.01344
Mn5 0.00430 0.00257 0.01345
Mn6 0.00066 -0.00007 -0.00425
Sn1 0.00249 0.00212 0.01331
Sn2 -0.00181 0.00222 0.00869
Sn3 0.00087 -0.00382 -0.01881
Sn4 0.00638 0.01805 -0.02788

O11 moved by 0.00000 0.00200 -0.01487
O1 -0.00149 -0.00135 -0.02370
O2 -0.00011 -0.00082 -0.00719
O3 0.00127 0.00641 0.00780
O4 -0.00172 0.00562 -0.00411
O5 0.00306 -0.00566 -0.00398
O6 0.00126 0.00454 0.00472
O7 0.00211 0.00599 0.00162
O8 0.00051 0.00109 -0.00777
O9 0.00340 -0.00140 -0.01207
O10 -0.00238 -0.00273 0.00479
O11 -0.17010 0.00497 0.34634
O12 -0.00124 -0.00162 -0.00295
O13 0.02876 0.01904 0.01155
O14 -0.00559 -0.00246 -0.00278
O15 0.00367 0.00307 -0.01252
O16 0.00992 0.03821 -0.07740
O17 0.00466 -0.00230 -0.00064
O18 -0.00185 0.00453 0.01146
S1 0.00002 0.00121 0.00263
S2 0.12645 -0.05000 -0.25352
Mn1 0.00393 -0.00475 0.00939
Mn2 0.00343 -0.01470 0.00264
Mn3 0.00065 0.00689 -0.00138
Mn4 0.00746 0.00669 -0.00971
Mn5 -0.00378 -0.00265 -0.01337
Mn6 -0.00102 0.00115 0.00528
Sn1 -0.00231 -0.00474 -0.01289
Sn2 -0.00001 -0.00142 -0.00876
Sn3 -0.00265 0.00294 0.01900
Sn4 -0.00636 -0.01570 0.02749

O13 moved by 0.01500 0.00000 0.00000
O1 -0.00082 -0.00128 -0.00117
O2 -0.00080 0.00015 -0.00040
O3 0.00525 0.00470 0.00177
O4 -0.00019 0.00039 -0.00082
O5 0.00115 -0.00108 0.00001
O6 -0.00033 0.00097 0.00204
O7 -0.00569 0.00437 -0.00224
O8 0.00426 -0.00317 -0.00098
O9 0.00202 -0.00080 0.00378
O10 -0.00263 0.00301 0.00173
O11 0.07511 0.02051 -0.03448
O12 -0.00012 -0.00173 0.00279
O13 -0.50625 -0.19720 -0.07052
O14 0.00173 -0.00257 0.00018
O15 -0.00284 0.00179 -0.00772
O16 0.04997 -0.02321 0.03503
O17 0.00049 0.00172 -0.00287
O18 0.00229 0.00533 -0.00029
S1 -0.00364 0.00158 -0.00221
S2 0.36596 0.17173 0.08991
Mn1 0.00467 -0.00127 -0.00136
Mn2 0.00409 0.01357 -0.00895
Mn3 0.00024 -0.00216 -0.00092
Mn4 -0.00821 -0.00337 0.00439
Mn5 0.01041 0.00379 0.00140
Mn6 -0.00054 0.00025 0.00031
Sn1 -0.00138 -0.00310 -0.00119
Sn2 0.00008 -0.00320 -0.00164
Sn3 -0.00459 -0.00114 0.00050
Sn4 0.01026 0.01145 -0.00609

O13 moved by -0.01500 0.00000 0.00000
O1 -0.00057 0.00072 -0.00094
O2 0.00051 -0.00042 0.00088
O3 -0.00232 -0.00218 -0.00090
O4 0.00030 -0.00227 0.00084
O5 -0.00040 0.00110 -0.00001
O6 -0.00108 -0.00039 0.00006
O7 0.00724 -0.00450 0.00231
O8 -0.00142 0.00078 0.00012
O9 -0.00208 0.00265 -0.00381
O10 0.00229 -0.00283 -0.00229
O11 -0.07551 -0.02224 0.02619
O12 0.00234 0.00217 0.00628
O13 0.53860 0.21641 0.08316
O14 -0.00994 0.00322 0.00063
O15 0.00441 0.00034 0.00693
O16 -0.04742 0.01944 -0.03308
O17 0.00313 0.00169 0.00006
O18 -0.00061 -0.00752 0.00108
S1 -0.00002 -0.00746 -0.00454
S2 -0.40744 -0.18555 -0.09536
Mn1 -0.00033 -0.00161 -0.00163
Mn2 -0.00316 -0.01708 0.00810
Mn3 -0.00065 0.00713 0.00053
Mn4 0.01258 0.00641 -0.00149
Mn5 -0.01087 -0.00477 -0.00218
Mn6 0.00016 0.00085 0.00071
Sn1 0.00151 0.00055 0.00167
Sn2 -0.00188 0.00395 0.00142
Sn3 0.00278 0.00035 -0.00031
Sn4 -0.01019 -0.00889 0.00556

O13 moved by -0.00471 0.01424 0.00002
O1 -0.00095 -0.00077 -0.00209
O2 0.00000 0.00032 0.00004
O3 0.00243 0.00484 0.00135
O4 0.00027 0.00041 0.00041
O5 0.00070 -0.00006 0.00038
O6 -0.00084 0.00290 0.00078
O7 -0.00213 0.01308 -0.00640
O8 0.00233 -0.00052 -0.00085
O9 0.00004 -0.00138 -0.00275
O10 0.00093 0.01090 0.00615
O11 -0.01044 -0.03265 -0.01716
O12 0.00297 0.00141 0.00785
O13 -0.03783 -0.10274 0.00734
O14 -0.00319 0.00427 0.00263
O15 0.00013 -0.00025 -0.00548
O16 -0.02953 -0.03999 -0.01161
O17 0.00122 0.00510 -0.00133
O18 0.00205 0.00498 -0.00243
S1 -0.00619 -0.00436 -0.00451
S2 0.05955 0.14866 0.03622
Mn1 0.00205 0.00034 -0.00173
Mn2 0.00905 0.00568 -0.00804
Mn3 -0.00100 -0.00549 -0.00049
Mn4 0.00273 0.00032 0.00486
Mn5 0.00346 0.00294 -0.00622
Mn6 0.00061 -0.00157 -0.00184
Sn1 0.00268 -0.01306 -0.00040
Sn2 -0.00304 -0.00466 -0.00072
Sn3 -0.00155 0.00000 0.00163
Sn4 0.00346 0.00142 0.00440

O13 moved by 0.00471 -0.01424 -0.00002
O1 -0.00045 0.00018 0.00000
O2 -0.00029 -0.00062 0.00045
O3 0.00044 -0.00241 -0.00050
O4 -0.00017 -0.00222 -0.00039
O5 0.00005 0.00005 -0.00038
O6 -0.00056 -0.00231 0.00133
O7 0.00372 -0.01277 0.00620
O8 0.00052 -0.00194 0.00000
O9 0.00006 0.00320 0.00272
O10 -0.00118 -0.01039 -0.00649
O11 0.01315 0.03221 0.00798
O12 -0.00078 -0.00095 0.00122
O13 0.02674 0.09996 -0.00832
O14 -0.00501 -0.00361 -0.00185
O15 0.00151 0.00239 0.00469
O16 0.03304 0.03645 0.01409
O17 0.00240 -0.00171 -0.00155
O18 -0.00035 -0.00706 0.00324
S1 0.00259 -0.00162 -0.00221
S2 -0.06116 -0.14080 -0.02865
Mn1 0.00231 -0.00324 -0.00127
Mn2 -0.00928 -0.01078 0.00839
Mn3 0.00055 0.01046 0.00009
Mn4 0.00157 0.00246 -0.00179
Mn5 -0.00372 -0.00387 0.00513
Mn6 -0.00097 0.00265 0.00283
Sn1 -0.00245 0.01034 0.00082
Sn2 0.00117 0.00541 0.00051
Sn3 -0.00030 -0.00075 -0.00145
Sn4 -0.00319 0.00134 -0.00487

O13 moved by 0.00000 -0.00200 0.01487
O1 0.00013 -0.00012 0.00404
O2 -0.00011 -0.00057 0.00413
O3 0.00090 -0.00019 -0.00304
O4 0.00057 -0.00129 0.00114
O5 0.00026 0.00067 0.00127
O6 -0.00162 -0.00158 0.00020
O7 0.00225 -0.00820 0.00023
O8 0.00106 -0.00235 0.00205
O9 0.00435 -0.00047 0.01649
O10 0.00082 0.00990 0.00097
O11 -0.04518 -0.02739 -0.01754
O12 0.00253 0.00154 0.00756
O13 -0.05327 0.00532 -0.13062
O14 -0.00425 0.00217 0.00196
O15 -0.00001 -0.00140 0.01389
O16 0.03557 0.00339 0.01188
O17 0.00292 0.00223 -0.00296
O18 0.00274 -0.00002 -0.00368
S1 -0.00600 -0.00583 -0.00288
S2 0.07858 0.04080 0.10287
Mn1 0.00247 -0.00067 -0.00618
Mn2 -0.02732 -0.02303 0.02517
Mn3 0.00068 0.00242 0.00051
Mn4 -0.00063 0.00785 -0.00138
Mn5 0.00630 -0.00671 -0.01383
Mn6 0.00012 0.00015 -0.00239
Sn1 0.00022 -0.00109 0.00808
Sn2 -0.00239 -0.00062 0.00218
Sn3 -0.00106 -0.00174 -0.00980
Sn4 -0.00069 0.00690 -0.01032

O13 moved by 0.00000 0.00200 -0.01487
O1 -0.00152 -0.00046 -0.00610
O2 -0.00020 0.00033 -0.00362
O3 0.00198 0.00262 0.00388
O4 -0.00047 -0.00056 -0.00113
O5 0.00048 -0.00064 -0.00128
O6 0.00022 0.00215 0.00190
O7 -0.00071 0.00832 -0.00024
O8 0.00182 -0.00007 -0.00287
O9 -0.00409 0.00222 -0.01621
O10 -0.00109 -0.00949 -0.00150
O11 0.04673 0.02695 0.00816
O12 -0.00031 -0.00109 0.00157
O13 0.04354 -0.00780 0.12827
O14 -0.00392 -0.00150 -0.00114
O15 0.00169 0.00364 -0.01492
O16 -0.03296 -0.00706 -0.00904
O17 0.00068 0.00122 0.00013
O18 -0.00106 -0.00208 0.00445
S1 0.00235 -0.00009 -0.00388
S2 -0.08063 -0.03398 -0.09406
Mn1 0.00191 -0.00216 0.00315
Mn2 0.02811 0.01903 -0.02502
Mn3 -0.00110 0.00250 -0.00091
Mn4 0.00490 -0.00499 0.00444
Mn5 -0.00654 0.00564 0.01277
Mn6 -0.00049 0.00092 0.00338
Sn1 -0.00002 -0.00152 -0.00760
Sn2 0.00055 0.00139 -0.00236
Sn3 -0.00083 0.00087 0.00998
Sn4 0.00097 -0.00426 0.00976

O15 moved by 0.01500 0.00000 0.00000
O1 0.03793 -0.00697 0.01031
O2 -0.00664 -0.00983 0.00706
O3 0.00229 0.00214 0.00240
O4 0.00080 0.00006 0.00057
O5 0.00126 -0.00007 -0.00089
O6 -0.00061 0.00047 0.00189
O7 -0.00276 -0.00842 -0.00829
O8 0.02531 0.02034 0.00316
O9 -0.00545 -0.00144 -0.00740
O10 -0.00018 0.00020 0.00031
O11 0.00064 0.00035 -0.00725
O12 -0.00234 0.00085 0.00191
O13 -0.00768 -0.00223 -0.00152
O14 -0.00269 -0.00139 -0.00175
O15 -0.19051 0.06003 0.01646
O16 0.01809 0.00274 -0.01157
O17 0.00138 -0.00161 0.00038
O18 0.00043 -0.00182 0.00028
S1 -0.00127 0.00006 0.00183
S2 0.00456 -0.00169 0.01096
Mn1 0.01084 -0.00231 -0.00375
Mn2 0.00751 -0.00042 -0.00065
Mn3 0.00376 0.00006 -0.00320
Mn4 -0.00025 0.00166 0.00156
Mn5 0.00161 -0.00055 -0.00191
Mn6 -0.00187 0.00150 0.00113
Sn1 -0.00421 0.00070 0.00046
Sn2 0.00066 -0.00092 -0.00158
Sn3 0.01658 0.00841 -0.00119
Sn4 0.09280 -0.05985 -0.00970

O15 moved by -0.01500 0.00000 0.00000
O1 -0.03959 0.00645 -0.01310
O2 0.00662 0.00937 -0.00648
O3 0.00058 0.00029 -0.00153
O4 -0.00069 -0.00194 -0.00056
O5 -0.00053 0.00009 0.00088
O6 -0.00079 0.00012 0.00022
O7 0.00456 0.00834 0.00823
O8 -0.02216 -0.02224 -0.00386
O9 0.00539 0.00327 0.00762
O10 -0.00011 0.00010 -0.00079
O11 0.00157 -0.00084 -0.00177
O12 0.00453 -0.00032 0.00715
O13 -0.00043 0.00161 0.00071
O14 -0.00559 0.00210 0.00255
O15 0.19916 -0.06609 -0.01741
O16 -0.01467 -0.00639 0.01493
O17 0.00227 0.00502 -0.00319
O18 0.00120 -0.00038 0.00053
S1 -0.00237 -0.00597 -0.00853
S2 -0.00841 0.00774 -0.00444
Mn1 -0.00676 -0.00072 0.00058
Mn2 -0.00768 -0.00443 0.00149
Mn3 -0.00415 0.00494 0.00280
Mn4 0.00467 0.00123 0.00148
Mn5 -0.00202 -0.00052 0.00088
Mn6 0.00149 -0.00037 -0.00015
Sn1 0.00438 -0.00330 0.00002
Sn2 -0.00250 0.00170 0.00138
Sn3 -0.01738 -0.00803 -0.00004
Sn4 -0.10062 0.06923 0.01039

O15 moved by -0.00471 0.01424 0.00002
O1 -0.01099 -0.01079 -0.00509
O2 -0.01036 0.03197 -0.02473
O3 0.00089 0.00212 0.00097
O4 0.00225 0.00317 0.00249
O5 0.00071 0.00119 -0.00203
O6 -0.00111 0.00244 0.00199
O7 -0.00448 0.01781 0.02232
O8 0.01257 0.00138 0.00118
O9 0.00008 -0.00885 0.00870
O10 0.00022 0.00129 -0.00160
O11 0.00204 -0.00121 -0.00570
O12 -0.00507 0.01651 0.00232
O13 -0.00228 -0.00080 -0.00260
O14 -0.01064 0.00889 0.00311
O15 0.12622 -0.20465 0.00789
O16 0.00109 -0.00804 0.00322
O17 0.00582 0.01502 -0.00800
O18 0.00165 0.00284 0.00223
S1 -0.00039 -0.01214 0.00009
S2 -0.00637 0.00372 0.00500
Mn1 -0.00532 0.00139 -0.00961
Mn2 -0.00054 0.01104 0.00475
Mn3 -0.00297 -0.00530 0.00029
Mn4 0.00335 0.00034 0.00032
Mn5 -0.00002 0.00514 0.00395
Mn6 0.00373 -0.01044 -0.00059
Sn1 0.00679 -0.01010 -0.00436
Sn2 -0.00229 -0.00443 -0.00115
Sn3 0.00235 0.04155 -0.01461
Sn4 -0.10697 0.10902 0.00921

O15 moved by 0.00471 -0.01424 -0.00002
O1 0.00960 0.01011 0.00292
O2 0.00983 -0.03129 0.02439
O3 0.00194 0.00025 -0.00013
O4 -0.00211 -0.00496 -0.00249
O5 0.00002 -0.00124 0.00203
O6 -0.00029 -0.00183 0.00010
O7 0.00602 -0.01750 -0.02182
O8 -0.00960 -0.00402 -0.00207
O9 -0.00003 0.01077 -0.00848
O10 -0.00050 -0.00101 0.00107
O11 0.00018 0.00076 -0.00341
O12 0.00730 -0.01645 0.00675
O13 -0.00591 0.00018 0.00179
O14 0.00247 -0.00826 -0.00236
O15 -0.11588 0.20113 -0.00868
O16 0.00252 0.00462 -0.00038
O17 -0.00229 -0.01174 0.00525
O18 0.00003 -0.00498 -0.00138
S1 -0.00316 0.00615 -0.00677
S2 0.00268 0.00212 0.00174
Mn1 0.00947 -0.00462 0.00638
Mn2 0.00008 -0.01604 -0.00440
Mn3 0.00250 0.01035 -0.00068
Mn4 0.00105 0.00245 0.00269
Mn5 -0.00032 -0.00604 -0.00497
Mn6 -0.00407 0.01148 0.00166
Sn1 -0.00654 0.00749 0.00476
Sn2 0.00040 0.00522 0.00096
Sn3 -0.00365 -0.04193 0.01408
Sn4 0.09823 -0.10115 -0.00859

O15 moved by 0.00000 -0.00200 0.01487
O1 0.00797 -0.00510 -0.00276
O2 0.01163 -0.02708 0.00385
O3 0.00264 0.00561 0.00608
O4 0.00063 0.00132 0.00233
O5 -0.00070 -0.00505 0.00357
O6 -0.00045 0.00340 0.00628
O7 -0.00795 0.02194 0.01142
O8 0.00381 0.00124 -0.01581
O9 -0.00423 0.00475 0.04097
O10 0.00008 -0.00104 0.00661
O11 -0.00415 0.00002 0.00789
O12 -0.00269 0.00062 -0.00574
O13 -0.01155 -0.00798 0.01346
O14 -0.00258 -0.00398 -0.00440
O15 0.00735 0.03993 -0.15429
O16 -0.00347 -0.00796 0.01122
O17 -0.00021 0.00027 -0.00282
O18 0.00086 0.00023 0.00577
S1 0.00288 0.00133 0.00794
S2 0.00491 0.01242 -0.01083
Mn1 0.00049 -0.00909 0.01120
Mn2 0.00113 -0.00540 0.01436
Mn3 -0.00244 0.00110 0.00186
Mn4 0.00862 -0.00338 -0.00688
Mn5 -0.00478 0.00328 -0.01149
Mn6 -0.00170 0.00463 -0.00034
Sn1 0.00253 -0.00564 -0.01242
Sn2 -0.00147 0.00039 -0.01031
Sn3 -0.01084 -0.01316 0.04767
Sn4 0.00365 -0.00758 0.03560

O15 moved by 0.00000 0.00200 -0.01487
O1 -0.00927 0.00450 0.00086
O2 -0.01211 0.02712 -0.00323
O3 0.00023 -0.00317 -0.00523
O4 -0.00050 -0.00315 -0.00228
O5 0.00143 0.00502 -0.00353
O6 -0.00096 -0.00284 -0.00416
O7 0.00944 -0.02171 -0.01147
O8 -0.00111 -0.00374 0.01489
O9 0.00446 -0.00307 -0.04217
O10 -0.00036 0.00134 -0.00708
O11 0.00632 -0.00047 -0.01695
O12 0.00485 -0.00009 0.01480
O13 0.00316 0.00717 -0.01399
O14 -0.00565 0.00463 0.00517
O15 -0.00945 -0.04026 0.15536
O16 0.00693 0.00459 -0.00841
O17 0.00381 0.00317 -0.00004
O18 0.00080 -0.00242 -0.00496
S1 -0.00645 -0.00725 -0.01460
S2 -0.00836 -0.00645 0.01760
Mn1 0.00359 0.00576 -0.01473
Mn2 -0.00055 0.00104 -0.01203
Mn3 0.00199 0.00392 -0.00219
Mn4 -0.00432 0.00632 0.00988
Mn5 0.00450 -0.00435 0.01036
Mn6 0.00132 -0.00352 0.00132
Sn1 -0.00235 0.00303 0.01292
Sn2 -0.00038 0.00040 0.01006
Sn3 0.01148 0.01504 -0.05021
Sn4 -0.00251 0.00947 -0.03597

O16 moved by 0.01500 0.00000 0.00000
O1 -0.00057 -0.00035 0.00527
O2 -0.00001 0.00077 0.00075
O3 0.00099 -0.00857 -0.00685
O4 0.00025 -0.00100 0.00115
O5 0.00030 0.00038 0.00126
O6 -0.00200 -0.00203 0.00036
O7 0.00663 0.00830 -0.00134
O8 0.00525 -0.01235 0.00929
O9 0.00007 0.00084 0.00305
O10 0.00011 0.00119 0.00062
O11 -0.01214 0.01819 -0.00983
O12 0.00161 0.00205 0.00763
O13 0.04516 -0.01772 0.03277
O14 -0.00542 0.00139 -0.00059
O15 0.01722 0.00580 -0.00517
O16 -0.20627 0.06675 -0.05408
O17 0.00311 0.00476 -0.00427
O18 0.00040 -0.00518 0.00188
S1 0.00110 -0.00684 -0.00200
S2 0.09867 -0.06495 0.05121
Mn1 0.00334 -0.00088 -0.00270
Mn2 0.01911 -0.01689 -0.00260
Mn3 -0.00304 0.00648 0.00240
Mn4 0.00152 0.00411 -0.00156
Mn5 0.00179 -0.00235 -0.00566
Mn6 0.00049 0.00055 -0.00075
Sn1 0.00620 -0.00059 0.00106
Sn2 -0.00392 0.00248 0.00125
Sn3 -0.00562 -0.00470 -0.00471
Sn4 0.02562 0.02040 -0.01786

O16 moved by -0.01500 0.00000 0.00000
O1 -0.00079 -0.00024 -0.00738
O2 -0.00031 -0.00104 -0.00026
O3 0.00194 0.01104 0.00772
O4 -0.00015 -0.00083 -0.00116
O5 0.00044 -0.00037 -0.00127
O6 0.00061 0.00262 0.00174
O7 -0.00504 -0.00819 0.00135
O8 -0.00238 0.01013 -0.01022
O9 0.00002 0.00098 -0.00309
O10 -0.00040 -0.00088 -0.00114
O11 0.01453 -0.01854 0.00064
O12 0.00059 -0.00164 0.00141
O13 -0.05224 0.01608 -0.03185
O14 -0.00278 -0.00073 0.00139
O15 -0.01554 -0.00354 0.00407
O16 0.21155 -0.06900 0.05206
O17 0.00046 -0.00139 0.00151
O18 0.00129 0.00307 -0.00107
S1 -0.00477 0.00099 -0.00476
S2 -0.10150 0.06804 -0.04107
Mn1 0.00103 -0.00199 -0.00029
Mn2 -0.02307 0.01359 0.00362
Mn3 0.00262 -0.00154 -0.00283
Mn4 0.00278 -0.00125 0.00460
Mn5 -0.00208 0.00134 0.00464
Mn6 -0.00086 0.00053 0.00177
Sn1 -0.00602 -0.00200 -0.00060
Sn2 0.00208 -0.00173 -0.00142
Sn3 0.00377 0.00387 0.00497
Sn4 -0.02583 -0.01734 0.01691

O16 moved by -0.00471 0.01424 0.00002
O1 -0.00085 -0.00258 -0.01635
O2 0.00060 0.00257 -0.00653
O3 -0.00217 0.01590 0.01433
O4 -0.00047 -0.00007 -0.00209
O5 0.00128 0.00063 -0.00405
O6 0.00166 0.00498 0.00138
O7 0.01307 0.01581 0.00785
O8 -0.01108 0.01932 -0.01716
O9 -0.00046 -0.00066 -0.00825
O10 -0.00050 -0.00102 -0.00100
O11 0.01793 -0.02432 -0.04308
O12 0.00276 0.00160 0.00768
O13 -0.03953 -0.03960 -0.01156
O14 -0.00372 0.00343 0.00165
O15 -0.00010 -0.00536 -0.00553
O16 0.12850 -0.22004 0.15087
O17 -0.00148 0.00783 0.00062
O18 0.00408 0.01254 0.00021
S1 -0.00052 -0.00237 -0.00776
S2 -0.09482 0.22476 -0.08581
Mn1 0.00164 0.00267 0.00136
Mn2 -0.00941 0.01554 -0.00922
Mn3 0.00002 -0.01492 -0.00668
Mn4 -0.00196 -0.00590 0.01063
Mn5 0.00108 0.00631 0.01301
Mn6 -0.00036 -0.00272 0.00194
Sn1 -0.00367 -0.01498 -0.01013
Sn2 0.00344 -0.00597 -0.00246
Sn3 0.00384 0.00290 0.01823
Sn4 -0.00885 0.00377 0.00789

O16 moved by 0.00471 -0.01424 -0.00002
O1 -0.00054 0.00189 0.01429
O2 -0.00094 -0.00290 0.00707
O3 0.00493 -0.01324 -0.01330
O4 0.00057 -0.00174 0.00214
O5 -0.00054 -0.00063 0.00406
O6 -0.00305 -0.00437 0.00077
O7 -0.01119 -0.01569 -0.00782
O8 0.01348 -0.02116 0.01589
O9 0.00054 0.00249 0.00828
O10 0.00022 0.00130 0.00053
O11 -0.01595 0.02456 0.03404
O12 -0.00054 -0.00107 0.00146
O13 0.03143 0.03961 0.01075
O14 -0.00452 -0.00271 -0.00085
O15 0.00154 0.00735 0.00488
O16 -0.13151 0.22505 -0.16096
O17 0.00518 -0.00430 -0.00354
O18 -0.00250 -0.01470 0.00061
S1 -0.00318 -0.00375 0.00105
S2 0.09980 -0.23111 0.10630
Mn1 0.00272 -0.00559 -0.00446
Mn2 0.00716 -0.01991 0.00993
Mn3 -0.00042 0.01992 0.00635
Mn4 0.00634 0.00875 -0.00763
Mn5 -0.00144 -0.00732 -0.01410
Mn6 -0.00002 0.00379 -0.00097
Sn1 0.00383 0.01229 0.01059
Sn2 -0.00527 0.00675 0.00219
Sn3 -0.00563 -0.00352 -0.01807
Sn4 0.00944 0.00003 -0.00948

O16 moved by 0.00000 -0.00200 0.01487
O1 -0.00013 -0.00267 0.02183
O2 -0.00110 -0.00429 0.00794
O3 0.00081 0.00586 -0.00221
O4 0.00115 -0.00144 0.00402
O5 -0.00012 -0.00231 0.00584
O6 -0.00205 -0.00209 0.00320
O7 -0.00521 -0.00752 -0.01218
O8 0.01314 -0.01973 0.00747
O9 0.00026 0.00302 0.01118
O10 0.00067 0.00242 0.00207
O11 -0.00124 -0.03737 0.07463
O12 -0.00032 0.00034 0.00332
O13 0.03273 0.00344 0.00996
O14 -0.00267 -0.00050 -0.00131
O15 -0.01275 -0.00072 0.01000
O16 -0.06510 0.17749 -0.26208
O17 0.00508 0.00197 -0.00618
O18 -0.00136 -0.00913 -0.00191
S1 -0.00442 -0.00511 0.00170
S2 0.05751 -0.11115 0.14049
Mn1 0.00395 -0.00695 -0.00990
Mn2 -0.01549 -0.00895 0.02256
Mn3 -0.00055 0.01141 0.00772
Mn4 0.00862 0.01111 -0.00985
Mn5 -0.00264 -0.00728 -0.01911
Mn6 -0.00008 0.00297 -0.00334
Sn1 -0.00116 0.00123 0.00861
Sn2 -0.00235 0.00306 -0.00415
Sn3 -0.00509 0.00336 -0.02023
Sn4 -0.00014 -0.00042 0.00989

O16 moved by 0.00000 0.00200 -0.01487
O1 -0.00131 0.00217 -0.02439
O2 0.00077 0.00403 -0.00742
O3 0.00204 -0.00354 0.00294
O4 -0.00105 -0.00047 -0.00403
O5 0.00085 0.00239 -0.00590
O6 0.00065 0.00265 -0.00116
O7 0.00677 0.00743 0.01237
O8 -0.01063 0.01781 -0.00834
O9 -0.00020 -0.00119 -0.01125
O10 -0.00095 -0.00210 -0.00263
O11 0.00366 0.03498 -0.08058
O12 0.00259 0.00016 0.00588
O13 -0.04044 -0.00461 -0.01065
O14 -0.00558 0.00118 0.00214
O15 0.01473 0.00285 -0.01084
O16 0.05831 -0.17033 0.25462
O17 -0.00147 0.00148 0.00339
O18 0.00306 0.00700 0.00265
S1 0.00083 -0.00084 -0.00852
S2 -0.05303 0.10628 -0.12386
Mn1 0.00032 0.00418 0.00694
Mn2 0.01539 0.00393 -0.02261
Mn3 0.00015 -0.00647 -0.00819
Mn4 -0.00418 -0.00810 0.01293
Mn5 0.00222 0.00613 0.01814
Mn6 -0.00028 -0.00191 0.00436
Sn1 0.00139 -0.00381 -0.00807
Sn2 0.00049 -0.00227 0.00409
Sn3 0.00334 -0.00427 0.02050
Sn4 0.00152 0.00531 -0.01255

S1 moved by 0.01500 0.00000 0.00000
O1 -0.00095 -0.00093 0.00064
O2 0.00056 0.00616 0.00534
O3 -0.00405 -0.00361 0.00012
O4 -0.00369 -0.00251 0.00640
O5 -0.00085 -0.00252 -0.00011
O6 -0.00102 -0.00170 0.00228
O7 0.00732 0.00468 -0.00600
O8 -0.00106 -0.00361 -0.00048
O9 0.00040 0.00494 -0.00082
O10 0.00107 -0.00037 -0.00036
O11 0.00335 -0.00054 -0.00650
O12 0.14302 0.04383 0.12672
O13 -0.00593 -0.00556 -0.00531
O14 0.40165 -0.20177 -0.11240
O15 0.00143 0.00271 0.00453
O16 0.00476 0.00070 -0.00091
O17 0.10157 0.06912 -0.04587
O18 0.00735 0.00158 -0.00597
S1 -0.69481 0.08624 0.02891
S2 0.00034 0.00556 0.00912
Mn1 0.02334 -0.01283 0.00719
Mn2 0.00043 -0.00033 0.00065
Mn3 0.05739 -0.01292 0.01408
Mn4 -0.00228 -0.00010 0.00171
Mn5 -0.00009 -0.00042 -0.00079
Mn6 -0.02443 0.00673 -0.00799
Sn1 -0.01983 0.02036 -0.01059
Sn2 0.00610 0.00033 -0.00118
Sn3 0.00068 -0.00253 -0.00163
Sn4 -0.00180 -0.00065 -0.00079

S1 moved by -0.01500 0.00000 0.00000
O1 -0.00043 0.00035 -0.00269
O2 -0.00083 -0.00642 -0.00480
O3 0.00676 0.00587 0.00075
O4 0.00378 0.00069 -0.00634
O5 0.00158 0.00249 0.00012
O6 -0.00039 0.00226 -0.00014
O7 -0.00562 -0.00475 0.00590
O8 0.00390 0.00118 -0.00036
O9 -0.00033 -0.00307 0.00078
O10 -0.00135 0.00065 -0.00014
O11 -0.00110 0.00005 -0.00268
O12 -0.14477 -0.04526 -0.12799
O13 -0.00232 0.00487 0.00452
O14 -0.37179 0.18118 0.10013
O15 0.00034 -0.00056 -0.00533
O16 -0.00110 -0.00403 0.00375
O17 -0.09861 -0.06962 0.04682
O18 -0.00562 -0.00368 0.00670
S1 0.65749 -0.06510 -0.01604
S2 -0.00395 0.00043 -0.00231
Mn1 -0.01889 0.00991 -0.01034
Mn2 -0.00086 -0.00447 -0.00018
Mn3 -0.05753 0.01739 -0.01416
Mn4 0.00658 0.00291 0.00132
Mn5 -0.00023 -0.00057 -0.00025
Mn6 0.02390 -0.00552 0.00904
Sn1 0.01975 -0.02271 0.01084
Sn2 -0.00785 0.00046 0.00095
Sn3 -0.00253 0.00176 0.00178
Sn4 0.00200 0.00336 0.00034

S1 moved by -0.00471 0.01424 0.00002
O1 -0.00036 -0.00262 0.00070
O2 0.00163 -0.00811 -0.00092
O3 0.00255 -0.00326 0.00009
O4 0.00079 0.00081 -0.00130
O5 0.00151 -0.00053 0.00187
O6 -0.00105 -0.00070 0.00983
O7 0.00164 -0.01513 -0.00114
O8 -0.00012 -0.00955 -0.00434
O9 0.00027 0.00106 0.00195
O10 -0.00051 -0.00366 0.00205
O11 0.00196 0.00143 -0.00777
O12 -0.01726 0.10109 0.02966
O13 0.00077 0.00142 -0.00160
O14 -0.28300 0.25631 0.09250
O15 0.00356 -0.00765 0.00108
O16 -0.00284 -0.00292 0.00000
O17 0.03123 0.18405 -0.06047
O18 0.00329 -0.00264 0.01129
S1 0.27180 -0.58952 -0.05878
S2 -0.00503 -0.00437 0.01070
Mn1 -0.01097 -0.00275 -0.01297
Mn2 -0.00064 0.01858 0.00623
Mn3 -0.01038 0.02562 -0.00441
Mn4 0.00315 -0.00531 -0.00046
Mn5 0.00031 0.00278 0.00058
Mn6 0.01136 0.00122 0.01353
Sn1 0.00145 0.02442 -0.02198
Sn2 -0.00344 0.00698 -0.00701
Sn3 0.00088 0.00997 -0.00251
Sn4 -0.00260 0.02302 0.00360

S1 moved by 0.00471 -0.01424 -0.00002
O1 -0.00101 0.00209 -0.00270
O2 -0.00190 0.00779 0.00158
O3 0.00020 0.00548 0.00072
O4 -0.00071 -0.00264 0.00125
O5 -0.00079 0.00042 -0.00187
O6 -0.00034 0.00125 -0.00775
O7 -0.00001 0.01517 0.00094
O8 0.00294 0.00708 0.00352
O9 -0.00019 0.00085 -0.00191
O10 0.00021 0.00390 -0.00258
O11 0.00032 -0.00185 -0.00137
O12 0.02039 -0.10064 -0.01950
O13 -0.00894 -0.00195 0.00080
O14 0.29868 -0.26500 -0.10009
O15 -0.00184 0.00976 -0.00186
O16 0.00643 -0.00035 0.00275
O17 -0.03214 -0.18632 0.06256
O18 -0.00157 0.00038 -0.01054
S1 -0.29584 0.59864 0.05420
S2 0.00120 0.00996 -0.00391
Mn1 0.01529 -0.00050 0.00987
Mn2 0.00033 -0.02336 -0.00561
Mn3 0.01049 -0.02056 0.00420
Mn4 0.00120 0.00809 0.00345
Mn5 -0.00067 -0.00379 -0.00166
Mn6 -0.01195 0.00020 -0.01260
Sn1 -0.00144 -0.02689 0.02290
Sn2 0.00165 -0.00606 0.00690
Sn3 -0.00257 -0.01065 0.00243
Sn4 0.00255 -0.02046 -0.00413

S1 moved by 0.00000 -0.00200 0.01487
O1 -0.00291 0.00619 -0.00011
O2 0.00271 -0.00595 0.00182
O3 0.00575 0.00991 -0.00790
O4 0.00070 -0.00398 -0.01637
O5 -0.00096 -0.00160 -0.00589
O6 0.00084 0.00054 -0.02112
O7 -0.00673 0.01125 0.00846
O8 0.00320 0.00305 0.01121
O9 0.00169 0.00515 -0.00601
O10 -0.00024 0.00187 -0.00980
O11 0.00190 -0.00300 -0.01035
O12 0.10912 0.06865 0.24381
O13 -0.00355 -0.00112 0.00039
O14 -0.07269 0.03625 0.09948
O15 0.00550 0.00750 0.01115
O16 0.00368 -0.00581 0.00629
O17 -0.05723 -0.11847 0.13492
O18 -0.00746 0.00329 -0.01445
S1 0.02367 0.03487 -0.54613
S2 -0.00719 0.01332 0.00408
Mn1 0.01976 -0.02831 0.02239
Mn2 -0.00021 -0.00342 -0.00482
Mn3 -0.02314 -0.00408 -0.02301
Mn4 0.00228 0.00199 0.01805
Mn5 0.00053 -0.00117 0.00642
Mn6 -0.01178 0.02799 0.04328
Sn1 0.01479 -0.04573 0.04904
Sn2 -0.00161 -0.00005 0.02588
Sn3 -0.00300 -0.00429 -0.00290
Sn4 0.00256 -0.00479 -0.01782

S1 moved by 0.00000 0.00200 -0.01487
O1 0.00153 -0.00679 -0.00205
O2 -0.00303 0.00571 -0.00143
O3 -0.00298 -0.00761 0.00887
O4 -0.00067 0.00215 0.01641
O5 0.00174 0.00167 0.00589
O6 -0.00222 0.00009 0.02339
O7 0.00831 -0.01135 -0.00843
O8 -0.00031 -0.00554 -0.01210
O9 -0.00161 -0.00335 0.00598
O10 -0.00006 -0.00154 0.00935
O11 0.00031 0.00255 0.00132
O12 -0.12312 -0.07347 -0.25518
O13 -0.00465 0.00053 -0.00116
O14 0.06292 -0.03542 -0.09703
O15 -0.00397 -0.00533 -0.01196
O16 -0.00010 0.00234 -0.00341
O17 0.05217 0.11017 -0.12793
O18 0.00906 -0.00538 0.01536
S1 -0.00024 -0.02356 0.54881
S2 0.00346 -0.00746 0.00255
Mn1 -0.01570 0.02559 -0.02556
Mn2 -0.00017 -0.00144 0.00524
Mn3 0.02259 0.00924 0.02240
Mn4 0.00211 0.00093 -0.01505
Mn5 -0.00088 0.00014 -0.00747
Mn6 0.01162 -0.02735 -0.04272
Sn1 -0.01467 0.04278 -0.04853
Sn2 -0.00023 0.00076 -0.02619
Sn3 0.00119 0.00351 0.00319
Sn4 -0.00242 0.00748 0.01743

Mn1 moved by 0.01500 0.00000 0.00000
O1 0.01557 -0.01020 -0.00138
O2 0.00427 -0.00279 0.00134
O3 0.00261 0.00204 -0.00006
O4 0.02536 0.01310 0.00884
O5 0.00007 -0.00087 -0.00095
O6 0.00013 0.00478 0.00412
O7 0.00127 -0.00243 -0.00264
O8 -0.00265 0.00225 0.00380
O9 0.01140 0.00467 -0.00771
O10 -0.00322 -0.00346 -0.00266
O11 0.00168 -0.00048 -0.00637
O12 0.00727 -0.01706 0.00842
O13 -0.00162 0.00035 -0.00003
O14 -0.01447 0.00317 0.00355
O15 0.00975 -0.00364 -0.00249
O16 0.00296 -0.00190 0.00322
O17 0.00119 0.00632 -0.00724
O18 -0.00164 -0.00146 -0.00616
S1 0.01924 -0.00992 0.01361
S2 -0.00624 0.00339 0.00333
Mn1 -0.10269 0.00560 -0.02570
Mn2 0.00246 -0.00083 0.00232
Mn3 -0.00167 0.00169 0.00053
Mn4 0.02386 -0.00361 0.00439
Mn5 -0.00972 -0.00177 0.00402
Mn6 0.01146 -0.00238 -0.00444
Sn1 0.00378 -0.00322 0.00299
Sn2 -0.01093 0.01026 0.01260
Sn3 0.02562 0.01539 0.00290
Sn4 -0.01515 -0.00694 -0.01218

Mn1 moved by -0.01500 0.00000 0.00000
O1 -0.01827 0.01129 -0.00061
O2 -0.00459 0.00251 -0.00087
O3 0.00024 0.00039 0.00091
O4 -0.02688 -0.01671 -0.01002
O5 0.00068 0.00091 0.00093
O6 -0.00149 -0.00422 -0.00209
O7 0.00031 0.00244 0.00264
O8 0.00553 -0.00467 -0.00464
O9 -0.01062 -0.00196 0.00691
O10 0.00293 0.00373 0.00215
O11 0.00051 0.00001 -0.00272
O12 -0.00468 0.01670 0.00137
O13 -0.00663 -0.00104 -0.00078
O14 0.00632 -0.00247 -0.00278
O15 -0.00785 0.00612 0.00195
O16 0.00065 -0.00152 -0.00040
O17 0.00245 -0.00286 0.00443
O18 0.00329 -0.00069 0.00700
S1 -0.02299 0.00382 -0.02031
S2 0.00262 0.00252 0.00339
Mn1 0.10849 -0.00871 0.02386
Mn2 -0.00288 -0.00414 -0.00194
Mn3 0.00125 0.00331 -0.00092
Mn4 -0.01955 0.00646 -0.00161
Mn5 0.00944 0.00069 -0.00504
Mn6 -0.01186 0.00338 0.00541
Sn1 -0.00358 0.00059 -0.00251
Sn2 0.00913 -0.00946 -0.01278
Sn3 -0.02747 -0.01588 -0.00269
Sn4 0.01546 0.00948 0.01172

Mn1 moved by -0.00471 0.01424 0.00002
O1 -0.02312 0.02309 -0.00051
O2 -0.00104 -0.01400 0.00135
O3 -0.00038 -0.00437 -0.00193
O4 0.00683 0.01681 0.00295
O5 0.00098 -0.01581 0.00381
O6 0.00336 -0.00425 -0.00925
O7 0.00108 -0.00681 -0.00545
O8 0.00360 -0.01296 -0.00818
O9 0.00372 0.01877 -0.00204
O10 -0.00053 -0.00774 0.00018
O11 0.00084 0.00291 -0.00037
O12 -0.00745 0.03294 0.00263
O13 -0.00475 0.00128 0.00043
O14 0.00377 -0.00315 0.00521
O15 -0.00259 0.00554 -0.00627
O16 0.00196 0.00268 -0.00392
O17 -0.00054 -0.00619 0.00873
O18 0.00139 -0.00196 -0.00234
S1 -0.01914 -0.00553 -0.03505
S2 0.00101 -0.00435 0.00294
Mn1 0.04263 -0.15445 0.00907
Mn2 0.00103 -0.00045 0.00659
Mn3 0.00024 0.01194 -0.00161
Mn4 0.00015 -0.01728 -0.00146
Mn5 -0.00099 0.02228 -0.01862
Mn6 -0.00710 0.02055 0.00516
Sn1 -0.00421 0.01062 0.00440
Sn2 0.00244 0.02259 0.01232
Sn3 -0.00223 0.03000 -0.00111
Sn4 -0.00102 0.03736 0.03229

Mn1 moved by 0.00471 -0.01424 -0.00002
O1 0.01878 -0.02077 -0.00144
O2 0.00067 0.01372 -0.00088
O3 0.00325 0.00680 0.00278
O4 -0.00733 -0.01888 -0.00323
O5 -0.00018 0.01587 -0.00379
O6 -0.00477 0.00479 0.01138
O7 0.00049 0.00683 0.00544
O8 -0.00070 0.01057 0.00733
O9 -0.00316 -0.01653 0.00164
O10 0.00021 0.00798 -0.00068
O11 0.00138 -0.00335 -0.00872
O12 0.01134 -0.03444 0.00826
O13 -0.00350 -0.00196 -0.00124
O14 -0.01203 0.00384 -0.00439
O15 0.00445 -0.00303 0.00580
O16 0.00163 -0.00606 0.00673
O17 0.00415 0.00966 -0.01157
O18 0.00025 -0.00023 0.00310
S1 0.01568 -0.00051 0.02844
S2 -0.00463 0.01026 0.00380
Mn1 -0.03728 0.14960 -0.01392
Mn2 -0.00146 -0.00454 -0.00621
Mn3 -0.00070 -0.00694 0.00127
Mn4 0.00421 0.02014 0.00458
Mn5 0.00070 -0.02300 0.01722
Mn6 0.00692 -0.01952 -0.00423
Sn1 0.00445 -0.01325 -0.00393
Sn2 -0.00445 -0.02178 -0.01263
Sn3 0.00038 -0.03082 0.00126
Sn4 0.00122 -0.03434 -0.03217

Mn1 moved by 0.00000 -0.00200 0.01487
O1 0.00498 -0.00410 0.01358
O2 -0.00100 -0.00040 0.00857
O3 0.00081 -0.00052 -0.00544
O4 0.00757 0.00328 0.01541
O5 0.00238 0.00025 0.00295
O6 0.00330 -0.00877 -0.00675
O7 0.00102 -0.00191 -0.00486
O8 -0.00218 -0.00023 0.00181
O9 -0.00529 -0.00191 0.02238
O10 0.00006 -0.00099 -0.00266
O11 0.00456 -0.00096 -0.01601
O12 0.00745 -0.01776 0.01487
O13 -0.00402 -0.00081 -0.00523
O14 -0.00765 0.00517 -0.00271
O15 -0.00105 -0.00814 0.01256
O16 0.00054 0.00031 -0.00598
O17 0.00523 0.01118 -0.01281
O18 0.00082 -0.00215 -0.00749
S1 0.00843 -0.01151 0.02311
S2 -0.00221 0.00199 0.01973
Mn1 -0.02441 0.02361 -0.08131
Mn2 0.00129 0.00041 0.00709
Mn3 -0.00092 -0.00282 0.00675
Mn4 -0.00143 0.00208 0.01112
Mn5 0.00578 -0.01566 0.00442
Mn6 0.00368 0.00019 -0.01330
Sn1 -0.00026 -0.00050 0.01661
Sn2 0.00193 0.01525 0.01089
Sn3 -0.00056 -0.00402 -0.02540
Sn4 -0.00890 0.01949 -0.00194

Mn1 moved by 0.00000 0.00200 -0.01487
O1 -0.00625 0.00337 -0.01562
O2 0.00073 0.00013 -0.00808
O3 0.00205 0.00295 0.00628
O4 -0.00776 -0.00543 -0.01534
O5 -0.00163 -0.00020 -0.00300
O6 -0.00472 0.00942 0.00875
O7 0.00056 0.00192 0.00488
O8 0.00502 -0.00215 -0.00259
O9 0.00632 0.00472 -0.02310
O10 -0.00038 0.00126 0.00211
O11 -0.00233 0.00048 0.00688
O12 -0.00432 0.01713 -0.00514
O13 -0.00424 0.00010 0.00443
O14 -0.00052 -0.00444 0.00354
O15 0.00303 0.01076 -0.01282
O16 0.00309 -0.00378 0.00882
O17 -0.00160 -0.00771 0.01001
O18 0.00084 0.00001 0.00826
S1 -0.01197 0.00534 -0.02982
S2 -0.00143 0.00396 -0.01297
Mn1 0.02660 -0.02636 0.07773
Mn2 -0.00171 -0.00534 -0.00673
Mn3 0.00049 0.00776 -0.00713
Mn4 0.00585 0.00076 -0.00801
Mn5 -0.00618 0.01484 -0.00540
Mn6 -0.00404 0.00095 0.01429
Sn1 0.00049 -0.00216 -0.01614
Sn2 -0.00386 -0.01457 -0.01097
Sn3 -0.00122 0.00313 0.02558
Sn4 0.00903 -0.01677 0.00126

Mn2 moved by 0.01500 0.00000 0.00000
O1 -0.00303 0.00100 0.00073
O2 -0.00082 0.00207 -0.00245
O3 0.00962 0.00519 0.00505
O4 0.00022 -0.00065 -0.00012
O5 0.00058 0.00028 -0.00054
O6 -0.00302 -0.00243 -0.00166
O7 0.00859 -0.00725 0.00274
O8 0.00602 -0.00228 0.00462
O9 0.00088 0.00020 -0.00248
O10 -0.00035 0.00274 0.00319
O11 -0.00771 0.00386 -0.00771
O12 0.00112 -0.00064 0.00528
O13 -0.00118 0.00976 -0.02625
O14 -0.00365 0.00099 -0.00042
O15 0.00829 0.00321 0.00047
O16 0.02479 -0.00428 -0.01472
O17 -0.00103 0.00241 -0.00096
O18 0.00478 0.00048 0.00284
S1 -0.00118 -0.00322 -0.00342
S2 0.05576 -0.00542 0.02556
Mn1 0.00486 0.00076 0.00032
Mn2 -0.15235 -0.00637 0.00812
Mn3 -0.00995 0.00304 -0.00070
Mn4 0.00071 0.00142 0.00223
Mn5 0.00428 -0.00021 -0.00148
Mn6 0.00116 -0.00013 0.00084
Sn1 0.01961 -0.00550 -0.00890
Sn2 -0.00837 0.00265 0.00500
Sn3 -0.01230 -0.00747 -0.00100
Sn4 0.05367 0.00583 0.00581

Mn2 moved by -0.01500 0.00000 0.00000
O1 0.00163 -0.00158 -0.00281
O2 0.00052 -0.00233 0.00295
O3 -0.00655 -0.00226 -0.00385
O4 -0.00012 -0.00119 0.00012
O5 0.00017 -0.00028 0.00054
O6 0.00164 0.00305 0.00379
O7 -0.00840 0.00859 -0.00290
O8 -0.00296 0.00001 -0.00564
O9 -0.00080 0.00164 0.00242
O10 0.00004 -0.00247 -0.00372
O11 0.00992 -0.00426 -0.00148
O12 0.00109 0.00108 0.00380
O13 -0.00843 -0.01203 0.02676
O14 -0.00454 -0.00035 0.00120
O15 -0.00691 -0.00116 -0.00180
O16 -0.01741 -0.00077 0.01692
O17 0.00463 0.00100 -0.00185
O18 -0.00313 -0.00266 -0.00205
S1 -0.00247 -0.00263 -0.00329
S2 -0.05916 0.01065 -0.01842
Mn1 -0.00048 -0.00363 -0.00331
Mn2 0.15070 0.00298 -0.00753
Mn3 0.00956 0.00179 0.00033
Mn4 0.00363 0.00144 0.00081
Mn5 -0.00461 -0.00080 0.00049
Mn6 -0.00154 0.00122 0.00017
Sn1 -0.01951 0.00313 0.00951
Sn2 0.00656 -0.00191 -0.00525
Sn3 0.01044 0.00665 0.00130
Sn4 -0.05353 -0.00287 -0.00724

Mn2 moved by -0.00471 0.01424 0.00002
O1 -0.00230 0.00489 -0.00047
O2 -0.00102 0.00342 0.00337
O3 0.00769 0.01586 0.00750
O4 0.00021 -0.00385 -0.00162
O5 -0.00053 0.00253 -0.00098
O6 -0.00226 -0.00565 -0.00337
O7 -0.01307 0.02229 0.00052
O8 0.00013 0.01141 0.00289
O9 0.00003 0.00144 0.00216
O10 0.00075 0.00193 -0.00673
O11 -0.00105 -0.00359 0.00791
O12 -0.00054 -0.00560 -0.00066
O13 0.00903 0.00927 -0.01037
O14 0.00014 -0.00928 -0.00063
O15 0.00033 0.01459 -0.00193
O16 -0.01838 0.01157 0.00185
O17 -0.00111 -0.01462 0.00482
O18 0.00191 -0.01018 -0.00291
S1 -0.00007 0.01864 -0.00144
S2 -0.00523 0.02383 -0.00745
Mn1 0.00292 0.00049 0.00104
Mn2 0.04281 -0.11061 0.01132
Mn3 0.00230 0.03620 -0.00599
Mn4 0.00339 0.01065 -0.00251
Mn5 -0.00156 -0.00934 -0.00670
Mn6 -0.00056 0.00333 0.00319
Sn1 -0.00260 0.01674 0.01247
Sn2 -0.00279 0.00900 0.01388
Sn3 -0.00351 -0.01398 -0.00760
Sn4 -0.01511 -0.03135 -0.01158

Mn2 moved by 0.00471 -0.01424 -0.00002
O1 0.00089 -0.00547 -0.00164
O2 0.00071 -0.00363 -0.00287
O3 -0.00415 -0.01272 -0.00594
O4 -0.00012 0.00199 0.00164
O5 0.00127 -0.00249 0.00096
O6 0.00089 0.00628 0.00550
O7 0.01250 -0.02047 -0.00075
O8 0.00292 -0.01354 -0.00403
O9 0.00006 0.00038 -0.00223
O10 -0.00103 -0.00160 0.00619
O11 0.00316 0.00311 -0.01700
O12 0.00282 0.00613 0.00989
O13 -0.01776 -0.00998 0.00972
O14 -0.00840 0.01001 0.00147
O15 0.00131 -0.01238 0.00114
O16 0.02377 -0.01540 0.00072
O17 0.00474 0.01818 -0.00770
O18 -0.00025 0.00798 0.00364
S1 -0.00360 -0.02480 -0.00538
S2 0.00210 -0.01788 0.01424
Mn1 0.00144 -0.00328 -0.00404
Mn2 -0.04344 0.10275 -0.01117
Mn3 -0.00264 -0.03070 0.00550
Mn4 0.00094 -0.00775 0.00558
Mn5 0.00125 0.00831 0.00565
Mn6 0.00019 -0.00228 -0.00222
Sn1 0.00261 -0.01931 -0.01183
Sn2 0.00101 -0.00825 -0.01401
Sn3 0.00166 0.01309 0.00793
Sn4 0.01512 0.03373 0.01103

Mn2 moved by 0.00000 -0.00200 0.01487
O1 -0.00149 -0.00211 -0.01195
O2 -0.00120 0.00619 -0.00830
O3 0.00066 0.00089 0.01273
O4 -0.00057 -0.00274 -0.00360
O5 0.00037 0.00374 -0.00966
O6 -0.00092 -0.00262 -0.00481
O7 0.00432 -0.00073 0.01855
O8 0.00649 -0.00038 0.00447
O9 0.00036 -0.00005 -0.01143
O10 0.00175 -0.00410 -0.00715
O11 -0.00054 0.00535 -0.00792
O12 0.00303 -0.00059 0.00615
O13 -0.01528 -0.01415 0.02601
O14 -0.00402 0.00112 0.00120
O15 -0.00100 0.00319 0.01253
O16 0.00067 -0.01455 0.02321
O17 -0.00025 -0.00196 0.00484
O18 0.00347 -0.00036 0.00274
S1 -0.00167 0.00034 -0.00778
S2 -0.01778 0.00062 -0.01892
Mn1 0.00406 0.00554 0.00597
Mn2 0.00917 0.02722 -0.09133
Mn3 0.00037 -0.00842 -0.01266
Mn4 0.00136 -0.00115 0.00881
Mn5 -0.00050 -0.00141 0.01432
Mn6 -0.00010 -0.00181 0.00678
Sn1 0.00699 0.00586 -0.00971
Sn2 -0.00172 0.00918 0.01524
Sn3 -0.00272 -0.00843 0.04041
Sn4 0.00666 -0.00362 0.00127

Mn2 moved by 0.00000 0.00200 -0.01487
O1 0.00006 0.00155 0.00989
O2 0.00094 -0.00651 0.00880
O3 0.00249 0.00204 -0.01158
O4 0.00068 0.00090 0.00363
O5 0.00036 -0.00378 0.00965
O6 -0.00046 0.00324 0.00698
O7 -0.00275 0.00070 -0.01854
O8 -0.00325 -0.00137 -0.00618
O9 -0.00026 0.00193 0.01139
O10 -0.00197 0.00431 0.00667
O11 0.00257 -0.00574 -0.00099
O12 -0.00085 0.00103 0.00288
O13 0.00569 0.01232 -0.02627
O14 -0.00421 -0.00045 -0.00043
O15 0.00164 -0.00166 -0.01537
O16 0.00276 0.01117 -0.02024
O17 0.00386 0.00541 -0.00767
O18 -0.00183 -0.00181 -0.00188
S1 -0.00194 -0.00623 0.00113
S2 0.01424 0.00545 0.02535
Mn1 0.00029 -0.00847 -0.00897
Mn2 -0.00757 -0.03196 0.09405
Mn3 -0.00083 0.01333 0.01239
Mn4 0.00302 0.00397 -0.00581
Mn5 0.00015 0.00038 -0.01537
Mn6 -0.00028 0.00294 -0.00576
Sn1 -0.00680 -0.00851 0.01000
Sn2 -0.00009 -0.00824 -0.01549
Sn3 0.00091 0.00780 -0.04081
Sn4 -0.00660 0.00629 -0.00145

Mn5 moved by 0.01500 0.00000 0.00000
O1 0.00592 0.00011 -0.00040
O2 0.00605 0.00007 -0.00260
O3 0.00108 0.00419 -0.00133
O4 -0.00168 -0.00071 -0.00071
O5 -0.01012 0.00852 0.00178
O6 0.00268 0.00284 0.00078
O7 0.00095 -0.00015 0.00041
O8 0.00014 0.00017 0.00212
O9 0.01171 -0.00800 -0.00054
O10 0.01457 0.02523 -0.01104
O11 0.02050 0.00508 -0.00013
O12 0.00119 0.00082 0.00377
O13 0.00657 0.00694 0.00702
O14 -0.00447 -0.00037 0.00000
O15 0.00265 0.00184 -0.00502
O16 0.00374 0.00027 -0.00078
O17 0.00248 0.00167 -0.00152
O18 -0.00085 -0.00462 0.00145
S1 -0.00174 -0.00243 -0.00257
S2 -0.02598 -0.00130 0.01468
Mn1 -0.00745 -0.00547 0.00398
Mn2 0.00423 -0.00251 -0.00015
Mn3 0.00112 0.00245 -0.00029
Mn4 0.01387 0.00491 -0.00192
Mn5 -0.08908 -0.04087 -0.01965
Mn6 -0.00745 0.00068 0.00104
Sn1 -0.00713 0.00016 -0.00356
Sn2 0.01240 -0.00326 0.00637
Sn3 0.05550 0.00959 0.01113
Sn4 -0.01145 -0.00578 -0.00234

Mn5 moved by -0.01500 0.00000 0.00000
O1 -0.00751 -0.00087 -0.00128
O2 -0.00622 -0.00023 0.00332
O3 0.00178 -0.00180 0.00223
O4 0.00181 -0.00112 0.00074
O5 0.01028 -0.00827 -0.00170
O6 -0.00412 -0.00225 0.00135
O7 0.00064 0.00015 -0.00042
O8 0.00271 -0.00258 -0.00300
O9 -0.00976 0.00830 0.00094
O10 -0.01493 -0.02412 0.01025
O11 -0.01859 -0.00611 -0.00979
O12 0.00102 -0.00037 0.00530
O13 -0.01471 -0.00764 -0.00789
O14 -0.00378 0.00106 0.00080
O15 -0.00099 0.00031 0.00414
O16 -0.00013 -0.00367 0.00360
O17 0.00113 0.00175 -0.00130
O18 0.00251 0.00249 -0.00065
S1 -0.00188 -0.00351 -0.00415
S2 0.02235 0.00730 -0.00776
Mn1 0.01171 0.00265 -0.00700
Mn2 -0.00466 -0.00248 0.00051
Mn3 -0.00157 0.00256 -0.00010
Mn4 -0.00945 -0.00215 0.00492
Mn5 0.08781 0.04097 0.01776
Mn6 0.00716 0.00026 -0.00009
Sn1 0.00744 -0.00287 0.00407
Sn2 -0.01445 0.00428 -0.00670
Sn3 -0.05731 -0.01044 -0.00990
Sn4 0.01166 0.00841 0.00177

Mn5 moved by -0.00471 0.01424 0.00002
O1 -0.00034 0.01403 0.00201
O2 -0.00160 0.01530 -0.00367
O3 0.00222 -0.00103 0.00780
O4 -0.00107 -0.01523 -0.00239
O5 0.00692 0.00568 -0.00662
O6 -0.00014 -0.01165 0.00020
O7 0.00005 0.00310 0.00477
O8 -0.00041 0.00525 -0.00081
O9 -0.00811 0.01918 0.00274
O10 0.02117 0.04611 -0.01905
O11 0.00936 0.00615 -0.00260
O12 0.00227 -0.00332 0.00372
O13 -0.00336 0.00209 -0.00807
O14 -0.00373 -0.00164 -0.00015
O15 0.00024 0.00641 0.00539
O16 -0.00056 0.00395 -0.00352
O17 0.00159 -0.00153 0.00052
O18 0.00047 -0.01063 0.00255
S1 -0.00175 0.00018 -0.00377
S2 -0.00010 0.00676 0.02677
Mn1 0.00400 0.02195 -0.01467
Mn2 -0.00133 -0.01125 -0.00171
Mn3 0.00000 0.00512 -0.00210
Mn4 0.00129 0.01950 0.00477
Mn5 -0.01294 -0.13344 0.02101
Mn6 0.00196 0.02531 0.01540
Sn1 -0.00316 0.01834 -0.01812
Sn2 0.00473 0.02542 -0.00344
Sn3 -0.01394 -0.04272 -0.00490
Sn4 -0.00379 -0.01740 -0.00207

Mn5 moved by 0.00471 -0.01424 -0.00002
O1 -0.00116 -0.01466 -0.00388
O2 0.00141 -0.01545 0.00431
O3 0.00068 0.00346 -0.00688
O4 0.00119 0.01341 0.00242
O5 -0.00675 -0.00511 0.00674
O6 -0.00127 0.01222 0.00195
O7 0.00153 -0.00308 -0.00473
O8 0.00325 -0.00763 -0.00004
O9 0.01029 -0.01888 -0.00223
O10 -0.01957 -0.04315 0.01719
O11 -0.00734 -0.00661 -0.00678
O12 -0.00007 0.00377 0.00532
O13 -0.00481 -0.00283 0.00720
O14 -0.00452 0.00232 0.00093
O15 0.00142 -0.00427 -0.00627
O16 0.00417 -0.00733 0.00632
O17 0.00203 0.00495 -0.00333
O18 0.00119 0.00848 -0.00173
S1 -0.00184 -0.00610 -0.00292
S2 -0.00365 -0.00076 -0.01995
Mn1 0.00032 -0.02509 0.01200
Mn2 0.00091 0.00622 0.00212
Mn3 -0.00044 -0.00012 0.00169
Mn4 0.00314 -0.01655 -0.00176
Mn5 0.00932 0.13019 -0.02161
Mn6 -0.00222 -0.02392 -0.01410
Sn1 0.00344 -0.02083 0.01831
Sn2 -0.00670 -0.02454 0.00316
Sn3 0.01207 0.04192 0.00512
Sn4 0.00394 0.01997 0.00145

Mn5 moved by 0.00000 -0.00200 0.01487
O1 -0.00215 -0.00527 0.00758
O2 -0.00341 -0.00321 0.00346
O3 0.00099 0.00654 -0.00199
O4 0.00133 0.00411 0.00621
O5 0.00022 -0.00859 0.01598
O6 -0.00329 0.00304 0.00678
O7 0.00085 0.00024 -0.01075
O8 0.00282 -0.00426 -0.01090
O9 0.00524 -0.00137 0.01561
O10 -0.00868 -0.02295 0.01991
O11 0.01268 0.00481 0.00866
O12 -0.00074 -0.00052 -0.00023
O13 -0.00287 -0.00626 -0.01369
O14 -0.00396 -0.00184 -0.00273
O15 -0.00058 0.00452 -0.01138
O16 -0.00304 0.00992 -0.01475
O17 0.00306 0.00328 -0.00538
O18 0.00033 -0.00053 -0.00093
S1 -0.00210 -0.00238 0.00374
S2 0.00725 0.01316 0.04387
Mn1 0.00686 -0.02192 0.00270
Mn2 -0.00121 -0.00803 0.01440
Mn3 -0.00064 0.00507 0.00676
Mn4 0.00668 0.00208 -0.01213
Mn5 -0.01287 0.03641 -0.11980
Mn6 -0.00072 0.01264 -0.00785
Sn1 0.00293 -0.01703 0.01146
Sn2 -0.01007 -0.00468 -0.01391
Sn3 0.00632 0.00498 0.01068
Sn4 -0.00129 -0.00197 0.04861

Mn5 moved by 0.00000 0.00200 -0.01487
O1 -0.00008 0.00378 -0.00810
O2 0.00341 0.00341 -0.00197
O3 0.00190 -0.00418 0.00277
O4 -0.00123 -0.00590 -0.00615
O5 0.00041 0.00868 -0.01590
O6 0.00188 -0.00245 -0.00470
O7 0.00073 -0.00029 0.01073
O8 0.00005 0.00181 0.01004
O9 -0.00491 0.00303 -0.01565
O10 0.00894 0.02433 -0.02039
O11 -0.01129 -0.00631 -0.01895
O12 0.00296 0.00100 0.00935
O13 -0.00527 0.00572 0.01286
O14 -0.00428 0.00253 0.00353
O15 0.00218 -0.00233 0.01058
O16 0.00668 -0.01330 0.01757
O17 0.00056 0.00015 0.00255
O18 0.00135 -0.00160 0.00168
S1 -0.00154 -0.00359 -0.01049
S2 -0.01126 -0.00776 -0.03751
Mn1 -0.00244 0.01879 -0.00574
Mn2 0.00083 0.00309 -0.01403
Mn3 0.00020 -0.00004 -0.00712
Mn4 -0.00231 0.00084 0.01519
Mn5 0.01327 -0.03667 0.11741
Mn6 0.00034 -0.01161 0.00870
Sn1 -0.00269 0.01459 -0.01091
Sn2 0.00818 0.00538 0.01381
Sn3 -0.00804 -0.00570 -0.01074
Sn4 0.00144 0.00462 -0.04844

Sn1 moved by 0.01500 0.00000 0.00000
O1 0.00094 -0.00133 -0.00175
O2 -0.00157 0.00055 0.00077
O3 0.11717 0.06103 0.01192
O4 -0.00277 -0.00432 -0.00958
O5 -0.00215 -0.00578 0.00700
O6 0.03056 -0.00812 -0.01044
O7 0.04580 -0.02850 -0.05165
O8 0.00314 -0.00418 -0.00508
O9 -0.00097 0.00499 0.00037
O10 0.03966 -0.02905 0.03530
O11 0.00141 -0.00471 -0.00273
O12 -0.00001 0.00194 -0.00168
O13 -0.00557 0.00187 0.00002
O14 0.00615 -0.00657 0.00032
O15 -0.00346 0.00666 0.00279
O16 0.00790 -0.00363 -0.00012
O17 0.02753 0.00304 -0.00060
O18 0.10162 0.07848 0.00811
S1 -0.02169 -0.00806 0.01088
S2 -0.00371 0.00633 0.00131
Mn1 0.00588 -0.00478 -0.00233
Mn2 0.01929 0.00115 0.00760
Mn3 0.05340 0.00085 -0.00754
Mn4 -0.01319 0.00763 0.01138
Mn5 -0.00743 -0.00636 0.00151
Mn6 -0.01175 0.00842 0.00288
Sn1 -0.50738 -0.05178 0.00764
Sn2 0.13138 -0.01224 -0.00708
Sn3 0.00490 0.00153 -0.00142
Sn4 -0.01512 -0.00503 -0.00782

Sn1 moved by -0.01500 0.00000 0.00000
O1 -0.00235 0.00077 -0.00033
O2 0.00129 -0.00083 -0.00029
O3 -0.12728 -0.06514 -0.01220
O4 0.00284 0.00248 0.00954
O5 0.00293 0.00582 -0.00708
O6 -0.03219 0.00926 0.01351
O7 -0.04382 0.02722 0.04929
O8 -0.00030 0.00182 0.00432
O9 0.00107 -0.00316 -0.00040
O10 -0.03948 0.02800 -0.03387
O11 0.00078 0.00424 -0.00637
O12 0.00224 -0.00146 0.01072
O13 -0.00268 -0.00258 -0.00082
O14 -0.01430 0.00720 0.00050
O15 0.00514 -0.00453 -0.00364
O16 -0.00432 0.00024 0.00297
O17 -0.02393 0.00078 -0.00255
O18 -0.09181 -0.07369 -0.00614
S1 0.01788 0.00201 -0.01749
S2 0.00009 -0.00037 0.00542
Mn1 -0.00149 0.00190 -0.00068
Mn2 -0.01982 -0.00628 -0.00731
Mn3 -0.05379 0.00442 0.00631
Mn4 0.01743 -0.00482 -0.00838
Mn5 0.00714 0.00541 -0.00258
Mn6 0.01137 -0.00735 -0.00199
Sn1 0.51212 0.05033 -0.00861
Sn2 -0.13339 0.01301 0.00904
Sn3 -0.00682 -0.00237 0.00160
Sn4 0.01543 0.00773 0.00748

Sn1 moved by -0.00471 0.01424 0.00002
O1 -0.00147 -0.00493 -0.00241
O2 0.00033 0.00018 -0.00004
O3 0.01445 0.03875 0.00826
O4 0.00363 0.00635 -0.00272
O5 0.00413 0.00656 0.00444
O6 -0.02129 0.04932 0.02585
O7 -0.03854 0.05100 0.05599
O8 -0.00091 0.00304 -0.00360
O9 0.00279 -0.01021 -0.00201
O10 -0.03454 0.07463 -0.04719
O11 -0.00305 -0.00860 -0.00316
O12 0.00435 -0.00364 0.02223
O13 -0.00539 -0.01325 -0.00194
O14 -0.01702 0.00574 0.00621
O15 0.00408 -0.00889 -0.00669
O16 0.00060 -0.01455 0.00258
O17 -0.02476 0.01018 -0.00459
O18 0.03208 0.05973 0.00148
S1 0.02486 0.03118 -0.04599
S2 0.00060 0.02297 0.00092
Mn1 -0.00079 0.01093 0.00108
Mn2 -0.01039 0.01307 0.00690
Mn3 -0.02130 -0.02823 -0.00689
Mn4 0.01490 0.03283 0.02045
Mn5 0.00356 0.02138 -0.01347
Mn6 0.01019 -0.02285 -0.00625
Sn1 0.10970 -0.27922 -0.03813
Sn2 -0.05842 -0.06699 -0.00265
Sn3 -0.00340 0.00715 0.00339
Sn4 0.01099 0.01643 0.02795

Sn1 moved by 0.00471 -0.01424 -0.00002
O1 0.00008 0.00433 0.00031
O2 -0.00062 -0.00048 0.00052
O3 -0.01068 -0.03563 -0.00735
O4 -0.00358 -0.00810 0.00281
O5 -0.00331 -0.00663 -0.00439
O6 0.01867 -0.04748 -0.02095
O7 0.04209 -0.05208 -0.05991
O8 0.00377 -0.00549 0.00273
O9 -0.00269 0.01203 0.00191
O10 0.03691 -0.07694 0.05147
O11 0.00530 0.00816 -0.00600
O12 -0.00210 0.00412 -0.01303
O13 -0.00282 0.01269 0.00120
O14 0.00869 -0.00503 -0.00538
O15 -0.00241 0.01095 0.00587
O16 0.00309 0.01108 0.00038
O17 0.02722 -0.00473 -0.00061
O18 -0.02968 -0.06219 -0.00062
S1 -0.02844 -0.03684 0.03887
S2 -0.00442 -0.01717 0.00575
Mn1 0.00514 -0.01385 -0.00412
Mn2 0.01010 -0.01794 -0.00665
Mn3 0.02062 0.03299 0.00663
Mn4 -0.01034 -0.02982 -0.01704
Mn5 -0.00387 -0.02242 0.01269
Mn6 -0.01054 0.02391 0.00710
Sn1 -0.11360 0.27632 0.03723
Sn2 0.05659 0.06773 0.00228
Sn3 0.00155 -0.00783 -0.00318
Sn4 -0.01073 -0.01360 -0.02854

Sn1 moved by 0.00000 -0.00200 0.01487
O1 -0.00121 -0.00160 -0.01244
O2 0.00128 0.00453 -0.02118
O3 0.00497 0.00548 0.03772
O4 -0.00046 -0.01125 -0.00979
O5 0.00153 0.01309 -0.01474
O6 -0.01582 0.02266 0.05393
O7 -0.04079 0.03824 0.09275
O8 -0.00173 -0.00870 -0.01586
O9 -0.00026 -0.00143 -0.00718
O10 0.03968 -0.06070 0.08431
O11 -0.00272 0.00337 0.00858
O12 -0.00625 -0.00085 -0.02558
O13 -0.00530 0.00026 0.00749
O14 0.00300 0.00277 -0.01005
O15 0.00080 -0.00247 -0.01301
O16 0.00254 -0.01037 0.00822
O17 0.02096 0.00519 0.00936
O18 0.00164 -0.00742 0.03647
S1 -0.01540 -0.03428 0.04702
S2 -0.00154 0.00388 -0.01329
Mn1 0.00517 0.00220 0.01523
Mn2 -0.00876 0.00489 -0.00957
Mn3 -0.00607 -0.00280 0.00124
Mn4 0.01294 0.02653 0.00076
Mn5 -0.00412 -0.02367 0.00968
Mn6 0.00092 0.00092 0.04980
Sn1 0.01231 0.00570 -0.39014
Sn2 -0.00198 0.00591 0.00450
Sn3 -0.00227 -0.00625 0.02944
Sn4 0.00689 0.02621 0.04631

Sn1 moved by 0.00000 0.00200 -0.01487
O1 -0.00019 0.00104 0.01038
O2 -0.00160 -0.00472 0.02167
O3 -0.00092 -0.00253 -0.03677
O4 0.00043 0.00936 0.00991
O5 -0.00061 -0.01304 0.01477
O6 0.01223 -0.01938 -0.04794
O7 0.04637 -0.04226 -0.09805
O8 0.00466 0.00640 0.01506
O9 0.00035 0.00330 0.00717
O10 -0.03559 0.05595 -0.07928
O11 0.00495 -0.00382 -0.01767
O12 0.00850 0.00129 0.03462
O13 -0.00295 -0.00096 -0.00829
O14 -0.01125 -0.00222 0.01086
O15 0.00089 0.00458 0.01212
O16 0.00108 0.00697 -0.00545
O17 -0.01856 0.00071 -0.01445
O18 -0.00107 0.00449 -0.03579
S1 0.01158 0.02880 -0.05397
S2 -0.00211 0.00207 0.02007
Mn1 -0.00079 -0.00507 -0.01828
Mn2 0.00835 -0.00979 0.01010
Mn3 0.00571 0.00777 -0.00139
Mn4 -0.00856 -0.02359 0.00210
Mn5 0.00385 0.02251 -0.01073
Mn6 -0.00125 0.00020 -0.04823
Sn1 -0.01743 -0.00435 0.38891
Sn2 0.00009 -0.00502 -0.00516
Sn3 0.00038 0.00535 -0.02930
Sn4 -0.00657 -0.02398 -0.04699

Sn2 moved by 0.01500 0.00000 0.00000
O1 -0.00574 0.00660 -0.00110
O2 0.00240 -0.00446 0.00451
O3 0.03089 -0.00823 -0.02205
O4 0.03810 -0.02961 -0.03405
O5 0.03674 -0.02652 0.02418
O6 0.06295 0.04576 0.00487
O7 -0.00039 -0.00356 -0.00788
O8 0.00016 0.00023 -0.00177
O9 0.00379 -0.00175 -0.00047
O10 0.06135 0.04668 0.00774
O11 -0.00015 0.00171 -0.00521
O12 0.00009 -0.00153 0.00250
O13 -0.00313 -0.00222 -0.00213
O14 -0.00782 0.00222 0.00076
O15 0.00240 0.00020 -0.00108
O16 -0.00119 0.00187 0.00046
O17 -0.00290 -0.00172 0.00238
O18 0.01740 -0.00938 0.00983
S1 0.00519 -0.00334 -0.00410
S2 -0.00024 0.00061 0.00517
Mn1 -0.00791 -0.00115 0.00145
Mn2 -0.00765 -0.00694 -0.00121
Mn3 -0.01157 0.00896 0.00256
Mn4 0.02876 -0.00585 0.00019
Mn5 0.01320 0.00988 -0.00830
Mn6 0.05619 -0.00439 -0.00692
Sn1 0.13248 -0.01811 -0.00418
Sn2 -0.43675 0.01112 0.02527
Sn3 -0.01261 -0.00898 0.00736
Sn4 0.00592 0.00195 0.00120

Sn2 moved by -0.01500 0.00000 0.00000
O1 0.00439 -0.00720 -0.00095
O2 -0.00271 0.00431 -0.00411
O3 -0.02789 0.01023 0.02178
O4 -0.03809 0.02908 0.03538
O5 -0.03567 0.02509 -0.02301
O6 -0.05624 -0.04000 -0.00255
O7 0.00201 0.00356 0.00792
O8 0.00270 -0.00265 0.00092
O9 -0.00375 0.00357 0.00042
O10 -0.06944 -0.05178 -0.00913
O11 0.00237 -0.00219 -0.00391
O12 0.00213 0.00195 0.00652
O13 -0.00509 0.00156 0.00134
O14 -0.00045 -0.00153 0.00003
O15 -0.00076 0.00199 0.00026
O16 0.00482 -0.00531 0.00237
O17 0.00649 0.00516 -0.00520
O18 -0.01656 0.00820 -0.01029
S1 -0.00876 -0.00259 -0.00260
S2 -0.00345 0.00532 0.00158
Mn1 0.01214 -0.00177 -0.00448
Mn2 0.00728 0.00199 0.00163
Mn3 0.01117 -0.00400 -0.00285
Mn4 -0.02433 0.00895 0.00286
Mn5 -0.01365 -0.01105 0.00729
Mn6 -0.05662 0.00547 0.00890
Sn1 -0.13228 0.01550 0.00243
Sn2 0.43513 -0.01068 -0.02367
Sn3 0.01088 0.00826 -0.00722
Sn4 -0.00581 0.00062 -0.00165

Sn2 moved by -0.00471 0.01424 0.00002
O1 0.00492 -0.01722 -0.00018
O2 -0.00458 -0.00037 0.00726
O3 -0.01661 0.04658 0.03146
O4 -0.04235 0.07966 0.06164
O5 -0.03556 0.06737 -0.03661
O6 0.01649 0.04196 0.00486
O7 0.00393 0.00899 0.00232
O8 0.00235 -0.00319 0.00552
O9 -0.00213 -0.01770 -0.00168
O10 0.01683 0.04739 -0.00363
O11 -0.00068 -0.01050 -0.00384
O12 0.00040 0.00172 0.00204
O13 -0.00782 -0.00591 -0.00163
O14 -0.00225 -0.00010 -0.00096
O15 -0.00092 -0.00388 -0.00093
O16 0.00476 -0.00858 0.00353
O17 0.00735 0.00470 0.00126
O18 -0.01331 0.04710 -0.01164
S1 -0.00407 0.00362 -0.00261
S2 -0.00027 0.01336 0.00028
Mn1 0.01472 0.02376 0.01537
Mn2 0.00431 0.00829 0.01021
Mn3 0.01007 -0.01532 -0.01085
Mn4 -0.02124 0.03923 0.00326
Mn5 -0.00792 0.02001 0.00033
Mn6 -0.02737 -0.03709 0.00278
Sn1 -0.05349 -0.06737 -0.00301
Sn2 0.14705 -0.31358 -0.04581
Sn3 0.01096 0.03784 -0.02363
Sn4 -0.00360 0.00925 -0.00510

Sn2 moved by 0.00471 -0.01424 -0.00002
O1 -0.00627 0.01656 -0.00193
O2 0.00433 0.00007 -0.00680
O3 0.02022 -0.04468 -0.03276
O4 0.03922 -0.07703 -0.05595
O5 0.03987 -0.07283 0.04171
O6 -0.01797 -0.04171 -0.00270
O7 -0.00230 -0.00902 -0.00239
O8 0.00051 0.00074 -0.00638
O9 0.00221 0.01954 0.00155
O10 -0.01712 -0.04671 0.00319
O11 0.00283 0.01004 -0.00515
O12 0.00180 -0.00124 0.00705
O13 -0.00041 0.00521 0.00085
O14 -0.00598 0.00079 0.00175
O15 0.00257 0.00603 0.00009
O16 -0.00112 0.00508 -0.00064
O17 -0.00375 -0.00122 -0.00412
O18 0.01298 -0.04706 0.00966
S1 0.00044 -0.00959 -0.00411
S2 -0.00334 -0.00739 0.00630
Mn1 -0.01033 -0.02660 -0.01816
Mn2 -0.00472 -0.01320 -0.00992
Mn3 -0.01047 0.02025 0.01053
Mn4 0.02512 -0.03605 -0.00016
Mn5 0.00765 -0.02102 -0.00129
Mn6 0.02707 0.03818 -0.00190
Sn1 0.05358 0.06473 0.00361
Sn2 -0.14766 0.31349 0.03921
Sn3 -0.01275 -0.03877 0.02417
Sn4 0.00378 -0.00656 0.00466

Sn2 moved by 0.00000 -0.00200 0.01487
O1 -0.00265 0.00129 -0.00996
O2 0.00435 0.00775 -0.01093
O3 -0.01793 0.02720 0.07354
O4 -0.02458 0.03691 0.07464
O5 0.02503 -0.04228 0.05627
O6 -0.00862 -0.00040 0.04368
O7 0.00079 -0.00956 -0.01816
O8 0.00145 -0.00321 -0.02065
O9 0.00216 0.00612 0.00337
O10 0.00408 -0.01069 0.03546
O11 0.00051 0.00323 0.00436
O12 -0.00582 -0.00271 -0.01432
O13 -0.00516 -0.00063 0.00194
O14 -0.00460 0.00205 -0.00909
O15 -0.00047 0.00026 -0.01069
O16 0.00285 -0.00289 -0.00324
O17 0.00599 0.01882 -0.01999
O18 0.00135 -0.02121 0.04690
S1 -0.00286 -0.01150 0.02159
S2 -0.00042 -0.00151 0.00028
Mn1 0.01343 0.01225 0.00921
Mn2 0.00458 0.01237 0.01638
Mn3 -0.00003 -0.00378 0.04038
Mn4 0.00150 -0.00387 -0.02418
Mn5 0.00682 -0.00511 -0.01437
Mn6 -0.00932 0.00428 0.01088
Sn1 -0.00620 0.00342 0.00519
Sn2 0.02116 0.00861 -0.34787
Sn3 -0.00924 -0.02815 0.02920
Sn4 0.00182 0.00301 0.03014

Sn2 moved by 0.00000 0.00200 -0.01487
O1 0.00132 -0.00188 0.00797
O2 -0.00455 -0.00787 0.01142
O3 0.02385 -0.02787 -0.07837
O4 0.02276 -0.03563 -0.07261
O5 -0.02182 0.03834 -0.05388
O6 0.00649 0.00057 -0.04157
O7 0.00092 0.00962 0.01814
O8 0.00136 0.00088 0.01984
O9 -0.00210 -0.00424 -0.00335
O10 -0.00356 0.01149 -0.03591
O11 0.00172 -0.00372 -0.01353
O12 0.00798 0.00312 0.02337
O13 -0.00307 -0.00006 -0.00279
O14 -0.00360 -0.00141 0.00987
O15 0.00212 0.00193 0.00990
O16 0.00076 -0.00053 0.00603
O17 -0.00246 -0.01542 0.01715
O18 -0.00202 0.02172 -0.04901
S1 -0.00076 0.00560 -0.02830
S2 -0.00323 0.00746 0.00653
Mn1 -0.00910 -0.01498 -0.01230
Mn2 -0.00497 -0.01745 -0.01601
Mn3 -0.00043 0.00888 -0.04132
Mn4 0.00287 0.00663 0.02725
Mn5 -0.00715 0.00415 0.01324
Mn6 0.00885 -0.00312 -0.01010
Sn1 0.00641 -0.00616 -0.00430
Sn2 -0.02447 -0.00652 0.35229
Sn3 0.00752 0.02703 -0.02905
Sn4 -0.00169 -0.00051 -0.03063
```

### The modes' shifts

Each relaxed mode's eigenvector was applied to the two cells' dynamical matrices, which gives its frequency in each to first order and keeps the modes paired. The bulk modulus from the two cells is 2.4466/0.02400 = 101.9 GPa. For the highest mode the slope is (1025.27 − 1018.77)/2.4466 = 2.66 cm⁻¹ per GPa, and its Grüneisen parameter, the modulus times the slope over the frequency, is 101.9 × 2.66/1022.2 = 0.27. An error bar is half the difference between the slopes from squeezing and from stretching, so it holds both the noise and the curvature.

| cm⁻¹ | Symmetry | Squeezed | Stretched | Slope (cm⁻¹ per GPa) | Grüneisen parameter | Kinetic energy and motion |
| --- | --- | --- | --- | --- | --- | --- |
| 75.65 | B | 77.98 | 73.56 | 1.81 ± 0.06 | 2.44 | Mn 45%, Sn 38%, O 16% |
| 82.30 | B | 82.93 | 82.11 | 0.33 ± 0.18 | 0.41 | Mn 52%, O 29% |
| 89.49 | A | 88.92 | 90.28 | -0.56 ± 0.11 | -0.64 | O 36%, Sn 28%, Mn 22% |
| 95.96 | B | 97.08 | 95.19 | 0.77 ± 0.13 | 0.82 | Mn 35%, O 34%, Sn 27% |
| 97.17 | A | 96.12 | 98.41 | -0.94 ± 0.10 | -0.98 | Mn 56%, Sn 26% |
| 109.99 | B | 110.81 | 109.76 | 0.43 ± 0.24 | 0.40 | O 62%, S 21% |
| 113.14 | A | 113.67 | 112.79 | 0.36 ± 0.07 | 0.32 | Mn 52%, O 23%, Sn 18% |
| 117.44 | B | 118.39 | 116.77 | 0.66 ± 0.11 | 0.57 | Mn 43%, O 26%, Sn 24% |
| 125.78 | B | 127.01 | 124.67 | 0.96 ± 0.04 | 0.77 | Mn 47%, Sn 34% |
| 128.89 | A | 129.53 | 128.35 | 0.48 ± 0.03 | 0.38 | Sn 42%, Mn 35%, O 20% |
| 131.49 | A | 133.55 | 129.56 | 1.63 ± 0.03 | 1.26 | Mn 68%, O 16% |
| 133.59 | B | 133.89 | 133.42 | 0.19 ± 0.05 | 0.15 | Mn 37%, O 30%, Sn 27% |
| 142.16 | A | 144.87 | 139.59 | 2.16 ± 0.02 | 1.55 | Mn 65%, Sn 20% |
| 146.46 | A | 149.53 | 143.85 | 2.32 ± 0.14 | 1.62 | O 44%, Mn 38% |
| 151.21 | B | 153.43 | 149.09 | 1.77 ± 0.01 | 1.19 | Mn 59%, Sn 20%, O 19% |
| 155.46 | A | 157.83 | 153.36 | 1.83 ± 0.08 | 1.20 | Mn 41%, O 38%, Sn 16% |
| 158.62 | B | 160.57 | 156.77 | 1.55 ± 0.01 | 1.00 | Mn 44%, Sn 32%, O 20% |
| 165.73 | A | 169.45 | 162.30 | 2.92 ± 0.06 | 1.80 | Mn 38%, O 30%, Sn 23% |
| 169.53 | B | 171.78 | 167.62 | 1.70 ± 0.11 | 1.02 | Mn 44%, O 39% |
| 173.90 | A | 176.73 | 171.22 | 2.25 ± 0.02 | 1.32 | Mn 57%, Sn 21%, O 18% |
| 182.09 | A | 183.51 | 180.74 | 1.13 ± 0.01 | 0.63 | Mn 41%, Sn 40%, O 17% |
| 188.49 | B | 189.57 | 187.49 | 0.85 ± 0.02 | 0.46 | Mn 49%, Sn 27%, O 22% |
| 194.71 | A | 196.85 | 192.68 | 1.71 ± 0.01 | 0.89 | Sn 37%, Mn 33%, O 21% |
| 202.83 | B | 205.27 | 200.43 | 1.98 ± 0.03 | 1.00 | O 42%, Mn 40%, Sn 17% |
| 210.09 | A | 212.57 | 207.66 | 2.01 ± 0.02 | 0.97 | Mn 54%, O 29% |
| 210.58 | B | 213.16 | 208.07 | 2.08 ± 0.02 | 1.01 | Mn 49%, Sn 26%, O 24% |
| 212.76 | B | 216.97 | 208.70 | 3.38 ± 0.02 | 1.62 | Mn 56%, O 27% |
| 224.05 | B | 226.44 | 221.86 | 1.87 ± 0.05 | 0.85 | O 56%, Mn 28% |
| 224.74 | A | 227.97 | 221.74 | 2.54 ± 0.05 | 1.15 | O 56%, Mn 19%, Sn 19% |
| 230.76 | A | 233.68 | 227.93 | 2.35 ± 0.02 | 1.04 | Mn 49%, O 29%, Sn 18% |
| 233.27 | B | 235.16 | 231.45 | 1.52 ± 0.01 | 0.66 | O 45%, Mn 35% |
| 239.88 | A | 242.86 | 237.07 | 2.37 ± 0.02 | 1.01 | O 51%, Sn 32% |
| 242.16 | B | 246.16 | 238.39 | 3.18 ± 0.03 | 1.34 | O 62%, Mn 22%; stretches Mn–O |
| 247.69 | A | 251.06 | 244.46 | 2.70 ± 0.01 | 1.11 | O 51%, Mn 22%, Sn 18% |
| 252.81 | B | 255.62 | 250.07 | 2.27 ± 0.02 | 0.91 | O 41%, Mn 40% |
| 253.11 | A | 256.65 | 249.66 | 2.86 ± 0.03 | 1.15 | O 39%, Mn 32% |
| 274.50 | A | 278.11 | 270.99 | 2.91 ± 0.02 | 1.08 | O 71%, Mn 21%; stretches Mn–O |
| 276.81 | B | 282.45 | 271.26 | 4.57 ± 0.06 | 1.68 | O 56%, Mn 21%, Sn 15% |
| 280.70 | A | 284.83 | 276.67 | 3.33 ± 0.03 | 1.21 | O 49%, Sn 26%, Mn 21% |
| 283.11 | B | 284.86 | 281.35 | 1.43 ± 0.04 | 0.52 | Sn 56%, O 28%, Mn 16% |
| 292.22 | B | 294.46 | 290.02 | 1.81 ± 0.02 | 0.63 | O 68%, Sn 16%; stretches Mn–O |
| 302.45 | A | 305.19 | 299.65 | 2.26 ± 0.07 | 0.76 | O 44%, Mn 33%, Sn 20%; stretches Mn–O |
| 304.35 | B | 308.13 | 300.68 | 3.04 ± 0.03 | 1.02 | O 79%; stretches Mn–O |
| 308.04 | B | 310.10 | 305.89 | 1.72 ± 0.08 | 0.57 | O 76%, Mn 18%; stretches Mn–O |
| 316.11 | A | 320.11 | 312.15 | 3.25 ± 0.05 | 1.05 | O 72%, Mn 16%; stretches Mn–O |
| 318.40 | A | 319.42 | 317.42 | 0.82 ± 0.01 | 0.26 | O 69%; stretches Mn–O |
| 335.39 | B | 338.14 | 332.69 | 2.23 ± 0.03 | 0.68 | O 89%; stretches Mn–O |
| 342.99 | B | 346.18 | 339.86 | 2.58 ± 0.04 | 0.77 | O 87%; stretches Mn–O |
| 349.52 | A | 352.68 | 346.35 | 2.59 ± 0.06 | 0.76 | O 81%; stretches Mn–O |
| 373.70 | A | 381.35 | 366.14 | 6.21 ± 0.10 | 1.70 | O 81%; stretches Mn–O |
| 378.35 | B | 382.33 | 374.42 | 3.23 ± 0.05 | 0.87 | O 88%; stretches Mn–O and Sn–O |
| 385.85 | A | 391.58 | 380.26 | 4.63 ± 0.05 | 1.22 | O 94%; stretches Mn–O |
| 401.25 | A | 406.59 | 396.00 | 4.33 ± 0.06 | 1.10 | O 91%; stretches Mn–O and Sn–O |
| 401.51 | B | 408.96 | 394.21 | 6.03 ± 0.07 | 1.53 | O 90%; stretches Mn–O |
| 420.52 | B | 425.52 | 415.55 | 4.07 ± 0.08 | 0.99 | O 93%; stretches Sn–O and Mn–O |
| 423.27 | A | 427.98 | 418.58 | 3.84 ± 0.07 | 0.93 | O 90%; stretches Sn–O |
| 432.07 | B | 436.94 | 427.30 | 3.94 ± 0.05 | 0.93 | O 94%; stretches Sn–O and Mn–O |
| 438.56 | A | 444.26 | 433.00 | 4.60 ± 0.04 | 1.07 | O 96%; stretches Mn–O and Sn–O |
| 478.84 | A | 483.43 | 474.33 | 3.72 ± 0.05 | 0.79 | O 84%; stretches Sn–O and Mn–O |
| 485.91 | B | 491.00 | 480.87 | 4.14 ± 0.07 | 0.87 | O 95%; stretches Sn–O |
| 498.85 | A | 501.91 | 495.82 | 2.49 ± 0.04 | 0.51 | O 86%; bends SO₃ groups |
| 501.36 | B | 505.95 | 496.77 | 3.75 ± 0.08 | 0.76 | O 92%; stretches Sn–O |
| 504.35 | A | 509.72 | 498.99 | 4.39 ± 0.09 | 0.89 | O 97%; stretches Sn–O and Mn–O |
| 506.68 | B | 510.15 | 503.22 | 2.83 ± 0.05 | 0.57 | O 89%; bends SO₃ groups |
| 513.69 | B | 518.66 | 508.82 | 4.02 ± 0.05 | 0.80 | O 92%; bends SO₃ groups |
| 518.50 | A | 521.83 | 515.22 | 2.70 ± 0.04 | 0.53 | O 92%; bends SO₃ groups |
| 519.98 | B | 525.08 | 514.90 | 4.16 ± 0.09 | 0.82 | O 87%; stretches Sn–O |
| 547.53 | B | 553.49 | 541.54 | 4.88 ± 0.12 | 0.91 | O 97%; stretches Sn–O |
| 551.90 | A | 557.99 | 545.74 | 5.01 ± 0.13 | 0.92 | O 94%; stretches Sn–O |
| 559.28 | A | 563.32 | 555.27 | 3.29 ± 0.06 | 0.60 | O 91%; stretches Sn–O |
| 564.37 | B | 568.98 | 559.67 | 3.81 ± 0.12 | 0.69 | O 91%; stretches Sn–O |
| 564.56 | A | 570.37 | 558.76 | 4.74 ± 0.10 | 0.86 | O 86%; stretches Sn–O |
| 592.02 | B | 598.11 | 585.96 | 4.96 ± 0.09 | 0.85 | O 93%; stretches Sn–O |
| 601.95 | A | 607.76 | 596.11 | 4.76 ± 0.12 | 0.81 | O 96%; stretches Sn–O |
| 611.53 | A | 615.84 | 607.19 | 3.54 ± 0.10 | 0.59 | O 88%; stretches Mn–O and Sn–O |
| 612.40 | B | 616.35 | 608.37 | 3.27 ± 0.11 | 0.54 | O 77%, S 20%; bends SO₃ groups |
| 621.87 | A | 626.31 | 617.38 | 3.65 ± 0.10 | 0.60 | O 82%; stretches Mn–O and Sn–O |
| 626.20 | B | 632.72 | 619.67 | 5.34 ± 0.12 | 0.87 | O 90%; stretches Sn–O and Mn–O |
| 641.98 | B | 649.93 | 634.02 | 6.50 ± 0.15 | 1.03 | O 95%; stretches Sn–O |
| 651.48 | A | 658.04 | 644.92 | 5.36 ± 0.12 | 0.84 | O 95%; stretches Sn–O and Mn–O |
| 694.05 | B | 701.79 | 686.30 | 6.33 ± 0.14 | 0.93 | O 94%; stretches Sn–O |
| 795.07 | A | 799.36 | 790.24 | 3.73 ± 0.31 | 0.48 | O 65%, S 34%; stretches S–O out of phase |
| 810.38 | B | 815.81 | 804.38 | 4.67 ± 0.34 | 0.59 | O 64%, S 35%; stretches S–O out of phase |
| 861.47 | B | 865.54 | 856.46 | 3.71 ± 0.47 | 0.44 | O 68%, S 32%; stretches S–O |
| 877.92 | A | 881.47 | 873.36 | 3.32 ± 0.49 | 0.38 | O 67%, S 33%; stretches S–O |
| 1013.77 | A | 1016.44 | 1010.68 | 2.36 ± 0.23 | 0.24 | O 69%, S 31%; stretches S–O |
| 1022.22 | B | 1025.27 | 1018.77 | 2.66 ± 0.22 | 0.27 | O 68%, S 32%; stretches S–O |

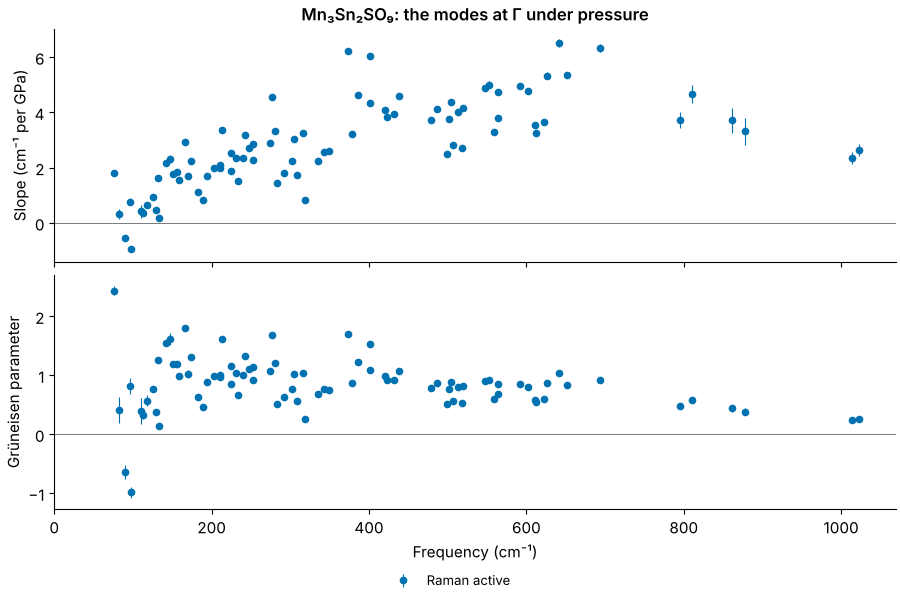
The slope with pressure (top) and the Grüneisen parameter (bottom) of each mode at Γ of polymorph S1 of Mn3Sn2SO9. An error bar is half the difference between the slopes from squeezing and from stretching.

The error bars are numerical, and rounded up. They leave out the functional's own error, which is usually the larger, and all effects of temperature.


```
Our DFT code, r²SCAN+rVV10+U with spin, the forces in the squeezed cell: 30 atoms (C2 at rest), 5×3×3 k-points, 500 eV, 5 s (median of 91 runs) on one NVIDIA H100 GPU
Our DFT code, r²SCAN+rVV10+U with spin, the forces in the stretched cell: 30 atoms (C2 at rest), 5×3×3 k-points, 500 eV, 5 s (median of 91 runs) on one NVIDIA H100 GPU
```

## The linear electro-optic effect: polymorph S1 of Mn3Sn2SO9

The modes are from r²SCAN+rVV10 with a Hubbard U of 3.07 eV on Mn, and the response to a field from HSE06, in our DFT code. The log of the vibrations tells of the spins and the U.

A field changes the inverse of ε∞ by r times the field, which is the linear electro-optic effect. In a field too fast for the crystal to change its shape, r has two parts. The electrons' is −4d/n⁴ along a principal axis, from the second-harmonic tensor d that was calculated for the second harmonics, in HSE06. In pm/V, with the light's pairs xx, yy, zz, yz, xz and xy as rows and the field along x, y and z as columns, it is:

```
-0.100   0.000   0.000
-0.105   0.000   0.000
 0.059   0.000   0.000
 0.087   0.000   0.000
 0.000   0.080   0.056
 0.000  -0.098   0.084
```

The ions' part comes from modes that both carry a dipole p and have a Raman tensor R. A field E moves the mode by p·E/ω², which changes ε∞ by 4πR/V times that. The dipoles and tensors are those calculated for the infrared and Raman spectra. The tensors are from frozen modes in HSE06, in version 0.2.0. Each mode gives the following to r₅₂, the largest entry of the whole, and to its own largest entry, in pm/V:

| cm⁻¹ | Symmetry | Size of p (e/√amu) | Size of R (Å²/√amu) | To r₅₂ | Its largest |
| --- | --- | --- | --- | --- | --- |
| 75.7 | B | 0.2918 | 0.152 | 0.2604 | 0.2604 |
| 82.3 | B | 0.1005 | 0.312 | 0.1464 | 0.1638 |
| 89.5 | A | 0.0884 | 0.263 | 0.0000 | 0.1417 |
| 96.0 | B | 0.0706 | 0.203 | 0.0585 | 0.0585 |
| 97.2 | A | 0.1777 | 0.315 | 0.0000 | 0.2543 |
| 110.0 | B | 0.3176 | 0.141 | -0.0391 | 0.1392 |
| 113.1 | A | 0.0558 | 0.213 | 0.0000 | 0.0365 |
| 117.4 | B | 0.1768 | 0.103 | -0.0286 | 0.0556 |
| 125.8 | B | 0.1157 | 0.059 | 0.0161 | 0.0161 |
| 128.9 | A | 0.1563 | 0.163 | 0.0000 | 0.0702 |
| 131.5 | A | 0.2629 | 0.520 | 0.0000 | 0.3945 |
| 133.6 | B | 0.0659 | 0.171 | 0.0240 | 0.0240 |
| 142.2 | A | 0.0252 | 0.237 | 0.0000 | 0.0175 |
| 146.5 | A | 0.0943 | 0.302 | 0.0000 | 0.0852 |
| 151.2 | B | 0.2514 | 0.093 | 0.0273 | 0.0388 |
| 155.5 | A | 0.0744 | 0.208 | 0.0000 | 0.0417 |
| 158.6 | B | 0.2298 | 0.122 | -0.0102 | 0.0534 |
| 165.7 | A | 0.1530 | 0.414 | 0.0000 | 0.1127 |
| 169.5 | B | 0.5735 | 0.213 | -0.0281 | 0.1647 |
| 173.9 | A | 0.0625 | 0.324 | 0.0000 | 0.0488 |
| 182.1 | A | 0.3317 | 0.414 | 0.0000 | 0.2382 |
| 188.5 | B | 0.3424 | 0.271 | 0.0003 | 0.1272 |
| 194.7 | A | 0.2524 | 0.409 | 0.0000 | 0.1173 |
| 202.8 | B | 0.3207 | 0.281 | 0.0637 | 0.0728 |
| 210.1 | A | 0.2763 | 0.462 | 0.0000 | 0.1697 |
| 210.6 | B | 0.3737 | 0.127 | -0.0025 | 0.0446 |
| 212.8 | B | 0.5327 | 0.264 | -0.0252 | 0.1490 |
| 224.0 | B | 0.2575 | 0.163 | -0.0140 | 0.0367 |
| 224.7 | A | 0.1836 | 0.394 | 0.0000 | 0.0686 |
| 230.8 | A | 0.1708 | 0.359 | 0.0000 | 0.0385 |
| 233.3 | B | 0.4847 | 0.336 | 0.0231 | 0.1215 |
| 239.9 | A | 0.0751 | 0.542 | 0.0000 | 0.0351 |
| 242.2 | B | 0.4716 | 0.253 | -0.0282 | 0.0649 |
| 247.7 | A | 0.1609 | 0.351 | 0.0000 | 0.0538 |
| 252.8 | B | 0.1542 | 0.128 | -0.0080 | 0.0104 |
| 253.1 | A | 0.1262 | 0.671 | 0.0000 | 0.0599 |
| 274.5 | A | 0.3986 | 0.796 | 0.0000 | 0.2001 |
| 276.8 | B | 0.5377 | 0.207 | -0.0294 | 0.0401 |
| 280.7 | A | 0.1877 | 0.261 | 0.0000 | 0.0273 |
| 283.1 | B | 0.3308 | 0.253 | 0.0036 | 0.0401 |
| 292.2 | B | 0.5163 | 0.568 | 0.1141 | 0.1141 |
| 302.4 | A | 0.3425 | 0.228 | 0.0000 | 0.0322 |
| 304.4 | B | 0.3024 | 0.373 | 0.0131 | 0.0425 |
| 308.0 | B | 0.3778 | 0.103 | -0.0161 | 0.0161 |
| 316.1 | A | 0.0113 | 0.482 | 0.0000 | 0.0035 |
| 318.4 | A | 0.5216 | 0.772 | 0.0000 | 0.2214 |
| 335.4 | B | 0.9183 | 0.365 | 0.1124 | 0.1124 |
| 343.0 | B | 1.0538 | 0.289 | 0.0026 | 0.1196 |
| 349.5 | A | 0.2403 | 0.501 | 0.0000 | 0.0562 |
| 373.7 | A | 1.3536 | 0.340 | 0.0000 | 0.1579 |
| 378.3 | B | 0.5454 | 0.381 | -0.0345 | 0.0590 |
| 385.9 | A | 0.4333 | 0.757 | 0.0000 | 0.1327 |
| 401.2 | A | 0.3295 | 1.322 | 0.0000 | 0.1440 |
| 401.5 | B | 0.8286 | 0.088 | 0.0025 | 0.0168 |
| 420.5 | B | 0.9566 | 0.814 | 0.0823 | 0.1871 |
| 423.3 | A | 0.4046 | 0.994 | 0.0000 | 0.1280 |
| 432.1 | B | 0.5311 | 0.516 | -0.0506 | 0.0506 |
| 438.6 | A | 0.7319 | 0.349 | 0.0000 | 0.0732 |
| 478.8 | A | 0.6144 | 0.786 | 0.0000 | 0.1084 |
| 485.9 | B | 0.2207 | 0.709 | 0.0156 | 0.0178 |
| 498.8 | A | 0.1655 | 0.988 | 0.0000 | 0.0256 |
| 501.4 | B | 0.6660 | 0.615 | 0.0388 | 0.0657 |
| 504.4 | A | 0.0835 | 1.236 | 0.0000 | 0.0185 |
| 506.7 | B | 0.5259 | 0.672 | 0.0319 | 0.0345 |
| 513.7 | B | 0.1448 | 0.611 | -0.0037 | 0.0140 |
| 518.5 | A | 0.2816 | 1.040 | 0.0000 | 0.0666 |
| 520.0 | B | 1.2053 | 0.525 | -0.0721 | 0.0812 |
| 547.5 | B | 0.4748 | 0.410 | -0.0002 | 0.0316 |
| 551.9 | A | 0.7394 | 1.189 | 0.0000 | 0.1370 |
| 559.3 | A | 0.1374 | 1.971 | 0.0000 | 0.0379 |
| 564.4 | B | 0.1415 | 0.384 | -0.0039 | 0.0072 |
| 564.6 | A | 0.5642 | 1.352 | 0.0000 | 0.1333 |
| 592.0 | B | 0.5305 | 0.814 | -0.0095 | 0.0566 |
| 602.0 | A | 0.2681 | 1.465 | 0.0000 | 0.0704 |
| 611.5 | A | 0.1238 | 4.491 | 0.0000 | 0.0645 |
| 612.4 | B | 0.1915 | 0.582 | 0.0134 | 0.0134 |
| 621.9 | A | 0.3367 | 2.961 | 0.0000 | 0.1082 |
| 626.2 | B | 0.2667 | 0.165 | -0.0024 | 0.0045 |
| 642.0 | B | 0.4684 | 0.491 | -0.0150 | 0.0214 |
| 651.5 | A | 0.0387 | 2.610 | 0.0000 | 0.0127 |
| 694.1 | B | 0.5899 | 0.250 | 0.0082 | 0.0122 |
| 795.1 | A | 0.2968 | 1.960 | 0.0000 | 0.0452 |
| 810.4 | B | 1.3705 | 1.262 | 0.0407 | 0.0837 |
| 861.5 | B | 0.5119 | 0.956 | -0.0131 | 0.0273 |
| 877.9 | A | 0.8559 | 2.992 | 0.0000 | 0.1941 |
| 1013.8 | A | 0.9014 | 3.734 | 0.0000 | 0.1792 |
| 1022.2 | B | 0.4783 | 1.594 | 0.0012 | 0.0343 |

Together with the electrons' part, the tensor at zero strain is:

```
 0.570   0.000   0.000
 0.313   0.000   0.000
-0.425   0.000   0.000
-0.147   0.000   0.000
 0.000   0.745   0.046
 0.000  -0.086   0.167
```

So r₅₂ is 0.080 from the electrons plus 0.665 from the ions, or 0.745 pm/V. The estimate for d gives an error under 0.001, an error of 0.183 Å² in each atom's Raman slopes 0.121, the tests of the frequencies 0.005 and the error of ε∞ 0.006, which is 0.121 in quadrature. A slow field also strains the crystal, which adds a part that isn't included. The light's frequency is taken as zero.

The entries depend on the axes, which are the Cartesian ones of the relaxed cell. Over all directions the largest coefficient is 0.762, with the light polarised along (0.76, -0.12, 0.64) and the field along (0.23, 0.97, 0.02).

### A check with other Raman tensors

The tensors above were kept so that r agrees with the Raman spectrum. Averaged over the symmetry, they are these slopes of the cell's polarisability in Å², for a shift of one atom of each site along each axis, as xx, yy, zz, yz, xz and xy:

```
O1 x 2.005 2.124 1.606 -0.229 -0.372 -0.521
O1 y -4.061 -4.394 -2.670 -1.086 0.178 1.145
O1 z -2.423 -1.195 -2.815 -0.336 0.506 0.482
O2 x -0.281 -2.027 -1.181 0.757 -0.136 0.003
O2 y 2.916 4.970 2.721 -1.200 0.088 -0.804
O2 z -1.890 -1.406 -2.526 0.766 -0.536 0.179
O3 x -3.229 -2.130 -3.495 -0.728 -0.396 -0.242
O3 y -3.555 -3.389 -3.264 -1.031 -0.524 -1.264
O3 z -3.736 -2.325 -3.477 -0.724 -1.767 -0.520
O4 x -2.952 -1.496 -0.728 0.823 0.792 0.360
O4 y 2.967 3.700 1.296 0.879 1.297 -0.852
O4 z 3.585 3.029 2.669 0.902 0.153 0.163
O5 x 5.582 3.685 1.707 -0.220 0.000 0.000
O5 y 0.000 0.000 0.000 0.000 0.343 1.557
O5 z 0.000 0.000 0.000 0.000 0.528 -0.001
O7 x 6.089 2.909 2.595 -0.249 0.000 0.000
O7 y 0.000 0.000 0.000 0.000 -0.235 0.925
O7 z 0.000 0.000 0.000 0.000 -0.314 -0.024
O11 x -3.035 -0.795 -2.696 1.174 1.848 -0.763
O11 y 0.410 0.242 0.839 1.058 0.721 -0.685
O11 z 2.501 0.616 5.622 -0.618 -1.268 0.753
O13 x 7.196 1.321 2.072 -0.882 -0.128 1.775
O13 y 2.577 0.647 1.103 0.105 -0.530 1.987
O13 z 1.113 0.621 2.432 0.392 1.293 -0.238
O15 x 1.367 1.828 2.812 -0.710 0.302 -0.149
O15 y -3.097 -5.191 -3.803 0.295 -0.800 0.636
O15 z 1.499 0.504 1.462 -0.305 0.931 -0.106
O16 x -3.999 -0.966 -1.833 1.041 -1.120 1.186
O16 y 0.464 0.387 0.935 -2.382 -0.079 -0.613
O16 z -0.039 -0.839 -2.414 2.551 -0.653 0.529
S1 x -1.480 -0.174 2.213 -1.663 1.459 3.164
S1 y 5.540 6.846 4.662 -2.022 -0.054 -0.717
S1 z 3.143 0.048 3.689 2.709 1.602 -1.631
Mn1 x -0.611 -0.047 0.524 -0.020 -0.369 -0.615
Mn1 y -0.898 -0.750 -1.290 0.034 -0.659 0.474
Mn1 z -0.362 -0.493 0.022 -0.713 0.398 0.301
Mn2 x 0.750 0.252 -0.360 0.505 0.609 -0.318
Mn2 y -0.644 -0.558 0.015 -0.426 0.059 0.245
Mn2 z 0.905 0.529 -0.348 0.224 -0.005 -0.234
Mn5 x -1.404 -0.245 -0.380 -0.761 0.509 -0.290
Mn5 y -0.222 0.533 -1.167 0.578 -0.541 -0.282
Mn5 z 0.163 -0.817 -0.743 -0.718 -0.733 0.357
Sn1 x -0.591 -1.398 -0.887 0.797 -0.265 0.408
Sn1 y -0.411 -0.651 0.585 -0.130 0.220 -0.205
Sn1 z -1.481 -1.520 -0.995 1.224 -0.104 -0.854
Sn2 x 0.430 0.456 0.181 0.129 0.438 -0.319
Sn2 y -0.220 -0.368 -0.161 -1.633 0.572 -0.306
Sn2 z 0.654 -0.107 0.596 0.714 0.077 0.832
```

With them the tensor at zero strain, in pm/V, is:

```
 0.588   0.000   0.000
 0.322   0.000   0.000
-0.430   0.000   0.000
-0.143   0.000   0.000
 0.000   0.741   0.043
 0.000  -0.081   0.173
```

So they differ from the spectrum's by 2.5% in root mean square, have an estimated error of 1.4% of their largest entry, and give r₅₂ = 0.741, which is 0.6% from the first value.

The error bars are numerical, and rounded up. They leave out the functional's own error, which is usually the larger, and all effects of temperature.

## Optical properties of Mn3Sn2SO9 in polymorph S1

It is one ordered structure, in space group C2.

#### Set-up

The cell has 30 atoms, and these vectors in Å, which fix the axes x, y and z and all fractional coordinates: a₁ = (0.0000, -5.3464, 0.0000); a₂ = (-8.0479, 2.6732, 0.0241); a₃ = (1.1116, 0.0000, -8.6250). The ground state is that of r²SCAN+rVV10 in VASP, at 600 eV on a 4×2×2 mesh, with 266 valence electrons. A Hubbard U − J of 1.7 eV on the d shell of Mn is added, as calculated in VASP for this composition, chosen within the range tried to match HSE06's moment, and the structure is kept as it was relaxed, without a U and with the relaxation's own spins. The spins are in the lowest collinear order that was found for a cell of 30 atoms, with opposed sublattices.

```
       N       E                     dE             d eps       ncg     rms          rms(c)
DAV:   1     0.901685227602E+04    0.90169E+04   -0.84863E+04 11576   0.951E+03
DAV:   2     0.380076927062E+04   -0.52161E+04   -0.46283E+04  9464   0.264E+03
DAV:   3     0.868185972018E+03   -0.29326E+04   -0.27999E+04 10688   0.118E+03
DAV:   4    -0.596556805987E+02   -0.92784E+03   -0.86360E+03 12064   0.783E+02
DAV:   5    -0.350921833630E+03   -0.29127E+03   -0.27121E+03 12448   0.603E+02
DAV:   6    -0.442412988957E+03   -0.91491E+02   -0.87532E+02 12800   0.383E+02    0.571E+01
DAV:   7    -0.358909832985E+03    0.83503E+02   -0.30847E+02 12672   0.255E+02    0.370E+01
DAV:   8    -0.359043573650E+03   -0.13374E+00   -0.97611E+01 12800   0.147E+02    0.257E+01
DAV:   9    -0.360754490486E+03   -0.17109E+01   -0.64298E+01 12800   0.132E+02    0.150E+01
DAV:  10    -0.362215369858E+03   -0.14609E+01   -0.25127E+01 12640   0.110E+02    0.125E+01
DAV:  11    -0.363111877084E+03   -0.89651E+00   -0.62028E+00 12640   0.357E+01    0.378E+00
DAV:  12    -0.363222381359E+03   -0.11050E+00   -0.28423E+00 12480   0.241E+01    0.451E+00
DAV:  13    -0.363319251270E+03   -0.96870E-01   -0.93568E-01 12800   0.124E+01    0.463E+00
DAV:  14    -0.363325980826E+03   -0.67296E-02   -0.30523E-01 12800   0.612E+00    0.314E+00
DAV:  15    -0.363329097439E+03   -0.31166E-02   -0.25260E-01 12480   0.661E+00    0.145E+00
DAV:  16    -0.363343128822E+03   -0.14031E-01   -0.11237E-01 12800   0.384E+00    0.926E-01
DAV:  17    -0.363336636459E+03    0.64924E-02   -0.33571E-02 12408   0.306E+00    0.764E-01
DAV:  18    -0.363334231208E+03    0.24053E-02   -0.33517E-02 12760   0.165E+00    0.218E-01
DAV:  19    -0.363335026954E+03   -0.79575E-03   -0.80648E-03 10688   0.132E+00    0.225E-01
DAV:  20    -0.363335438359E+03   -0.41140E-03   -0.34848E-03 12016   0.806E-01    0.131E-01
DAV:  21    -0.363335650278E+03   -0.21192E-03   -0.14505E-03 11304   0.616E-01    0.135E-01
DAV:  22    -0.363335710370E+03   -0.60093E-04   -0.77292E-04 11064   0.329E-01    0.812E-02
DAV:  23    -0.363335705812E+03    0.45585E-05   -0.32268E-04  6840   0.260E-01    0.533E-02
DAV:  24    -0.363335744168E+03   -0.38356E-04   -0.19899E-04  7760   0.162E-01    0.156E-02
DAV:  25    -0.363335772831E+03   -0.28663E-04   -0.83986E-05  6336   0.102E-01    0.588E-03
DAV:  26    -0.363335777530E+03   -0.46992E-05   -0.38411E-05  5608   0.828E-02
   1 F= -.36333578E+03 E0= -.36333578E+03  d E =-.535170E-14  mag=    -0.0000
```

Its density was then held while many empty bands were found on other meshes. ε₂ is the sum of the squared dipoles of all the vertical transitions at each energy, broadened by Gaussians of 0.1 eV, since tetrahedra need too much memory in so large a cell. This treats electrons and holes as independent, so it has no excitons, no local fields and no transitions that need a phonon. These are the optical run's main settings.

```
ENCUT = 600
NBANDS = 249
ISMEAR = 0
SIGMA = 0.1
ISPIN = 2
LDAU = True
LDAUL = -1 -1 2 -1
LDAUU = 0.0 0.0 1.7 0.0
METAGGA = R2SCAN
LUSE_VDW = True
BPARAM = 11.95
CPARAM = 0.0093
ICHARG = 11
LOPTICS = True
OMEGAMAX = 120
NEDOS = 12001
CSHIFT = 1e-06
```

#### Convergence

Both meshes are moved off Γ by half a step, along each axis that has more than one point. A point that lies right on a light band's edge gives that edge too much weight, and here the edge is at Γ.

On the 4×2×2 mesh VASP's real part begins with the static tensor:

```
  frequency dependent      REAL DIELECTRIC FUNCTION (independent particle, no local field effects) density-density
     E(ev)        X           Y           Z
    0.000000    3.646989    3.921547    3.697311
```

On the 5×3×3 mesh VASP's real part begins with the static tensor:

```
  frequency dependent      REAL DIELECTRIC FUNCTION (independent particle, no local field effects) density-density
     E(ev)        X           Y           Z
    0.000000    3.649610    3.923216    3.705525
```

| Mesh | Distinct points | Bands | Complete to (eV) | Least direct gap (eV) | ε₁(0) along x | Along y | Along z | Mean |
| --- | --- | --- | --- | --- | --- | --- | --- | --- |
| 4×2×2 | 8 | 256 | 24.42 | 2.737 | 3.647 | 3.921 | 3.697 | 3.755 |
| 5×3×3 | 23 | 256 | 24.36 | 2.553 | 3.649 | 3.923 | 3.705 | 3.759 |

A run is complete up to its top band's lowest level, measured from the valence top. VASP rounds the number of bands up to suit its processors, so two meshes can have unlike numbers. The finer mesh is the one used from here on. As a check, the static limit was also summed directly from the dipoles at the mesh's points, as ε = 1 + (8π e²/V) Σ w r²/ΔE, where r² is the squared dipole as a mean over x, y and z, with e² = 14.400 eV Å, V = 370.97 Å³ and w each point's weight with its spins. That gives 3.759, against 3.759 from VASP. Up to 22 eV, where both runs are complete, this sum is 3.629 on the coarser mesh and 3.633 on the finer. The table shows how this sum and the oscillator strengths build up with the transitions' energy.

| Up to (eV) | ε₁(0) so far | Electrons' worth of strength |
| --- | --- | --- |
| 3 | 1.020 | 0.04 |
| 4 | 1.113 | 0.37 |
| 5 | 1.280 | 1.30 |
| 6 | 1.541 | 3.44 |
| 7 | 1.820 | 6.62 |
| 8 | 2.120 | 11.16 |
| 9 | 2.380 | 16.21 |
| 10 | 2.602 | 21.59 |
| 12 | 2.914 | 31.66 |
| 14 | 3.156 | 42.60 |
| 16 | 3.349 | 54.28 |
| 18 | 3.498 | 65.73 |
| 20 | 3.578 | 73.46 |
| 22 | 3.633 | 79.92 |
| 24 | 3.670 | 85.11 |
| 26 | 3.694 | 89.18 |
| 28 | 3.707 | 91.80 |
| 30 | 3.715 | 93.51 |
| all | 3.759 | 116.75 |

A complete set of bands would give about the cell's 266 electrons, so 149 are missing, all in transitions above 24.36 eV. One electron's strength at the energy ΔE adds (4π e² ħ²/mV)/ΔE² = 3.72 eV²/ΔE² to the static permittivity. So the permittivity here is too low, by at most 149 × 3.72/24.36² = 0.93, and by less as far as those transitions lie higher.

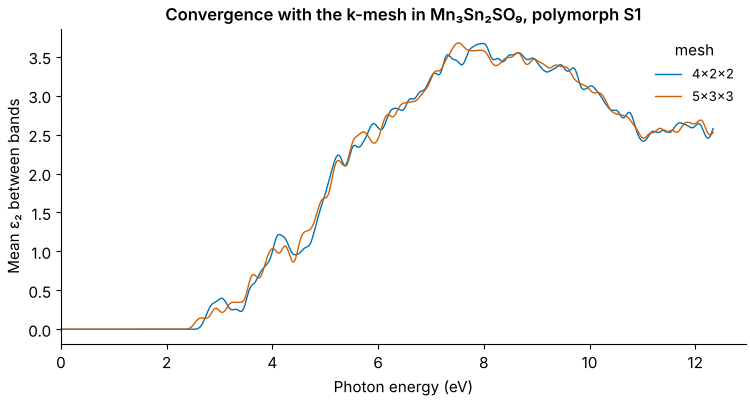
The mean ε₂ of transitions between bands on each k-mesh, as calculated, with no shift and no further smoothing.

#### The gap

The band edges were sought on the finer mesh and in a further run at the held density, at Γ and at the points where the band edges lay without a U. These are VASP's levels in eV round the gap, where the edges and the least direct gap lie. The two spins have the same levels, so either stands for both.

```
 spin component 2
 k-point    23 :       0.5000    0.5000    0.5000
  band No.  band energies     occupation
    132       4.9125      1.00000
    133       5.0364      1.00000
    134       9.0050      0.00000
    135       9.1752      0.00000
 spin component 1
 k-point     3 :       0.0000    0.0000    0.0000
  band No.  band energies     occupation
    132       4.8925      1.00000
    133       4.9798      1.00000
    134       7.3216      0.00000
    135       8.8311      0.00000
```

So r²SCAN+rVV10+U has the valence top at (0.5, 0.5, 0.5) and the conduction bottom at Γ, and its gap is 7.3216 − 5.0364 = 2.285 eV. The least direct gap is 2.342 eV, at Γ.

A semilocal functional tends to make gaps too narrow, so the levels were calculated again in the hybrid HSE06, with no U. A gap needs fewer k-points than a spectrum does. It was run at 500 eV on a 3×2×2 mesh, with the points where the band edges lay without a U added at no weight where the mesh lacks them. r²SCAN+U was run first with the same settings and no rVV10, to give the starting orbitals and a gap to compare with.

```
 spin component 1
 k-point     6 :       0.3333    0.0000    0.5000
  band No.  band energies     occupation
    132       4.9191      1.00000
    133       5.0324      1.00000
    134       8.6395      0.00000
    135       9.1148      0.00000
 spin component 1
 k-point     1 :       0.0000    0.0000    0.0000
  band No.  band energies     occupation
    132       4.9024      1.00000
    133       4.9894      1.00000
    134       7.3712      0.00000
    135       8.8703      0.00000
```

Its gap is 7.3712 − 5.0324 = 2.339 eV, and its least direct gap among these few points 2.382 eV. The hybrid then took these settings and cycles.

```
ENCUT = 500
NBANDS = 144
ISPIN = 2
GGA = PE
LHFCALC = True
HFSCREEN = 0.20787
PRECFOCK = Fast
```

```
       N       E                     dE             d eps       ncg     rms          rms(c)
DAV:   1    -0.288797939155E+03   -0.28880E+03   -0.36345E+00  8260   0.226E+01    0.125E+00
DAV:   2    -0.288861611584E+03   -0.63672E-01   -0.49060E-01  9216   0.797E+00    0.785E-01
DAV:   3    -0.288868674631E+03   -0.70630E-02   -0.95845E-02  8628   0.321E+00    0.656E-01
DAV:   4    -0.288870481280E+03   -0.18066E-02   -0.35801E-02  6496   0.239E+00    0.443E-01
DAV:   5    -0.288872072993E+03   -0.15917E-02   -0.18539E-02  6852   0.148E+00    0.332E-01
DAV:   6    -0.288872732350E+03   -0.65936E-03   -0.67038E-03  5384   0.114E+00    0.240E-01
DAV:   7    -0.288872838969E+03   -0.10662E-03   -0.18573E-03  3292   0.770E-01
   1 F= -.28887284E+03 E0= -.28887284E+03  d E =-.314268E-51  mag=     0.0000
```

These are its levels at every point that was run.

```
 spin component 1
 k-point     1 :       0.0000    0.0000    0.0000
  band No.  band energies     occupation
    132       4.0836      1.00000
    133       4.1826      1.00000
    134       7.5714      0.00000
    135       9.1894      0.00000
 k-point     2 :       0.3333    0.0000    0.0000
  band No.  band energies     occupation
    132       4.0239      1.00000
    133       4.1689      1.00000
    134       8.6762      0.00000
    135       9.3114      0.00000
 k-point     3 :       0.0000    0.5000    0.0000
  band No.  band energies     occupation
    132       4.1281      1.00000
    133       4.2078      1.00000
    134       7.9348      0.00000
    135       8.8735      0.00000
 k-point     4 :       0.3333    0.5000    0.0000
  band No.  band energies     occupation
    132       4.0547      1.00000
    133       4.1866      1.00000
    134       8.7639      0.00000
    135       9.3067      0.00000
 k-point     5 :       0.0000    0.0000    0.5000
  band No.  band energies     occupation
    132       4.1054      1.00000
    133       4.2213      1.00000
    134       8.1037      0.00000
    135       8.8610      0.00000
 k-point     6 :       0.3333    0.0000    0.5000
  band No.  band energies     occupation
    132       4.1015      1.00000
    133       4.2313      1.00000
    134       8.9306      0.00000
    135       9.4473      0.00000
 k-point     7 :       0.0000    0.5000    0.5000
  band No.  band energies     occupation
    132       4.0155      1.00000
    133       4.1278      1.00000
    134       8.4667      0.00000
    135       8.7752      0.00000
 k-point     8 :       0.3333    0.5000    0.5000
  band No.  band energies     occupation
    132       4.0223      1.00000
    133       4.1667      1.00000
    134       9.0894      0.00000
    135       9.3507      0.00000
 spin component 2
 k-point     1 :       0.0000    0.0000    0.0000
  band No.  band energies     occupation
    132       4.0835      1.00000
    133       4.1826      1.00000
    134       7.5714      0.00000
    135       9.1894      0.00000
 k-point     2 :       0.3333    0.0000    0.0000
  band No.  band energies     occupation
    132       4.0232      1.00000
    133       4.1986      1.00000
    134       8.6389      0.00000
    135       9.3571      0.00000
 k-point     3 :       0.0000    0.5000    0.0000
  band No.  band energies     occupation
    132       4.1280      1.00000
    133       4.2078      1.00000
    134       7.9348      0.00000
    135       8.8735      0.00000
 k-point     4 :       0.3333    0.5000    0.0000
  band No.  band energies     occupation
    132       4.0691      1.00000
    133       4.1513      1.00000
    134       8.8145      0.00000
    135       9.2966      0.00000
 k-point     5 :       0.0000    0.0000    0.5000
  band No.  band energies     occupation
    132       4.1053      1.00000
    133       4.2214      1.00000
    134       8.1037      0.00000
    135       8.8610      0.00000
 k-point     6 :       0.3333    0.0000    0.5000
  band No.  band energies     occupation
    132       4.0394      1.00000
    133       4.1809      1.00000
    134       8.9459      0.00000
    135       9.4211      0.00000
 k-point     7 :       0.0000    0.5000    0.5000
  band No.  band energies     occupation
    132       4.0155      1.00000
    133       4.1277      1.00000
    134       8.4667      0.00000
    135       8.7752      0.00000
 k-point     8 :       0.3333    0.5000    0.5000
  band No.  band energies     occupation
    132       4.1089      1.00000
    133       4.2001      1.00000
    134       9.0526      0.00000
    135       9.4086      0.00000
```

The valence top lies at (0.333, 0, 0.5) and the conduction bottom at Γ, so the gap is 7.5714 − 4.2313 = 3.340 eV. Among these points the least direct gap is 3.389 eV, at Γ. At the same settings the hybrid thus changes the gap by +1.001 eV. Those settings, with no rVV10, a lower cutoff and fewer points, take the gap from r²SCAN+rVV10+U's 2.285 to 2.339 eV, which no error bar here covers. Against the gap of the spectrum's own bands, HSE06's lies 3.3401 − 2.2852 = 1.0549 eV higher. Moving all their empty levels up by that puts their least direct gap at 2.342 + 1.055 = 3.40 eV.

For an error bar both were run again on a 2×2×1 mesh. First r²SCAN+U, then HSE06:

```
 spin component 2
 k-point     3 :       0.0000    0.5000    0.0000
  band No.  band energies     occupation
    132       4.9481      1.00000
    133       5.0106      1.00000
    134       7.7112      0.00000
    135       8.6046      0.00000
 spin component 1
 k-point     1 :       0.0000    0.0000    0.0000
  band No.  band energies     occupation
    132       4.9046      1.00000
    133       4.9941      1.00000
    134       7.3779      0.00000
    135       8.8746      0.00000
```

```
 spin component 1
 k-point     3 :       0.0000    0.5000    0.0000
  band No.  band energies     occupation
    132       4.1309      1.00000
    133       4.2065      1.00000
    134       7.9600      0.00000
    135       8.8899      0.00000
 spin component 1
 k-point     1 :       0.0000    0.0000    0.0000
  band No.  band energies     occupation
    132       4.0849      1.00000
    133       4.1850      1.00000
    134       7.5956      0.00000
    135       9.2028      0.00000
```

Here the gaps are 7.3779 − 5.0106 = 2.367 eV and 7.5956 − 4.2065 = 3.389 eV, so the hybrid's change is +1.022 eV. HSE06's gaps on the two meshes differ by |3.3401 − 3.3891| = 0.0490 eV.

Spin–orbit coupling was left out, since without a U no p, d or f shell of arsenic or a heavier element makes up 5% of either band edge.

#### Which transitions are allowed

A transition's oscillator strength along an axis is f = ΔE |r|² / (ħ²/2m), with r the dipole between its two states, read from VASP's file WAVEDER. It is added up over degenerate levels, for one spin. ħ²/2m is 3.810 eV Å². Here and below, physical constants are CODATA's. V1 is the highest filled band and C1 the lowest empty one. Here a transition counts as allowed if f reaches 0.05 along some axis, as forbidden if it stays under 0.001, and as weak in between. These are the lowest at the points of the further run, among those from at most the 11 highest filled bands to at most the 7 lowest empty ones, with r²SCAN+rVV10+U's own energies.

At (0.1, -0.167, 0.167):

| ΔE (eV) | From | To | r² along x, y, z (Å²) | f along x | f along y | f along z | Kind |
| --- | --- | --- | --- | --- | --- | --- | --- |
| 2.553 | V1 (Mn d 59% and O p 36%) | C1 (O p 31%, Sn s 26% and O s 25%) | 0.0965, 0.0074, 0.0035 | 0.0646 | 0.0050 | 0.0023 | allowed |
| 2.678 | V2 (Mn d 60% and O p 35%) | C1 (O p 31%, Sn s 26% and O s 25%) | 0.0475, 0.0281, 0.0307 | 0.0334 | 0.0198 | 0.0216 | weak |
| 2.778 | V3 (Mn d 60% and O p 36%) | C1 (O p 31%, Sn s 26% and O s 25%) | 0.0051, 0.0184, 0.0070 | 0.0037 | 0.0134 | 0.0051 | weak |
| 2.896 | V4 (Mn d 60% and O p 36%) | C1 (O p 31%, Sn s 26% and O s 25%) | 0.0401, 0.0675, 0.0174 | 0.0305 | 0.0513 | 0.0132 | allowed |
| 3.027 | V5 (Mn d 62% and O p 34%) | C1 (O p 31%, Sn s 26% and O s 25%) | 0.0173, 0.0425, 0.0032 | 0.0137 | 0.0338 | 0.0025 | weak |
| 3.160 | V6 (Mn d 61% and O p 34%) | C1 (O p 31%, Sn s 26% and O s 25%) | 0.0404, 0.0515, 0.0473 | 0.0335 | 0.0428 | 0.0393 | weak |
| 3.550 | V7 (Mn d 48% and O p 44%) | C1 (O p 31%, Sn s 26% and O s 25%) | 0.1319, 0.0258, 0.0062 | 0.1229 | 0.0240 | 0.0058 | allowed |
| 3.607 | V8 (Mn d 55% and O p 38%) | C1 (O p 31%, Sn s 26% and O s 25%) | 0.0004, 0.0330, 0.0956 | 0.0004 | 0.0312 | 0.0905 | allowed |
| 3.820 | V9 (Mn d 55% and O p 40%) | C1 (O p 31%, Sn s 26% and O s 25%) | 0.0063, 0.0216, 0.0441 | 0.0063 | 0.0217 | 0.0442 | weak |
| 3.915 | V1 (Mn d 59% and O p 36%) | C2 (O p 33%, Sn s 23%, Mn d 15% and O s 12%) | 0.0002, 0.0887, 0.0181 | 0.0002 | 0.0911 | 0.0186 | allowed |

At (0, 0.5, 0):

| ΔE (eV) | From | To | r² along x, y, z (Å²) | f along x | f along y | f along z | Kind |
| --- | --- | --- | --- | --- | --- | --- | --- |
| 2.660 | V1 (Mn d 57% and O p 39%) | C1 (O p 32%, Sn s 29% and O s 24%) | 0.0582, 0.0480, 0.0064 | 0.0406 | 0.0335 | 0.0045 | weak |
| 2.726 | V2 (Mn d 59% and O p 36%) | C1 (O p 32%, Sn s 29% and O s 24%) | 0.0027, 0.0926, 0.0002 | 0.0020 | 0.0663 | 0.0001 | allowed |
| 2.966 | V3 (Mn d 61% and O p 35%) | C1 (O p 32%, Sn s 29% and O s 24%) | 0.0517, 0.0047, 0.0646 | 0.0402 | 0.0036 | 0.0503 | allowed |
| 3.029 | V4 (Mn d 62% and O p 33%) | C1 (O p 32%, Sn s 29% and O s 24%) | 0.0014, 0.0372, 0.0117 | 0.0011 | 0.0296 | 0.0093 | weak |
| 3.168 | V5 (Mn d 63% and O p 32%) | C1 (O p 32%, Sn s 29% and O s 24%) | 0.0107, 0.1187, 0.0406 | 0.0089 | 0.0987 | 0.0337 | allowed |
| 3.285 | V6 (Mn d 61% and O p 35%) | C1 (O p 32%, Sn s 29% and O s 24%) | 0.0026, 0.0656, 0.0090 | 0.0022 | 0.0566 | 0.0078 | allowed |
| 3.547 | V1 (Mn d 57% and O p 39%) | C2 (O p 33%, Sn s 22% and O s 19%) | 0.0216, 0.0916, 0.0940 | 0.0201 | 0.0853 | 0.0876 | allowed |
| 3.613 | V2 (Mn d 59% and O p 36%) | C2 (O p 33%, Sn s 22% and O s 19%) | 0.0326, 0.0597, 0.0047 | 0.0309 | 0.0566 | 0.0044 | allowed |
| 3.618 | V7 (O p 50% and Mn d 42%) | C1 (O p 32%, Sn s 29% and O s 24%) | 0.4304, 0.0188, 0.0048 | 0.4087 | 0.0179 | 0.0045 | allowed |
| 3.698 | V8 (Mn d 52% and O p 40%) | C1 (O p 32%, Sn s 29% and O s 24%) | 0.0112, 0.0130, 0.0357 | 0.0108 | 0.0126 | 0.0347 | weak |

At Γ:

| ΔE (eV) | From | To | r² along x, y, z (Å²) | f along x | f along y | f along z | Kind |
| --- | --- | --- | --- | --- | --- | --- | --- |
| 2.342 | V1 (Mn d 60% and O p 36%) | C1 (O s 27%, O p 27% and Sn s 27%) | 0.0902, 0.0007, 0.0041 | 0.0554 | 0.0004 | 0.0025 | allowed |
| 2.429 | V2 (Mn d 59% and O p 36%) | C1 (O s 27%, O p 27% and Sn s 27%) | 0.0133, 0.0094, 0.0337 | 0.0084 | 0.0060 | 0.0215 | weak |
| 2.547 | V3 (Mn d 58% and O p 36%) | C1 (O s 27%, O p 27% and Sn s 27%) | 0.0031, 0.0036, 0.0175 | 0.0021 | 0.0024 | 0.0117 | weak |
| 2.692 | V4 (Mn d 60% and O p 36%) | C1 (O s 27%, O p 27% and Sn s 27%) | 0.0038, 0.0214, 0.0147 | 0.0027 | 0.0151 | 0.0104 | weak |
| 2.873 | V5 (Mn d 66% and O p 30%) | C1 (O s 27%, O p 27% and Sn s 27%) | 0.0074, 0.0138, 0.0191 | 0.0056 | 0.0104 | 0.0144 | weak |
| 2.913 | V6 (Mn d 58% and O p 38%) | C1 (O s 27%, O p 27% and Sn s 27%) | 0.0217, 0.0807, 0.0426 | 0.0166 | 0.0617 | 0.0326 | allowed |
| 3.335 | V7 (Mn d 50% and O p 43%) | C1 (O s 27%, O p 27% and Sn s 27%) | 0.1572, 0.0202, 0.0012 | 0.1376 | 0.0177 | 0.0010 | allowed |
| 3.396 | V8 (Mn d 51% and O p 41%) | C1 (O s 27%, O p 27% and Sn s 27%) | 0.0072, 0.0054, 0.1008 | 0.0064 | 0.0048 | 0.0898 | allowed |
| 3.601 | V9 (Mn d 52% and O p 42%) | C1 (O s 27%, O p 27% and Sn s 27%) | 0.0109, 0.0451, 0.1041 | 0.0103 | 0.0426 | 0.0984 | allowed |
| 3.684 | V10 (Mn d 66% and O p 30%) | C1 (O s 27%, O p 27% and Sn s 27%) | 0.0000, 0.0002, 0.0732 | 0.0000 | 0.0002 | 0.0708 | allowed |

The lowest transition, at Γ, goes from Mn d 60% and O p 36% to O s 27%, O p 27% and Sn s 27%. It is allowed, with f = 0.055 along x.

#### The spectrum

These are rows of VASP's imaginary part, every 0.1 eV and then every 0.5, on the 5×3×3 mesh, from just under the gap, before any shift.

```
  frequency dependent IMAGINARY DIELECTRIC FUNCTION (independent particle, no local field effects) density-density
     E(ev)      X         Y         Z
    2.100000    0.000000    0.000000    0.000000
    2.200000    0.000000    0.000000    0.000000
    2.300000    0.000174    0.000027    0.000025
    2.400000    0.011352    0.001809    0.001813
    2.500000    0.117221    0.019938    0.021658
    2.600000    0.252185    0.062449    0.075555
    2.700000    0.192043    0.114340    0.127783
    2.800000    0.145036    0.169331    0.152892
    2.900000    0.270311    0.322995    0.185854
    3.000000    0.267217    0.292733    0.161036
    3.100000    0.253871    0.270306    0.176004
    3.200000    0.401123    0.354490    0.230247
    3.300000    0.442895    0.399566    0.214531
    3.400000    0.485188    0.361072    0.191036
    3.500000    0.604138    0.456071    0.231522
    3.600000    0.846888    0.746772    0.443168
    3.700000    0.759129    0.738874    0.536708
    3.800000    0.938635    0.617271    0.550156
    3.900000    1.196301    0.850825    0.726663
    4.000000    1.288768    0.987728    0.844290
    4.100000    1.268660    0.900543    0.768226
    4.200000    1.235039    1.027729    0.859829
    4.300000    1.149906    1.013925    0.855646
    4.400000    1.040023    0.831760    0.731449
    4.500000    1.246285    0.906121    1.067398
    4.600000    1.514220    1.000960    1.239591
    4.700000    1.601208    1.047614    1.186930
    4.800000    1.639700    1.214174    1.323701
    4.900000    1.723053    1.678177    1.429753
    5.000000    1.596712    1.969419    1.482264
    5.100000    1.631097    2.222354    1.635395
    5.200000    1.741992    2.748055    1.890851
    5.300000    1.667377    2.692320    2.074908
    5.400000    1.722764    2.541812    2.097206
    5.500000    2.053899    2.758545    2.286473
    5.600000    2.260847    2.831728    2.349744
    5.700000    2.348428    2.717574    2.522135
    5.800000    2.273508    2.667341    2.544472
    5.900000    2.129173    2.760132    2.307307
    6.000000    2.303709    2.688814    2.362285
    6.100000    2.572105    2.689433    2.719420
    6.200000    2.595903    2.702166    2.959630
    6.300000    2.486666    2.722118    2.988818
    6.400000    2.578001    2.862717    3.113404
    6.500000    2.523803    2.996729    3.208861
    6.600000    2.479782    3.121940    3.122868
    6.700000    2.626093    3.139358    3.030716
    6.800000    2.746139    3.184487    3.065862
    6.900000    2.773081    3.251357    3.208515
    7.000000    2.837445    3.499712    3.288157
    7.100000    2.954663    3.681374    3.305608
    7.200000    2.925490    3.766396    3.346349
    7.300000    2.935236    4.035396    3.483144
    7.400000    3.010405    4.275072    3.517214
    7.500000    3.102820    4.373524    3.532259
    7.600000    3.130088    4.318302    3.481200
    7.700000    3.047854    4.267165    3.420092
    7.800000    3.022490    4.193930    3.520655
    7.900000    3.099339    4.161934    3.490273
    8.000000    3.149356    4.243101    3.319904
    8.100000    3.078488    4.198676    3.201054
    8.200000    3.007043    4.030155    3.137011
    8.300000    3.161333    3.850543    3.211374
    8.400000    3.299062    3.900872    3.232022
    8.500000    3.260861    3.926465    3.279276
    8.600000    3.335961    3.983016    3.265929
    8.700000    3.305423    4.038553    3.208905
    8.800000    3.188867    3.866463    3.187415
    8.900000    3.153381    3.793998    3.380181
    9.000000    3.067414    3.861781    3.440816
    9.100000    3.092564    3.797950    3.371838
    9.200000    3.067116    3.722946    3.308418
    9.300000    2.899722    3.879838    3.326332
    9.400000    2.854674    3.956024    3.349561
    9.500000    2.845104    3.896433    3.385898
    9.600000    2.888235    3.712229    3.434799
    9.700000    2.832776    3.401004    3.453650
    9.800000    2.861107    3.254926    3.373821
    9.900000    2.833337    3.306563    3.251019
   10.000000    2.698746    3.358008    3.180248
   10.100000    2.661224    3.316527    3.126188
   10.200000    2.668926    3.222305    3.204677
   10.300000    2.524552    3.177810    3.122239
   10.400000    2.358655    3.174620    2.922125
   10.500000    2.393207    3.119197    2.791551
   10.600000    2.441580    3.110203    2.696533
   10.700000    2.427736    3.136771    2.621182
   10.800000    2.415090    3.008704    2.560889
   10.900000    2.373648    2.840084    2.481378
   11.000000    2.267992    2.744176    2.354519
   11.100000    2.315631    2.794586    2.363159
   11.200000    2.303090    2.845364    2.430379
   11.300000    2.276447    2.951865    2.492832
   11.400000    2.217663    2.970570    2.477721
   11.500000    2.194448    2.919727    2.504562
   11.600000    2.229283    2.847657    2.543072
   11.700000    2.325268    2.751496    2.583793
   11.800000    2.404300    2.784264    2.750924
   11.900000    2.429401    2.720735    2.793355
   12.000000    2.387260    2.729024    2.809779
   12.100000    2.366403    2.761564    2.939513
   12.200000    2.304644    2.579150    2.844156
   12.300000    2.367497    2.436995    2.697951
   12.500000    2.663543    2.621885    2.679157
   13.000000    2.581778    2.421590    2.525228
   13.500000    2.386094    2.145557    2.346309
   14.000000    2.508947    2.139100    2.264966
   14.500000    2.535137    2.118187    2.283268
   15.000000    2.332244    2.160704    2.302103
   15.500000    2.137912    2.349392    2.180021
   16.000000    2.126250    2.449194    2.397234
   16.500000    1.882846    2.247372    2.287740
   17.000000    1.845797    2.200718    2.143083
   17.500000    1.712034    1.808622    1.805572
   18.000000    1.504054    1.491620    1.435180
   18.500000    1.325460    1.224107    1.287119
   19.000000    1.234814    1.080213    1.184418
   19.500000    1.146639    0.974634    1.070246
   20.000000    1.124820    0.877740    0.998062
   20.500000    1.085047    0.846542    0.929357
   21.000000    0.974714    0.849900    0.881785
   21.500000    0.900852    0.775010    0.816311
   22.000000    0.781595    0.756312    0.749151
   22.500000    0.733107    0.674694    0.681784
   23.000000    0.680461    0.617801    0.649363
   23.500000    0.656022    0.575013    0.630946
```

Every transition under 30 eV was moved up by the 1.055 eV that brings the gap to HSE06's, with its dipole kept, and ε₁ was found again. That takes the mean static permittivity from 3.76 to 3.45, with principal values from 3.35 to 3.60.

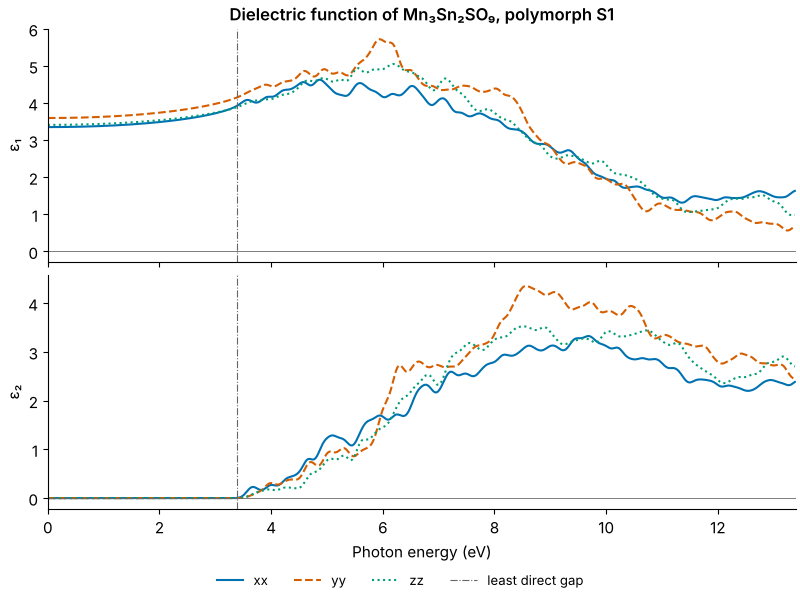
The real (top) and imaginary (bottom) diagonal parts of the dielectric tensor from independent transitions in r²SCAN+rVV10+U, moved up by 1.05 eV to HSE06's gap, smoothed by 0.05 eV.

The table gives the tensor that results, in the axes above, each value as a mean over 0.02 eV. The complex index is n + ik = √ε, the absorption coefficient is α = 4πk/λ, and the reflectance face on is |(√ε − 1)/(√ε + 1)|². In the table n, k and α are those of the mean of the tensor's diagonal, and R is the mean over its three principal polarisations.

| Energy (eV) | ε₁ xx | ε₁ yy | ε₁ zz | ε₁ xz | ε₂ xx | ε₂ yy | ε₂ zz | ε₂ xz | n | k | α (1/µm) | R (%) |
| --- | --- | --- | --- | --- | --- | --- | --- | --- | --- | --- | --- | --- |
| 0.0 | 3.35 | 3.60 | 3.41 | -0.02 | 0.00 | 0.00 | 0.00 | 0.00 | 1.859 | 0.000 | 0.00 | 9.0 |
| 0.5 | 3.36 | 3.61 | 3.42 | -0.02 | 0.00 | 0.00 | 0.00 | 0.00 | 1.861 | 0.000 | 0.00 | 9.0 |
| 1.0 | 3.38 | 3.63 | 3.44 | -0.02 | 0.00 | 0.00 | 0.00 | 0.00 | 1.867 | 0.000 | 0.00 | 9.1 |
| 1.5 | 3.43 | 3.68 | 3.48 | -0.02 | 0.00 | 0.00 | 0.00 | 0.00 | 1.878 | 0.000 | 0.00 | 9.3 |
| 2.0 | 3.49 | 3.74 | 3.54 | -0.02 | 0.00 | 0.00 | 0.00 | 0.00 | 1.895 | 0.000 | 0.00 | 9.6 |
| 2.4 | 3.56 | 3.82 | 3.60 | -0.01 | 0.00 | 0.00 | 0.00 | 0.00 | 1.913 | 0.000 | 0.00 | 9.8 |
| 2.5 | 3.58 | 3.84 | 3.62 | -0.01 | 0.00 | 0.00 | 0.00 | 0.00 | 1.918 | 0.000 | 0.00 | 9.9 |
| 2.6 | 3.61 | 3.86 | 3.64 | -0.01 | 0.00 | 0.00 | 0.00 | 0.00 | 1.924 | 0.000 | 0.00 | 10.0 |
| 2.7 | 3.63 | 3.89 | 3.66 | -0.01 | 0.00 | 0.00 | 0.00 | 0.00 | 1.931 | 0.000 | 0.00 | 10.1 |
| 2.8 | 3.66 | 3.92 | 3.69 | -0.01 | 0.00 | 0.00 | 0.00 | 0.00 | 1.938 | 0.000 | 0.00 | 10.2 |
| 2.9 | 3.69 | 3.95 | 3.71 | -0.01 | 0.00 | 0.00 | 0.00 | 0.00 | 1.945 | 0.000 | 0.00 | 10.3 |
| 3.0 | 3.72 | 3.98 | 3.74 | -0.01 | 0.00 | 0.00 | 0.00 | 0.00 | 1.953 | 0.000 | 0.00 | 10.4 |
| 3.1 | 3.76 | 4.02 | 3.77 | -0.01 | 0.00 | 0.00 | 0.00 | 0.00 | 1.962 | 0.000 | 0.00 | 10.5 |
| 3.2 | 3.81 | 4.06 | 3.81 | 0.00 | 0.00 | 0.00 | 0.00 | 0.00 | 1.972 | 0.000 | 0.00 | 10.7 |
| 3.3 | 3.86 | 4.10 | 3.85 | 0.00 | 0.00 | 0.00 | 0.00 | 0.00 | 1.984 | 0.000 | 0.00 | 10.9 |
| 3.4 | 3.93 | 4.16 | 3.89 | 0.01 | 0.00 | 0.00 | 0.00 | 0.00 | 1.999 | 0.000 | 0.01 | 11.1 |
| 3.5 | 4.05 | 4.23 | 3.96 | 0.03 | 0.04 | 0.01 | 0.01 | 0.01 | 2.019 | 0.004 | 0.16 | 11.4 |
| 3.6 | 4.10 | 4.31 | 4.03 | 0.03 | 0.20 | 0.04 | 0.04 | 0.07 | 2.036 | 0.023 | 0.83 | 11.7 |
| 3.7 | 4.00 | 4.38 | 4.07 | -0.04 | 0.24 | 0.09 | 0.10 | 0.08 | 2.037 | 0.035 | 1.33 | 11.7 |
| 3.8 | 4.03 | 4.44 | 4.08 | -0.06 | 0.15 | 0.13 | 0.14 | 0.03 | 2.046 | 0.035 | 1.34 | 11.8 |
| 3.9 | 4.17 | 4.52 | 4.10 | -0.02 | 0.20 | 0.24 | 0.17 | 0.00 | 2.066 | 0.049 | 1.94 | 12.1 |
| 4.0 | 4.16 | 4.44 | 4.10 | -0.01 | 0.29 | 0.33 | 0.18 | 0.06 | 2.059 | 0.065 | 2.64 | 12.0 |
| 4.1 | 4.21 | 4.47 | 4.16 | -0.05 | 0.24 | 0.26 | 0.15 | 0.06 | 2.069 | 0.053 | 2.19 | 12.2 |
| 4.2 | 4.35 | 4.57 | 4.23 | -0.08 | 0.32 | 0.31 | 0.21 | 0.04 | 2.095 | 0.067 | 2.85 | 12.6 |
| 4.3 | 4.35 | 4.59 | 4.24 | -0.08 | 0.43 | 0.38 | 0.22 | 0.00 | 2.098 | 0.082 | 3.59 | 12.6 |
| 4.4 | 4.41 | 4.62 | 4.30 | -0.03 | 0.45 | 0.38 | 0.21 | -0.01 | 2.109 | 0.082 | 3.66 | 12.8 |
| 4.5 | 4.51 | 4.76 | 4.43 | -0.04 | 0.52 | 0.37 | 0.19 | 0.03 | 2.138 | 0.084 | 3.83 | 13.2 |
| 4.6 | 4.60 | 4.91 | 4.61 | -0.03 | 0.74 | 0.60 | 0.32 | 0.02 | 2.173 | 0.127 | 5.94 | 13.8 |
| 4.7 | 4.43 | 4.76 | 4.60 | -0.05 | 0.82 | 0.78 | 0.51 | 0.08 | 2.150 | 0.163 | 7.78 | 13.6 |
| 4.8 | 4.58 | 4.69 | 4.59 | -0.15 | 0.78 | 0.66 | 0.53 | 0.04 | 2.155 | 0.153 | 7.43 | 13.6 |
| 4.9 | 4.65 | 4.91 | 4.68 | -0.13 | 1.09 | 0.68 | 0.62 | -0.05 | 2.186 | 0.182 | 9.05 | 14.2 |
| 5.0 | 4.48 | 4.90 | 4.66 | -0.11 | 1.23 | 0.96 | 0.79 | -0.08 | 2.176 | 0.228 | 11.57 | 14.2 |
| 5.1 | 4.33 | 4.76 | 4.55 | -0.01 | 1.31 | 0.95 | 0.81 | -0.15 | 2.146 | 0.239 | 12.33 | 13.8 |
| 5.2 | 4.23 | 4.85 | 4.64 | 0.08 | 1.23 | 0.94 | 0.78 | -0.02 | 2.151 | 0.229 | 12.07 | 13.8 |
| 5.3 | 4.19 | 4.79 | 4.61 | 0.00 | 1.23 | 1.07 | 0.91 | 0.03 | 2.143 | 0.249 | 13.38 | 13.8 |
| 5.4 | 4.21 | 4.72 | 4.61 | -0.03 | 1.08 | 0.91 | 0.76 | 0.01 | 2.135 | 0.215 | 11.77 | 13.5 |
| 5.5 | 4.47 | 4.96 | 4.95 | -0.01 | 1.09 | 0.83 | 0.84 | 0.03 | 2.200 | 0.209 | 11.68 | 14.4 |
| 5.6 | 4.56 | 5.11 | 4.92 | -0.06 | 1.37 | 0.97 | 1.20 | 0.09 | 2.222 | 0.266 | 15.11 | 15.0 |
| 5.7 | 4.45 | 5.22 | 4.79 | -0.18 | 1.57 | 1.02 | 1.19 | 0.01 | 2.213 | 0.285 | 16.46 | 15.0 |
| 5.8 | 4.34 | 5.44 | 4.91 | -0.11 | 1.60 | 1.08 | 1.24 | -0.11 | 2.232 | 0.293 | 17.25 | 15.3 |
| 5.9 | 4.29 | 5.74 | 4.91 | -0.05 | 1.69 | 1.40 | 1.39 | -0.06 | 2.256 | 0.331 | 19.82 | 15.8 |
| 6.0 | 4.14 | 5.69 | 4.90 | -0.09 | 1.69 | 1.86 | 1.46 | -0.09 | 2.247 | 0.371 | 22.57 | 15.8 |
| 6.1 | 4.20 | 5.62 | 5.00 | 0.00 | 1.57 | 2.04 | 1.52 | -0.13 | 2.255 | 0.380 | 23.48 | 15.9 |
| 6.2 | 4.27 | 5.63 | 5.07 | 0.01 | 1.71 | 2.48 | 1.77 | -0.05 | 2.276 | 0.437 | 27.45 | 16.6 |
| 6.3 | 4.18 | 5.10 | 4.99 | -0.03 | 1.71 | 2.80 | 1.99 | -0.09 | 2.234 | 0.485 | 30.96 | 16.4 |
| 6.4 | 4.30 | 4.85 | 4.85 | 0.05 | 1.67 | 2.57 | 2.08 | -0.13 | 2.212 | 0.476 | 30.87 | 16.1 |
| 6.5 | 4.49 | 4.92 | 4.86 | 0.11 | 1.86 | 2.63 | 2.17 | -0.04 | 2.237 | 0.496 | 32.68 | 16.6 |
| 6.6 | 4.41 | 4.75 | 4.75 | 0.06 | 2.18 | 2.82 | 2.33 | -0.02 | 2.222 | 0.549 | 36.75 | 16.8 |
| 6.7 | 4.22 | 4.51 | 4.69 | 0.09 | 2.30 | 2.79 | 2.42 | -0.02 | 2.191 | 0.571 | 38.80 | 16.6 |
| 6.8 | 4.01 | 4.45 | 4.50 | 0.09 | 2.35 | 2.67 | 2.57 | 0.04 | 2.160 | 0.586 | 40.36 | 16.3 |
| 6.9 | 3.92 | 4.48 | 4.30 | 0.06 | 2.18 | 2.71 | 2.44 | 0.06 | 2.135 | 0.572 | 40.02 | 15.9 |
| 7.0 | 4.10 | 4.36 | 4.47 | 0.02 | 2.17 | 2.74 | 2.27 | 0.04 | 2.149 | 0.557 | 39.52 | 16.0 |
| 7.1 | 4.15 | 4.35 | 4.70 | 0.08 | 2.42 | 2.67 | 2.52 | 0.02 | 2.177 | 0.582 | 41.90 | 16.5 |
| 7.2 | 3.93 | 4.36 | 4.60 | 0.10 | 2.63 | 2.71 | 2.86 | 0.12 | 2.167 | 0.630 | 46.01 | 16.9 |
| 7.3 | 3.73 | 4.39 | 4.36 | 0.02 | 2.53 | 2.69 | 2.99 | 0.15 | 2.138 | 0.640 | 47.33 | 16.6 |
| 7.4 | 3.76 | 4.48 | 4.27 | 0.02 | 2.53 | 2.80 | 3.03 | 0.14 | 2.143 | 0.649 | 48.69 | 16.8 |
| 7.5 | 3.66 | 4.46 | 4.13 | -0.02 | 2.57 | 2.92 | 3.18 | 0.18 | 2.131 | 0.678 | 51.52 | 16.9 |
| 7.6 | 3.64 | 4.44 | 3.89 | -0.07 | 2.48 | 3.06 | 3.18 | 0.18 | 2.112 | 0.689 | 53.06 | 16.8 |
| 7.7 | 3.73 | 4.32 | 3.77 | -0.11 | 2.54 | 3.14 | 3.08 | 0.20 | 2.103 | 0.694 | 54.19 | 16.8 |
| 7.8 | 3.70 | 4.30 | 3.81 | -0.18 | 2.69 | 3.15 | 3.02 | 0.17 | 2.105 | 0.701 | 55.43 | 16.9 |
| 7.9 | 3.60 | 4.32 | 3.85 | -0.23 | 2.77 | 3.20 | 3.14 | 0.16 | 2.108 | 0.720 | 57.65 | 17.2 |
| 8.0 | 3.56 | 4.41 | 3.74 | -0.33 | 2.78 | 3.34 | 3.26 | 0.07 | 2.110 | 0.741 | 60.12 | 17.4 |
| 8.1 | 3.52 | 4.34 | 3.61 | -0.31 | 2.91 | 3.63 | 3.30 | -0.08 | 2.105 | 0.779 | 63.91 | 17.8 |
| 8.2 | 3.35 | 4.19 | 3.55 | -0.21 | 2.95 | 3.69 | 3.30 | -0.16 | 2.082 | 0.797 | 66.23 | 17.8 |
| 8.3 | 3.29 | 4.20 | 3.52 | -0.10 | 2.91 | 3.89 | 3.41 | -0.14 | 2.083 | 0.817 | 68.76 | 18.0 |
| 8.4 | 3.29 | 4.03 | 3.35 | -0.09 | 2.95 | 4.13 | 3.50 | -0.09 | 2.070 | 0.852 | 72.56 | 18.4 |
| 8.5 | 3.24 | 3.75 | 3.20 | -0.08 | 3.05 | 4.35 | 3.53 | -0.11 | 2.047 | 0.890 | 76.67 | 18.7 |
| 8.6 | 3.09 | 3.41 | 3.04 | 0.02 | 3.15 | 4.36 | 3.51 | -0.10 | 2.005 | 0.916 | 79.83 | 18.7 |
| 8.7 | 2.93 | 3.21 | 2.93 | 0.01 | 3.10 | 4.29 | 3.45 | 0.03 | 1.966 | 0.918 | 80.96 | 18.4 |
| 8.8 | 2.89 | 3.02 | 2.91 | -0.06 | 3.02 | 4.25 | 3.46 | 0.06 | 1.946 | 0.919 | 82.01 | 18.2 |
| 8.9 | 2.91 | 2.92 | 2.74 | -0.12 | 3.04 | 4.15 | 3.53 | 0.06 | 1.928 | 0.928 | 83.67 | 18.2 |
| 9.0 | 2.83 | 2.86 | 2.54 | -0.18 | 3.14 | 4.20 | 3.41 | 0.02 | 1.905 | 0.940 | 85.78 | 18.3 |
| 9.1 | 2.69 | 2.64 | 2.50 | -0.17 | 3.13 | 4.25 | 3.27 | -0.05 | 1.872 | 0.947 | 87.37 | 18.1 |
| 9.2 | 2.65 | 2.43 | 2.52 | -0.14 | 3.03 | 4.13 | 3.15 | -0.06 | 1.844 | 0.931 | 86.79 | 17.6 |
| 9.3 | 2.75 | 2.33 | 2.61 | -0.13 | 3.06 | 3.94 | 3.17 | -0.05 | 1.845 | 0.918 | 86.52 | 17.5 |
| 9.4 | 2.69 | 2.42 | 2.57 | -0.17 | 3.25 | 3.85 | 3.22 | -0.02 | 1.850 | 0.930 | 88.58 | 17.7 |
| 9.5 | 2.49 | 2.39 | 2.54 | -0.20 | 3.28 | 3.93 | 3.25 | -0.11 | 1.837 | 0.949 | 91.40 | 17.9 |
| 9.6 | 2.42 | 2.33 | 2.46 | -0.13 | 3.29 | 3.93 | 3.28 | -0.11 | 1.824 | 0.960 | 93.42 | 18.0 |
| 9.7 | 2.24 | 2.22 | 2.38 | -0.17 | 3.35 | 4.05 | 3.26 | -0.10 | 1.803 | 0.985 | 96.86 | 18.3 |
| 9.8 | 2.07 | 1.97 | 2.37 | -0.19 | 3.24 | 3.97 | 3.17 | -0.15 | 1.761 | 0.982 | 97.50 | 18.0 |
| 9.9 | 2.04 | 1.96 | 2.48 | -0.14 | 3.16 | 3.80 | 3.27 | -0.22 | 1.759 | 0.968 | 97.15 | 17.7 |
| 10.0 | 1.95 | 1.98 | 2.34 | -0.07 | 3.13 | 3.84 | 3.44 | -0.21 | 1.752 | 0.990 | 100.37 | 18.1 |
| 10.1 | 1.94 | 1.85 | 2.16 | -0.04 | 3.05 | 3.84 | 3.41 | -0.17 | 1.724 | 0.996 | 101.95 | 18.0 |
| 10.2 | 1.86 | 1.79 | 2.08 | -0.07 | 3.12 | 3.75 | 3.32 | -0.14 | 1.704 | 0.997 | 103.09 | 17.9 |
| 10.3 | 1.70 | 1.85 | 2.08 | -0.09 | 2.99 | 3.77 | 3.31 | -0.19 | 1.691 | 0.992 | 103.59 | 17.7 |
| 10.4 | 1.73 | 1.71 | 2.03 | -0.03 | 2.87 | 3.96 | 3.34 | -0.23 | 1.684 | 1.006 | 106.05 | 17.9 |
| 10.5 | 1.75 | 1.45 | 1.98 | 0.00 | 2.84 | 3.92 | 3.37 | -0.17 | 1.661 | 1.017 | 108.20 | 18.1 |
| 10.6 | 1.76 | 1.23 | 1.90 | 0.00 | 2.87 | 3.83 | 3.40 | -0.19 | 1.638 | 1.028 | 110.44 | 18.3 |
| 10.7 | 1.66 | 1.05 | 1.77 | 0.04 | 2.87 | 3.56 | 3.45 | -0.15 | 1.599 | 1.030 | 111.67 | 18.3 |
| 10.8 | 1.65 | 1.13 | 1.61 | 0.00 | 2.84 | 3.31 | 3.43 | -0.14 | 1.577 | 1.012 | 110.75 | 17.8 |
| 10.9 | 1.56 | 1.29 | 1.47 | 0.01 | 2.86 | 3.26 | 3.32 | -0.17 | 1.565 | 1.006 | 111.13 | 17.5 |
| 11.0 | 1.44 | 1.30 | 1.42 | 0.04 | 2.77 | 3.35 | 3.23 | -0.17 | 1.549 | 1.006 | 112.16 | 17.5 |
| 11.1 | 1.45 | 1.20 | 1.39 | 0.09 | 2.66 | 3.35 | 3.14 | -0.15 | 1.530 | 0.996 | 112.05 | 17.2 |
| 11.2 | 1.45 | 1.12 | 1.41 | 0.10 | 2.68 | 3.28 | 3.16 | -0.07 | 1.523 | 0.997 | 113.23 | 17.2 |
| 11.3 | 1.33 | 1.12 | 1.23 | 0.03 | 2.62 | 3.19 | 3.21 | -0.03 | 1.496 | 1.005 | 115.05 | 17.3 |
| 11.4 | 1.31 | 1.12 | 1.06 | -0.05 | 2.44 | 3.18 | 3.02 | -0.03 | 1.461 | 0.986 | 113.94 | 16.8 |
| 11.5 | 1.45 | 1.07 | 1.06 | -0.10 | 2.35 | 3.15 | 2.85 | -0.12 | 1.454 | 0.958 | 111.67 | 16.2 |
| 11.6 | 1.50 | 1.06 | 1.08 | -0.03 | 2.43 | 3.10 | 2.75 | -0.18 | 1.454 | 0.949 | 111.55 | 16.0 |
| 11.7 | 1.46 | 1.04 | 1.10 | -0.01 | 2.44 | 3.14 | 2.66 | -0.17 | 1.448 | 0.948 | 112.38 | 15.9 |
| 11.8 | 1.44 | 0.89 | 1.12 | 0.00 | 2.42 | 3.11 | 2.59 | -0.20 | 1.429 | 0.947 | 113.21 | 15.9 |
| 11.9 | 1.41 | 0.82 | 1.14 | 0.04 | 2.41 | 2.91 | 2.53 | -0.21 | 1.409 | 0.928 | 111.99 | 15.5 |
| 12.0 | 1.37 | 0.90 | 1.15 | 0.05 | 2.32 | 2.79 | 2.42 | -0.18 | 1.396 | 0.898 | 109.21 | 14.8 |
| 12.1 | 1.47 | 1.03 | 1.29 | 0.04 | 2.28 | 2.75 | 2.34 | -0.20 | 1.419 | 0.866 | 106.19 | 14.1 |
| 12.2 | 1.45 | 1.07 | 1.40 | 0.07 | 2.32 | 2.83 | 2.39 | -0.25 | 1.439 | 0.874 | 108.10 | 14.3 |
| 12.3 | 1.44 | 1.09 | 1.43 | 0.14 | 2.28 | 2.88 | 2.46 | -0.24 | 1.446 | 0.878 | 109.45 | 14.4 |
| 12.4 | 1.44 | 1.00 | 1.41 | 0.16 | 2.26 | 2.99 | 2.49 | -0.23 | 1.443 | 0.894 | 112.37 | 14.8 |
| 12.5 | 1.48 | 0.88 | 1.44 | 0.24 | 2.20 | 2.93 | 2.47 | -0.24 | 1.432 | 0.885 | 112.07 | 14.7 |
| 12.6 | 1.56 | 0.81 | 1.47 | 0.33 | 2.21 | 2.91 | 2.54 | -0.16 | 1.438 | 0.888 | 113.43 | 14.9 |
| 12.7 | 1.63 | 0.75 | 1.48 | 0.34 | 2.26 | 2.79 | 2.54 | -0.06 | 1.436 | 0.881 | 113.45 | 14.9 |
| 12.8 | 1.62 | 0.80 | 1.54 | 0.32 | 2.37 | 2.77 | 2.66 | 0.02 | 1.456 | 0.893 | 115.84 | 15.1 |
| 12.9 | 1.55 | 0.75 | 1.43 | 0.27 | 2.42 | 2.76 | 2.79 | 0.11 | 1.446 | 0.919 | 120.18 | 15.6 |
| 13.0 | 1.47 | 0.75 | 1.34 | 0.19 | 2.42 | 2.71 | 2.79 | 0.13 | 1.429 | 0.924 | 121.72 | 15.6 |
| 13.1 | 1.46 | 0.73 | 1.31 | 0.16 | 2.37 | 2.75 | 2.87 | 0.14 | 1.427 | 0.933 | 123.90 | 15.8 |
| 13.2 | 1.45 | 0.57 | 1.09 | 0.09 | 2.34 | 2.71 | 2.93 | 0.17 | 1.395 | 0.953 | 127.51 | 16.3 |
| 13.3 | 1.56 | 0.57 | 0.96 | 0.00 | 2.30 | 2.49 | 2.76 | 0.14 | 1.369 | 0.918 | 123.79 | 15.5 |
| 13.5 | 1.54 | 0.78 | 0.97 | 0.04 | 2.64 | 2.59 | 2.70 | -0.02 | 1.406 | 0.940 | 128.63 | 15.9 |
| 14.0 | 1.22 | 0.46 | 0.87 | -0.02 | 2.60 | 2.45 | 2.48 | -0.01 | 1.322 | 0.949 | 134.69 | 16.2 |
| 14.5 | 0.91 | 0.60 | 0.77 | 0.05 | 2.43 | 2.14 | 2.35 | -0.06 | 1.263 | 0.914 | 134.35 | 15.2 |
| 15.0 | 0.90 | 0.73 | 0.77 | 0.11 | 2.52 | 2.09 | 2.27 | -0.05 | 1.270 | 0.902 | 137.12 | 14.9 |
| 15.5 | 0.77 | 0.66 | 0.82 | 0.08 | 2.45 | 2.10 | 2.23 | 0.06 | 1.252 | 0.903 | 141.84 | 14.9 |
| 16.0 | 0.54 | 0.68 | 0.68 | 0.08 | 2.33 | 2.17 | 2.28 | 0.07 | 1.220 | 0.925 | 150.05 | 15.7 |
| 16.5 | 0.38 | 0.56 | 0.50 | -0.05 | 2.13 | 2.37 | 2.22 | 0.07 | 1.178 | 0.951 | 159.08 | 16.6 |
| 17.0 | 0.24 | 0.32 | 0.53 | -0.07 | 2.15 | 2.47 | 2.36 | -0.06 | 1.166 | 0.998 | 171.90 | 18.1 |
| 17.5 | 0.13 | 0.04 | 0.07 | 0.09 | 1.93 | 2.27 | 2.36 | -0.07 | 1.065 | 1.028 | 182.29 | 19.9 |
| 18.0 | 0.16 | -0.19 | -0.11 | 0.14 | 1.84 | 2.21 | 2.18 | -0.02 | 1.007 | 1.030 | 187.98 | 20.8 |
| 18.5 | -0.08 | -0.42 | -0.34 | 0.07 | 1.74 | 1.85 | 1.85 | 0.04 | 0.882 | 1.029 | 192.91 | 23.3 |
| 19.0 | -0.08 | -0.48 | -0.36 | 0.03 | 1.52 | 1.53 | 1.47 | 0.07 | 0.785 | 0.960 | 184.84 | 23.7 |
| 19.5 | -0.06 | -0.41 | -0.28 | 0.02 | 1.35 | 1.26 | 1.31 | 0.09 | 0.736 | 0.890 | 175.82 | 22.8 |
| 20.0 | -0.03 | -0.28 | -0.13 | 0.01 | 1.24 | 1.09 | 1.19 | 0.07 | 0.720 | 0.815 | 165.28 | 20.8 |
| 20.5 | 0.05 | -0.17 | -0.14 | -0.07 | 1.13 | 0.98 | 1.10 | 0.04 | 0.702 | 0.762 | 158.26 | 19.4 |
| 21.0 | 0.04 | -0.10 | -0.08 | -0.06 | 1.12 | 0.87 | 1.01 | 0.04 | 0.690 | 0.724 | 154.04 | 18.6 |
| 21.5 | 0.03 | -0.04 | -0.03 | -0.06 | 1.08 | 0.85 | 0.93 | 0.00 | 0.686 | 0.696 | 151.65 | 17.7 |
| 22.0 | -0.01 | 0.00 | -0.06 | -0.07 | 0.98 | 0.85 | 0.90 | -0.01 | 0.667 | 0.683 | 152.39 | 17.9 |
| 22.5 | 0.01 | -0.01 | -0.05 | -0.03 | 0.89 | 0.78 | 0.84 | -0.03 | 0.640 | 0.653 | 148.84 | 17.9 |
| 23.0 | 0.00 | 0.02 | 0.00 | -0.04 | 0.79 | 0.76 | 0.76 | -0.06 | 0.622 | 0.617 | 143.92 | 17.5 |
| 23.5 | 0.02 | 0.02 | 0.03 | 0.00 | 0.75 | 0.68 | 0.68 | -0.05 | 0.602 | 0.583 | 138.91 | 17.2 |
| 24.0 | 0.08 | 0.06 | 0.06 | 0.04 | 0.69 | 0.62 | 0.67 | -0.06 | 0.602 | 0.545 | 132.68 | 15.9 |
| 24.5 | 0.07 | 0.06 | 0.10 | 0.03 | 0.66 | 0.58 | 0.64 | -0.01 | 0.594 | 0.527 | 130.80 | 15.7 |
| 25.0 | 0.09 | 0.06 | 0.08 | 0.02 | 0.60 | 0.54 | 0.59 | 0.00 | 0.573 | 0.502 | 127.29 | 16.0 |

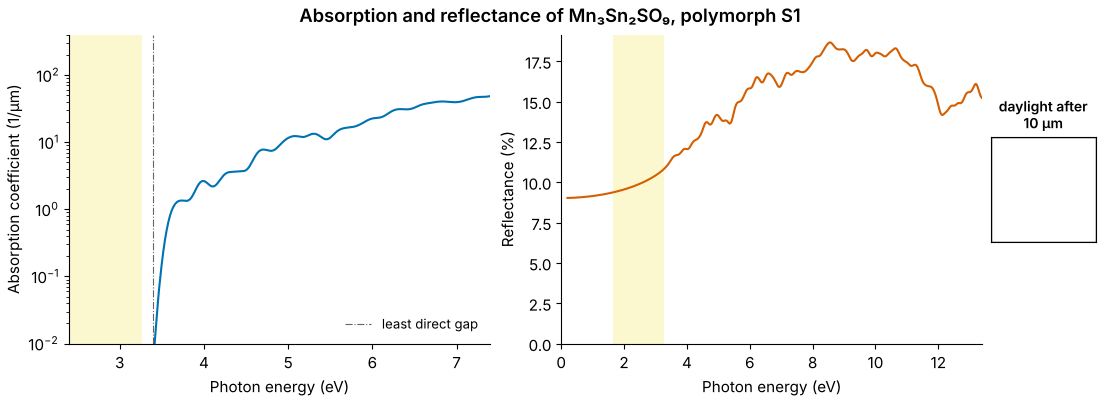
The absorption coefficient of the mean permittivity (left), and the reflectance face on as a mean over polarisations, smoothed by 0.05 eV (middle), moved up by 1.05 eV to HSE06's gap. Yellow marks the visible range. The square is the colour of daylight after 10 µm of the crystal, with no loss to reflection.

Daylight that has passed 10 µm of the crystal has the CIELAB coordinates L* 100, a* 0, b* 0, which is colourless. With no shift it has L* 95, a* -11, b* 134, which is yellow. Daylight and the eye are the CIE's standards, D65 and the observer of 1931. Excitons, which are left out, absorb below the gap, and so could colour it.

These are the most prominent peaks of the mean ε₂ between bands below 13 eV, after smoothing by 0.1 eV. The shares are those of the transitions within 0.25 eV of each, by the shells on which they start and end.

| Energy (eV) | ε₂ | Largest shares |
| --- | --- | --- |
| 8.60 | 3.64 | O p → Mn d 33%, Mn d → Mn d 17% and O p → O p 12% |

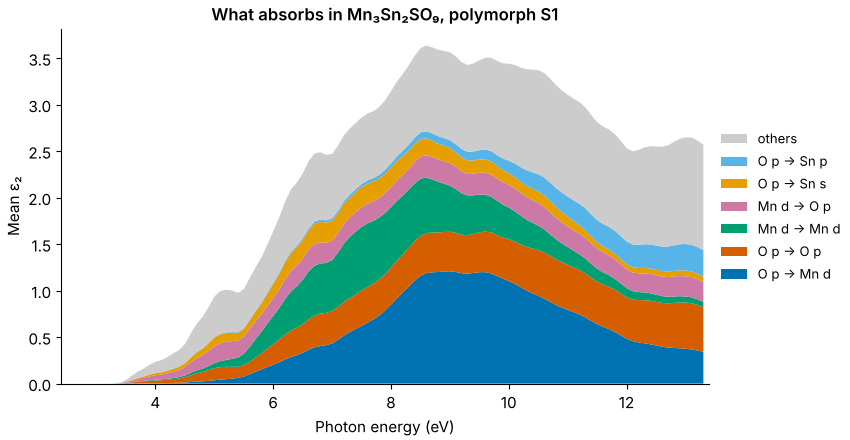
The mean ε₂, moved up by 1.05 eV to HSE06's gap, smoothed by 0.1 eV and split by the shells on which its transitions start and end. The shares are those at the coarser mesh's points, by the states' weights in the atoms' spheres.

#### Energy loss and films

A fast electron loses energy in proportion to −Im(1/ε), which peaks at a plasmon, where ε₁ passes through zero. A peak at which ε₁ stays far from zero comes from transitions between bands, and the main plasmon can lie above the range shown. Local fields, which are left out, move such peaks, and transitions above 30 eV count here only by their static part. The curve is highest near the end of its range, and isn't reliable there, since local fields can damp such a rise strongly and the calculated bands are running out.

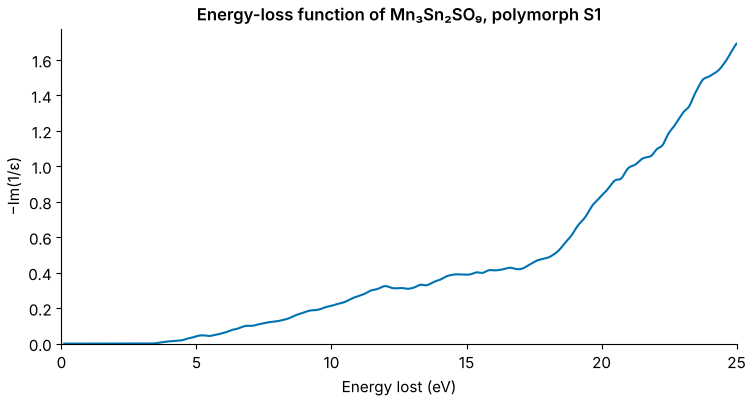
The loss function of the mean permittivity, as fast electrons would see it at small angles, moved up by 1.05 eV to HSE06's gap, smoothed by 0.1 eV.

A free-standing film of thickness d passes the share |(1 − r²) e^(iδ) / (1 − r² e^(2iδ))|² of the light, with r = (√ε − 1)/(√ε + 1) and δ = 2π √ε d/λ. The table gives it in %, for the mean permittivity.

| Wavelength (nm) | 50 nm | 200 nm | 1000 nm |
| --- | --- | --- | --- |
| 193 | 15.9 | 0.2 | 0.0 |
| 248 | 48.1 | 7.2 | 0.0 |
| 355 | 64.1 | 73.1 | 60.1 |
| 405 | 65.7 | 97.9 | 72.2 |
| 486 | 69.5 | 68.5 | 96.1 |
| 589 | 74.7 | 77.3 | 68.6 |
| 656 | 77.7 | 91.0 | 82.5 |
| 1064 | 89.1 | 77.7 | 69.2 |
| 1550 | 94.3 | 69.5 | 71.3 |
| 2500 | 97.7 | 77.9 | 69.6 |

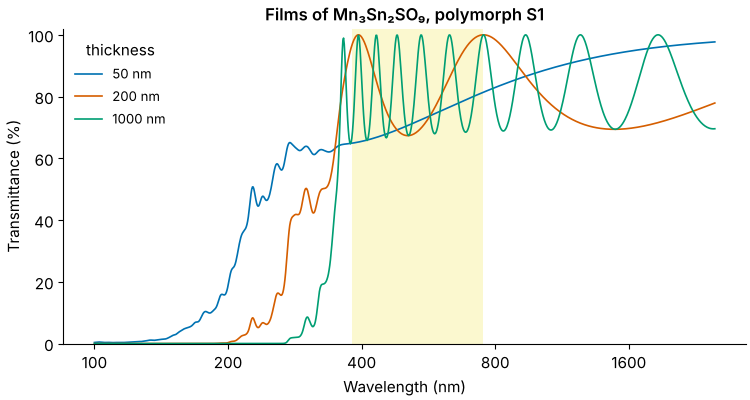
The transmittance of free-standing films of fine grains, with their interference fringes, moved up by 1.05 eV to HSE06's gap. Yellow marks the visible range.

#### Refractive index

Under the gap the principal indices are the roots of the tensor's eigenvalues, and the birefringence is the greatest less the least. The lattice's part, which lowers the index in the infrared, is left out.

| Wavelength (nm) | Least | Middle | Greatest | Mean | Birefringence |
| --- | --- | --- | --- | --- | --- |
| 405 | 1.935 | 1.940 | 2.000 | 1.958 | 0.066 |
| 486 | 1.894 | 1.907 | 1.962 | 1.921 | 0.068 |
| 589 | 1.871 | 1.886 | 1.939 | 1.899 | 0.068 |
| 656 | 1.862 | 1.878 | 1.930 | 1.890 | 0.068 |
| 1064 | 1.842 | 1.859 | 1.909 | 1.870 | 0.067 |
| 1550 | 1.835 | 1.854 | 1.902 | 1.864 | 0.067 |
| 2500 | 1.832 | 1.850 | 1.899 | 1.860 | 0.067 |
| 5000 | 1.830 | 1.849 | 1.897 | 1.859 | 0.067 |

The Abbe number is (n₅₈₉ − 1)/(n₄₈₆ − n₆₅₆) = 0.8988/0.03092 = 29. Infrared phonons and excitons, which are missing, would both lower it.

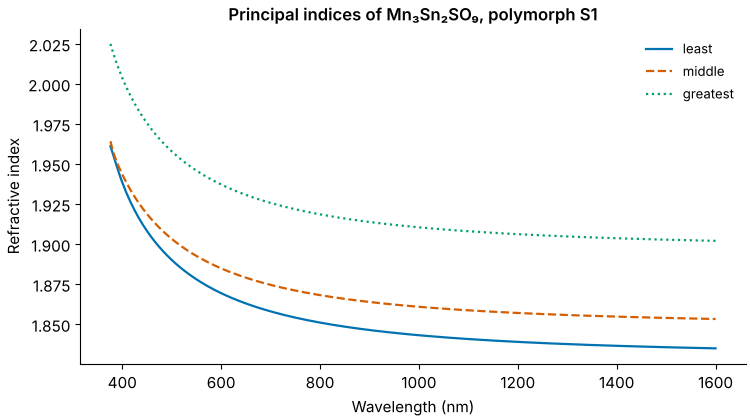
The three principal refractive indices where the crystal doesn't absorb by direct transitions, moved up by 1.05 eV to HSE06's gap. The lattice's part is left out.

Up to 2.55 eV the mean permittivity fits Sellmeier's form n² = 2.2512 + 1.2034 λ²/(λ² − 0.03886), with λ in µm, and misses by 9.2e-05 as a root mean square. From it come the group index, n − λ dn/dλ, and the dispersion of the group velocity, λ³/(2πc²) d²n/dλ². The lattice's part, which turns the dispersion negative in the infrared, is left out.

| Wavelength (nm) | Index | Group index | Dispersion (fs²/mm) |
| --- | --- | --- | --- |
| 589 | 1.899 | 1.989 | 325 |
| 656 | 1.891 | 1.960 | 271 |
| 1064 | 1.870 | 1.894 | 140 |
| 1550 | 1.864 | 1.875 | 91 |
| 2500 | 1.861 | 1.865 | 54 |

#### As a solar absorber

A film of thickness d with a mirror behind it absorbs the share 1 − exp(−2αd) of each energy in the standard spectrum AM1.5G (ASTM G173, 1000 W/m²), which gives its short-circuit current J. Its dark current is taken as the emission of a perfect absorber with its gap of 3.3401 eV, without spin–orbit coupling, at 300 K: J₀ = 2πq (kT)³ (x² + 2x + 2) exp(−x)/(h³c²) = 3.59e-50 mA/cm², with q the electron's charge and x the gap over kT. So a weak edge lowers the current, and isn't allowed to raise the open-circuit voltage, V = kT ln(J/J₀ + 1)/q. The efficiency is the greatest power on the diode's curve, J × V × the fill factor, over the sunlight's. All the sunlight above the gap would give 0.7 mA/cm² and 2.1%, which is Shockley and Queisser's limit. Defects, reflection and transport are left out.

| Thickness (nm) | J (mA/cm²) | Share of the light above the gap (%) | V (V) | Fill factor | Efficiency (%) |
| --- | --- | --- | --- | --- | --- |
| 50 | 0.05 | 6 | 2.863 | 0.949 | 0.1 |
| 100 | 0.08 | 11 | 2.879 | 0.949 | 0.2 |
| 200 | 0.15 | 20 | 2.894 | 0.949 | 0.4 |
| 500 | 0.27 | 37 | 2.910 | 0.950 | 0.8 |
| 1000 | 0.37 | 50 | 2.917 | 0.950 | 1.0 |
| 2000 | 0.43 | 59 | 2.922 | 0.950 | 1.2 |
| 5000 | 0.49 | 66 | 2.925 | 0.950 | 1.4 |

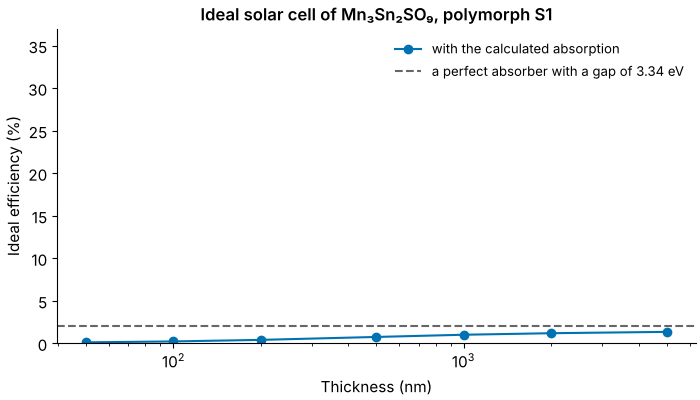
An ideal solar cell's efficiency against the film's thickness, with two passes of the light and a perfect absorber's dark current.

#### Error bars

Each value was found again from the coarser mesh's spectrum, and with the gap raised by its own error bar. Its error bar is the root of the sum of the two changes' squares. That covers the sampling of the Brillouin zone alone. The last column has each value with r²SCAN+rVV10+U's own gap, and so shows how much it hangs on the functional. Neither covers excitons, local fields or the lattice's motion.

|  | Finer mesh | Coarser mesh | Gap raised by its error bar | ± | With no shift |
| --- | --- | --- | --- | --- | --- |
| Mean electronic permittivity after the shift | 3.455 | 3.451 | 3.442 | 0.013 | 3.759 |
| Least principal permittivity | 3.349 | 3.346 | 3.337 | 0.012 | 3.644 |
| Greatest principal permittivity | 3.598 | 3.597 | 3.585 | 0.013 | 3.923 |
| Mean index at 589 nm | 1.8988 | 1.8977 | 1.8947 | 0.0043 | 2.0111 |
| Birefringence at 589 nm without local fields | 0.0678 | 0.0683 | 0.0677 | 0.0005 | 0.0678 |
| Abbe number | 29.1 | 29.3 | 29.7 | 0.7 | – |
| Energy at which absorption first reaches 1 per µm (eV) | 3.623 | 3.758 | 3.670 | 0.143 | 2.778 |
| Absorption 0.5 eV above the least direct gap (1/µm) | 1.91 | 2.92 | 1.93 | 1.01 | 1.36 |
| Absorption 1 eV above the least direct gap (1/µm) | 3.66 | 2.66 | 3.70 | 1.00 | 2.74 |
| Ideal solar efficiency of a 500 nm film (%) | 0.76 | 0.40 | 0.63 | 0.38 | 8.21 |
| Ideal solar efficiency of a 2 µm film (%) | 1.20 | 0.60 | 1.02 | 0.63 | 11.94 |
| Solar limit of a perfect absorber with the same gap (%) | 2.05 | 2.05 | 1.77 | 0.28 | 16.80 |
| Reflectance at 589 nm (%) | 9.61 | 9.60 | 9.55 | 0.06 | 11.28 |

The error bar of HSE06's gaps is the 0.0490 eV between its two meshes, and covers the mesh alone.

#### Limits

The least gap is 0.06 eV under the least direct one, and absorption between the two, which needs a phonon, is left out.

The shift rests on HSE06. Another hybrid can give another gap, which the error bars don't cover.

Local fields differ between the axes, so they can change the birefringence by far more than its error bar here. A self-consistent response to a field includes them, and this spectrum doesn't.

Gaussians at a few k-points give the absorption just above the edge as separate bumps, and what they spill under the least direct gap is cut from ε₂ but kept in ε₁. So the onset and any thin film's efficiency are rough.

Transitions within an open shell (d–d or f–f), which are weak but can set a crystal's colour, aren't described by independent electrons. Nor are the multiplets and the pull of a hole left in such a shell, so an edge that starts on one is rough.



Further known sources of error: the limited number of empty bands.

## Carrier masses and polarons of Mn3Sn2SO9 (S1)

The bands are VASP's, in r²SCAN, with a Hubbard U where the polymorph has one.

The values are those of state S1, which stands for the polymorph.

### The bands

The cell, in Å, is the one relaxed in r²SCAN+rVV10, with 30 atoms. Tensors below are in its Cartesian frame, directions in square brackets are the nearest short multiples of its vectors, within 8°, and k-points are fractions of its reciprocal vectors.

```
    0.0000    -5.3464     0.0000
   -8.0479     2.6732     0.0241
    1.1116     0.0000    -8.6250
```

The density was found in r²SCAN+U without spin–orbit coupling, in VASP, with plane waves to 500 eV on a 5×4×3 mesh. rVV10, which serves the forces, is left out. U − J is 1.7 eV on Mn d, as fixed by matching HSE06's moment in this compound. The moments were started opposed, as in the lowest of the calculated orders, and the cell ended with 0.0 μB. That state is kept at every temperature.

VASP printed these iterations, with the energy, its change and the residuals:

```
       N       E                     dE             d eps       ncg     rms          rms(c)
DAV:   1     0.821124106157E+04    0.82112E+04   -0.78177E+04 36136   0.864E+03
DAV:   2     0.335417045921E+04   -0.48571E+04   -0.43489E+04 29280   0.245E+03
DAV:   3     0.697739471547E+03   -0.26564E+04   -0.25392E+04 34320   0.106E+03
DAV:   4    -0.138393137547E+03   -0.83613E+03   -0.77281E+03 38176   0.731E+02
DAV:   5    -0.381114988489E+03   -0.24272E+03   -0.22969E+03 38784   0.528E+02
DAV:   6    -0.453698034698E+03   -0.72583E+02   -0.70058E+02 39632   0.306E+02    0.580E+01
DAV:   7    -0.369188308907E+03    0.84510E+02   -0.26583E+02 38472   0.212E+02    0.363E+01
DAV:   8    -0.366871511819E+03    0.23168E+01   -0.90025E+01 39680   0.137E+02    0.251E+01
DAV:   9    -0.368685635230E+03   -0.18141E+01   -0.62756E+01 39648   0.118E+02    0.151E+01
DAV:  10    -0.369990461789E+03   -0.13048E+01   -0.23490E+01 38320   0.104E+02    0.124E+01
DAV:  11    -0.370710993004E+03   -0.72053E+00   -0.56944E+00 39184   0.345E+01    0.358E+00
DAV:  12    -0.370815361576E+03   -0.10437E+00   -0.29768E+00 38512   0.244E+01    0.449E+00
DAV:  13    -0.370917276526E+03   -0.10191E+00   -0.94143E-01 39680   0.109E+01    0.461E+00
DAV:  14    -0.370917294362E+03   -0.17837E-04   -0.28225E-01 39680   0.569E+00    0.338E+00
DAV:  15    -0.370901768657E+03    0.15526E-01   -0.20765E-01 38808   0.640E+00    0.182E+00
DAV:  16    -0.370913799853E+03   -0.12031E-01   -0.13996E-01 39296   0.402E+00    0.856E-01
DAV:  17    -0.370910656112E+03    0.31437E-02   -0.42038E-02 39232   0.297E+00    0.540E-01
DAV:  18    -0.370911251036E+03   -0.59492E-03   -0.17463E-02 38688   0.155E+00    0.226E-01
DAV:  19    -0.370911608455E+03   -0.35742E-03   -0.59370E-03 29264   0.679E-01    0.300E-01
DAV:  20    -0.370912162221E+03   -0.55377E-03   -0.27398E-03 27440   0.857E-01    0.256E-01
DAV:  21    -0.370912181282E+03   -0.19061E-04   -0.13836E-03 24600   0.395E-01    0.150E-01
DAV:  22    -0.370912171180E+03    0.10103E-04   -0.76633E-04 22216   0.270E-01    0.133E-01
DAV:  23    -0.370912165355E+03    0.58247E-05   -0.32657E-04 17952   0.279E-01    0.353E-02
DAV:  24    -0.370912258776E+03   -0.93421E-04   -0.81747E-04 25616   0.196E-01    0.290E-02
DAV:  25    -0.370912279212E+03   -0.20436E-04   -0.11448E-04 16136   0.191E-01    0.261E-02
DAV:  26    -0.370912281636E+03   -0.24243E-05   -0.68930E-05 16112   0.104E-01    0.229E-02
DAV:  27    -0.370912277659E+03    0.39767E-05   -0.37924E-05 15872   0.133E-01
   1 F= -.37091228E+03 E0= -.37091228E+03  d E =-.305090E-21  mag=    -0.0000
```

Transport needs the bands' slopes within a few kT of each edge, which a uniform mesh smooths over where a valley is narrow. So the levels were found on an 8×6×6 mesh, and its spacing was then halved, up to three times, wherever a band bends sharply near an edge. That gave 203 distinct k-points, 148 of them on the uniform mesh. 16 valence and 4 conduction levels come within 1.2 eV of the edges, and BoltzTraP2 fitted each by a Fourier series that reaches 96 Å in real space.

These are the levels in eV that VASP returned at the 160 k-points that come nearest to either edge, with the nearest first. V1 is the highest valence level and C1 the lowest conduction level.

| k | V3 | V2 | V1 | C1 | C2 | C3 |
| --- | --- | --- | --- | --- | --- | --- |
| (0.5, 0, 0.5) | 4.9216 | 4.9749 | 5.0460 | 9.0464 | 9.0897 | 9.2158 |
| (0.5, 0.5, 0.5) | 4.9217 | 4.9749 | 5.0460 | 9.0464 | 9.0905 | 9.2153 |
| (0, 0, 0) | 4.9021 | 4.9891 | 4.9891 | 7.3710 | 7.3711 | 8.8707 |
| (0.375, −0.333, 0.333) | 4.8990 | 4.9810 | 5.0382 | 8.6733 | 8.6782 | 9.1600 |
| (0.375, 0, 0.5) | 4.9196 | 4.9837 | 5.0375 | 8.7767 | 8.8027 | 9.1660 |
| (0.375, −0.333, 0.5) | 4.9179 | 4.9875 | 5.0359 | 8.7574 | 8.7796 | 9.1808 |
| (0.375, 0, −0.333) | 4.9006 | 4.9831 | 5.0340 | 8.6883 | 8.6900 | 9.1653 |
| (0.25, −0.167, 0.333) | 4.8961 | 4.9837 | 5.0319 | 8.2060 | 8.2223 | 8.9691 |
| (0.375, −0.167, −0.333) | 4.8905 | 4.9764 | 5.0317 | 8.6608 | 8.6730 | 9.1271 |
| (0, 0.083, 0) | 4.9069 | 4.9903 | 4.9903 | 7.3884 | 7.3884 | 8.8580 |
| (0.5, 0.167, 0.333) | 4.9089 | 4.9671 | 5.0282 | 8.9947 | 9.0255 | 9.1464 |
| (0.5, 0.333, −0.333) | 4.9089 | 4.9671 | 5.0282 | 8.9947 | 9.0258 | 9.1470 |
| (0.25, 0, −0.333) | 4.8942 | 4.9850 | 5.0272 | 8.2164 | 8.2262 | 9.0130 |
| (0.25, −0.167, −0.333) | 4.9182 | 4.9862 | 5.0250 | 8.2272 | 8.2531 | 8.9147 |
| (0.375, −0.167, 0.333) | 4.9043 | 4.9776 | 5.0249 | 8.6690 | 8.6823 | 9.1129 |
| (0.5, 0, 0.333) | 4.9155 | 4.9793 | 5.0247 | 9.0157 | 9.0165 | 9.0985 |
| (0.5, 0.5, 0.333) | 4.9155 | 4.9793 | 5.0247 | 9.0159 | 9.0164 | 9.0989 |
| (0.25, −0.167, −0.167) | 4.8797 | 4.9785 | 5.0227 | 8.0606 | 8.0852 | 8.9259 |
| (0.375, 0.5, 0.5) | 4.9233 | 4.9763 | 5.0219 | 8.8475 | 8.8889 | 9.1232 |
| (0.125, 0, 0.333) | 4.9287 | 5.0005 | 5.0214 | 7.8674 | 7.8986 | 8.7136 |
| (0.25, 0, 0.5) | 4.9187 | 4.9914 | 5.0214 | 8.3582 | 8.3632 | 8.9208 |
| (0.25, −0.167, 0.167) | 4.8568 | 4.9883 | 5.0213 | 8.0522 | 8.0583 | 8.9741 |
| (0, 0, 0.083) | 4.9053 | 4.9903 | 4.9903 | 7.3958 | 7.3959 | 8.8726 |
| (0.125, −0.167, −0.167) | 4.9281 | 4.9849 | 5.0210 | 7.6700 | 7.7046 | 8.7865 |
| (0.5, 0.167, 0.5) | 4.9187 | 4.9835 | 5.0204 | 9.0556 | 9.0774 | 9.2291 |
| (0.5, 0.333, 0.5) | 4.9187 | 4.9835 | 5.0204 | 9.0562 | 9.0782 | 9.2289 |
| (0.125, 0, 0.167) | 4.9177 | 4.9853 | 5.0193 | 7.6464 | 7.6738 | 8.8229 |
| (0, 0, 0.5) | 4.9254 | 5.0189 | 5.0190 | 7.8671 | 7.8671 | 8.5848 |
| (0.062, 0.083, 0.25) | 4.9350 | 5.0036 | 5.0183 | 7.6786 | 7.7016 | 8.6891 |
| (0.25, −0.167, 0.5) | 4.9145 | 5.0059 | 5.0180 | 8.3287 | 8.3298 | 8.9445 |
| (0.125, −0.167, −0.333) | 4.9319 | 5.0026 | 5.0179 | 7.8997 | 7.9368 | 8.6712 |
| (0.062, −0.167, −0.25) | 4.9367 | 5.0044 | 5.0178 | 7.6983 | 7.7231 | 8.6648 |
| (0.375, −0.167, −0.167) | 4.8571 | 4.9750 | 5.0174 | 8.5493 | 8.5606 | 9.0517 |
| (0.125, 0.167, 0) | 4.9267 | 4.9749 | 5.0172 | 7.6512 | 7.6849 | 8.8137 |
| (0.125, −0.333, 0) | 4.9379 | 4.9705 | 5.0172 | 7.6916 | 7.7266 | 8.7899 |
| (0.062, 0.167, 0.167) | 4.9447 | 4.9981 | 5.0167 | 7.6387 | 7.6656 | 8.6745 |
| (0.062, −0.167, −0.167) | 4.9377 | 4.9959 | 5.0163 | 7.5780 | 7.6003 | 8.7355 |
| (0.25, 0, 0.167) | 4.9081 | 4.9703 | 5.0162 | 8.0998 | 8.1444 | 8.8762 |
| (0.375, −0.167, 0.167) | 4.8563 | 4.9705 | 5.0157 | 8.5582 | 8.5648 | 9.0387 |
| (0.062, −0.25, −0.167) | 4.9464 | 4.9984 | 5.0157 | 7.6616 | 7.6896 | 8.6541 |
| (0.375, −0.167, 0.5) | 4.9075 | 5.0069 | 5.0156 | 8.7335 | 8.7367 | 9.2006 |
| (0.062, −0.25, −0.083) | 4.9457 | 4.9899 | 5.0155 | 7.5665 | 7.5901 | 8.7252 |
| (0.125, 0, 0.5) | 4.9229 | 5.0071 | 5.0154 | 8.0041 | 8.0060 | 8.6808 |
| (0.062, 0.083, 0.167) | 4.9348 | 4.9947 | 5.0153 | 7.5611 | 7.5816 | 8.7562 |
| (0.125, 0, −0.333) | 4.9081 | 4.9884 | 5.0150 | 7.8287 | 7.8442 | 8.8256 |
| (0.062, 0.167, 0.083) | 4.9429 | 4.9893 | 5.0150 | 7.5461 | 7.5686 | 8.7420 |
| (0.125, 0.167, 0.167) | 4.9476 | 4.9853 | 5.0146 | 7.7842 | 7.8355 | 8.6809 |
| (0, 0.083, −0.083) | 4.8962 | 4.9874 | 4.9874 | 7.4034 | 7.4034 | 8.8883 |
| (0.25, −0.333, 0.5) | 4.9203 | 4.9792 | 5.0127 | 8.4124 | 8.4241 | 8.8871 |
| (0.125, −0.167, 0.5) | 4.9235 | 4.9993 | 5.0124 | 8.0223 | 8.0250 | 8.6694 |
| (0, 0.167, 0.25) | 4.9334 | 5.0121 | 5.0122 | 7.7049 | 7.7049 | 8.6279 |
| (0.25, 0, −0.167) | 4.8535 | 4.9969 | 5.0119 | 8.0652 | 8.0739 | 9.0110 |
| (0.25, −0.333, 0.333) | 4.8917 | 4.9866 | 5.0113 | 8.2541 | 8.2610 | 9.0397 |
| (0.375, 0.167, 0.5) | 4.9236 | 4.9747 | 5.0113 | 8.8745 | 8.9179 | 9.1129 |
| (0.062, −0.167, −0.083) | 4.9319 | 4.9881 | 5.0111 | 7.4934 | 7.5116 | 8.7902 |
| (0, 0.167, 0.333) | 4.9304 | 5.0107 | 5.0108 | 7.8473 | 7.8473 | 8.5412 |
| (0, 0.083, 0.25) | 4.9274 | 5.0106 | 5.0107 | 7.6222 | 7.6222 | 8.7280 |
| (0.375, 0.5, −0.333) | 4.9269 | 4.9737 | 5.0106 | 8.8679 | 8.8818 | 8.9946 |
| (0.25, 0, 0) | 4.8514 | 4.9872 | 5.0100 | 8.0101 | 8.0399 | 8.9388 |
| (0.375, −0.333, 0.167) | 4.8605 | 4.9870 | 5.0100 | 8.5592 | 8.5793 | 9.0778 |
| (0, 0, 0.333) | 4.9228 | 5.0099 | 5.0099 | 7.7018 | 7.7018 | 8.7309 |
| (0.125, −0.167, 0) | 4.8926 | 4.9878 | 5.0099 | 7.5648 | 7.5835 | 8.8707 |
| (0.062, −0.25, 0) | 4.9342 | 4.9819 | 5.0099 | 7.5195 | 7.5375 | 8.7902 |
| (0.062, −0.083, −0.167) | 4.9237 | 4.9912 | 5.0099 | 7.5227 | 7.5373 | 8.8153 |
| (0.062, 0.083, 0.083) | 4.9276 | 4.9878 | 5.0095 | 7.4793 | 7.4957 | 8.8053 |
| (0.125, 0.333, 0) | 4.9524 | 4.9722 | 5.0094 | 7.8174 | 7.8424 | 8.7129 |
| (0.25, 0, 0.333) | 4.9288 | 4.9920 | 5.0093 | 8.2809 | 8.3192 | 8.8516 |
| (0.25, −0.333, 0) | 4.8750 | 4.9759 | 5.0089 | 8.0601 | 8.1045 | 8.9198 |
| (0, 0.167, 0.167) | 4.9341 | 5.0086 | 5.0087 | 7.5759 | 7.5759 | 8.7071 |
| (0.062, 0.167, 0) | 4.9298 | 4.9824 | 5.0087 | 7.5011 | 7.5181 | 8.8036 |
| (0, 0.5, 0) | 4.9432 | 5.0085 | 5.0086 | 7.7029 | 7.7029 | 8.5978 |
| (0, 0.25, 0.167) | 4.9405 | 5.0085 | 5.0086 | 7.6691 | 7.6692 | 8.6198 |
| (0.125, −0.333, −0.167) | 4.9509 | 4.9849 | 5.0084 | 7.8311 | 7.8844 | 8.6509 |
| (0.375, 0.167, 0.333) | 4.9267 | 4.9696 | 5.0082 | 8.8953 | 8.9230 | 8.9773 |
| (0.125, −0.167, 0.333) | 4.9035 | 4.9847 | 5.0081 | 7.8343 | 7.8456 | 8.8550 |
| (0.062, 0, 0.167) | 4.9191 | 4.9901 | 5.0076 | 7.5143 | 7.5268 | 8.8333 |
| (0, 0.25, 0.083) | 4.9384 | 5.0062 | 5.0063 | 7.5666 | 7.5666 | 8.6947 |
| (0.25, −0.167, 0) | 4.8328 | 4.9980 | 5.0061 | 7.9888 | 7.9992 | 8.9602 |
| (0.125, 0, 0) | 4.8824 | 4.9924 | 5.0060 | 7.5513 | 7.5629 | 8.8860 |
| (0.062, 0, −0.25) | 4.9134 | 4.9908 | 5.0056 | 7.6033 | 7.6130 | 8.8462 |
| (0.125, 0, −0.167) | 4.8775 | 4.9907 | 5.0053 | 7.6282 | 7.6339 | 8.9168 |
| (0.375, 0.5, 0.333) | 4.9016 | 4.9879 | 5.0040 | 8.7513 | 8.7575 | 9.1578 |
| (0.125, 0.5, 0) | 4.9469 | 4.9813 | 5.0039 | 7.8495 | 7.8658 | 8.6931 |
| (0.062, −0.167, 0) | 4.9162 | 4.9847 | 5.0039 | 7.4552 | 7.4682 | 8.8377 |
| (0.25, −0.333, −0.167) | 4.9284 | 4.9662 | 5.0033 | 8.1654 | 8.2284 | 8.8308 |
| (0.375, 0, −0.167) | 4.8616 | 4.9900 | 5.0033 | 8.5740 | 8.5953 | 9.0792 |
| (0.5, 0.167, 0.167) | 4.8809 | 4.9703 | 5.0033 | 8.8970 | 8.9239 | 9.0653 |
| (0.5, 0.333, −0.167) | 4.8809 | 4.9703 | 5.0033 | 8.8966 | 8.9234 | 9.0649 |
| (0.062, −0.083, −0.083) | 4.9131 | 4.9880 | 5.0033 | 7.4489 | 7.4593 | 8.8455 |
| (0.25, 0.167, −0.167) | 4.8681 | 4.9789 | 5.0032 | 8.1671 | 8.1883 | 9.0130 |
| (0.375, 0, 0.333) | 4.9259 | 4.9920 | 5.0032 | 8.7635 | 8.7704 | 9.0458 |
| (0, 0.333, 0) | 4.9375 | 5.0030 | 5.0031 | 7.5995 | 7.5996 | 8.6904 |
| (0.25, 0.167, 0) | 4.8965 | 4.9666 | 5.0030 | 8.1312 | 8.1812 | 8.9043 |
| (0, 0.083, 0.167) | 4.9251 | 5.0028 | 5.0029 | 7.5049 | 7.5049 | 8.7936 |
| (0, 0.333, 0.167) | 4.9440 | 5.0024 | 5.0025 | 7.7614 | 7.7615 | 8.5529 |
| (0.062, −0.083, 0.25) | 4.9081 | 4.9889 | 5.0023 | 7.6020 | 7.6099 | 8.8658 |
| (0.25, −0.333, 0.167) | 4.8509 | 4.9963 | 5.0022 | 8.1036 | 8.1219 | 9.0263 |
| (0.062, 0.083, 0) | 4.9116 | 4.9857 | 5.0022 | 7.4436 | 7.4548 | 8.8474 |
| (0.375, −0.333, −0.167) | 4.8927 | 4.9619 | 5.0021 | 8.6080 | 8.6218 | 8.9985 |
| (0.5, 0.167, −0.333) | 4.9103 | 4.9808 | 5.0016 | 9.0007 | 9.0383 | 9.1157 |
| (0.5, 0.333, 0.333) | 4.9104 | 4.9808 | 5.0016 | 9.0009 | 9.0391 | 9.1153 |
| (0, 0, 0.25) | 4.9188 | 5.0015 | 5.0016 | 7.5749 | 7.5749 | 8.8229 |
| (0, 0.167, 0.083) | 4.9300 | 5.0015 | 5.0016 | 7.4833 | 7.4833 | 8.7688 |
| (0.062, 0, 0.083) | 4.9080 | 4.9883 | 5.0011 | 7.4431 | 7.4513 | 8.8568 |
| (0.062, −0.25, 0.083) | 4.9099 | 4.9778 | 5.0006 | 7.5235 | 7.5354 | 8.8575 |
| (0.125, −0.333, 0.167) | 4.8774 | 4.9709 | 5.0004 | 7.7401 | 7.7536 | 8.9356 |
| (0.375, −0.333, −0.333) | 4.9246 | 4.9960 | 4.9998 | 8.7310 | 8.7416 | 9.0629 |
| (0.125, 0.167, −0.167) | 4.8715 | 4.9777 | 4.9995 | 7.7044 | 7.7166 | 8.9537 |
| (0.062, 0, −0.167) | 4.9026 | 4.9882 | 4.9995 | 7.5026 | 7.5089 | 8.8824 |
| (0.062, 0.167, −0.083) | 4.9056 | 4.9793 | 4.9995 | 7.5067 | 7.5179 | 8.8686 |
| (0.062, 0, 0) | 4.8964 | 4.9905 | 4.9952 | 7.4175 | 7.4208 | 8.8741 |
| (0.25, 0.5, 0.167) | 4.8901 | 4.9647 | 4.9993 | 8.2464 | 8.2616 | 8.9716 |
| (0.5, 0.167, −0.167) | 4.8665 | 4.9618 | 4.9990 | 8.9110 | 8.9276 | 9.0283 |
| (0.5, 0.333, 0.167) | 4.8665 | 4.9617 | 4.9990 | 8.9104 | 8.9277 | 9.0285 |
| (0.125, −0.167, 0.167) | 4.8736 | 4.9932 | 4.9988 | 7.6390 | 7.6393 | 8.9393 |
| (0.125, 0.333, −0.167) | 4.9093 | 4.9526 | 4.9987 | 7.8699 | 7.8769 | 8.8069 |
| (0, 0.25, 0) | 4.9292 | 4.9981 | 4.9981 | 7.5134 | 7.5134 | 8.7623 |
| (0.062, −0.083, 0) | 4.8995 | 4.9891 | 4.9969 | 7.4208 | 7.4262 | 8.8692 |
| (0.062, −0.083, 0.167) | 4.8965 | 4.9879 | 4.9967 | 7.5032 | 7.5076 | 8.8960 |
| (0.125, 0.5, 0.167) | 4.9213 | 4.9484 | 4.9964 | 7.9134 | 7.9144 | 8.7514 |
| (0.375, 0, 0.167) | 4.9029 | 4.9629 | 4.9961 | 8.6307 | 8.6528 | 8.9870 |
| (0.375, 0.333, −0.333) | 4.9176 | 4.9640 | 4.9960 | 8.8855 | 8.9019 | 9.0484 |
| (0.062, −0.167, 0.083) | 4.8954 | 4.9845 | 4.9958 | 7.4668 | 7.4742 | 8.8898 |
| (0.375, −0.333, 0) | 4.8337 | 4.9775 | 4.9956 | 8.5288 | 8.5509 | 9.0083 |
| (0, 0.083, 0.083) | 4.9184 | 4.9955 | 4.9956 | 7.4234 | 7.4234 | 8.8313 |
| (0, 0.167, 0.5) | 4.9205 | 4.9952 | 4.9952 | 7.9435 | 7.9435 | 8.5557 |
| (0.125, 0.167, 0.333) | 4.9379 | 4.9919 | 4.9948 | 8.0476 | 8.1024 | 8.5405 |
| (0.062, 0.083, −0.083) | 4.8932 | 4.9864 | 4.9947 | 7.4573 | 7.4631 | 8.8942 |
| (0.375, 0, 0) | 4.8411 | 4.9727 | 4.9946 | 8.5468 | 8.5742 | 9.0042 |
| (0.062, 0, −0.083) | 4.8931 | 4.9903 | 4.9945 | 7.4387 | 7.4406 | 8.8837 |
| (0, 0, 0.167) | 4.9123 | 4.9944 | 4.9944 | 7.4670 | 7.4670 | 8.8668 |
| (0.25, −0.333, −0.333) | 4.9330 | 4.9895 | 4.9944 | 8.3639 | 8.4170 | 8.7863 |
| (0.375, 0.5, 0.167) | 4.8681 | 4.9774 | 4.9938 | 8.6444 | 8.6635 | 9.0621 |
| (0.375, 0.167, −0.167) | 4.8776 | 4.9705 | 4.9937 | 8.6737 | 8.6900 | 9.0512 |
| (0, 0.167, 0) | 4.9180 | 4.9936 | 4.9936 | 7.4383 | 7.4383 | 8.8209 |
| (0.375, −0.167, 0) | 4.8133 | 4.9905 | 4.9933 | 8.5053 | 8.5087 | 9.0307 |
| (0.25, 0.167, 0.5) | 4.9203 | 4.9703 | 4.9930 | 8.4809 | 8.5031 | 8.8532 |
| (0.375, 0.333, 0.333) | 4.9101 | 4.9658 | 4.9930 | 8.8608 | 8.8743 | 9.0800 |
| (0.062, −0.083, 0.083) | 4.8910 | 4.9912 | 4.9923 | 7.4415 | 7.4417 | 8.8900 |
| (0.25, 0.5, 0) | 4.9126 | 4.9616 | 4.9922 | 8.2093 | 8.2509 | 8.8851 |
| (0.25, 0.333, −0.167) | 4.9110 | 4.9575 | 4.9916 | 8.3248 | 8.3264 | 8.9076 |
| (0.375, 0.167, −0.333) | 4.8986 | 4.9888 | 4.9910 | 8.7776 | 8.7858 | 9.1462 |
| (0.375, 0.333, 0.167) | 4.9006 | 4.9627 | 4.9901 | 8.7555 | 8.7612 | 9.0119 |
| (0.062, −0.25, 0.167) | 4.8821 | 4.9754 | 4.9900 | 7.5751 | 7.5814 | 8.9275 |
| (0, 0.083, −0.25) | 4.9041 | 4.9896 | 4.9897 | 7.5659 | 7.5659 | 8.9004 |
| (0.062, 0.167, −0.167) | 4.8809 | 4.9778 | 4.9897 | 7.5599 | 7.5654 | 8.9329 |
| (0.25, 0.167, 0.333) | 4.9357 | 4.9713 | 4.9887 | 8.4664 | 8.5368 | 8.7195 |
| (0.062, −0.167, 0.167) | 4.8833 | 4.9855 | 4.9885 | 7.5250 | 7.5272 | 8.9323 |
| (0.375, 0.333, −0.167) | 4.9057 | 4.9637 | 4.9884 | 8.7656 | 8.7827 | 8.9983 |
| (0.125, 0.5, −0.167) | 4.9413 | 4.9684 | 4.9882 | 7.9649 | 7.9936 | 8.6309 |
| (0.062, 0.083, −0.167) | 4.8855 | 4.9882 | 4.9882 | 7.5174 | 7.5180 | 8.9264 |
| (0.25, 0.167, −0.333) | 4.8836 | 4.9861 | 4.9881 | 8.3132 | 8.3202 | 9.0417 |
| (0, 0.25, −0.083) | 4.9102 | 4.9880 | 4.9881 | 7.5127 | 7.5128 | 8.8305 |
| (0.125, −0.333, −0.333) | 4.9394 | 4.9795 | 4.9873 | 8.1085 | 8.1683 | 8.4993 |
| (0.375, 0.5, 0) | 4.8639 | 4.9638 | 4.9872 | 8.6215 | 8.6552 | 9.0059 |
| (0, 0.083, −0.167) | 4.8954 | 4.9869 | 4.9870 | 7.4655 | 7.4655 | 8.9154 |
| (0, 0.167, −0.083) | 4.8985 | 4.9869 | 4.9870 | 7.4444 | 7.4444 | 8.8745 |
| (0.125, 0.167, 0.5) | 4.9205 | 4.9716 | 4.9869 | 8.1232 | 8.1243 | 8.6246 |
| (0.25, 0.167, 0.167) | 4.9380 | 4.9673 | 4.9868 | 8.2465 | 8.3193 | 8.7983 |
| (0.5, 0, 0) | 4.8462 | 4.9652 | 4.9866 | 8.8678 | 8.8798 | 8.9735 |

BoltzTraP2 returned 5.0460 eV for the valence band's top and 7.3710 eV for the conduction band's bottom. Their difference is a gap of 2.325 eV, against 1.524 eV in the run that relaxed the cell, which had rVV10 and other settings, and no Hubbard term. The gap is left as it is, with no hybrid's correction.

A series can swing between its points, so 40 further k-points beside the edges were calculated and kept out of the fit:

| k | V1 calculated | V1 fitted | C1 calculated | C1 fitted |
| --- | --- | --- | --- | --- |
| (0.004, −0.012, −0.007) | 4.9892 | 4.9893 | 7.3717 | 7.3717 |
| (−0.02, −0.009, 0.019) | 4.9896 | 4.9896 | 7.3771 | 7.3772 |
| (−0.012, 0.032, −0.047) | 4.9892 | 4.9891 | 7.3807 | 7.3807 |
| (−0.051, 0.059, 0.038) | 4.9963 | 4.9963 | 7.4090 | 7.4090 |
| (0.004, −0.012, 0.159) | 4.9934 | 4.9934 | 7.4571 | 7.4571 |
| (−0.02, −0.009, 0.185) | 4.9962 | 4.9962 | 7.4876 | 7.4877 |
| (−0.012, 0.032, 0.12) | 4.9952 | 4.9953 | 7.4283 | 7.4283 |
| (−0.051, 0.059, 0.205) | 5.0090 | 5.0090 | 7.5474 | 7.5474 |
| (0.004, 0.155, −0.007) | 4.9933 | 4.9932 | 7.4291 | 7.4291 |
| (−0.02, 0.158, 0.019) | 4.9983 | 4.9983 | 7.4321 | 7.4321 |
| (−0.012, 0.199, −0.047) | 4.9928 | 4.9928 | 7.4555 | 7.4554 |
| (−0.051, 0.226, 0.038) | 5.0101 | 5.0100 | 7.5039 | 7.5042 |
| (0.004, 0.155, −0.174) | 4.9825 | 4.9825 | 7.4999 | 7.5000 |
| (−0.02, 0.158, −0.148) | 4.9852 | 4.9852 | 7.4759 | 7.4758 |
| (−0.012, 0.199, −0.214) | 4.9793 | 4.9792 | 7.5649 | 7.5655 |
| (−0.051, 0.226, −0.129) | 4.9921 | 4.9921 | 7.5180 | 7.5178 |
| (0.129, −0.012, −0.007) | 5.0047 | 5.0046 | 7.5592 | 7.5592 |
| (0.105, −0.009, 0.019) | 5.0036 | 5.0036 | 7.5008 | 7.5006 |
| (0.113, 0.032, −0.047) | 5.0026 | 5.0026 | 7.5320 | 7.5321 |
| (0.074, 0.059, 0.038) | 5.0058 | 5.0058 | 7.4606 | 7.4606 |
| (0.379, −0.012, 0.493) | 5.0370 | 5.0370 | 8.7828 | 8.7850 |
| (0.355, −0.009, −0.481) | 5.0368 | 5.0368 | 8.7015 | 8.6978 |
| (0.363, 0.032, 0.453) | 5.0301 | 5.0299 | 8.7673 | 8.7705 |
| (0.324, 0.059, −0.462) | 5.0283 | 5.0277 | 8.6205 | 8.6146 |
| (0.379, −0.345, 0.326) | 5.0368 | 5.0368 | 8.6824 | 8.6834 |
| (0.355, −0.342, 0.352) | 5.0372 | 5.0372 | 8.6270 | 8.6223 |
| (0.363, −0.302, 0.286) | 5.0340 | 5.0339 | 8.5883 | 8.5852 |
| (0.324, −0.274, 0.371) | 5.0381 | 5.0384 | 8.5146 | 8.5074 |
| (0.379, −0.345, 0.493) | 5.0377 | 5.0379 | 8.7704 | 8.7713 |
| (0.355, −0.342, −0.481) | 5.0325 | 5.0324 | 8.7109 | 8.7068 |
| (0.363, −0.302, 0.453) | 5.0383 | 5.0385 | 8.6972 | 8.6939 |
| (0.324, −0.274, −0.462) | 5.0226 | 5.0220 | 8.5927 | 8.5822 |
| (−0.496, −0.012, 0.493) | 5.0457 | 5.0457 | 9.0464 | 9.0461 |
| (0.48, −0.009, −0.481) | 5.0459 | 5.0460 | 9.0316 | 9.0355 |
| (0.488, 0.032, 0.453) | 5.0442 | 5.0444 | 9.0457 | 9.0469 |
| (0.449, 0.059, −0.462) | 5.0391 | 5.0386 | 8.9921 | 8.9979 |
| (−0.496, 0.488, 0.493) | 5.0458 | 5.0458 | 9.0459 | 9.0460 |
| (0.48, 0.491, −0.481) | 5.0450 | 5.0450 | 9.0401 | 9.0422 |
| (0.488, −0.468, 0.453) | 5.0452 | 5.0455 | 9.0361 | 9.0385 |
| (0.449, −0.441, −0.462) | 5.0413 | 5.0411 | 8.9791 | 8.9931 |

Over all the bands, weighted by how near each level is to its edge, the root mean square miss is 0.2 meV. The series doesn't overshoot the calculated edges.

### Valleys and band edges

A valley is a minimum of a band's distance from the gap. Minima with a barrier of under 15 meV between them count as one valley, which is placed at a point of symmetry if it holds one, and its depth is that of its lowest point. These lie within 0.3 eV of their edge. Copies are those that symmetry makes, less any that are joined in that way, and more copies or bands hold more carriers at the same energy. Each band here holds one electron to a cell, since the two spins are counted apart.

| Carriers | k | Depth (eV) | Copies | Bands |
| --- | --- | --- | --- | --- |
| holes | (0.5, 0, 0.5) | 0.000 | 1 | 1 |
| holes | (0.5, 0.5, 0.5) | 0.000 | 1 | 1 |
| holes | (0, 0.5, 0) | 0.090 | 1 | 2 |
| holes | (0, 0, 0) | 0.260 | 1 | 2 |
| electrons | (0, 0, 0) | 0.000 | 1 | 2 |

The highest valence band is 0.10 eV wide among the calculated points, and the lowest conduction band 1.72 eV.

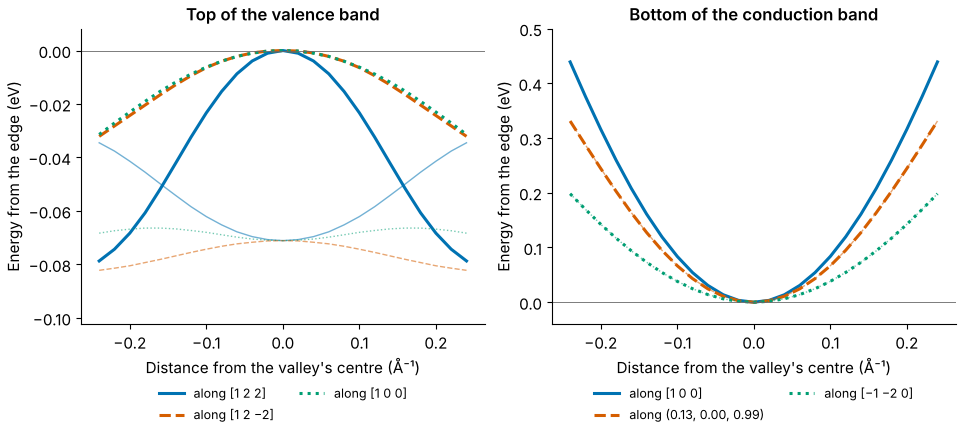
The interpolated bands of Mn3Sn2SO9 (S1) near each edge, in r²SCAN+U, along the three principal axes of that side's conductivity. Thick lines are the band at the edge, and thin ones any of the next three that come into view. The two panels have their own scales.

The band at the holes' edge, in eV from that edge, through k = (0.5, 0, 0.5):

| Distance (Å⁻¹) | Along [1 2 2] | Along [1 2 −2] | Along [1 0 0] |
| --- | --- | --- | --- |
| −0.24 | −0.0787 | −0.0321 | −0.0314 |
| −0.22 | −0.0743 | −0.0282 | −0.0271 |
| −0.20 | −0.0683 | −0.0243 | −0.0230 |
| −0.18 | −0.0607 | −0.0204 | −0.0190 |
| −0.16 | −0.0517 | −0.0165 | −0.0152 |
| −0.14 | −0.0421 | −0.0128 | −0.0118 |
| −0.12 | −0.0324 | −0.0094 | −0.0088 |
| −0.10 | −0.0233 | −0.0064 | −0.0062 |
| −0.08 | −0.0153 | −0.0040 | −0.0040 |
| −0.06 | −0.0087 | −0.0022 | −0.0022 |
| −0.04 | −0.0039 | −0.0009 | −0.0010 |
| −0.02 | −0.0010 | −0.0002 | −0.0002 |
| 0.00 | 0.0000 | 0.0000 | 0.0000 |
| 0.02 | −0.0010 | −0.0002 | −0.0002 |
| 0.04 | −0.0039 | −0.0009 | −0.0010 |
| 0.06 | −0.0087 | −0.0022 | −0.0022 |
| 0.08 | −0.0153 | −0.0040 | −0.0040 |
| 0.10 | −0.0233 | −0.0064 | −0.0062 |
| 0.12 | −0.0324 | −0.0094 | −0.0088 |
| 0.14 | −0.0421 | −0.0128 | −0.0118 |
| 0.16 | −0.0517 | −0.0165 | −0.0152 |
| 0.18 | −0.0607 | −0.0204 | −0.0190 |
| 0.20 | −0.0683 | −0.0243 | −0.0230 |
| 0.22 | −0.0743 | −0.0282 | −0.0271 |
| 0.24 | −0.0787 | −0.0321 | −0.0314 |

Its rise is its mean move away from the gap at ±0.04 Å⁻¹, and a parabola has m/mₑ = 3.81 eV Å² × k² over that rise. These masses are the fitted series' at this one point, and the next section's average over all the warm carriers.

| Along | Rise (meV) | Mass (mₑ) |
| --- | --- | --- |
| [1 2 2] | 3.90 | 1.6 |
| [1 2 −2] | 0.90 | 6.8 |
| [1 0 0] | 1.00 | 6.1 |

The band at the electrons' edge, in eV from that edge, through k = (0, 0, 0):

| Distance (Å⁻¹) | Along [1 0 0] | Along (0.13, 0.00, 0.99) | Along [−1 −2 0] |
| --- | --- | --- | --- |
| −0.24 | 0.4392 | 0.3311 | 0.1982 |
| −0.22 | 0.3761 | 0.2874 | 0.1697 |
| −0.20 | 0.3161 | 0.2444 | 0.1424 |
| −0.18 | 0.2598 | 0.2028 | 0.1171 |
| −0.16 | 0.2079 | 0.1635 | 0.0939 |
| −0.14 | 0.1609 | 0.1273 | 0.0729 |
| −0.12 | 0.1194 | 0.0948 | 0.0543 |
| −0.10 | 0.0837 | 0.0666 | 0.0381 |
| −0.08 | 0.0541 | 0.0431 | 0.0246 |
| −0.06 | 0.0307 | 0.0244 | 0.0139 |
| −0.04 | 0.0137 | 0.0109 | 0.0062 |
| −0.02 | 0.0034 | 0.0027 | 0.0016 |
| 0.00 | 0.0000 | 0.0000 | 0.0000 |
| 0.02 | 0.0034 | 0.0027 | 0.0016 |
| 0.04 | 0.0137 | 0.0109 | 0.0062 |
| 0.06 | 0.0307 | 0.0244 | 0.0139 |
| 0.08 | 0.0541 | 0.0431 | 0.0246 |
| 0.10 | 0.0837 | 0.0666 | 0.0381 |
| 0.12 | 0.1194 | 0.0948 | 0.0543 |
| 0.14 | 0.1609 | 0.1273 | 0.0729 |
| 0.16 | 0.2079 | 0.1635 | 0.0939 |
| 0.18 | 0.2598 | 0.2028 | 0.1171 |
| 0.20 | 0.3161 | 0.2444 | 0.1424 |
| 0.22 | 0.3761 | 0.2874 | 0.1697 |
| 0.24 | 0.4392 | 0.3311 | 0.1982 |

Its rises and masses are found in the same way.

| Along | Rise (meV) | Mass (mₑ) |
| --- | --- | --- |
| [1 0 0] | 13.70 | 0.44 |
| (0.13, 0.00, 0.99) | 10.90 | 0.56 |
| [−1 −2 0] | 6.20 | 0.98 |

### Effective masses

The mass that counts for conduction averages over every valley and band that the carriers occupy. With one time τ between collisions, σ = ne²τ/m, so the calculated σ/τ and n give the tensor 1/m without any knowledge of τ.

For holes at 300 K, BoltzTraP2 returned these densities and conductivities, with σ/τ in 10¹⁶ S/(m s):

| Fermi level into the band (eV) | Holes per cm³ | xx | xy | xz | yy | yz | zz |
| --- | --- | --- | --- | --- | --- | --- | --- |
| −0.290 | 1.10×10¹⁶ | 0.0037 | 0.0000 | 0.0020 | 0.0013 | 0.0000 | 0.0035 |
| −0.270 | 2.38×10¹⁶ | 0.0081 | 0.0000 | 0.0043 | 0.0029 | 0.0000 | 0.0076 |
| −0.250 | 5.15×10¹⁶ | 0.0175 | 0.0000 | 0.0094 | 0.0062 | 0.0000 | 0.0164 |
| −0.230 | 1.12×10¹⁷ | 0.0380 | 0.0000 | 0.0204 | 0.0134 | 0.0000 | 0.0356 |
| −0.210 | 2.42×10¹⁷ | 0.0824 | 0.0001 | 0.0443 | 0.0291 | 0.0000 | 0.0772 |
| −0.190 | 5.25×10¹⁷ | 0.1786 | 0.0002 | 0.0960 | 0.0631 | 0.0001 | 0.1674 |
| −0.170 | 1.14×10¹⁸ | 0.3869 | 0.0004 | 0.2080 | 0.1366 | 0.0002 | 0.3627 |
| −0.150 | 2.46×10¹⁸ | 0.8380 | 0.0010 | 0.4504 | 0.2960 | 0.0005 | 0.7857 |
| −0.130 | 5.34×10¹⁸ | 1.8134 | 0.0021 | 0.9748 | 0.6405 | 0.0011 | 1.7001 |
| −0.110 | 1.15×10¹⁹ | 3.9163 | 0.0045 | 2.1054 | 1.3832 | 0.0023 | 3.6717 |
| −0.090 | 2.49×10¹⁹ | 8.4219 | 0.0097 | 4.5286 | 2.9748 | 0.0051 | 7.8960 |
| −0.070 | 5.35×10¹⁹ | 17.9486 | 0.0208 | 9.6557 | 6.3408 | 0.0110 | 16.8290 |

Between those rows, the 1.0×10¹⁷ holes per cm³ of a net doping of 10¹⁷ have this σ/τ, in the same unit:

```
    0.034039     0.000039     0.018295
    0.000039     0.012022     0.000020
    0.018295     0.000020     0.031912
```

Dividing by ne²/mₑ = 0.2818, also in that unit, gives 1/m in 1/mₑ:

```
    0.12079     0.00014     0.06492
    0.00014     0.04266     0.00007
    0.06492     0.00007     0.11325
```

Its principal masses are 5.5 along [−1 −2 −2], 19 along [1 2 −2] and 23 along [−1 0 0]. The conductivity mass of grains side by side is their harmonic mean, 10.8 mₑ. The Fermi level lies 0.233 eV from the edge, inside the gap, where one parabolic band of free electrons would hold 3.07×10¹⁵ per cm³. The density-of-states mass is therefore (1.00×10¹⁷/3.07×10¹⁵)^(2/3) = 10.2 mₑ.

With four different tenths of the k-points left out of the fit, though never the two at the edges, the conductivity mass is 10.97, 10.88, 10.98 and 11.02. Its largest change, 0.18 mₑ, is taken as the error from the sampling.

For electrons at 300 K, BoltzTraP2 returned these densities and conductivities, with σ/τ in 10¹⁶ S/(m s):

| Fermi level into the band (eV) | Electrons per cm³ | xx | xy | xz | yy | yz | zz |
| --- | --- | --- | --- | --- | --- | --- | --- |
| −0.175 | 1.46×10¹⁶ | 0.0406 | 0.0000 | 0.0040 | 0.0900 | 0.0000 | 0.0708 |
| −0.155 | 3.17×10¹⁶ | 0.0880 | 0.0000 | 0.0087 | 0.1950 | 0.0001 | 0.1534 |
| −0.135 | 6.86×10¹⁶ | 0.1905 | 0.0001 | 0.0188 | 0.4222 | 0.0001 | 0.3323 |
| −0.115 | 1.48×10¹⁷ | 0.4120 | 0.0002 | 0.0406 | 0.9131 | 0.0003 | 0.7186 |
| −0.095 | 3.20×10¹⁷ | 0.8888 | 0.0004 | 0.0875 | 1.9699 | 0.0006 | 1.5503 |
| −0.075 | 6.87×10¹⁷ | 1.9068 | 0.0008 | 0.1878 | 4.2269 | 0.0013 | 3.3264 |
| −0.055 | 1.46×10¹⁸ | 4.0453 | 0.0016 | 0.3983 | 8.9693 | 0.0027 | 7.0579 |
| −0.035 | 3.03×10¹⁸ | 8.3939 | 0.0029 | 0.8262 | 18.6197 | 0.0052 | 14.6487 |
| −0.015 | 6.05×10¹⁸ | 16.7372 | 0.0046 | 1.6462 | 37.1596 | 0.0093 | 29.2241 |
| +0.005 | 1.14×10¹⁹ | 31.3684 | 0.0054 | 3.0811 | 69.7486 | 0.0146 | 54.8201 |
| +0.025 | 1.98×10¹⁹ | 54.2737 | 0.0040 | 5.3184 | 120.9660 | 0.0195 | 94.9856 |
| +0.045 | 3.17×10¹⁹ | 86.2583 | 0.0013 | 8.4192 | 192.9080 | 0.0219 | 151.2700 |
| +0.065 | 4.71×10¹⁹ | 126.8990 | 0.0000 | 12.3030 | 285.0740 | 0.0163 | 223.1210 |
| +0.085 | 6.57×10¹⁹ | 175.1290 | 0.0015 | 16.7934 | 395.6530 | −0.0033 | 308.8850 |
| +0.105 | 8.73×10¹⁹ | 229.7360 | 0.0008 | 21.6672 | 522.6550 | −0.0341 | 406.7010 |

Between those rows, the 1.0×10¹⁷ electrons per cm³ of a net doping of 10¹⁷ have this σ/τ, in the same unit:

```
    0.2779     0.0001     0.0274
    0.0001     0.6158     0.0002
    0.0274     0.0002     0.4847
```

Dividing by ne²/mₑ = 0.2818, also in that unit, gives 1/m in 1/mₑ:

```
    0.986     0.000     0.097
    0.000     2.185     0.001
    0.097     0.001     1.720
```

Its principal masses are 0.46 along [−1 0 0], 0.58 along (0.13, 0.00, 0.99) and 1.0 along [−1 −2 0]. The conductivity mass of grains side by side is their harmonic mean, 0.613 mₑ. The Fermi level lies 0.125 eV from the edge, inside the gap, where one parabolic band of free electrons would hold 1.97×10¹⁷ per cm³. The density-of-states mass is therefore (1.00×10¹⁷/1.97×10¹⁷)^(2/3) = 0.636 mₑ.

With four different tenths of the k-points left out of the fit, though never the two at the edges, the conductivity mass is 0.6132, 0.6130, 0.6131 and 0.6133. Its largest change, 3.2×10⁻⁴ mₑ, is taken as the error from the sampling. BoltzTraP2's four fits and sums, for both carriers, took 17 s on 4 CPUs (AMD EPYC).

Hotter carriers reach further from the edge, where a band is no longer a parabola and other valleys begin:

| Carriers | T (K) | Lightest | Middle | Heaviest | Conductivity mass | Density-of-states mass |
| --- | --- | --- | --- | --- | --- | --- |
| holes | 300 | 5.49 | 19.2 | 23.4 | 10.8 | 10.2 |
| holes | 600 | 9.85 | over 30 | over 30 | 19.3 | 9.92 |
| holes | 900 | 13.4 | over 30 | over 30 | 26.2 | 9.01 |
| electrons | 300 | 0.458 | 0.577 | 1.03 | 0.613 | 0.636 |
| electrons | 600 | 0.470 | 0.602 | 1.09 | 0.638 | 0.650 |
| electrons | 900 | 0.485 | 0.636 | 1.19 | 0.670 | 0.667 |

### Polarons

A carrier in a polar crystal polarises the ions round it, and drags that cloud along. The coupling comes from the gap between the electronic permittivity ε∞ and the static one ε₀, which were calculated with the infrared response:

```
    3.497     0.000    -0.026
    0.000     3.777     0.000
   -0.026     0.000     3.619
```

```
   10.754     0.000     1.073
    0.000    10.818     0.000
    1.073     0.000    12.908
```

For long waves along x, y and z the longitudinal modes are the zeros of ε(ω), and each contributes a part of 1/ε∞ − 1/ε₀, here divided by three for the mean over the directions. The strongest are:

| Wave along | Energy (meV) | Frequency (THz) | Part of 1/ε∞ − 1/ε₀ |
| --- | --- | --- | --- |
| y | 79.5 | 19.23 | 0.0153 |
| z | 71.0 | 17.17 | 0.0127 |
| z | 109.3 | 26.42 | 0.0109 |
| z | 57.8 | 13.97 | 0.0087 |
| x | 88.4 | 21.37 | 0.0085 |
| x | 70.9 | 17.15 | 0.0059 |
| x | 76.8 | 18.57 | 0.0054 |
| y | 128.2 | 31.00 | 0.0048 |
| x | 102.1 | 24.69 | 0.0047 |
| z | 104.9 | 25.36 | 0.0047 |
| y | 73.7 | 17.81 | 0.0044 |
| z | 80.7 | 19.50 | 0.0044 |
| x | 43.9 | 10.61 | 0.0043 |
| z | 66.1 | 15.98 | 0.0043 |
| x | 55.3 | 13.36 | 0.0043 |
| y | 111.1 | 26.86 | 0.0043 |
| x | 80.3 | 19.42 | 0.0040 |
| y | 57.3 | 13.86 | 0.0034 |
| x | 75.4 | 18.23 | 0.0031 |
| y | 62.8 | 15.18 | 0.0026 |
| z | 73.7 | 17.83 | 0.0023 |
| x | 77.9 | 18.84 | 0.0021 |
| z | 45.6 | 11.03 | 0.0021 |
| y | 75.5 | 18.25 | 0.0021 |
| y | 51.3 | 12.39 | 0.0020 |
| z | 31.0 | 7.50 | 0.0019 |
| x | 10.4 | 2.51 | 0.0019 |
| y | 76.1 | 18.40 | 0.0019 |
| x | 9.8 | 2.38 | 0.0018 |
| y | 64.8 | 15.67 | 0.0017 |

All of them add up to 0.1880. They are replaced by the one phonon that a slow carrier would absorb as often, which is 50.9 meV at 300 K.

For holes, with their conductivity mass at 300 K, Fröhlich's coupling is α = (1/ε∞ − 1/ε₀) √(m Ry/ħω) = 0.1880 × √(10.8 × 13.606/0.0509) = 10.13. Feynman's model ties the carrier by a spring to a second particle that stands for the cloud, and chooses its two frequencies v and w, in units of ω, to make the energy least. At 0 K they are 12.83 and 1.20, which binds the polaron by 700 meV. At 300 K the free energy is least for 15.86 and 1.56. The length √(ħ/mω) is 3.7 Å, so the radius is 3.7 × √(3v/(2(v² − w²))) = 1.1 Å. That is under 5 Å, no more than a few bonds, so the continuum fails: its binding isn't to be believed, and its mass and mobility aren't given. Such a carrier is likely to trap itself on one site and move by hopping.

For electrons, with their conductivity mass at 300 K, Fröhlich's coupling is α = (1/ε∞ − 1/ε₀) √(m Ry/ħω) = 0.1880 × √(0.613 × 13.606/0.0509) = 2.41. Feynman's model ties the carrier by a spring to a second particle that stands for the cloud, and chooses its two frequencies v and w, in units of ω, to make the energy least. At 0 K they are 3.31 and 2.66, which binds the polaron by 127 meV. At 300 K the free energy is least for 4.70 and 3.35. The length √(ħ/mω) is 15.6 Å, so the radius is 15.6 × √(3v/(2(v² − w²))) = 13 Å. That spans many atoms, so the continuum applies. The mass rises by a factor of about (v/w)² = 1.98, and Hellwarth and Biaggio's formula gives a mobility of 16 cm²/(V s).

| Carriers | T (K) | Phonon (meV) | α | v | w | Radius (Å) | Mobility (cm²/(V s)) |
| --- | --- | --- | --- | --- | --- | --- | --- |
| holes | 300 | 50.9 | 10.13 | 15.86 | 1.56 | 1.1 | none |
| holes | 600 | 54.6 | 9.78 | 17.17 | 3.02 | 1.1 | none |
| holes | 900 | 55.1 | 9.73 | 19.75 | 5.12 | 1.0 | none |
| electrons | 300 | 50.9 | 2.41 | 4.70 | 3.35 | 13 | 16 |
| electrons | 600 | 54.6 | 2.33 | 7.52 | 5.79 | 11 | 8.4 |
| electrons | 900 | 55.1 | 2.31 | 10.58 | 8.53 | 9.6 | 6.5 |

The model takes one round, parabolic band, with its mass at 300 K in every row, and one phonon, and leaves out the short-range pull of the lattice, which can trap a carrier even where the radius is large.

### The undoped crystal, and its dopants

A band holds carriers as N = 2(m kT/2πħ²)^(3/2) levels at its edge would, with m the density-of-states mass above. Heat then excites nᵢ = √(N_c N_v) exp(−E_g/2kT) of each kind. The gap is 2.325 eV, as these bands have it, and is kept at its value for atoms at rest.

| T (K) | N_c (per cm³) | N_v (per cm³) | E_g/2kT | nᵢ (per cm³) | Fermi level above the valence top (eV) |
| --- | --- | --- | --- | --- | --- |
| 300 | 1.27×10¹⁹ | 8.16×10²⁰ | 44.97 | 3.01 | 1.216 |
| 600 | 3.72×10¹⁹ | 2.22×10²¹ | 22.48 | 4.94×10¹⁰ | 1.268 |
| 900 | 7.10×10¹⁹ | 3.53×10²¹ | 14.99 | 1.55×10¹⁴ | 1.314 |

A singly charged acceptor that kept the band's shape would hold one of its holes as a hydrogen atom does. With the mean static permittivity of 11.49, it is bound by 13.606 eV × 10.8/11.49² = 1120 meV, at a radius of 0.529 Å × 11.49/10.8 = 0.56 Å. That is under 5 Å, too small for this picture, so the real level depends on the dopant and is likely to be deep.

A singly charged donor that kept the band's shape would hold one of its electrons as a hydrogen atom does. With the mean static permittivity of 11.49, it is bound by 13.606 eV × 0.613/11.49² = 63.2 meV, at a radius of 0.529 Å × 11.49/0.613 = 9.9 Å.

Doping fills the band, which moves the absorption edge up once the Fermi level is inside it, and the free carriers reflect light below their plasma energy ħ√((σ/τ)/(ε_vac ε∞)), where ε_vac is the vacuum's permittivity. Carriers with a mass over 3 are left out. With a mean ε∞ of 3.63, at 300 K:

| Carriers | Per cm³ | Fermi level into the band (eV) | Mean σ/τ (10¹⁶ S/(m s)) | Plasma energy (eV) |
| --- | --- | --- | --- | --- |
| electrons | 10¹⁸ | −0.065 | 4.59 | 0.0249 |
| electrons | 10¹⁹ | +0.001 | 45.7 | 0.0785 |
| electrons | 10²⁰ | +0.116 | 440 | 0.244 |
| electrons | 10²¹ | +0.483 | 3230 | 0.659 |

### The Hall effect

With one kind of carrier alone, a Hall measurement gives n/r in place of the carriers' density n. With one time between collisions, the factor r is 1 for a single parabolic band, and departs from it where bands are warped or where light and heavy carriers conduct together. The sums were taken on a mesh of 99×63×63. For each carrier, S is the sum of v²(−∂f/∂E) along an axis, in 1/mₑ, and A is that of the slopes times the band's curvature in the plane of two axes, in 1/mₑ². For a field along axis 3, r₃ = A₁₂/(S₁S₂), and likewise for the others. None is given where the carriers would have to move along an axis with a mass over 3, since they would hop. A time that changes with energy would raise r.

For electrons, axes 1, 2 and 3 lie along [1 0 0], (0.13, 0.00, 0.99) and [−1 −2 0].

| T (K) | Per cm³ | S₁ | S₂ | S₃ | A₂₃ | A₁₃ | A₁₂ | r₁ | r₂ | r₃ |
| --- | --- | --- | --- | --- | --- | --- | --- | --- | --- | --- |
| 300 | 10¹⁷ | 2.186 | 1.733 | 0.9734 | 1.684 | 2.120 | 3.782 | 1.00 | 1.00 | 1.00 |
| 300 | 10¹⁹ | 2.178 | 1.724 | 0.9673 | 1.664 | 2.098 | 3.749 | 1.00 | 1.00 | 1.00 |
| 300 | 10²⁰ | 2.117 | 1.654 | 0.9164 | 1.502 | 1.931 | 3.500 | 0.99 | 1.00 | 1.00 |
| 600 | 10¹⁷ | 2.126 | 1.660 | 0.9156 | 1.505 | 1.941 | 3.531 | 0.99 | 1.00 | 1.00 |
| 600 | 10¹⁹ | 2.120 | 1.653 | 0.9103 | 1.489 | 1.924 | 3.508 | 0.99 | 1.00 | 1.00 |
| 600 | 10²⁰ | 2.075 | 1.595 | 0.8618 | 1.341 | 1.781 | 3.316 | 0.98 | 1.00 | 1.00 |
| 900 | 10¹⁷ | 2.063 | 1.571 | 0.8410 | 1.276 | 1.733 | 3.262 | 0.97 | 1.00 | 1.01 |
| 900 | 10¹⁹ | 2.058 | 1.565 | 0.8361 | 1.261 | 1.719 | 3.243 | 0.96 | 1.00 | 1.01 |
| 900 | 10²⁰ | 2.021 | 1.513 | 0.7912 | 1.124 | 1.594 | 3.083 | 0.94 | 1.00 | 1.01 |

### Limits

A mass's error bar is its largest change when a tenth of the k-points is left out of the fit. That covers the sampling alone, and not the functional or the model. Any open shell's filling is the one in which the run settled, and wasn't compared with others. No Boltzmann mobility is given. Moments that heat has disordered would scatter the carriers and change their bands, which this calculation leaves out. Whether the crystal can be doped is a question for its defects.

## The gap against temperature of Mn3Sn2SO9 in polymorph S1

Structure: S1 (C2), 30 atoms
Spins: collinear, with opposed sublattices (Mn↑, Mn↓, Mn↑, Mn↓, Mn↑, Mn↓), held fully ordered at every temperature; U − J: Mn 1.7 eV, from the calculation of the Hubbard U

Atoms move even at 0 K, and that moves the band edges. The shift is found here by freezing the motion. In a supercell every phonon is given its root mean square amplitude at a temperature, with a random sign, and DFT gives the levels of that one arrangement. Each pattern of signs is calculated forward and reversed, which cancels every term that is odd in the displacements, and several patterns show how much is left of the cross terms between modes. The same signs serve at every temperature. Freezing the atoms is sound between levels that lie far more than a phonon's energy apart, and is rough for closer ones.

The levels are from VASP with r²SCAN+rVV10+U at a cutoff of 500 eV. The density is summed at the one wave vector (¼, ¼, ¼) of the supercell, which can split degenerate levels a little, and the wave vectors of the band edges are added with no weight. The weighted point alone sets the Fermi level, so the occupations that VASP prints at the others mean nothing, and the edges are found by counting bands. Only differences from the same supercell at rest are used. A single edge's shift is measured from the cell's mean electrostatic potential, and only the gap's is free of that reference.

### The magnetic state

The crystal's own cell was first run in r²SCAN+rVV10+U with its moment free, at 600 eV and on a 5×3×3 mesh. VASP's last line, and its levels at the edges, were:

```
   1 F= -.36333739E+03 E0= -.36333739E+03  d E =-.155098E-25  mag=    -0.0000
 spin component 2
 k-point    21 :       0.4000   -0.3333    0.3333
  band No.  band energies     occupation
    132       4.8916      1.00000
    133       5.0298      1.00000
    134       8.7183      0.00000
    135       9.1669      0.00000
 spin component 1
 k-point     1 :       0.0000    0.0000    0.0000
  band No.  band energies     occupation
    132       4.8931      1.00000
    133       4.9803      1.00000
    134       7.3218      0.00000
    135       8.8313      0.00000
```

The moments within the atoms' spheres, in μB, are +4.12 on Mn, −4.15 on Mn, +4.15 on Mn, −4.12 on Mn, +4.14 on Mn and −4.14 on Mn, and the gap is 2.292 eV. Every supercell is held at this cell's net moment, 0 μB for each cell in it, and takes these edges' wave vectors. The supercells' energies can't be compared with this one, as their cutoff and wave vectors differ.

### The supercells and their phonons

A displaced supercell samples only the phonons whose waves fit it, so it should be wide in every direction. Among the multiples of the cell of its size, the roundest was taken, and a smaller one to show how much the size matters.

| Supercell | Atoms | Rows, in the cell's vectors | Lengths (Å) | Volume (Å³) |
| --- | --- | --- | --- | --- |
| Main | 90 | 1 0 1; 1 −1 0; 2 1 0 | 10.21, 11.36, 11.36 | 1113 |
| Small | 30 | 1 0 0; 0 1 0; 0 0 1 | 5.35, 8.48, 8.70 | 371 |

The phonons come from PET-MAD, a potential learned from r²SCAN, which is the one meant here unless another is named, by displacements of 0.02 Å at DFT's lattice. Relaxed in it, the atoms moved by up to 1.28 Å, to another structure, so its curvatures were taken at DFT's own positions, where its forces reach 2.61 eV/Å. The main supercell has 267 modes besides the translations, of which 18 lie under 0.25 THz or are imaginary and are given no amplitude. Their frequencies in THz are:

```
3.67i 3.66i 3.66i 3.56i 3.56i 3.48i 2.70i 2.70i 2.41i 2.13i 1.95i 1.95i 1.80i 1.67i 1.67i 0.93i
0.25 0.25 0.75 0.75 1.07 1.23 1.23 1.76 1.76 1.86 2.12 2.21 2.21 2.39 2.39 2.50
2.50 2.59 2.65 2.67 2.67 2.83 2.83 2.98 3.01 3.01 3.18 3.30 3.30 3.34 3.34 3.35
3.42 3.53 3.58 3.58 3.59 3.64 3.64 3.77 3.77 3.88 3.88 3.97 4.01 4.09 4.09 4.14
4.17 4.17 4.21 4.26 4.26 4.47 4.47 4.51 4.60 4.60 4.63 4.66 4.66 4.75 4.84 4.84
4.88 5.08 5.08 5.16 5.16 5.16 5.38 5.40 5.40 5.44 5.49 5.55 5.62 5.62 5.74 5.74
5.81 5.81 5.84 5.99 6.01 6.01 6.02 6.10 6.10 6.33 6.33 6.38 6.42 6.42 6.50 6.64
6.67 6.67 6.79 6.79 6.81 6.89 6.89 6.97 6.97 7.00 7.11 7.11 7.14 7.18 7.27 7.27
7.33 7.38 7.38 7.43 7.43 7.46 7.47 7.66 7.66 7.71 7.71 7.74 7.80 7.82 7.82 7.92
7.92 8.11 8.15 8.15 8.29 8.30 8.39 8.39 8.53 8.53 8.57 8.73 8.95 9.16 9.16 9.21
9.25 9.40 9.40 9.45 9.45 10.30 10.55 10.55 12.08 12.09 12.09 12.10 12.26 12.26 12.47 12.47
12.50 12.55 12.62 12.62 12.94 13.02 13.02 13.55 13.64 13.64 13.77 13.78 13.78 13.89 13.93 13.93
14.09 14.09 14.29 14.65 14.65 14.67 14.75 14.75 14.76 14.83 15.05 15.05 15.19 15.21 15.21 15.25
15.55 15.55 15.89 15.89 15.89 16.07 16.12 16.12 16.30 16.30 16.30 16.60 16.60 16.61 16.76 16.78
16.78 16.79 17.19 17.19 17.32 17.32 17.37 17.41 17.42 17.42 17.50 17.50 17.56 17.82 17.88 17.88
18.11 18.11 18.11 18.26 18.26 18.40 20.52 20.54 20.54 22.43 22.43 22.49 22.63 22.63 22.67 24.40
24.48 24.48 24.52 24.57 24.57 29.24 29.39 29.42 29.42 29.48 29.48
```

A mode of angular frequency ω has the mean square amplitude σ² = (ħ/2ω) coth(ħω/2kT), in coordinates weighted by the square root of the mass. Summed over the modes, that gives each element's root mean square displacement along one axis, in pm:

| T (K) | O | S | Mn | Sn |
| --- | --- | --- | --- | --- |
| 0 | 6.1 | 4.4 | 4.7 | 3.0 |
| 75 | 6.8 | 4.9 | 6.3 | 3.7 |
| 150 | 8.2 | 5.8 | 8.4 | 4.7 |
| 300 | 10.7 | 7.7 | 11.6 | 6.4 |
| 600 | 14.8 | 10.6 | 16.4 | 9.0 |

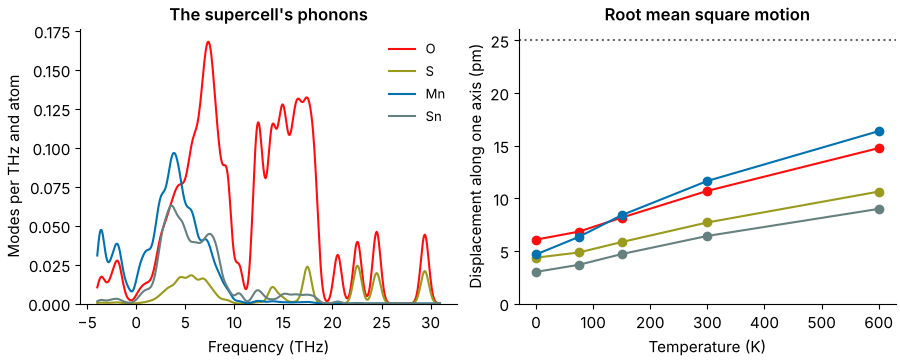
The phonons from which the supercell of 90 atoms is displaced, divided among the elements by their shares of each mode's kinetic energy (left), and each element's harmonic motion (right). Temperatures at which any element passes the dotted line aren't used.

Harmonic motion is taken as a guide only up to 25 pm, and the supercells are displaced as at 0, 300 and 600 K.

### The main supercell, of 90 atoms

At rest its 798 electrons fill 399 and 399 bands in the two spins. VASP's settings, its cycles and its levels round the gap were:

```
ENCUT = 500
EDIFF = 2.7e-05
NBANDS = 480
ISMEAR = 0
SIGMA = 0.02
ISPIN = 2
NUPDOWN = 0
LDAU = True
LDAUL = -1 -1 2 -1
LDAUU = 0.0 0.0 1.7 0.0
METAGGA = R2SCAN
LUSE_VDW = True
BPARAM = 11.95
CPARAM = 0.0093
ISYM = -1
```

```
       N       E                     dE             d eps       ncg     rms          rms(c)
DAV:   1     0.324856330313E+05    0.32486E+05   -0.14293E+05  9560   0.867E+03
DAV:   2     0.139187653245E+05   -0.18567E+05   -0.16192E+05  7490   0.215E+03
DAV:   3     0.346740789623E+04   -0.10451E+05   -0.99787E+04  7830   0.100E+03
DAV:   4     0.213695217882E+03   -0.32537E+04   -0.30372E+04 11080   0.823E+02
DAV:   5    -0.836029440920E+03   -0.10497E+04   -0.92648E+03 11280   0.593E+02
DAV:   6    -0.122205306952E+04   -0.38602E+03   -0.36113E+03 11480   0.362E+02    0.907E+01
DAV:   7    -0.105349338922E+04    0.16856E+03   -0.14264E+03 11410   0.252E+02    0.637E+01
DAV:   8    -0.107024361731E+04   -0.16750E+02   -0.47785E+02 11520   0.158E+02    0.459E+01
DAV:   9    -0.107605948565E+04   -0.58159E+01   -0.29072E+02 11460   0.171E+02    0.232E+01
DAV:  10    -0.108088464293E+04   -0.48252E+01   -0.10453E+02 10420   0.129E+02    0.259E+01
DAV:  11    -0.108689451561E+04   -0.60099E+01   -0.55726E+01 11470   0.446E+01    0.189E+01
DAV:  12    -0.108852913718E+04   -0.16346E+01   -0.18089E+01 11160   0.360E+01    0.648E+00
DAV:  13    -0.108945702079E+04   -0.92788E+00   -0.95597E+00 11090   0.178E+01    0.830E+00
DAV:  14    -0.108979825881E+04   -0.34124E+00   -0.33025E+00 11480   0.104E+01    0.763E+00
DAV:  15    -0.108987636801E+04   -0.78109E-01   -0.12680E+00 11480   0.592E+00    0.672E+00
DAV:  16    -0.108980761975E+04    0.68748E-01   -0.90970E-01 11340   0.746E+00    0.341E+00
DAV:  17    -0.108987468091E+04   -0.67061E-01   -0.66143E-01 11520   0.456E+00    0.112E+00
DAV:  18    -0.108987483353E+04   -0.15262E-03   -0.16371E-01 11410   0.316E+00    0.776E-01
DAV:  19    -0.108987491736E+04   -0.83832E-04   -0.95166E-02 11490   0.205E+00    0.745E-01
DAV:  20    -0.108987949551E+04   -0.45781E-02   -0.34038E-02 10770   0.128E+00    0.459E-01
DAV:  21    -0.108988191965E+04   -0.24241E-02   -0.16718E-02 10440   0.891E-01    0.385E-01
DAV:  22    -0.108988138250E+04    0.53716E-03   -0.83275E-03 10910   0.874E-01    0.321E-01
DAV:  23    -0.108988176374E+04   -0.38124E-03   -0.58734E-03  9020   0.337E-01    0.961E-02
DAV:  24    -0.108988184542E+04   -0.81681E-04   -0.16010E-03  8950   0.246E-01    0.486E-02
DAV:  25    -0.108988190226E+04   -0.56839E-04   -0.64987E-04  6010   0.104E-01    0.396E-02
DAV:  26    -0.108988189299E+04    0.92681E-05   -0.24164E-04  5230   0.138E-01
   1 F= -.10898819E+04 E0= -.10898819E+04  d E =-.172648E-38  mag=    -0.0000
```

```
 spin component 2
 k-point     2 :      -0.2667   -0.2667    0.4667
  band No.  band energies     occupation
    394       4.8325      1.00000
    395       4.8369      1.00000
    396       4.8933      1.00000
    397       4.9571      1.00000
    398       5.0013      1.00000
    399       5.0319      1.00000
    400       7.8820      0.00000
    401       8.0395      0.00000
    402       8.7206      0.00000
    403       8.7734      0.00000
    404       8.9541      0.00000
    405       9.1339      0.00000
 spin component 1
 k-point     3 :       0.0000    0.0000    0.0000
  band No.  band energies     occupation
    394       4.8407      1.00000
    395       4.8407      1.00000
    396       4.8954      1.00000
    397       4.9550      1.00000
    398       4.9550      1.00000
    399       4.9821      1.00000
    400       7.3230      0.00000
    401       8.7239      0.00000
    402       8.7241      0.00000
    403       8.8337      0.00000
    404       9.0031      0.00000
    405       9.0034      0.00000
```

In the supercell's zone the valence edge lies at (−0.267, −0.267, 0.467) in spin 2, and the conduction edge at Γ in spin 1 (the other spin's is within 10 meV). The gap at rest is 7.3230 − 5.0319 = 2.2911 eV, the energy is −1089.8819 eV, and the root mean square force 0.037 eV/Å.

Vibrations mix levels that are closer than a phonon's energy, which here reaches 122 meV. So each edge is followed as the mean of a group of levels, cut off at the widest spacing that starts within 100 meV of the edge and ends beyond 35 meV. That is the mean of 3 levels within 0.075 eV for the valence edge, at 4.9968 eV, and one level for the conduction edge, at 7.3230 eV. Their separation at rest is 2.3262 eV, and its change is taken as the gap's shift.

#### Main supercell at 0 K

Pattern 1, forward: 26 cycles, energy −1086.0976 eV, root mean square force 0.881 eV/Å.

```
 spin component 2
 k-point     2 :      -0.2667   -0.2667    0.4667
  band No.  band energies     occupation
    394       4.9332      1.00000
    395       4.9981      1.00000
    396       5.0826      1.00000
    397       5.1735      1.00000
    398       5.2518      1.00000
    399       5.4534      1.00000
    400       7.7614      0.00000
    401       7.9522      0.00000
    402       8.5697      0.00000
    403       8.6637      0.00000
    404       8.9470      0.00000
    405       9.0625      0.00000
 spin component 1
 k-point     3 :       0.0000    0.0000    0.0000
  band No.  band energies     occupation
    394       4.7233      1.00000
    395       4.9199      1.00000
    396       4.9633      1.00000
    397       5.0406      1.00000
    398       5.2353      1.00000
    399       5.2911      1.00000
    400       7.2405      0.00000
    401       8.5189      0.00000
    402       8.6669      0.00000
    403       8.7325      0.00000
    404       8.8238      0.00000
    405       8.9363      0.00000
```

Pattern 1, reversed: 27 cycles, energy −1086.0886 eV, root mean square force 0.873 eV/Å.

```
 spin component 2
 k-point     2 :      -0.2667   -0.2667    0.4667
  band No.  band energies     occupation
    394       4.9234      1.00000
    395       4.9712      1.00000
    396       5.0184      1.00000
    397       5.1043      1.00000
    398       5.2239      1.00000
    399       5.2402      1.00000
    400       7.7451      0.00000
    401       7.9848      0.00000
    402       8.5148      0.00000
    403       8.6334      0.00000
    404       8.7518      0.00000
    405       8.8828      0.00000
 spin component 1
 k-point     3 :       0.0000    0.0000    0.0000
  band No.  band energies     occupation
    394       5.1726      1.00000
    395       5.2288      1.00000
    396       5.2572      1.00000
    397       5.2647      1.00000
    398       5.3967      1.00000
    399       5.5407      1.00000
    400       7.2687      0.00000
    401       8.4802      0.00000
    402       8.6231      0.00000
    403       8.6934      0.00000
    404       8.7855      0.00000
    405       8.8812      0.00000
```

Pattern 2, forward: 27 cycles, energy −1086.5256 eV, root mean square force 0.784 eV/Å.

```
 spin component 2
 k-point     2 :      -0.2667   -0.2667    0.4667
  band No.  band energies     occupation
    394       4.8104      1.00000
    395       4.9122      1.00000
    396       4.9214      1.00000
    397       4.9952      1.00000
    398       5.0658      1.00000
    399       5.2359      1.00000
    400       7.7757      0.00000
    401       7.9889      0.00000
    402       8.6013      0.00000
    403       8.6899      0.00000
    404       8.8532      0.00000
    405       8.9181      0.00000
 spin component 1
 k-point     3 :       0.0000    0.0000    0.0000
  band No.  band energies     occupation
    394       4.9658      1.00000
    395       5.0142      1.00000
    396       5.0776      1.00000
    397       5.1231      1.00000
    398       5.2599      1.00000
    399       5.3171      1.00000
    400       7.2601      0.00000
    401       8.4959      0.00000
    402       8.6616      0.00000
    403       8.6749      0.00000
    404       8.8513      0.00000
    405       8.9036      0.00000
```

Pattern 2, reversed: 27 cycles, energy −1086.4907 eV, root mean square force 0.799 eV/Å.

```
 spin component 2
 k-point     2 :      -0.2667   -0.2667    0.4667
  band No.  band energies     occupation
    394       4.8382      1.00000
    395       4.9314      1.00000
    396       5.1133      1.00000
    397       5.2168      1.00000
    398       5.2753      1.00000
    399       5.4989      1.00000
    400       7.7551      0.00000
    401       7.9918      0.00000
    402       8.5397      0.00000
    403       8.6767      0.00000
    404       8.8977      0.00000
    405       9.0281      0.00000
 spin component 1
 k-point     3 :       0.0000    0.0000    0.0000
  band No.  band energies     occupation
    394       4.8713      1.00000
    395       4.9370      1.00000
    396       5.0331      1.00000
    397       5.0638      1.00000
    398       5.1892      1.00000
    399       5.2517      1.00000
    400       7.2367      0.00000
    401       8.4967      0.00000
    402       8.6701      0.00000
    403       8.7789      0.00000
    404       8.8492      0.00000
    405       8.9515      0.00000
```

Pattern 3, forward: 28 cycles, energy −1086.5445 eV, root mean square force 0.785 eV/Å.

```
 spin component 2
 k-point     2 :      -0.2667   -0.2667    0.4667
  band No.  band energies     occupation
    394       4.8469      1.00000
    395       4.8731      1.00000
    396       4.9270      1.00000
    397       5.0156      1.00000
    398       5.0932      1.00000
    399       5.5972      1.00000
    400       7.6986      0.00000
    401       7.9529      0.00000
    402       8.4856      0.00000
    403       8.6917      0.00000
    404       8.8160      0.00000
    405       8.8684      0.00000
 spin component 1
 k-point     3 :       0.0000    0.0000    0.0000
  band No.  band energies     occupation
    394       4.9585      1.00000
    395       5.0239      1.00000
    396       5.0650      1.00000
    397       5.1117      1.00000
    398       5.1991      1.00000
    399       5.4135      1.00000
    400       7.2187      0.00000
    401       8.4572      0.00000
    402       8.5213      0.00000
    403       8.6465      0.00000
    404       8.8190      0.00000
    405       8.9477      0.00000
```

Pattern 3, reversed: 27 cycles, energy −1086.5565 eV, root mean square force 0.825 eV/Å.

```
 spin component 2
 k-point     2 :      -0.2667   -0.2667    0.4667
  band No.  band energies     occupation
    394       4.7830      1.00000
    395       4.8375      1.00000
    396       4.8624      1.00000
    397       4.9963      1.00000
    398       5.0993      1.00000
    399       5.2069      1.00000
    400       7.7203      0.00000
    401       7.9391      0.00000
    402       8.5286      0.00000
    403       8.7260      0.00000
    404       8.8918      0.00000
    405       9.0757      0.00000
 spin component 1
 k-point     3 :       0.0000    0.0000    0.0000
  band No.  band energies     occupation
    394       4.8563      1.00000
    395       4.9378      1.00000
    396       5.0283      1.00000
    397       5.1488      1.00000
    398       5.2699      1.00000
    399       5.4307      1.00000
    400       7.2409      0.00000
    401       8.3769      0.00000
    402       8.7029      0.00000
    403       8.7577      0.00000
    404       8.8960      0.00000
    405       8.9796      0.00000
```

| Pattern | Separation, forward (eV) | Reversed (eV) | Their mean (eV) | Less that at rest (meV) | Valence edge's shift (meV) | Conduction edge's shift (meV) |
| --- | --- | --- | --- | --- | --- | --- |
| 1 | 1.9476 | 2.0792 | 2.0134 | −312.8 | +244.4 | −68.4 |
| 2 | 2.1611 | 1.9064 | 2.0338 | −292.5 | +217.9 | −74.6 |
| 3 | 1.9834 | 2.1401 | 2.0617 | −264.5 | +171.3 | −93.2 |

The mean shift of the gap is −289.9 meV, with a standard error of 14.0 meV over the 3 patterns.

#### Main supercell at 300 K

Pattern 1, forward: 27 cycles, energy −1080.3120 eV, root mean square force 1.244 eV/Å.

```
 spin component 2
 k-point     2 :      -0.2667   -0.2667    0.4667
  band No.  band energies     occupation
    394       5.2559      1.00000
    395       5.2971      1.00000
    396       5.4127      1.00000
    397       5.4368      1.00000
    398       5.4781      1.00000
    399       5.9621      1.00000
    400       7.5999      0.00000
    401       7.8375      0.00000
    402       8.3919      0.00000
    403       8.4860      0.00000
    404       8.8043      0.00000
    405       8.8745      0.00000
 spin component 1
 k-point     3 :       0.0000    0.0000    0.0000
  band No.  band energies     occupation
    394       4.8163      1.00000
    395       4.9270      1.00000
    396       5.1135      1.00000
    397       5.1343      1.00000
    398       5.8140      1.00000
    399       6.0156      1.00000
    400       7.1413      0.00000
    401       8.3007      0.00000
    402       8.5117      0.00000
    403       8.5734      0.00000
    404       8.7005      0.00000
    405       8.7803      0.00000
```

Pattern 1, reversed: 27 cycles, energy −1080.2928 eV, root mean square force 1.279 eV/Å.

```
 spin component 2
 k-point     2 :      -0.2667   -0.2667    0.4667
  band No.  band energies     occupation
    394       5.1089      1.00000
    395       5.1585      1.00000
    396       5.4038      1.00000
    397       5.5006      1.00000
    398       5.7300      1.00000
    399       5.8200      1.00000
    400       7.6036      0.00000
    401       7.8832      0.00000
    402       8.3532      0.00000
    403       8.4823      0.00000
    404       8.6168      0.00000
    405       8.6805      0.00000
 spin component 1
 k-point     3 :       0.0000    0.0000    0.0000
  band No.  band energies     occupation
    394       5.2904      1.00000
    395       5.4771      1.00000
    396       5.5938      1.00000
    397       5.6068      1.00000
    398       5.8325      1.00000
    399       6.1481      1.00000
    400       7.1863      0.00000
    401       8.3506      0.00000
    402       8.4125      0.00000
    403       8.5006      0.00000
    404       8.5798      0.00000
    405       8.7249      0.00000
```

Pattern 2, forward: 27 cycles, energy −1082.2462 eV, root mean square force 1.024 eV/Å.

```
 spin component 2
 k-point     2 :      -0.2667   -0.2667    0.4667
  band No.  band energies     occupation
    394       4.8575      1.00000
    395       4.9652      1.00000
    396       5.0412      1.00000
    397       5.0652      1.00000
    398       5.1990      1.00000
    399       5.5361      1.00000
    400       7.6559      0.00000
    401       7.9292      0.00000
    402       8.4484      0.00000
    403       8.6459      0.00000
    404       8.7075      0.00000
    405       8.8402      0.00000
 spin component 1
 k-point     3 :       0.0000    0.0000    0.0000
  band No.  band energies     occupation
    394       5.1863      1.00000
    395       5.5974      1.00000
    396       5.7393      1.00000
    397       5.7609      1.00000
    398       5.8082      1.00000
    399       5.8939      1.00000
    400       7.1833      0.00000
    401       8.4033      0.00000
    402       8.5296      0.00000
    403       8.5584      0.00000
    404       8.7610      0.00000
    405       8.7881      0.00000
```

Pattern 2, reversed: 27 cycles, energy −1081.0588 eV, root mean square force 1.220 eV/Å.

```
 spin component 2
 k-point     2 :      -0.2667   -0.2667    0.4667
  band No.  band energies     occupation
    394       5.1491      1.00000
    395       5.3138      1.00000
    396       5.4612      1.00000
    397       5.6275      1.00000
    398       5.9537      1.00000
    399       5.9893      1.00000
    400       7.6075      0.00000
    401       7.9603      0.00000
    402       8.3658      0.00000
    403       8.5376      0.00000
    404       8.7722      0.00000
    405       8.8563      0.00000
 spin component 1
 k-point     3 :       0.0000    0.0000    0.0000
  band No.  band energies     occupation
    394       4.9577      1.00000
    395       5.1019      1.00000
    396       5.1607      1.00000
    397       5.3160      1.00000
    398       5.3682      1.00000
    399       5.5007      1.00000
    400       7.1137      0.00000
    401       8.2078      0.00000
    402       8.5736      0.00000
    403       8.6315      0.00000
    404       8.7152      0.00000
    405       8.8085      0.00000
```

Pattern 3, forward: 28 cycles, energy −1081.7411 eV, root mean square force 1.101 eV/Å.

```
 spin component 2
 k-point     2 :      -0.2667   -0.2667    0.4667
  band No.  band energies     occupation
    394       4.8680      1.00000
    395       4.9887      1.00000
    396       5.0532      1.00000
    397       5.1460      1.00000
    398       5.3949      1.00000
    399       6.2324      1.00000
    400       7.5342      0.00000
    401       7.8266      0.00000
    402       8.2866      0.00000
    403       8.5473      0.00000
    404       8.6452      0.00000
    405       8.7332      0.00000
 spin component 1
 k-point     3 :       0.0000    0.0000    0.0000
  band No.  band energies     occupation
    394       5.0665      1.00000
    395       5.2202      1.00000
    396       5.3909      1.00000
    397       5.5205      1.00000
    398       6.0010      1.00000
    399       6.0813      1.00000
    400       7.1131      0.00000
    401       8.2751      0.00000
    402       8.4031      0.00000
    403       8.4747      0.00000
    404       8.6690      0.00000
    405       8.7785      0.00000
```

Pattern 3, reversed: 27 cycles, energy −1082.3755 eV, root mean square force 1.047 eV/Å.

```
 spin component 2
 k-point     2 :      -0.2667   -0.2667    0.4667
  band No.  band energies     occupation
    394       4.9425      1.00000
    395       5.0142      1.00000
    396       5.1368      1.00000
    397       5.2637      1.00000
    398       5.4198      1.00000
    399       5.6701      1.00000
    400       7.5327      0.00000
    401       7.8211      0.00000
    402       8.3696      0.00000
    403       8.5865      0.00000
    404       8.7727      0.00000
    405       8.9406      0.00000
 spin component 1
 k-point     3 :       0.0000    0.0000    0.0000
  band No.  band energies     occupation
    394       4.9515      1.00000
    395       5.0265      1.00000
    396       5.2247      1.00000
    397       5.3479      1.00000
    398       5.6486      1.00000
    399       6.1736      1.00000
    400       7.1347      0.00000
    401       8.1438      0.00000
    402       8.5514      0.00000
    403       8.6158      0.00000
    404       8.8075      0.00000
    405       8.8104      0.00000
```

| Pattern | Separation, forward (eV) | Reversed (eV) | Their mean (eV) | Less that at rest (meV) | Valence edge's shift (meV) | Conduction edge's shift (meV) |
| --- | --- | --- | --- | --- | --- | --- |
| 1 | 1.5156 | 1.5028 | 1.5092 | −817.0 | +657.8 | −159.2 |
| 2 | 1.9165 | 1.2569 | 1.5867 | −739.5 | +565.0 | −174.5 |
| 3 | 1.5220 | 1.6835 | 1.6027 | −723.5 | +524.4 | −199.1 |

The mean shift of the gap is −760.0 meV, with a standard error of 28.9 meV over the 3 patterns.

#### Main supercell at 600 K

Pattern 1, forward: 28 cycles, energy −1070.8797 eV, root mean square force 1.937 eV/Å.

```
 spin component 2
 k-point     2 :      -0.2667   -0.2667    0.4667
  band No.  band energies     occupation
    394       5.5660      1.00000
    395       5.6151      1.00000
    396       5.6615      1.00000
    397       5.7295      1.00000
    398       5.8197      1.00000
    399       6.7573      1.00000
    400       7.3993      0.00000
    401       7.6945      0.00000
    402       8.1689      0.00000
    403       8.2661      0.00000
    404       8.5600      0.00000
    405       8.6757      0.00000
 spin component 1
 k-point     3 :       0.0000    0.0000    0.0000
  band No.  band energies     occupation
    394       4.9575      1.00000
    395       5.0099      1.00000
    396       5.1933      1.00000
    397       5.2223      1.00000
    398       6.3653      1.00000
    399       6.5004      1.00000
    400       7.0255      0.00000
    401       8.0108      0.00000
    402       8.2686      0.00000
    403       8.4125      0.00000
    404       8.5055      0.00000
    405       8.6299      0.00000
```

Pattern 1, reversed: 29 cycles, energy −1070.5388 eV, root mean square force 2.101 eV/Å.

```
 spin component 2
 k-point     2 :      -0.2667   -0.2667    0.4667
  band No.  band energies     occupation
    394       5.3910      1.00000
    395       5.4143      1.00000
    396       5.6193      1.00000
    397       5.8643      1.00000
    398       6.1058      1.00000
    399       6.4246      1.00000
    400       7.4085      0.00000
    401       7.7353      0.00000
    402       8.1196      0.00000
    403       8.2067      0.00000
    404       8.3982      0.00000
    405       8.4708      0.00000
 spin component 1
 k-point     3 :       0.0000    0.0000    0.0000
  band No.  band energies     occupation
    394       5.5655      1.00000
    395       5.7967      1.00000
    396       5.8637      1.00000
    397       6.0749      1.00000
    398       6.2075      1.00000
    399       6.7307      1.00000
    400       7.0793      0.00000
    401       8.0799      0.00000
    402       8.1448      0.00000
    403       8.2545      0.00000
    404       8.3566      0.00000
    405       8.5186      0.00000
```

Pattern 3, forward: 31 cycles, energy −1074.0156 eV, root mean square force 1.643 eV/Å.

```
 spin component 2
 k-point     2 :      -0.2667   -0.2667    0.4667
  band No.  band energies     occupation
    394       4.9123      1.00000
    395       4.9827      1.00000
    396       5.1055      1.00000
    397       5.3245      1.00000
    398       5.6164      1.00000
    399       6.6440      1.00000
    400       7.3413      0.00000
    401       7.6450      0.00000
    402       8.0170      0.00000
    403       8.3330      0.00000
    404       8.3790      0.00000
    405       8.4958      0.00000
 spin component 1
 k-point     3 :       0.0000    0.0000    0.0000
  band No.  band energies     occupation
    394       5.2028      1.00000
    395       5.3935      1.00000
    396       5.6801      1.00000
    397       5.9046      1.00000
    398       6.5348      1.00000
    399       6.7831      1.00000
    400       6.9686      0.08372
    401       8.0304      0.00000
    402       8.1934      0.00000
    403       8.2727      0.00000
    404       8.4993      0.00000
    405       8.5571      0.00000
```

Pattern 3, reversed: 28 cycles, energy −1075.9307 eV, root mean square force 1.434 eV/Å.

```
 spin component 2
 k-point     2 :      -0.2667   -0.2667    0.4667
  band No.  band energies     occupation
    394       5.1086      1.00000
    395       5.2516      1.00000
    396       5.2646      1.00000
    397       5.5091      1.00000
    398       5.6795      1.00000
    399       5.9544      1.00000
    400       7.2666      0.00000
    401       7.6778      0.00000
    402       8.1559      0.00000
    403       8.4247      0.00000
    404       8.6227      0.00000
    405       8.7921      0.00000
 spin component 1
 k-point     3 :       0.0000    0.0000    0.0000
  band No.  band energies     occupation
    394       5.0269      1.00000
    395       5.1996      1.00000
    396       5.4966      1.00000
    397       5.6041      1.00000
    398       5.7930      1.00000
    399       6.7083      1.00000
    400       7.0490      0.00000
    401       7.8341      0.00000
    402       8.3515      0.00000
    403       8.4565      0.00000
    404       8.6284      0.00000
    405       8.6984      0.00000
```

| Pattern | Separation, forward (eV) | Reversed (eV) | Their mean (eV) | Less that at rest (meV) | Valence edge's shift (meV) | Conduction edge's shift (meV) |
| --- | --- | --- | --- | --- | --- | --- |
| 1 | 0.9233 | 0.9477 | 0.9355 | −1390.7 | +1120.1 | −270.6 |
| 3 | 1.1070 | 1.3347 | 1.2208 | −1105.4 | +791.2 | −314.2 |

The mean shift of the gap is −1248.1 meV, with a standard error of 142.6 meV over the 2 patterns.

Pattern 2 at 600 K isn't used, since a moment turned over or changed by more than 1 μB.

### The small supercell, of 30 atoms

At rest its 266 electrons fill 133 and 133 bands in the two spins. VASP's settings, its cycles and its levels round the gap were:

```
ENCUT = 500
EDIFF = 9e-06
NBANDS = 160
ISMEAR = 0
SIGMA = 0.02
ISPIN = 2
NUPDOWN = 0
LDAU = True
LDAUL = -1 -1 2 -1
LDAUU = 0.0 0.0 1.7 0.0
METAGGA = R2SCAN
LUSE_VDW = True
BPARAM = 11.95
CPARAM = 0.0093
ISYM = -1
```

```
       N       E                     dE             d eps       ncg     rms          rms(c)
DAV:   1     0.806365623340E+04    0.80637E+04   -0.79703E+04  3464   0.865E+03
DAV:   2     0.330544473550E+04   -0.47582E+04   -0.42624E+04  2952   0.242E+03
DAV:   3     0.697538165615E+03   -0.26079E+04   -0.24906E+04  3296   0.104E+03
DAV:   4    -0.127523965007E+03   -0.82506E+03   -0.76168E+03  3704   0.733E+02
DAV:   5    -0.372208535863E+03   -0.24468E+03   -0.23090E+03  3776   0.534E+02
DAV:   6    -0.446183207810E+03   -0.73975E+02   -0.71021E+02  3840   0.304E+02    0.573E+01
DAV:   7    -0.357796926220E+03    0.88386E+02   -0.29499E+02  3680   0.226E+02    0.379E+01
DAV:   8    -0.359467908415E+03   -0.16710E+01   -0.90998E+01  3840   0.128E+02    0.274E+01
DAV:   9    -0.360544905068E+03   -0.10770E+01   -0.62392E+01  3840   0.131E+02    0.151E+01
DAV:  10    -0.362140779608E+03   -0.15959E+01   -0.22716E+01  3680   0.860E+01    0.133E+01
DAV:  11    -0.363070067341E+03   -0.92929E+00   -0.66541E+00  3744   0.282E+01    0.536E+00
DAV:  12    -0.363239067027E+03   -0.16900E+00   -0.24625E+00  3696   0.236E+01    0.423E+00
DAV:  13    -0.363322420331E+03   -0.83353E-01   -0.99200E-01  3832   0.117E+01    0.361E+00
DAV:  14    -0.363322511469E+03   -0.91139E-04   -0.36494E-01  3832   0.769E+00    0.176E+00
DAV:  15    -0.363329776495E+03   -0.72650E-02   -0.20312E-01  3632   0.619E+00    0.106E+00
DAV:  16    -0.363336065388E+03   -0.62889E-02   -0.65224E-02  3832   0.248E+00    0.640E-01
DAV:  17    -0.363334222663E+03    0.18427E-02   -0.27124E-02  3704   0.274E+00    0.220E-01
DAV:  18    -0.363335453632E+03   -0.12310E-02   -0.15469E-02  3840   0.103E+00    0.253E-01
DAV:  19    -0.363335895384E+03   -0.44175E-03   -0.44588E-03  3512   0.618E-01    0.128E-01
DAV:  20    -0.363336073031E+03   -0.17765E-03   -0.21139E-03  3424   0.561E-01    0.722E-02
DAV:  21    -0.363336149209E+03   -0.76178E-04   -0.10667E-03  2672   0.303E-01    0.243E-02
DAV:  22    -0.363336188648E+03   -0.39440E-04   -0.51490E-04  2544   0.188E-01    0.243E-02
DAV:  23    -0.363336185342E+03    0.33058E-05   -0.24975E-04  2128   0.196E-01    0.108E-02
DAV:  24    -0.363336196962E+03   -0.11620E-04   -0.13165E-04  2008   0.898E-02    0.116E-02
DAV:  25    -0.363336201837E+03   -0.48751E-05   -0.58910E-05  1744   0.802E-02
   1 F= -.36333620E+03 E0= -.36333620E+03  d E =-.120089E-11  mag=     0.0000
```

```
 spin component 2
 k-point     2 :       0.4000   -0.3333    0.3333
  band No.  band energies     occupation
    128       4.3267      1.00000
    129       4.4789      1.00000
    130       4.6741      1.00000
    131       4.7135      1.00000
    132       4.8878      1.00000
    133       5.0265      0.99556
    134       8.7162      0.00000
    135       9.1702      0.00000
    136       9.2709      0.00000
    137       9.4083      0.00000
    138       9.5538      0.00000
    139       9.6046      0.00000
 spin component 1
 k-point     3 :       0.0000    0.0000    0.0000
  band No.  band energies     occupation
    128       4.4013      1.00000
    129       4.4531      1.00000
    130       4.6219      1.00000
    131       4.7752      1.00000
    132       4.8894      1.00000
    133       4.9756      1.00000
    134       7.3186      0.00000
    135       8.8345      0.00000
    136       9.3172      0.00000
    137       9.5373      0.00000
    138       9.6275      0.00000
    139       9.7321      0.00000
```

In the supercell's zone the valence edge lies at (0.4, −0.333, 0.333) in spin 2, and the conduction edge at Γ in spin 1 (the other spin's is within 10 meV). The gap at rest is 7.3186 − 5.0265 = 2.2921 eV, the energy is −363.3362 eV, and the root mean square force 0.033 eV/Å.

Vibrations mix levels that are closer than a phonon's energy, which here reaches 122 meV. So each edge is followed as the mean of a group of levels, cut off at the widest spacing that starts within 100 meV of the edge and ends beyond 35 meV. That is one level for the valence edge, at 5.0265 eV, and one level for the conduction edge, at 7.3186 eV. Their separation at rest is 2.2921 eV, and its change is taken as the gap's shift.

#### Small supercell at 300 K

Pattern 1, forward: 25 cycles, energy −361.2384 eV, root mean square force 1.011 eV/Å.

```
 spin component 2
 k-point     2 :       0.4000   -0.3333    0.3333
  band No.  band energies     occupation
    128       4.1270      1.00000
    129       4.3064      1.00000
    130       4.5012      1.00000
    131       4.6116      1.00000
    132       4.6974      1.00000
    133       5.0318      1.00000
    134       8.4625      0.00000
    135       8.7806      0.00000
    136       8.9942      0.00000
    137       9.2729      0.00000
    138       9.4346      0.00000
    139       9.6065      0.00000
 spin component 1
 k-point     3 :       0.0000    0.0000    0.0000
  band No.  band energies     occupation
    128       4.2242      1.00000
    129       4.5393      1.00000
    130       4.6225      1.00000
    131       4.9010      1.00000
    132       5.2634      1.00000
    133       5.5769      1.00000
    134       7.0887      0.00000
    135       8.6244      0.00000
    136       9.2373      0.00000
    137       9.2985      0.00000
    138       9.5797      0.00000
    139       9.6290      0.00000
```

Pattern 1, reversed: 26 cycles, energy −360.9757 eV, root mean square force 1.104 eV/Å.

```
 spin component 2
 k-point     2 :       0.4000   -0.3333    0.3333
  band No.  band energies     occupation
    128       4.1734      1.00000
    129       4.8139      1.00000
    130       4.9224      1.00000
    131       4.9754      1.00000
    132       5.1571      1.00000
    133       5.4007      1.00000
    134       8.3797      0.00000
    135       8.8189      0.00000
    136       8.9966      0.00000
    137       9.1773      0.00000
    138       9.3163      0.00000
    139       9.4760      0.00000
 spin component 1
 k-point     3 :       0.0000    0.0000    0.0000
  band No.  band energies     occupation
    128       4.0261      1.00000
    129       4.3596      1.00000
    130       4.5374      1.00000
    131       4.7247      1.00000
    132       4.9583      1.00000
    133       5.0432      1.00000
    134       7.3462      0.00000
    135       8.3892      0.00000
    136       8.8901      0.00000
    137       9.4528      0.00000
    138       9.5483      0.00000
    139       9.6504      0.00000
```

Pattern 2, forward: 25 cycles, energy −361.1337 eV, root mean square force 0.946 eV/Å.

```
 spin component 2
 k-point     2 :       0.4000   -0.3333    0.3333
  band No.  band energies     occupation
    128       4.0839      1.00000
    129       4.2841      1.00000
    130       4.6926      1.00000
    131       4.8623      1.00000
    132       4.9842      1.00000
    133       5.4285      1.00000
    134       8.3255      0.00000
    135       8.7610      0.00000
    136       9.1894      0.00000
    137       9.3223      0.00000
    138       9.4067      0.00000
    139       9.6459      0.00000
 spin component 1
 k-point     3 :       0.0000    0.0000    0.0000
  band No.  band energies     occupation
    128       4.4101      1.00000
    129       4.6615      1.00000
    130       4.8106      1.00000
    131       5.1385      1.00000
    132       5.2716      1.00000
    133       5.3565      1.00000
    134       7.0870      0.00000
    135       8.7080      0.00000
    136       9.1501      0.00000
    137       9.2277      0.00000
    138       9.5061      0.00000
    139       9.6276      0.00000
```

Pattern 2, reversed: 25 cycles, energy −360.9880 eV, root mean square force 1.070 eV/Å.

```
 spin component 2
 k-point     2 :       0.4000   -0.3333    0.3333
  band No.  band energies     occupation
    128       4.2555      1.00000
    129       4.3704      1.00000
    130       4.7499      1.00000
    131       5.0270      1.00000
    132       5.1596      1.00000
    133       5.3212      1.00000
    134       8.4360      0.00000
    135       8.8646      0.00000
    136       8.9694      0.00000
    137       9.2200      0.00000
    138       9.3955      0.00000
    139       9.4861      0.00000
 spin component 1
 k-point     3 :       0.0000    0.0000    0.0000
  band No.  band energies     occupation
    128       4.3138      1.00000
    129       4.4306      1.00000
    130       4.5398      1.00000
    131       4.6254      1.00000
    132       4.8455      1.00000
    133       4.9635      1.00000
    134       7.2640      0.00000
    135       8.4374      0.00000
    136       8.8214      0.00000
    137       9.3473      0.00000
    138       9.4479      0.00000
    139       9.5553      0.00000
```

| Pattern | Separation, forward (eV) | Reversed (eV) | Their mean (eV) | Less that at rest (meV) | Valence edge's shift (meV) | Conduction edge's shift (meV) |
| --- | --- | --- | --- | --- | --- | --- |
| 1 | 2.0569 | 1.9455 | 2.0012 | −290.9 | +189.7 | −101.2 |
| 2 | 1.6585 | 1.9428 | 1.8007 | −491.4 | +348.3 | −143.1 |

The mean shift of the gap is −391.2 meV, with a standard error of 100.3 meV over the 2 patterns.

### Wider groups of levels

Displacements also make the edge's levels repel those a little further out. That narrows the gap in the real crystal too, but a supercell holds only a few of those levels, and one that happens to lie close can push far too hard. In a flat band the outermost level is also just that of the site which the displacements favour most. The mean of a wider group, cut off at the widest spacing between 0.15 and 0.35 eV from the edge, has none of these effects among its own levels, real or not, though it keeps those with deeper ones, and may take in other bands that move differently. Its difference from the edge's own shift is counted as an error. In the main supercell the wide groups have 6 and 1 of the valence and conduction levels, whose means lie 2.3975 eV apart at rest. In the small supercell the wide groups have 2 and 1 of the valence and conduction levels, whose means lie 2.3614 eV apart at rest.

| Supercell | T (K) | Pattern | Separation, forward (eV) | Reversed (eV) | Their mean less that at rest (meV) |
| --- | --- | --- | --- | --- | --- |
| Main | 0 | 1 | 2.0917 | 2.1885 | −257.4 |
| Main | 0 | 2 | 2.2700 | 2.0911 | −217.0 |
| Main | 0 | 3 | 2.1599 | 2.2767 | −179.2 |
| Main | 300 | 1 | 1.6675 | 1.7327 | −697.4 |
| Main | 300 | 2 | 2.0726 | 1.5313 | −595.6 |
| Main | 300 | 3 | 1.8326 | 1.8935 | −534.5 |
| Main | 600 | 1 | 1.1673 | 1.2761 | −1175.8 |
| Main | 600 | 3 | 1.5377 | 1.5877 | −834.8 |
| Small | 300 | 1 | 2.2241 | 2.0673 | −215.7 |
| Small | 300 | 2 | 1.8806 | 2.0236 | −409.3 |

### The amplitudes against DFT's forces

The displaced supercells also test the amplitudes. DFT's forces F do the work W = −F·u against the displacements u, which for harmonic motion is twice the energy E above rest. So 2E − W/2 is the quadratic part of DFT's energy, which should equal the potential's harmonic energy, and W/2 − E is the quartic part.

| T (K) | Pattern | Potential's harmonic energy (eV) | E, mean of the pair (eV) | W, mean of the pair (eV) | Quadratic part (eV) | Quartic part (eV) |
| --- | --- | --- | --- | --- | --- | --- |
| 0 | 1 | 2.639 | 3.789 | 7.650 | 3.752 | 0.036 |
| 0 | 2 | 2.639 | 3.374 | 6.778 | 3.359 | 0.015 |
| 0 | 3 | 2.639 | 3.331 | 6.699 | 3.313 | 0.018 |
| 300 | 1 | 4.119 | 9.579 | 20.868 | 8.725 | 0.854 |
| 300 | 2 | 4.119 | 8.229 | 17.533 | 7.692 | 0.537 |
| 300 | 3 | 4.119 | 7.824 | 16.460 | 7.417 | 0.406 |
| 600 | 1 | 6.930 | 19.173 | 45.313 | 15.689 | 3.484 |
| 600 | 3 | 6.930 | 14.909 | 32.785 | 13.425 | 1.484 |

The mean work over twice the potential's mean harmonic energy is r = 1.334 at 0 K, r = 2.220 at 300 K and r = 2.817 at 600 K. A ratio above 1, from either part, means that DFT's own amplitudes would be smaller. Their squares, and with them the shift, go as 1/√r at 0 K and nearer to 1/r when warm.

### Polar waves longer than the supercell

A periodic supercell holds no wave longer than itself, and so misses the long-range field of those longitudinal optical phonons, which binds a free electron and a free hole. That part is added by Fröhlich's model, to lowest order, over a sphere of wave vectors with the volume of the supercell's zone. Its radius is q = (6π²/1113)^(1/3) = 0.3761 Å⁻¹. A phonon of energy ħω and strength s moves an edge of mass m into the gap by s (e²k/π) [(n + 1) arctan(q/k) + (n/2) ln|(q − k)/(q + k)|], where k = √(2mω/ħ), n is its Bose occupation and e² = 14.400 eV Å. The second term, for absorption, works against the first, so this part need not grow on warming. Its singularity at q = k is rounded off over a tenth of k.

The phonons and strengths are the poles of the inverse of the direction-averaged permittivity, from this structure's Born charges, modes at Γ and electronic permittivity, ε∞ = 3.631. Those three are taken from the calculation of the permittivity and Born charges, by perturbation theory and finite displacements. The strengths add up to 0.1877, which is 1/ε∞ less the inverse of the static permittivity. The bands' curvatures are second differences of VASP's r²SCAN levels in the relaxed structure, at each edge and 0.05 Å⁻¹ to either side of it:

| Inverse mass (1/mₑ) | Along x | Along y | Along z |
| --- | --- | --- | --- |
| Holes | 0.294 | 0.147 | 0.273 |
| Electrons | 1.008 | 2.131 | 1.722 |

The masses are the inverses of these. The formula is averaged over 400 directions d, along each of which the inverse mass is the sum of d²/m over x, y and z. Those masses are from a run without a U that started from parallel spins, and the permittivity has its own calculation's spin order and U, so they need not be of the supercell's electronic state.

| Phonon (meV) | Strength s | Hole at 0 K (meV) | Electron at 0 K (meV) | Hole at 300 K (meV) | Electron at 300 K (meV) | Hole at 600 K (meV) | Electron at 600 K (meV) |
| --- | --- | --- | --- | --- | --- | --- | --- |
| 9.61 | 0.0036 | 2.2 | 1.0 | 6.0 | 2.9 | 10.6 | 5.3 |
| 10.24 | 0.0007 | 0.4 | 0.2 | 1.1 | 0.6 | 2.0 | 1.0 |
| 11.11 | 0.0003 | 0.2 | 0.1 | 0.5 | 0.2 | 0.8 | 0.4 |
| 12.12 | 0.0010 | 0.7 | 0.3 | 1.6 | 0.8 | 2.6 | 1.4 |
| 13.83 | 0.0021 | 1.5 | 0.7 | 3.0 | 1.5 | 4.9 | 2.6 |
| 14.04 | 0.0002 | 0.2 | 0.1 | 0.3 | 0.2 | 0.5 | 0.3 |
| 14.63 | 0.0010 | 0.7 | 0.3 | 1.3 | 0.7 | 2.2 | 1.2 |
| 15.62 | 0.0002 | 0.2 | 0.1 | 0.3 | 0.1 | 0.5 | 0.2 |
| 16.01 | 0.0003 | 0.2 | 0.1 | 0.4 | 0.2 | 0.6 | 0.3 |
| 16.44 | 0.0014 | 1.1 | 0.5 | 1.9 | 1.0 | 3.0 | 1.6 |
| 16.58 | 0.0004 | 0.3 | 0.1 | 0.5 | 0.3 | 0.8 | 0.4 |
| 18.83 | 0.0006 | 0.5 | 0.2 | 0.8 | 0.4 | 1.2 | 0.7 |
| 19.73 | 0.0005 | 0.4 | 0.2 | 0.6 | 0.3 | 0.9 | 0.5 |
| 21.44 | 0.0025 | 2.1 | 1.0 | 3.1 | 1.6 | 4.6 | 2.6 |
| 21.58 | 0.0005 | 0.4 | 0.2 | 0.6 | 0.3 | 0.9 | 0.5 |
| 22.72 | 0.0010 | 0.9 | 0.4 | 1.2 | 0.7 | 1.8 | 1.0 |
| 23.53 | 0.0012 | 1.0 | 0.5 | 1.5 | 0.8 | 2.1 | 1.2 |
| 24.23 | 0.0007 | 0.6 | 0.3 | 0.8 | 0.4 | 1.2 | 0.7 |
| 25.25 | 0.0005 | 0.5 | 0.2 | 0.6 | 0.3 | 0.9 | 0.5 |
| 26.19 | 0.0002 | 0.2 | 0.1 | 0.2 | 0.1 | 0.3 | 0.2 |
| 26.90 | 0.0034 | 3.1 | 1.5 | 4.0 | 2.1 | 5.6 | 3.3 |
| 27.82 | 0.0001 | 0.1 | 0.0 | 0.1 | 0.1 | 0.2 | 0.1 |
| 27.96 | 0.0009 | 0.8 | 0.4 | 1.1 | 0.6 | 1.5 | 0.9 |
| 29.23 | 0.0019 | 1.7 | 0.8 | 2.2 | 1.2 | 2.9 | 1.8 |
| 30.38 | 0.0025 | 2.4 | 1.1 | 2.9 | 1.6 | 3.9 | 2.4 |
| 30.78 | 0.0009 | 0.9 | 0.4 | 1.0 | 0.6 | 1.4 | 0.8 |
| 31.43 | 0.0006 | 0.6 | 0.3 | 0.7 | 0.4 | 1.0 | 0.6 |
| 34.10 | 0.0001 | 0.1 | 0.1 | 0.2 | 0.1 | 0.2 | 0.1 |
| 34.58 | 0.0010 | 1.0 | 0.5 | 1.1 | 0.6 | 1.4 | 0.9 |
| 34.85 | 0.0003 | 0.3 | 0.1 | 0.3 | 0.2 | 0.4 | 0.3 |
| 35.25 | 0.0010 | 1.0 | 0.5 | 1.1 | 0.6 | 1.4 | 0.9 |
| 36.49 | 0.0014 | 1.4 | 0.7 | 1.5 | 0.8 | 1.9 | 1.2 |
| 37.57 | 0.0002 | 0.2 | 0.1 | 0.2 | 0.1 | 0.3 | 0.2 |
| 37.83 | 0.0004 | 0.4 | 0.2 | 0.5 | 0.3 | 0.6 | 0.4 |
| 38.34 | 0.0008 | 0.8 | 0.4 | 0.9 | 0.5 | 1.2 | 0.7 |
| 39.68 | 0.0008 | 0.9 | 0.4 | 1.0 | 0.5 | 1.2 | 0.7 |
| 41.90 | 0.0005 | 0.5 | 0.3 | 0.6 | 0.3 | 0.7 | 0.4 |
| 43.26 | 0.0004 | 0.4 | 0.2 | 0.5 | 0.3 | 0.6 | 0.4 |
| 43.78 | 0.0037 | 3.9 | 1.9 | 4.2 | 2.3 | 4.9 | 3.1 |
| 46.81 | 0.0001 | 0.2 | 0.1 | 0.2 | 0.1 | 0.2 | 0.1 |
| 47.65 | 0.0008 | 0.9 | 0.4 | 0.9 | 0.5 | 1.0 | 0.7 |
| 48.57 | 0.0038 | 4.1 | 2.1 | 4.3 | 2.4 | 4.8 | 3.2 |
| 50.78 | 0.0036 | 4.0 | 2.0 | 4.1 | 2.3 | 4.6 | 3.0 |
| 53.18 | 0.0016 | 1.8 | 0.9 | 1.9 | 1.0 | 2.0 | 1.3 |
| 53.95 | 0.0011 | 1.2 | 0.6 | 1.2 | 0.7 | 1.3 | 0.9 |
| 56.82 | 0.0165 | 18.7 | 9.7 | 19.1 | 10.7 | 20.2 | 13.6 |
| 59.88 | 0.0028 | 3.2 | 1.7 | 3.2 | 1.8 | 3.4 | 2.3 |
| 60.37 | 0.0014 | 1.7 | 0.9 | 1.7 | 0.9 | 1.7 | 1.2 |
| 62.44 | 0.0007 | 0.8 | 0.4 | 0.8 | 0.4 | 0.8 | 0.5 |
| 63.14 | 0.0014 | 1.6 | 0.8 | 1.6 | 0.9 | 1.6 | 1.1 |
| 66.74 | 0.0074 | 8.8 | 4.7 | 8.8 | 4.9 | 8.8 | 6.0 |
| 68.05 | 0.0005 | 0.6 | 0.3 | 0.6 | 0.3 | 0.6 | 0.4 |
| 69.29 | 0.0007 | 0.8 | 0.4 | 0.8 | 0.4 | 0.8 | 0.5 |
| 69.54 | 0.0021 | 2.5 | 1.4 | 2.5 | 1.4 | 2.5 | 1.7 |
| 72.06 | 0.0153 | 18.4 | 9.9 | 18.3 | 10.4 | 17.9 | 12.4 |
| 74.28 | 0.0055 | 6.6 | 3.6 | 6.6 | 3.7 | 6.4 | 4.4 |
| 75.21 | 0.0108 | 13.1 | 7.1 | 13.0 | 7.4 | 12.6 | 8.7 |
| 75.85 | 0.0002 | 0.3 | 0.1 | 0.3 | 0.1 | 0.2 | 0.2 |
| 76.15 | 0.0048 | 5.9 | 3.2 | 5.9 | 3.3 | 5.6 | 3.9 |
| 77.36 | 0.0021 | 2.6 | 1.4 | 2.6 | 1.5 | 2.5 | 1.7 |
| 78.05 | 0.0082 | 10.0 | 5.4 | 9.9 | 5.6 | 9.5 | 6.6 |
| 80.41 | 0.0139 | 17.2 | 9.4 | 17.0 | 9.7 | 16.1 | 11.3 |
| 80.79 | 0.0007 | 0.9 | 0.5 | 0.9 | 0.5 | 0.8 | 0.6 |
| 86.75 | 0.0077 | 9.7 | 5.3 | 9.5 | 5.5 | 8.9 | 6.2 |
| 98.63 | 0.0002 | 0.2 | 0.1 | 0.2 | 0.1 | 0.2 | 0.1 |
| 102.68 | 0.0133 | 17.2 | 9.8 | 17.1 | 9.9 | 15.8 | 10.9 |
| 107.10 | 0.0017 | 2.3 | 1.3 | 2.2 | 1.3 | 2.1 | 1.4 |
| 110.14 | 0.0117 | 15.5 | 8.9 | 15.3 | 9.0 | 14.2 | 9.7 |
| 126.27 | 0.0017 | 2.3 | 1.4 | 2.3 | 1.4 | 2.1 | 1.4 |
| 127.29 | 0.0054 | 7.4 | 4.4 | 7.3 | 4.4 | 6.9 | 4.6 |
| Sum | 0.1877 | 214.9 | 114.5 | 230.6 | 129.3 | 249.6 | 162.7 |

Both edges move into the gap, so its shift is minus their sum. A band isn't parabolic over the whole sphere, so the sum is repeated with every mass halved and doubled, and the larger change is its error bar.

| T (K) | Shift of the gap (meV) | With the masses halved | Doubled | Error bar |
| --- | --- | --- | --- | --- |
| 0 | −329.4 | −263.0 | −397.7 | 68.3 |
| 300 | −359.9 | −293.7 | −418.2 | 66.1 |
| 600 | −412.3 | −358.2 | −436.8 | 54.1 |

Fröhlich's coupling constant, the sum of s e²k/2ħω averaged over directions, is 6.15 for holes and 2.36 for electrons with these masses. The carriers' calculation uses its own bands' thermally averaged masses and one effective phonon, so its constants differ.

### Thermal expansion

The supercells keep the static lattice. In the calculation of compression and biaxial strain, VASP's relaxations under pressure changed this polymorph's gap by dE/d ln V = −1.86 eV. The calculation of thermal expansion and heat capacity works to first order in the phonons' Grüneisen tensors, in the structure search's learned potential, which isn't PET-MAD. It gave the volume's expansion coefficient, in 10⁻⁶/K, as 9.1 at 100 K, 17.5 at 200 K, 21.6 at 300 K, 23.8 at 400 K and 25.7 at 600 K. That is joined by straight lines from zero at 0 K and integrated. This leaves out the expansion by zero-point motion, and takes the cell to swell in the shape in which it shrinks under pressure.

| T (K) | ΔV/V | Shift of the gap (meV) |
| --- | --- | --- |
| 300 | 0.00374 | −1.86 eV × 0.00374 = −6.9 |
| 600 | 0.01096 | −1.86 eV × 0.01096 = −20.4 |

### Error bars and the sum

The sampling error is the standard error over the patterns. The error from the choice of levels is the difference from the wide groups' mean shifts, of −217.9 meV at 0 K, −609.1 meV at 300 K and −1005.3 meV at 600 K. The error from the size is the difference between the two supercells' wide groups at 300 K, |−609.1 − (−312.5)| = 296.6 meV, or that difference's standard error of 107.8 meV if it is more. It includes the smaller supercell's sampling noise and its coarser sum over the electrons' wave vectors, and tests no direction in which the two are equally long. At another temperature it is multiplied by the ratio of the wide groups' shifts, capped at 2. The error from the amplitudes is the shift times |1/√r − 1| at 0 K, and times |1/r − 1| above.

| T (K) | Sampling (meV) | Choice of levels (meV) | Supercell's size, by the wider groups (meV) | Amplitudes (meV) | In quadrature (meV) | DFT's restoring work over the harmonic one |
| --- | --- | --- | --- | --- | --- | --- |
| 0 | 14.0 | 72.1 | 106.1 | 38.9 | 134.8 | 1.33 |
| 300 | 28.9 | 150.9 | 296.6 | 417.6 | 534.8 | 2.22 |
| 600 | 142.6 | 242.8 | 489.5 | 805.0 | 983.4 | 2.82 |

The parts add up as follows, and their bars in quadrature.

| T (K) | In the supercell (meV) | By longer polar waves (meV) | By expansion (meV) | In all (meV) |
| --- | --- | --- | --- | --- |
| 0 | −290 ± 135 | −329 ± 68 | 0 | −619 ± 151 |
| 300, with strained bonds | −760 ± 535 | −360 ± 66 | −7 | −1127 ± 539 |
| 600, with strained bonds | −1248 ± 983 | −412 ± 54 | −20 | −1680 ± 985 |

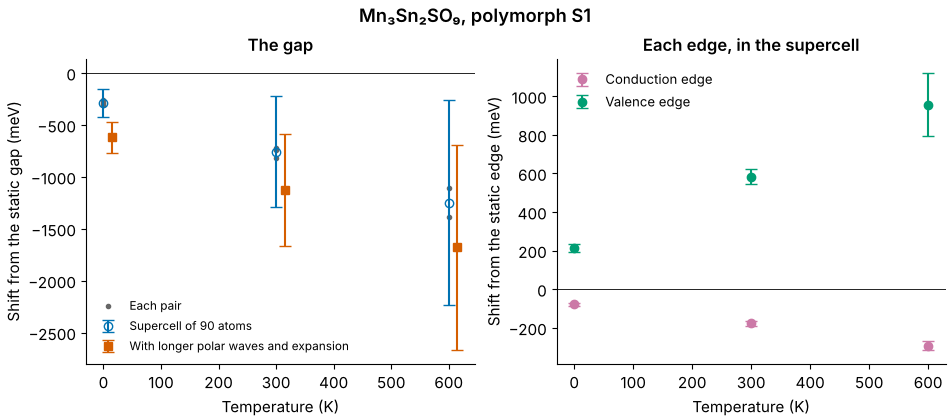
The gap's shift from its value with the atoms at rest, with its error bars (left), and each edge's shift in the main supercell, with its standard error (right). Points of one temperature are set a little apart. The harmonic points at 300 and 600 K have strained bonds.

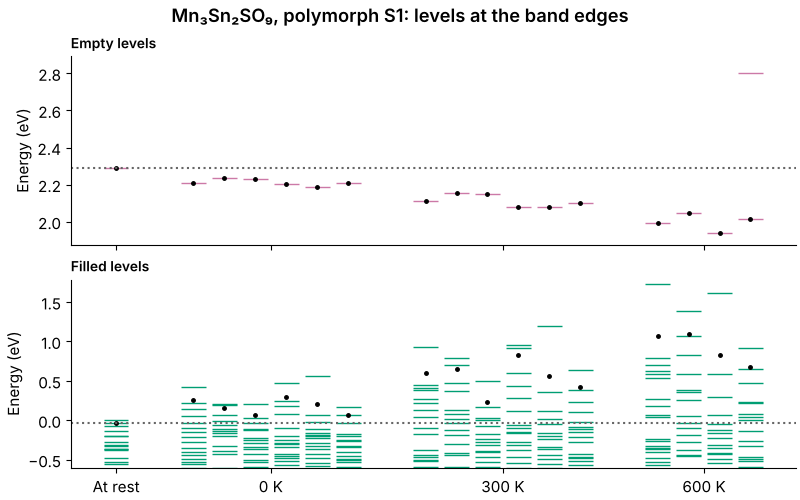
The levels at each band edge's wave vector in the main supercell, at rest and in each displaced arrangement that is used, measured from the highest filled level at rest. Black dots are the means that stand for the edges, and the dotted lines are those at rest.

### Limits

No bar covers the functional's error in the coupling, or the error of the expansion's part. Self-trapping, spin disorder and spin–orbit coupling are left out. Each edge is followed at one wave vector and in one spin, and another may pass it.

18 of the supercell's 267 modes are imaginary or under 0.25 THz in the potential. They are given no amplitude, so their part of the harmonic shift is missing and no bar covers it.

The potential has no minimum at this structure, as relaxing moved its atoms by up to 1.28 Å. Its curvatures were taken at DFT's positions, where its forces reach 2.61 eV/Å, and no dynamics was run in it. It has no spins.

At 0, 300 and 600 K DFT's restoring work is over 1.25 times the harmonic one. The amplitudes' error is then one-sided, towards a smaller shift. Rows where it is over 1.5 times are marked as strained. At 600 K the most shortened contact, O–Mn, closes from 2.33 to 1.65 Å.

Fröhlich's coupling constant is 6.2 for holes, from the masses at the very edges and summed over all polar phonons (thermally averaged masses and one effective phonon, as used for mobility, give other values). The longer polar waves are taken only to lowest order, which no bar covers.

The longer polar waves' part is for a free electron and a free hole, and would be smaller for a bound pair. Its bar is from halving and doubling the masses. They come from a run without a U that started from parallel spins, so this state's own may lie outside that range.

The expansion by zero-point motion is left out.

### Wall time and hardware

Phonons by finite displacements in PET-MAD, supercells of 90 and 30 atoms: 137 s of wall time on 16 virtual x86-64 CPUs (AMD EPYC), loading included

## Molecular dynamics of Mn3Sn2SO9, polymorph S1

Classical molecular dynamics in a learned interatomic potential, by velocity Verlet with stochastic rescaling of the velocities and of the cell, which sample the constant-temperature, constant-pressure ensemble. It asks whether the structure survives heat, where it melts, and how its atoms move. The nuclei are classical, which overstates the heat capacity and the expansion of light or stiffly bound atoms near room temperature, and understates their motion. The potential has no explicit electrons or spins. The runs last tens of picoseconds in small boxes, so surviving them shows that nothing happens quickly, and says nothing of slow decomposition.

### The box

Relaxed again in the learned potential, the cell has 30 atoms, with a = 5.331, b = 8.484 and c = 8.679 Å, α = 96.9°, β = 90.0° and γ = 108.3°. Its volume is 12.323 Å³ per atom, 0.3% less than in r²SCAN+rVV10. This is the smallest cell with its shortest edges, and all directions below refer to it.

| Atom | Element | x | y | z |
| --- | --- | --- | --- | --- |
| 1 | O | 0.5619 | 0.7127 | 0.1321 |
| 2 | O | 0.0306 | 0.9781 | 0.1539 |
| 3 | O | 0.5403 | 0.0331 | 0.6630 |
| 4 | O | 0.3812 | 0.3410 | 0.0176 |
| 5 | O | 0.5416 | 0.0000 | 0.0000 |
| 6 | O | 0.8491 | 0.2873 | 0.8679 |
| 7 | O | 0.0444 | 0.0000 | 0.5000 |
| 8 | O | 0.5072 | 0.9669 | 0.3370 |
| 9 | O | 0.0402 | 0.6590 | 0.9824 |
| 10 | O | 0.0525 | 0.0219 | 0.8461 |
| 11 | O | 0.5169 | 0.6534 | 0.7554 |
| 12 | O | 0.8634 | 0.3466 | 0.2446 |
| 13 | O | 0.9401 | 0.6865 | 0.6491 |
| 14 | O | 0.2536 | 0.3135 | 0.3509 |
| 15 | O | 0.0271 | 0.7142 | 0.2997 |
| 16 | O | 0.5743 | 0.7129 | 0.4912 |
| 17 | O | 0.8614 | 0.2871 | 0.5088 |
| 18 | O | 0.3130 | 0.2858 | 0.7003 |
| 19 | S | 0.0472 | 0.3955 | 0.3932 |
| 20 | S | 0.6517 | 0.6045 | 0.6068 |
| 21 | Mn | 0.7328 | 0.5144 | 0.1229 |
| 22 | Mn | 0.2580 | 0.8184 | 0.5245 |
| 23 | Mn | 0.4396 | 0.1816 | 0.4755 |
| 24 | Mn | 0.2184 | 0.4856 | 0.8771 |
| 25 | Mn | 0.8002 | 0.8157 | 0.9299 |
| 26 | Mn | 0.9845 | 0.1843 | 0.0701 |
| 27 | Sn | 0.9349 | 0.1351 | 0.6784 |
| 28 | Sn | 0.4486 | 0.1590 | 0.8647 |
| 29 | Sn | 0.2896 | 0.8410 | 0.1353 |
| 30 | Sn | 0.7998 | 0.8649 | 0.3216 |

It was repeated 3×2×2 times, which gives 360 atoms and a box 15.2 Å wide at its narrowest. The time step was 2 fs, set by the lightest atom.

### Heating until it flows

Three independent runs began at 100 K and were heated at 20 K/ps at zero pressure, with the cell free to change size and shape. The first run's table has every element. Each row is a mean over 2 ps. An element's order is the projection of its 20 strongest Bragg amplitudes on those of the crystal at rest, Re Σ F(hkl) F₀(hkl)* / Σ |F₀(hkl)|². Vibration lowers it gently, and melting takes it to 0. Its move is the mean squared shift, in Å², of its atoms' mean positions since two rows before. The order counts as lost from where its mean over the atoms stays under 0.25, which sliding layers or turning groups can bring about too. The box flows from where every element's move stays over 1.5 Å².

| T (K) | Enthalpy (meV/atom) | V (Å³/atom) | O order | S order | Mn order | Sn order | Mean order | O move | S move | Mn move | Sn move |
| --- | --- | --- | --- | --- | --- | --- | --- | --- | --- | --- | --- |
| 120 | 0.0 | 12.361 | 0.99 | 1.00 | 0.99 | 1.00 | 0.99 | 0.00 | 0.00 | 0.00 | 0.00 |
| 160 | 9.9 | 12.376 | 0.98 | 1.00 | 1.00 | 0.99 | 0.99 | 0.00 | 0.00 | 0.00 | 0.00 |
| 200 | 19.7 | 12.408 | 0.98 | 0.99 | 0.99 | 0.99 | 0.99 | 0.00 | 0.00 | 0.00 | 0.00 |
| 240 | 29.2 | 12.391 | 0.98 | 0.99 | 0.99 | 0.99 | 0.98 | 0.00 | 0.00 | 0.00 | 0.00 |
| 280 | 40.2 | 12.433 | 0.97 | 0.99 | 0.99 | 0.99 | 0.98 | 0.00 | 0.00 | 0.00 | 0.00 |
| 320 | 49.7 | 12.422 | 0.96 | 0.99 | 0.98 | 0.99 | 0.97 | 0.00 | 0.00 | 0.00 | 0.00 |
| 360 | 64.0 | 12.443 | 0.96 | 0.99 | 0.98 | 0.99 | 0.97 | 0.00 | 0.00 | 0.00 | 0.00 |
| 400 | 69.6 | 12.468 | 0.96 | 0.98 | 0.97 | 0.99 | 0.97 | 0.00 | 0.00 | 0.00 | 0.00 |
| 440 | 84.2 | 12.485 | 0.96 | 0.99 | 0.97 | 0.99 | 0.97 | 0.00 | 0.00 | 0.00 | 0.00 |
| 480 | 92.4 | 12.489 | 0.95 | 0.99 | 0.98 | 0.98 | 0.96 | 0.00 | 0.00 | 0.00 | 0.00 |
| 520 | 102.7 | 12.492 | 0.95 | 0.98 | 0.97 | 0.98 | 0.96 | 0.00 | 0.00 | 0.00 | 0.00 |
| 560 | 115.0 | 12.522 | 0.94 | 0.98 | 0.97 | 0.98 | 0.95 | 0.00 | 0.00 | 0.00 | 0.00 |
| 600 | 128.4 | 12.503 | 0.94 | 0.98 | 0.98 | 0.98 | 0.96 | 0.00 | 0.00 | 0.00 | 0.00 |
| 640 | 139.0 | 12.583 | 0.93 | 0.98 | 0.97 | 0.98 | 0.95 | 0.00 | 0.00 | 0.00 | 0.00 |
| 680 | 147.3 | 12.592 | 0.93 | 0.98 | 0.97 | 0.97 | 0.95 | 0.00 | 0.00 | 0.00 | 0.00 |
| 720 | 161.6 | 12.614 | 0.92 | 0.97 | 0.96 | 0.97 | 0.94 | 0.00 | 0.00 | 0.00 | 0.00 |
| 760 | 171.2 | 12.628 | 0.91 | 0.97 | 0.95 | 0.97 | 0.93 | 0.00 | 0.00 | 0.00 | 0.00 |
| 800 | 177.5 | 12.665 | 0.91 | 0.97 | 0.95 | 0.97 | 0.93 | 0.00 | 0.00 | 0.00 | 0.00 |
| 840 | 190.9 | 12.610 | 0.91 | 0.97 | 0.96 | 0.96 | 0.93 | 0.00 | 0.00 | 0.00 | 0.00 |
| 880 | 207.6 | 12.700 | 0.89 | 0.96 | 0.95 | 0.96 | 0.92 | 0.00 | 0.00 | 0.01 | 0.00 |
| 920 | 214.3 | 12.709 | 0.90 | 0.97 | 0.95 | 0.96 | 0.92 | 0.00 | 0.00 | 0.01 | 0.00 |
| 960 | 231.9 | 12.705 | 0.88 | 0.97 | 0.94 | 0.96 | 0.91 | 0.00 | 0.00 | 0.01 | 0.00 |
| 1000 | 233.5 | 12.692 | 0.88 | 0.96 | 0.94 | 0.95 | 0.91 | 0.00 | 0.00 | 0.01 | 0.00 |
| 1040 | 260.0 | 12.769 | 0.87 | 0.96 | 0.94 | 0.95 | 0.90 | 0.00 | 0.00 | 0.01 | 0.00 |
| 1080 | 258.2 | 12.715 | 0.87 | 0.96 | 0.94 | 0.95 | 0.90 | 0.01 | 0.01 | 0.01 | 0.00 |
| 1120 | 272.5 | 12.758 | 0.87 | 0.96 | 0.94 | 0.95 | 0.90 | 0.00 | 0.00 | 0.01 | 0.00 |
| 1160 | 283.0 | 12.812 | 0.87 | 0.95 | 0.94 | 0.96 | 0.90 | 0.00 | 0.00 | 0.01 | 0.00 |
| 1200 | 293.3 | 12.843 | 0.85 | 0.95 | 0.93 | 0.94 | 0.88 | 0.00 | 0.00 | 0.01 | 0.00 |
| 1240 | 305.8 | 12.865 | 0.86 | 0.95 | 0.91 | 0.94 | 0.88 | 0.01 | 0.01 | 0.01 | 0.00 |
| 1280 | 323.1 | 12.908 | 0.84 | 0.94 | 0.92 | 0.94 | 0.87 | 0.01 | 0.00 | 0.02 | 0.00 |
| 1320 | 329.5 | 12.869 | 0.83 | 0.95 | 0.90 | 0.93 | 0.87 | 0.00 | 0.00 | 0.01 | 0.00 |
| 1360 | 348.8 | 12.857 | 0.82 | 0.94 | 0.90 | 0.94 | 0.86 | 0.01 | 0.01 | 0.02 | 0.00 |
| 1400 | 350.9 | 12.838 | 0.83 | 0.94 | 0.91 | 0.94 | 0.87 | 0.00 | 0.00 | 0.01 | 0.00 |
| 1440 | 363.8 | 12.879 | 0.82 | 0.93 | 0.90 | 0.94 | 0.86 | 0.01 | 0.01 | 0.02 | 0.00 |
| 1480 | 388.9 | 12.969 | 0.81 | 0.94 | 0.90 | 0.94 | 0.85 | 0.01 | 0.01 | 0.01 | 0.00 |
| 1520 | 402.6 | 13.062 | 0.80 | 0.93 | 0.90 | 0.93 | 0.85 | 0.01 | 0.00 | 0.02 | 0.00 |
| 1560 | 388.8 | 12.964 | 0.78 | 0.93 | 0.89 | 0.91 | 0.83 | 0.01 | 0.00 | 0.02 | 0.00 |
| 1600 | 408.5 | 13.082 | 0.80 | 0.93 | 0.90 | 0.92 | 0.84 | 0.01 | 0.01 | 0.03 | 0.00 |
| 1640 | 428.6 | 13.120 | 0.80 | 0.94 | 0.89 | 0.93 | 0.84 | 0.01 | 0.01 | 0.02 | 0.00 |
| 1680 | 424.0 | 13.048 | 0.79 | 0.92 | 0.87 | 0.93 | 0.83 | 0.01 | 0.01 | 0.03 | 0.00 |
| 1720 | 454.9 | 13.090 | 0.77 | 0.91 | 0.87 | 0.92 | 0.82 | 0.01 | 0.01 | 0.02 | 0.01 |
| 1760 | 446.1 | 13.122 | 0.76 | 0.92 | 0.88 | 0.91 | 0.81 | 0.01 | 0.01 | 0.04 | 0.00 |
| 1800 | 468.1 | 13.104 | 0.75 | 0.91 | 0.86 | 0.91 | 0.81 | 0.03 | 0.02 | 0.03 | 0.01 |
| 1840 | 470.9 | 13.144 | 0.75 | 0.91 | 0.84 | 0.91 | 0.80 | 0.25 | 0.02 | 0.03 | 0.01 |
| 1880 | 495.2 | 13.169 | 0.75 | 0.90 | 0.84 | 0.91 | 0.80 | 0.27 | 0.02 | 0.05 | 0.01 |
| 1920 | 510.4 | 13.213 | 0.72 | 0.89 | 0.84 | 0.89 | 0.77 | 0.16 | 0.01 | 0.04 | 0.01 |
| 1960 | 531.3 | 13.309 | 0.71 | 0.88 | 0.82 | 0.89 | 0.77 | 0.09 | 0.02 | 0.05 | 0.01 |
| 2000 | 540.9 | 13.265 | 0.73 | 0.90 | 0.81 | 0.90 | 0.78 | 0.02 | 0.01 | 0.07 | 0.01 |
| 2040 | 563.5 | 13.479 | 0.71 | 0.88 | 0.78 | 0.90 | 0.76 | 0.03 | 0.02 | 0.08 | 0.01 |
| 2080 | 573.4 | 13.599 | 0.65 | 0.85 | 0.77 | 0.86 | 0.72 | 0.20 | 0.04 | 0.09 | 0.01 |
| 2120 | 595.6 | 13.579 | 0.63 | 0.82 | 0.74 | 0.85 | 0.69 | 0.55 | 0.08 | 0.18 | 0.03 |
| 2160 | 628.1 | 13.640 | 0.57 | 0.78 | 0.72 | 0.82 | 0.65 | 0.56 | 0.14 | 0.14 | 0.03 |
| 2200 | 635.6 | 13.678 | 0.60 | 0.80 | 0.71 | 0.84 | 0.67 | 0.39 | 0.08 | 0.16 | 0.04 |
| 2240 | 659.7 | 13.868 | 0.50 | 0.73 | 0.65 | 0.77 | 0.58 | 0.53 | 0.29 | 0.43 | 0.13 |
| 2280 | 713.4 | 13.942 | 0.39 | 0.64 | 0.58 | 0.70 | 0.48 | 1.11 | 0.45 | 0.51 | 0.13 |
| 2320 | 789.8 | 14.882 | 0.12 | 0.27 | 0.19 | 0.41 | 0.18 | 3.32 | 2.10 | 4.04 | 1.32 |
| 2360 | 832.0 | 15.374 | 0.03 | 0.16 | 0.04 | 0.14 | 0.06 | 5.53 | 2.68 | 8.27 | 3.19 |
| 2400 | 864.8 | 15.542 | 0.01 | 0.08 | 0.05 | 0.08 | 0.03 | 8.86 | 5.54 | 11.61 | 4.78 |
| 2440 | 898.1 | 16.015 | 0.02 | 0.04 | 0.02 | 0.01 | 0.02 | 11.70 | 8.29 | 13.52 | 10.00 |
| 2480 | 924.6 | 16.829 | 0.00 | 0.02 | 0.02 | 0.01 | 0.01 | 12.08 | 6.83 | 14.90 | 9.65 |
| 2520 | 938.2 | 16.633 | 0.00 | 0.02 | -0.01 | 0.02 | 0.01 | 12.40 | 10.78 | 16.29 | 10.04 |

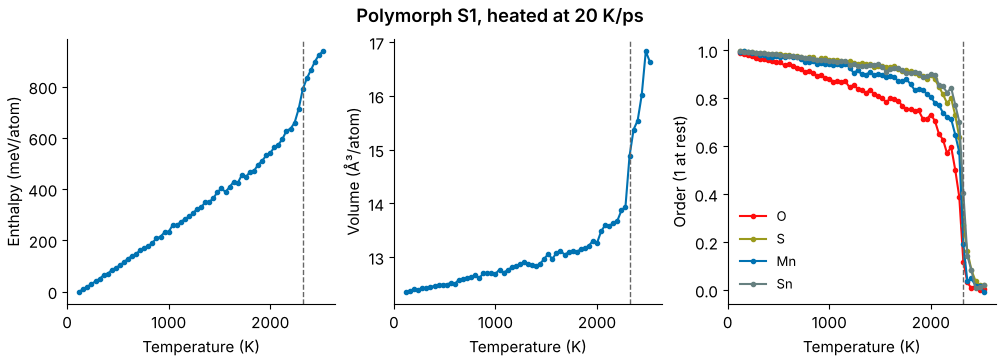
The enthalpy (from the first point), volume and each element's order as polymorph S1 is heated at 20 K/ps in the learned potential. The dashed line, at 2320 K, is where the order's mean over the atoms falls under 0.25 for good.

Heated at 20 K/ps, the crystal lost its order at about 2320 K, and all its atoms flowed from about 2360 K. A perfect crystal with no surface superheats at this rate, so it would melt below where it flowed.



### The crystal beside its own melt

A second copy of the box was melted, and cooled to 1640 K. That melt and the crystal were each followed there for 8 ps at zero pressure. The enthalpy is from the crystal at rest. Errors are from five blocks, and are doubled, since blocks so short are correlated.

|  | Enthalpy (meV/atom) | V (Å³/atom) |
| --- | --- | --- |
| Crystal | 458.5 ± 7.5 | 13.052 ± 0.012 |
| Melt | 608.2 ± 5.4 | 14.886 ± 0.090 |

So the heat of melting at that temperature is 608.2 − 458.5 = 150 ± 9 meV per atom, and the volume changes by 14.886/13.052 − 1 = 14%. A melt that is thick at that temperature may not have had time to settle, which those errors leave out.

A surface takes away the barrier to melting, so such a melt was stacked on a slab of the crystal 33.1 Å thick, cut across the b axis where that leaves the least dipole. That gave 1080 atoms, 53.0 Å long, with two interfaces of 286 Å². Copies settled for 4 ps at each temperature and then ran for 40 ps at zero pressure. Melting takes up heat and freezing gives it out, so the enthalpy shows which side grows. The table has it in meV per atom, from the mean of each run's first three values.

| Time (ps) | 1320 K | 1490 K | 1650 K | 1820 K | 1980 K | 2150 K |
| --- | --- | --- | --- | --- | --- | --- |
| 1 | 10.3 | 1.1 | -1.6 | -5.5 | -12.6 | -14.1 |
| 3 | -4.3 | 3.8 | 3.2 | -1.4 | 14.5 | -6.5 |
| 5 | -6.1 | -5.0 | -1.6 | 6.9 | -2.0 | 20.6 |
| 7 | -6.2 | -11.0 | 0.2 | 11.9 | 2.0 | 21.5 |
| 9 | -9.5 | -6.6 | 3.4 | 3.9 | 9.8 | 38.2 |
| 11 | -12.5 | -9.1 | -11.2 | -0.3 | 17.3 | 59.2 |
| 13 | -10.3 | -5.3 | -9.7 | 10.4 | 16.4 | 46.4 |
| 15 | -10.5 | -14.3 | -7.1 | 0.0 | 25.0 | 59.1 |
| 17 | -12.8 | -13.4 | -5.8 | 1.0 | 32.2 | 71.7 |
| 19 | -8.9 | -7.4 | -0.3 | -7.1 | 38.0 | 71.4 |
| 21 | -9.0 | -16.6 | -5.3 | -4.8 | 45.7 | 67.7 |
| 23 | -9.7 | -23.3 | -3.3 | -6.9 | 48.9 | 65.8 |
| 25 | -9.8 | -27.6 | 4.2 | -0.4 | 46.9 | 87.5 |
| 27 | -6.6 | -22.2 | 2.9 | 0.6 | 49.9 | 82.8 |
| 29 | -13.6 | -26.0 | -3.4 | -0.6 | 53.3 | 76.9 |
| 31 | -6.6 | -18.0 | -8.9 | 7.2 | 70.9 | 82.5 |
| 33 | -6.8 | -31.0 | -2.7 | 5.1 | 73.4 | 68.0 |
| 35 | -5.7 | -29.7 | -26.6 | 8.8 | 86.3 | 61.8 |
| 37 | -6.6 | -31.1 | -21.9 | 11.5 | 99.0 | 72.5 |
| 39 | -6.9 | -31.1 | -11.1 | 8.7 | 85.5 | 56.2 |

The mean of the last three values, over the heat of melting of 150 meV per atom, is the run's rise, which is about the share of the box that melted between those times. It misses what melted sooner, so it can be small in a hot run whose slab has gone. Its error is from the scatter between successive values, taken 1.6 times since they are correlated. The table also gives the share of each element's atoms in the slab that ended within 1.5 Å of where they began, and the share of the melt's atoms within 0.7 Å of the crystal's lattice, carried on beyond its faces, at the start and at the end. A run melts if its rise is over 6% and over twice its error. If instead no element kept 30% of its places, its slab counts as gone, by melting while it settled, provided that a colder run melted. Otherwise it has only left its places, as sliding would do too. It grows if half the melt ends on the lattice, or if the enthalpy fell by 6% and the share on the lattice rose by 10 points, since a cold melt also gives out heat by relaxing.

| T (K) | Rise (%) | O kept (%) | S kept (%) | Mn kept (%) | Sn kept (%) | Melt on the lattice (%) | Verdict |
| --- | --- | --- | --- | --- | --- | --- | --- |
| 1320 | -4 ± 3 | 95 | 98 | 82 | 100 | 5 to 3 | steady |
| 1490 | -20 ± 4 | 94 | 98 | 85 | 100 | 7 to 6 | steady |
| 1650 | -13 ± 5 | 91 | 98 | 82 | 100 | 6 to 3 | steady |
| 1820 | 6 ± 4 | 72 | 77 | 74 | 93 | 8 to 6 | steady |
| 1980 | 60 ± 6 | 13 | 21 | 9 | 23 | 6 to 5 | melts |
| 2150 | 42 ± 8 | 0 | 2 | 1 | 1 | 6 to 4 | melts |

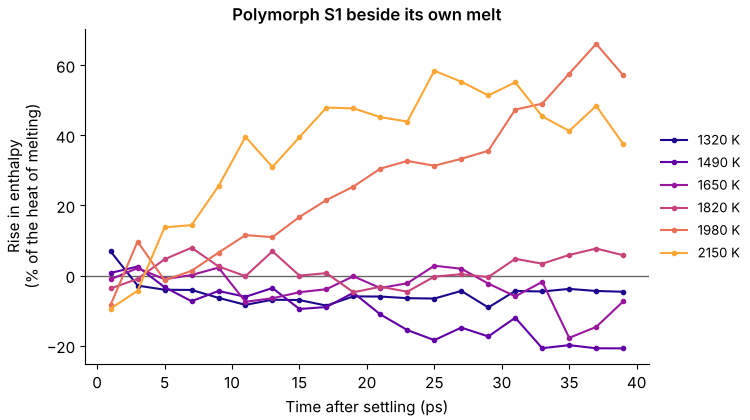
The enthalpy of a box of polymorph S1 and its melt against time, at 6 temperatures, from each run's start and as a share of the heat of melting. A rising line is melting, and a falling one is growth or a relaxing melt. A level line is a slab that neither melts nor grows, or one that has already gone.

Beside its own melt it melted from 1980 K, and at 1820 K did not clearly melt in 40 ps. It was never seen to grow, so the melting point may be well below 1980 K, and below runs in which the slab stood. A complex crystal grows far more slowly than it melts, and a slab this thin can melt a little below the bulk. This is melting to a liquid of the same composition, and a real sample may first split into other compounds, which takes longer than any of these runs.

### Runs at fixed temperatures

Independent runs began from the crystal at rest. Each settled for 10 ps and was measured for 20 ps at zero pressure, and then ran for 20 ps in its mean cell with a weak thermostat, so that the vibrations are undisturbed. The temperatures were chosen from the runs above. The enthalpy is measured from the crystal at rest, and errors are from five blocks.

| T set (K) | T found (K) | Enthalpy (meV/atom) | V (Å³/atom) | a (Å) | b (Å) | c (Å) | α (°) | β (°) | γ (°) |
| --- | --- | --- | --- | --- | --- | --- | --- | --- | --- |
| 300 | 297 | 77.7 ± 0.4 | 12.423 ± 0.003 | 5.343 ± 0.003 | 8.524 ± 0.004 | 8.687 ± 0.004 | 96.89 ± 0.04 | 90.00 ± 0.01 | 108.26 ± 0.08 |
| 650 | 655 | 173.9 ± 1.0 | 12.573 ± 0.003 | 5.351 ± 0.003 | 8.554 ± 0.010 | 8.733 ± 0.005 | 96.83 ± 0.10 | 89.93 ± 0.05 | 108.00 ± 0.12 |
| 1000 | 1015 | 273.7 ± 2.9 | 12.720 ± 0.013 | 5.361 ± 0.002 | 8.583 ± 0.014 | 8.783 ± 0.004 | 96.26 ± 0.21 | 90.04 ± 0.11 | 108.06 ± 0.24 |
| 1325 | 1334 | 365.3 ± 1.7 | 12.875 ± 0.009 | 5.384 ± 0.006 | 8.611 ± 0.012 | 8.820 ± 0.017 | 96.36 ± 0.42 | 90.21 ± 0.08 | 107.93 ± 0.15 |
| 1675 | 1693 | 474.7 ± 7.0 | 13.099 ± 0.013 | 5.390 ± 0.011 | 8.654 ± 0.017 | 8.892 ± 0.024 | 96.10 ± 0.36 | 90.26 ± 0.12 | 107.46 ± 0.31 |

A run that is still changing shows a drift. These are successive tenths of each measured stretch, as the enthalpy in meV per atom and V in Å³ per atom.

| Tenth | 300 K | 650 K | 1000 K | 1325 K | 1675 K |
| --- | --- | --- | --- | --- | --- |
| 1 | 78.7, 12.417 | 171.7, 12.551 | 278.7, 12.702 | 355.7, 12.865 | 484.1, 13.150 |
| 2 | 78.3, 12.413 | 169.8, 12.598 | 272.5, 12.697 | 369.0, 12.868 | 486.3, 13.114 |
| 3 | 77.8, 12.423 | 171.1, 12.587 | 275.7, 12.750 | 369.4, 12.894 | 468.1, 13.106 |
| 4 | 75.6, 12.429 | 173.1, 12.542 | 269.4, 12.746 | 360.9, 12.835 | 465.8, 13.071 |
| 5 | 77.5, 12.427 | 173.7, 12.569 | 266.7, 12.680 | 353.1, 12.807 | 504.4, 13.112 |
| 6 | 78.4, 12.437 | 177.4, 12.565 | 263.2, 12.695 | 369.8, 12.907 | 487.8, 13.139 |
| 7 | 78.3, 12.421 | 178.3, 12.578 | 276.8, 12.747 | 375.6, 12.896 | 472.8, 13.069 |
| 8 | 78.7, 12.412 | 172.3, 12.573 | 288.8, 12.758 | 365.9, 12.867 | 443.2, 13.048 |
| 9 | 78.2, 12.446 | 177.9, 12.573 | 278.3, 12.743 | 364.6, 12.903 | 462.7, 13.093 |
| 10 | 75.9, 12.409 | 173.4, 12.591 | 266.8, 12.682 | 369.6, 12.913 | 471.4, 13.093 |

Straight lines were put through the runs at 300, 650, 1000 and 1325 K. They take the two coldest runs, and further ones for as long as the framework stands, no element diffuses and the relaxed frame stays within 3 meV per atom of the coldest's (below). A line's slope is Σ (T − T̄) y / Σ (T − T̄)², where T is the temperature found and Σ (T − T̄)² = 602865 K². With y = ln V, the volume's expansion is 20.635/602865 = 34 ± 1 × 10⁻⁶/K. The same for a, b and c gives 7 ± 1, 10 ± 1 and 15 ± 2 × 10⁻⁶/K. With y the enthalpy in meV, the heat capacity is 167142/602865 = 0.2772 meV/K per atom, or 3.22 ± 0.03 k. The errors are from the blocks' errors, or from the points' scatter about the line where that is larger. These are means over that range with classical nuclei, and a classical harmonic crystal has exactly 3 k.

### Whether it survives

The last frame of each run was relaxed at 0 K, cell and all. A crystal that only vibrated returns to its starting energy, one that gathered defects ends above it, and an end below it is a lower structure or distortion that this box can hold. The framework counts as standing if the order's mean over the atoms is over 0.2 and some element's is over 0.3.

| T (K) | O order | S order | Mn order | Sn order | Mean order | Relaxed energy (meV/atom) | Relaxed V (Å³/atom) | Atoms off their sites |
| --- | --- | --- | --- | --- | --- | --- | --- | --- |
| 300 | 0.97 | 0.99 | 0.99 | 0.99 | 0.98 | 0.0 | 12.323 | 0 |
| 650 | 0.93 | 0.98 | 0.97 | 0.98 | 0.95 | 0.0 | 12.324 | 0 |
| 1000 | 0.89 | 0.96 | 0.94 | 0.96 | 0.91 | 0.0 | 12.323 | 0 |
| 1325 | 0.84 | 0.95 | 0.92 | 0.94 | 0.88 | 0.0 | 12.323 | 0 |
| 1675 | 0.78 | 0.92 | 0.88 | 0.92 | 0.83 | 3.9 | 12.323 | 1 O |

The framework stood for 50 ps at 300, 650, 1000, 1325 and 1675 K. Relaxed at 0 K, the last frame from 300, 650, 1000 and 1325 K returned to the starting structure. That from 1675 K ended 3.9 meV per atom above the starting structure, with 1 atom more than 0.7 Å from any starting site of its element. No element's own diffusion was resolved while the framework stood.

### Thermal motion

The atoms' paths were followed over the last 40 ps of each run.

The mean squared displacement of O, in Å²:

| Time (ps) | 300 K | 650 K | 1000 K | 1325 K | 1675 K |
| --- | --- | --- | --- | --- | --- |
| 0.05 | 0.035 | 0.080 | 0.127 | 0.174 | 0.221 |
| 0.10 | 0.047 | 0.111 | 0.182 | 0.257 | 0.340 |
| 0.15 | 0.049 | 0.115 | 0.190 | 0.271 | 0.371 |
| 0.25 | 0.040 | 0.101 | 0.177 | 0.263 | 0.378 |
| 0.45 | 0.040 | 0.100 | 0.171 | 0.256 | 0.372 |
| 0.75 | 0.042 | 0.100 | 0.171 | 0.251 | 0.366 |
| 1.35 | 0.041 | 0.099 | 0.167 | 0.243 | 0.361 |
| 2.30 | 0.041 | 0.099 | 0.166 | 0.248 | 0.369 |
| 4.00 | 0.041 | 0.096 | 0.167 | 0.247 | 0.378 |
| 6.00 | 0.040 | 0.099 | 0.169 | 0.258 | 0.378 |
| 8.00 | 0.039 | 0.099 | 0.173 | 0.251 | 0.388 |
| 10.00 | 0.040 | 0.100 | 0.171 | 0.257 | 0.398 |
| 12.00 | 0.040 | 0.097 | 0.171 | 0.257 | 0.389 |
| 14.00 | 0.040 | 0.100 | 0.166 | 0.255 | 0.411 |
| 16.00 | 0.042 | 0.098 | 0.178 | 0.249 | 0.417 |

The mean squared displacement of S, in Å²:

| Time (ps) | 300 K | 650 K | 1000 K | 1325 K | 1675 K |
| --- | --- | --- | --- | --- | --- |
| 0.05 | 0.021 | 0.048 | 0.075 | 0.099 | 0.123 |
| 0.10 | 0.041 | 0.094 | 0.151 | 0.205 | 0.264 |
| 0.15 | 0.044 | 0.102 | 0.167 | 0.231 | 0.310 |
| 0.25 | 0.029 | 0.075 | 0.137 | 0.198 | 0.283 |
| 0.45 | 0.033 | 0.079 | 0.132 | 0.189 | 0.272 |
| 0.75 | 0.033 | 0.077 | 0.128 | 0.187 | 0.271 |
| 1.35 | 0.033 | 0.078 | 0.130 | 0.185 | 0.265 |
| 2.30 | 0.032 | 0.077 | 0.129 | 0.188 | 0.267 |
| 4.00 | 0.033 | 0.075 | 0.128 | 0.186 | 0.279 |
| 6.00 | 0.032 | 0.078 | 0.129 | 0.197 | 0.261 |
| 8.00 | 0.031 | 0.078 | 0.133 | 0.186 | 0.270 |
| 10.00 | 0.031 | 0.073 | 0.126 | 0.200 | 0.273 |
| 12.00 | 0.033 | 0.071 | 0.125 | 0.191 | 0.255 |
| 14.00 | 0.031 | 0.074 | 0.133 | 0.195 | 0.259 |
| 16.00 | 0.034 | 0.077 | 0.133 | 0.178 | 0.273 |

The mean squared displacement of Mn, in Å²:

| Time (ps) | 300 K | 650 K | 1000 K | 1325 K | 1675 K |
| --- | --- | --- | --- | --- | --- |
| 0.05 | 0.026 | 0.058 | 0.089 | 0.120 | 0.149 |
| 0.10 | 0.054 | 0.126 | 0.201 | 0.281 | 0.361 |
| 0.15 | 0.058 | 0.142 | 0.240 | 0.349 | 0.471 |
| 0.25 | 0.045 | 0.122 | 0.224 | 0.352 | 0.517 |
| 0.45 | 0.042 | 0.111 | 0.201 | 0.323 | 0.492 |
| 0.75 | 0.042 | 0.109 | 0.198 | 0.316 | 0.486 |
| 1.35 | 0.043 | 0.112 | 0.202 | 0.317 | 0.488 |
| 2.30 | 0.043 | 0.111 | 0.199 | 0.321 | 0.491 |
| 4.00 | 0.044 | 0.108 | 0.195 | 0.323 | 0.500 |
| 6.00 | 0.043 | 0.112 | 0.199 | 0.330 | 0.494 |
| 8.00 | 0.041 | 0.114 | 0.206 | 0.316 | 0.496 |
| 10.00 | 0.042 | 0.111 | 0.203 | 0.322 | 0.498 |
| 12.00 | 0.041 | 0.113 | 0.191 | 0.322 | 0.493 |
| 14.00 | 0.044 | 0.115 | 0.205 | 0.341 | 0.496 |
| 16.00 | 0.042 | 0.110 | 0.209 | 0.307 | 0.467 |

The mean squared displacement of Sn, in Å²:

| Time (ps) | 300 K | 650 K | 1000 K | 1325 K | 1675 K |
| --- | --- | --- | --- | --- | --- |
| 0.05 | 0.011 | 0.025 | 0.039 | 0.052 | 0.065 |
| 0.10 | 0.023 | 0.054 | 0.086 | 0.118 | 0.152 |
| 0.15 | 0.028 | 0.066 | 0.108 | 0.151 | 0.201 |
| 0.25 | 0.024 | 0.061 | 0.104 | 0.151 | 0.217 |
| 0.45 | 0.020 | 0.055 | 0.094 | 0.143 | 0.203 |
| 0.75 | 0.023 | 0.056 | 0.095 | 0.136 | 0.193 |
| 1.35 | 0.021 | 0.054 | 0.087 | 0.126 | 0.182 |
| 2.30 | 0.021 | 0.052 | 0.088 | 0.129 | 0.189 |
| 4.00 | 0.022 | 0.050 | 0.085 | 0.132 | 0.198 |
| 6.00 | 0.021 | 0.053 | 0.089 | 0.136 | 0.191 |
| 8.00 | 0.020 | 0.053 | 0.091 | 0.142 | 0.191 |
| 10.00 | 0.020 | 0.054 | 0.092 | 0.139 | 0.203 |
| 12.00 | 0.020 | 0.055 | 0.088 | 0.139 | 0.191 |
| 14.00 | 0.020 | 0.054 | 0.093 | 0.143 | 0.190 |
| 16.00 | 0.022 | 0.053 | 0.094 | 0.131 | 0.188 |

U is the variance of an atom's position along one direction, for the atoms that kept to one site, with their mean position over each picosecond within 1 Å of it, and B = 8π²U is the thermal factor that diffraction would measure. Their errors are from the scatter among copies of one site, and from how far the run was off its temperature, and are doubled, since the copies don't move independently. The counts and the furthest move compare an atom's mean position in the last picosecond with that in the first, so they leave out vibration and fast turning. D is a sixth of the slope of the mean squared displacement, between a tenth and four tenths of the run. It is resolved if it's over three times its error, from resampling the atoms, and ten atoms went beyond 2 Å, or if it's over twice its error and five went beyond 6 Å. The element then diffuses if two went beyond 6 Å, and otherwise D is an upper limit. Short of that, it changes place if any atom went beyond 2 Å, and strays if over a quarter of its atoms didn't keep to one site. Otherwise it vibrates, off its site if half its atoms ended over 0.5 Å from any.

| T (K) | Element | Atoms | Kept one site | Median from a site (Å) | U (Å²) | B (Å²) | Over 2 Å | Over 6 Å | Furthest (Å) | D (cm²/s) | Verdict |
| --- | --- | --- | --- | --- | --- | --- | --- | --- | --- | --- | --- |
| 300 | O | 216 | 216 | 0.02 | 0.0067 ± 0.0001 | 0.53 ± 0.01 | 0 | 0 | 0.1 | not resolved | vibrates |
| 300 | S | 24 | 24 | 0.01 | 0.0053 ± 0.0001 | 0.42 ± 0.01 | 0 | 0 | 0.0 | not resolved | vibrates |
| 300 | Mn | 72 | 72 | 0.02 | 0.0071 ± 0.0002 | 0.56 ± 0.01 | 0 | 0 | 0.0 | not resolved | vibrates |
| 300 | Sn | 48 | 48 | 0.01 | 0.0035 ± 0.0001 | 0.27 ± 0.01 | 0 | 0 | 0.0 | not resolved | vibrates |
| 650 | O | 216 | 216 | 0.03 | 0.0164 ± 0.0003 | 1.30 ± 0.02 | 0 | 0 | 0.1 | not resolved | vibrates |
| 650 | S | 24 | 24 | 0.03 | 0.0128 ± 0.0003 | 1.01 ± 0.02 | 0 | 0 | 0.1 | not resolved | vibrates |
| 650 | Mn | 72 | 72 | 0.04 | 0.0185 ± 0.0005 | 1.46 ± 0.04 | 0 | 0 | 0.3 | not resolved | vibrates |
| 650 | Sn | 48 | 48 | 0.02 | 0.0088 ± 0.0002 | 0.69 ± 0.01 | 0 | 0 | 0.1 | not resolved | vibrates |
| 1000 | O | 216 | 216 | 0.05 | 0.0283 ± 0.0009 | 2.24 ± 0.07 | 0 | 0 | 0.2 | not resolved | vibrates |
| 1000 | S | 24 | 24 | 0.05 | 0.0220 ± 0.0007 | 1.74 ± 0.06 | 0 | 0 | 0.1 | not resolved | vibrates |
| 1000 | Mn | 72 | 72 | 0.08 | 0.0337 ± 0.0012 | 2.66 ± 0.09 | 0 | 0 | 0.4 | not resolved | vibrates |
| 1000 | Sn | 48 | 48 | 0.03 | 0.0150 ± 0.0005 | 1.19 ± 0.04 | 0 | 0 | 0.1 | not resolved | vibrates |
| 1325 | O | 216 | 216 | 0.07 | 0.0418 ± 0.0006 | 3.30 ± 0.05 | 0 | 0 | 0.3 | not resolved | vibrates |
| 1325 | S | 24 | 24 | 0.07 | 0.0316 ± 0.0008 | 2.49 ± 0.06 | 0 | 0 | 0.2 | not resolved | vibrates |
| 1325 | Mn | 72 | 70 | 0.10 | 0.0534 ± 0.0014 | 4.22 ± 0.11 | 0 | 0 | 0.4 | not resolved | vibrates |
| 1325 | Sn | 48 | 48 | 0.05 | 0.0220 ± 0.0004 | 1.74 ± 0.03 | 0 | 0 | 0.1 | not resolved | vibrates |
| 1675 | O | 216 | 211 | 0.14 | 0.0597 ± 0.0014 | 4.71 ± 0.11 | 5 | 0 | 2.6 | not resolved | changes place |
| 1675 | S | 24 | 24 | 0.13 | 0.0450 ± 0.0015 | 3.56 ± 0.12 | 0 | 0 | 0.5 | not resolved | vibrates |
| 1675 | Mn | 72 | 60 | 0.16 | 0.0788 ± 0.0026 | 6.22 ± 0.20 | 0 | 0 | 0.9 | not resolved | vibrates |
| 1675 | Sn | 48 | 48 | 0.11 | 0.0316 ± 0.0008 | 2.50 ± 0.06 | 0 | 0 | 0.3 | not resolved | vibrates |

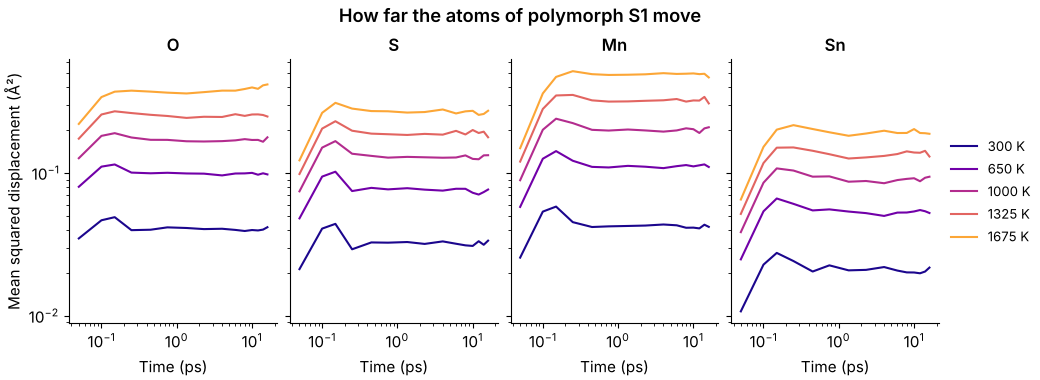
Each element's mean squared displacement against time in polymorph S1, with no defects put in. A level line is bounded motion, such as vibration or a group's turning, and one that keeps rising is hopping, diffusion or the sliding of layers or chains.

### Radial distributions

g(r) is the density of one element's atoms at a distance r from another's, over their mean density. It was gathered in the mean cell in steps of 0.05 Å, and is printed in steps of 0.1 Å from the first that isn't empty.

At 300 K:

| r (Å) | O–O | O–S | O–Mn | O–Sn | S–S | S–Mn | S–Sn | Mn–Mn | Mn–Sn | Sn–Sn |
| --- | --- | --- | --- | --- | --- | --- | --- | --- | --- | --- |
| 1.45 | 0 | 3.50 | 0 | 0 | 0 | 0 | 0 | 0 | 0 | 0 |
| 1.55 | 0 | 15.28 | 0 | 0 | 0 | 0 | 0 | 0 | 0 | 0 |
| 1.65 | 0 | 1.95 | 0 | 0 | 0 | 0 | 0 | 0 | 0 | 0 |
| 1.75 | 0 | 0 | 0 | 0 | 0 | 0 | 0 | 0 | 0 | 0 |
| 1.85 | 0 | 0 | 0 | 0.01 | 0 | 0 | 0 | 0 | 0 | 0 |
| 1.95 | 0 | 0 | 0.31 | 3.78 | 0 | 0 | 0 | 0 | 0 | 0 |
| 2.05 | 0 | 0 | 3.38 | 12.66 | 0 | 0 | 0 | 0 | 0 | 0 |
| 2.15 | 0 | 0 | 6.46 | 5.35 | 0 | 0 | 0 | 0 | 0 | 0 |
| 2.25 | 0.03 | 0 | 4.86 | 1.11 | 0 | 0 | 0 | 0 | 0 | 0 |
| 2.35 | 0.72 | 0 | 2.44 | 0.15 | 0 | 0 | 0 | 0 | 0 | 0 |
| 2.45 | 0.95 | 0 | 1.14 | 0.01 | 0 | 0 | 0 | 0 | 0 | 0 |
| 2.55 | 0.24 | 0 | 0.48 | 0 | 0 | 0 | 0 | 0 | 0 | 0 |
| 2.65 | 0.85 | 0 | 0.31 | 0 | 0 | 0 | 0 | 0 | 0 | 0 |
| 2.75 | 2.14 | 0.06 | 0.26 | 0 | 0 | 0 | 0 | 0.01 | 0 | 0 |
| 2.85 | 2.66 | 0.35 | 0.31 | 0 | 0 | 0.09 | 0 | 0.15 | 0 | 0 |
| 2.95 | 3.24 | 0.92 | 0.37 | 0 | 0 | 0.72 | 0 | 0.99 | 0.18 | 0.09 |
| 3.05 | 2.68 | 0.69 | 0.32 | 0 | 0 | 2.18 | 0 | 1.97 | 1.70 | 5.77 |
| 3.15 | 1.82 | 0.69 | 0.25 | 0 | 0 | 2.68 | 0 | 2.27 | 3.78 | 8.67 |
| 3.25 | 1.39 | 1.11 | 0.24 | 0 | 0.05 | 5.88 | 0.06 | 1.72 | 4.05 | 0.72 |
| 3.35 | 1.02 | 1.36 | 0.35 | 0.07 | 1.40 | 6.54 | 1.22 | 1.65 | 5.16 | 0.01 |
| 3.45 | 0.83 | 1.01 | 0.54 | 0.57 | 5.35 | 2.97 | 3.46 | 2.16 | 4.40 | 0.37 |
| 3.55 | 0.66 | 0.82 | 0.60 | 1.66 | 8.87 | 1.26 | 1.36 | 1.20 | 2.30 | 1.98 |
| 3.65 | 0.50 | 0.80 | 0.71 | 2.31 | 5.81 | 0.42 | 0.11 | 0.24 | 1.61 | 1.88 |
| 3.75 | 0.31 | 1.12 | 0.93 | 1.81 | 1.66 | 0.06 | 0 | 0.05 | 2.15 | 1.20 |
| 3.85 | 0.22 | 1.53 | 1.02 | 1.18 | 0.27 | 0.03 | 0 | 0.10 | 2.62 | 0.19 |
| 3.95 | 0.44 | 1.35 | 1.07 | 0.68 | 0.02 | 0.13 | 0 | 0.41 | 1.62 | 0 |
| 4.05 | 0.92 | 1.14 | 1.13 | 0.32 | 0 | 0.47 | 0.11 | 0.83 | 0.97 | 0 |
| 4.15 | 1.22 | 1.01 | 1.32 | 0.32 | 0 | 1.21 | 0.89 | 1.06 | 0.91 | 0 |
| 4.25 | 1.05 | 1.06 | 1.56 | 0.56 | 0 | 1.71 | 1.91 | 1.25 | 0.54 | 0 |
| 4.35 | 0.79 | 1.29 | 1.41 | 0.95 | 0 | 1.29 | 1.74 | 1.45 | 0.08 | 0 |
| 4.45 | 0.68 | 1.12 | 1.09 | 1.22 | 0 | 0.61 | 1.63 | 1.57 | 0.01 | 0 |
| 4.55 | 0.65 | 1.25 | 1.08 | 1.22 | 0 | 0.61 | 1.77 | 1.26 | 0 | 0 |
| 4.65 | 0.74 | 1.51 | 1.11 | 1.87 | 0 | 0.76 | 2.01 | 0.65 | 0 | 0 |
| 4.75 | 0.76 | 1.31 | 1.44 | 2.55 | 0 | 0.61 | 2.21 | 0.15 | 0.01 | 0 |
| 4.85 | 0.70 | 1.19 | 1.71 | 2.36 | 0 | 0.24 | 1.49 | 0.01 | 0.06 | 0 |
| 4.95 | 0.89 | 1.32 | 1.58 | 1.47 | 0 | 0.06 | 0.51 | 0.03 | 0.22 | 0 |
| 5.05 | 1.37 | 1.24 | 1.33 | 0.75 | 0.10 | 0.01 | 0.10 | 0.19 | 0.38 | 0 |
| 5.15 | 1.63 | 0.89 | 1.15 | 0.41 | 0.74 | 0 | 0.14 | 0.63 | 0.63 | 0.04 |
| 5.25 | 1.60 | 0.87 | 0.84 | 0.39 | 2.95 | 0 | 1.25 | 1.24 | 1.08 | 1.23 |
| 5.35 | 1.55 | 1.20 | 0.55 | 0.55 | 3.58 | 0.03 | 3.78 | 1.58 | 0.96 | 3.12 |
| 5.45 | 1.28 | 1.12 | 0.48 | 0.69 | 2.35 | 0.29 | 5.22 | 1.21 | 0.73 | 1.87 |
| 5.55 | 1.00 | 0.92 | 0.65 | 0.81 | 0.60 | 1.05 | 3.57 | 0.91 | 0.62 | 2.81 |
| 5.65 | 0.82 | 1.10 | 0.88 | 0.88 | 0.06 | 1.53 | 0.96 | 1.21 | 0.77 | 3.53 |
| 5.75 | 0.86 | 1.19 | 0.88 | 0.94 | 0 | 1.30 | 0.09 | 1.95 | 0.75 | 1.78 |
| 5.85 | 0.94 | 0.71 | 0.80 | 0.91 | 0 | 1.30 | 0 | 2.29 | 0.66 | 0.20 |
| 5.95 | 1.01 | 0.26 | 0.67 | 0.87 | 0 | 1.34 | 0.01 | 2.37 | 0.52 | 0 |

At 650 K:

| r (Å) | O–O | O–S | O–Mn | O–Sn | S–S | S–Mn | S–Sn | Mn–Mn | Mn–Sn | Sn–Sn |
| --- | --- | --- | --- | --- | --- | --- | --- | --- | --- | --- |
| 1.35 | 0 | 0.01 | 0 | 0 | 0 | 0 | 0 | 0 | 0 | 0 |
| 1.45 | 0 | 4.25 | 0 | 0 | 0 | 0 | 0 | 0 | 0 | 0 |
| 1.55 | 0 | 13.17 | 0 | 0 | 0 | 0 | 0 | 0 | 0 | 0 |
| 1.65 | 0 | 3.30 | 0 | 0 | 0 | 0 | 0 | 0 | 0 | 0 |
| 1.75 | 0 | 0.16 | 0 | 0 | 0 | 0 | 0 | 0 | 0 | 0 |
| 1.85 | 0 | 0 | 0.05 | 0.24 | 0 | 0 | 0 | 0 | 0 | 0 |
| 1.95 | 0 | 0 | 0.97 | 4.80 | 0 | 0 | 0 | 0 | 0 | 0 |
| 2.05 | 0 | 0 | 3.70 | 10.26 | 0 | 0 | 0 | 0 | 0 | 0 |
| 2.15 | 0 | 0 | 5.14 | 5.51 | 0 | 0 | 0 | 0 | 0 | 0 |
| 2.25 | 0.13 | 0 | 4.12 | 1.75 | 0 | 0 | 0 | 0 | 0 | 0 |
| 2.35 | 0.63 | 0 | 2.55 | 0.48 | 0 | 0 | 0 | 0 | 0 | 0 |
| 2.45 | 0.81 | 0 | 1.46 | 0.11 | 0 | 0 | 0 | 0 | 0 | 0 |
| 2.55 | 0.52 | 0 | 0.76 | 0.02 | 0 | 0 | 0 | 0 | 0 | 0 |
| 2.65 | 1.04 | 0.02 | 0.51 | 0 | 0 | 0.01 | 0 | 0.01 | 0 | 0 |
| 2.75 | 1.99 | 0.13 | 0.38 | 0 | 0 | 0.08 | 0 | 0.07 | 0 | 0 |
| 2.85 | 2.52 | 0.43 | 0.33 | 0 | 0 | 0.35 | 0 | 0.31 | 0.05 | 0 |
| 2.95 | 2.83 | 0.74 | 0.34 | 0 | 0 | 0.98 | 0 | 0.97 | 0.53 | 0.53 |
| 3.05 | 2.60 | 0.79 | 0.32 | 0 | 0 | 2.03 | 0.01 | 1.58 | 1.64 | 5.01 |
| 3.15 | 1.99 | 0.80 | 0.33 | 0.01 | 0.10 | 3.38 | 0.03 | 2.05 | 3.14 | 7.09 |
| 3.25 | 1.45 | 0.87 | 0.31 | 0.05 | 1.02 | 4.60 | 0.32 | 1.82 | 4.03 | 2.44 |
| 3.35 | 1.08 | 1.04 | 0.38 | 0.23 | 2.64 | 5.23 | 1.28 | 1.78 | 4.36 | 0.30 |
| 3.45 | 0.84 | 1.03 | 0.48 | 0.66 | 4.15 | 3.38 | 2.38 | 1.59 | 3.91 | 0.53 |
| 3.55 | 0.66 | 1.06 | 0.60 | 1.37 | 5.53 | 1.65 | 1.56 | 1.15 | 3.01 | 1.51 |
| 3.65 | 0.53 | 1.03 | 0.71 | 1.90 | 4.77 | 0.90 | 0.55 | 0.72 | 2.45 | 1.83 |
| 3.75 | 0.41 | 1.19 | 0.87 | 1.72 | 3.16 | 0.37 | 0.08 | 0.36 | 2.24 | 1.13 |
| 3.85 | 0.39 | 1.27 | 0.99 | 1.26 | 1.51 | 0.20 | 0.03 | 0.35 | 2.21 | 0.50 |
| 3.95 | 0.55 | 1.28 | 1.09 | 0.81 | 0.52 | 0.35 | 0.08 | 0.56 | 1.62 | 0.08 |
| 4.05 | 0.84 | 1.16 | 1.19 | 0.52 | 0.09 | 0.63 | 0.31 | 0.75 | 1.20 | 0.01 |
| 4.15 | 1.03 | 1.07 | 1.31 | 0.46 | 0 | 0.94 | 0.83 | 1.07 | 0.87 | 0 |
| 4.25 | 0.98 | 1.11 | 1.38 | 0.60 | 0 | 1.12 | 1.37 | 1.16 | 0.53 | 0 |
| 4.35 | 0.84 | 1.22 | 1.36 | 0.84 | 0 | 1.09 | 1.69 | 1.25 | 0.23 | 0 |
| 4.45 | 0.70 | 1.23 | 1.20 | 1.04 | 0 | 0.96 | 1.80 | 1.28 | 0.07 | 0 |
| 4.55 | 0.67 | 1.27 | 1.13 | 1.33 | 0 | 0.75 | 1.97 | 1.05 | 0.02 | 0 |
| 4.65 | 0.67 | 1.30 | 1.21 | 1.82 | 0 | 0.66 | 1.94 | 0.74 | 0.02 | 0 |
| 4.75 | 0.73 | 1.31 | 1.42 | 2.28 | 0 | 0.43 | 1.69 | 0.43 | 0.04 | 0 |
| 4.85 | 0.80 | 1.31 | 1.49 | 2.22 | 0.03 | 0.37 | 1.50 | 0.20 | 0.10 | 0 |
| 4.95 | 1.00 | 1.19 | 1.50 | 1.58 | 0.17 | 0.18 | 0.76 | 0.17 | 0.21 | 0 |
| 5.05 | 1.27 | 1.16 | 1.34 | 0.93 | 0.50 | 0.08 | 0.44 | 0.34 | 0.37 | 0.01 |
| 5.15 | 1.49 | 1.00 | 1.12 | 0.59 | 1.20 | 0.02 | 0.50 | 0.60 | 0.61 | 0.26 |
| 5.25 | 1.56 | 1.00 | 0.90 | 0.51 | 2.11 | 0.03 | 1.63 | 1.00 | 0.83 | 1.31 |
| 5.35 | 1.47 | 1.04 | 0.73 | 0.57 | 2.67 | 0.14 | 2.93 | 1.26 | 0.90 | 2.45 |
| 5.45 | 1.30 | 1.08 | 0.63 | 0.67 | 1.96 | 0.38 | 3.91 | 1.17 | 0.78 | 2.27 |
| 5.55 | 1.08 | 1.07 | 0.68 | 0.77 | 1.28 | 0.88 | 3.42 | 1.19 | 0.74 | 2.38 |
| 5.65 | 0.94 | 1.05 | 0.76 | 0.86 | 0.44 | 1.20 | 1.90 | 1.33 | 0.71 | 2.83 |
| 5.75 | 0.88 | 0.99 | 0.82 | 0.90 | 0.09 | 1.36 | 0.62 | 1.65 | 0.76 | 2.02 |
| 5.85 | 0.95 | 0.78 | 0.79 | 0.91 | 0.02 | 1.32 | 0.18 | 1.99 | 0.63 | 0.90 |
| 5.95 | 0.99 | 0.55 | 0.71 | 0.89 | 0 | 1.38 | 0.08 | 2.28 | 0.61 | 0.23 |

At 1000 K:

| r (Å) | O–O | O–S | O–Mn | O–Sn | S–S | S–Mn | S–Sn | Mn–Mn | Mn–Sn | Sn–Sn |
| --- | --- | --- | --- | --- | --- | --- | --- | --- | --- | --- |
| 1.35 | 0 | 0.04 | 0 | 0 | 0 | 0 | 0 | 0 | 0 | 0 |
| 1.45 | 0 | 4.46 | 0 | 0 | 0 | 0 | 0 | 0 | 0 | 0 |
| 1.55 | 0 | 12.05 | 0 | 0 | 0 | 0 | 0 | 0 | 0 | 0 |
| 1.65 | 0 | 4.07 | 0 | 0 | 0 | 0 | 0 | 0 | 0 | 0 |
| 1.75 | 0 | 0.36 | 0 | 0 | 0 | 0 | 0 | 0 | 0 | 0 |
| 1.85 | 0 | 0.01 | 0.18 | 0.59 | 0 | 0 | 0 | 0 | 0 | 0 |
| 1.95 | 0 | 0 | 1.53 | 4.98 | 0 | 0 | 0 | 0 | 0 | 0 |
| 2.05 | 0 | 0 | 3.58 | 9.10 | 0 | 0 | 0 | 0 | 0 | 0 |
| 2.15 | 0.01 | 0 | 4.49 | 5.41 | 0 | 0 | 0 | 0 | 0 | 0 |
| 2.25 | 0.15 | 0 | 3.53 | 2.12 | 0 | 0 | 0 | 0 | 0 | 0 |
| 2.35 | 0.62 | 0 | 2.44 | 0.73 | 0 | 0 | 0 | 0 | 0 | 0 |
| 2.45 | 0.76 | 0 | 1.60 | 0.22 | 0 | 0 | 0 | 0 | 0 | 0 |
| 2.55 | 0.70 | 0.02 | 0.96 | 0.10 | 0 | 0 | 0 | 0.01 | 0 | 0 |
| 2.65 | 1.16 | 0.06 | 0.67 | 0.03 | 0 | 0.05 | 0 | 0.04 | 0 | 0 |
| 2.75 | 1.86 | 0.27 | 0.53 | 0.01 | 0 | 0.11 | 0 | 0.12 | 0.03 | 0 |
| 2.85 | 2.38 | 0.48 | 0.40 | 0.01 | 0 | 0.53 | 0 | 0.40 | 0.13 | 0.07 |
| 2.95 | 2.64 | 0.71 | 0.36 | 0.01 | 0.09 | 1.14 | 0 | 0.97 | 0.55 | 1.07 |
| 3.05 | 2.42 | 0.72 | 0.34 | 0.01 | 0.22 | 2.05 | 0.01 | 1.37 | 1.70 | 4.59 |
| 3.15 | 2.02 | 0.75 | 0.36 | 0.04 | 0.53 | 3.27 | 0.10 | 1.63 | 2.73 | 5.79 |
| 3.25 | 1.54 | 0.81 | 0.37 | 0.10 | 0.77 | 4.35 | 0.51 | 1.76 | 3.58 | 3.12 |
| 3.35 | 1.16 | 0.91 | 0.41 | 0.31 | 2.18 | 4.31 | 1.12 | 1.59 | 3.87 | 0.82 |
| 3.45 | 0.86 | 1.03 | 0.50 | 0.73 | 3.84 | 3.29 | 1.83 | 1.43 | 3.85 | 0.58 |
| 3.55 | 0.70 | 1.02 | 0.56 | 1.18 | 4.68 | 2.03 | 1.46 | 1.20 | 3.34 | 1.23 |
| 3.65 | 0.57 | 1.10 | 0.69 | 1.54 | 4.13 | 1.29 | 0.81 | 1.01 | 2.78 | 1.65 |
| 3.75 | 0.49 | 1.26 | 0.86 | 1.61 | 3.21 | 0.75 | 0.27 | 0.77 | 2.53 | 1.25 |
| 3.85 | 0.51 | 1.24 | 1.00 | 1.30 | 2.02 | 0.56 | 0.13 | 0.67 | 2.08 | 0.65 |
| 3.95 | 0.61 | 1.25 | 1.10 | 0.94 | 1.25 | 0.59 | 0.15 | 0.82 | 1.74 | 0.18 |
| 4.05 | 0.82 | 1.19 | 1.19 | 0.69 | 0.39 | 0.68 | 0.47 | 0.87 | 1.30 | 0.06 |
| 4.15 | 0.94 | 1.10 | 1.26 | 0.58 | 0.13 | 0.77 | 0.88 | 0.93 | 0.89 | 0.01 |
| 4.25 | 0.91 | 1.13 | 1.28 | 0.62 | 0.01 | 0.79 | 1.33 | 1.06 | 0.54 | 0 |
| 4.35 | 0.80 | 1.23 | 1.31 | 0.77 | 0 | 0.90 | 1.72 | 1.04 | 0.32 | 0 |
| 4.45 | 0.70 | 1.24 | 1.21 | 1.01 | 0 | 0.85 | 1.89 | 1.01 | 0.12 | 0 |
| 4.55 | 0.65 | 1.29 | 1.19 | 1.30 | 0.01 | 0.74 | 1.92 | 0.83 | 0.06 | 0 |
| 4.65 | 0.67 | 1.25 | 1.27 | 1.74 | 0 | 0.58 | 1.85 | 0.77 | 0.05 | 0 |
| 4.75 | 0.75 | 1.21 | 1.34 | 2.07 | 0.01 | 0.52 | 1.60 | 0.54 | 0.06 | 0 |
| 4.85 | 0.85 | 1.25 | 1.40 | 2.06 | 0.09 | 0.35 | 1.21 | 0.44 | 0.11 | 0 |
| 4.95 | 1.02 | 1.21 | 1.42 | 1.68 | 0.29 | 0.24 | 0.93 | 0.36 | 0.21 | 0.01 |
| 5.05 | 1.24 | 1.15 | 1.29 | 1.12 | 0.78 | 0.14 | 0.57 | 0.45 | 0.33 | 0.07 |
| 5.15 | 1.43 | 1.04 | 1.15 | 0.75 | 1.12 | 0.10 | 0.80 | 0.64 | 0.53 | 0.48 |
| 5.25 | 1.48 | 1.02 | 0.96 | 0.58 | 1.95 | 0.12 | 1.48 | 0.80 | 0.71 | 1.25 |
| 5.35 | 1.43 | 1.03 | 0.79 | 0.58 | 2.18 | 0.21 | 2.39 | 1.01 | 0.83 | 2.08 |
| 5.45 | 1.30 | 1.06 | 0.73 | 0.65 | 1.72 | 0.45 | 3.24 | 1.14 | 0.85 | 2.22 |
| 5.55 | 1.13 | 1.06 | 0.75 | 0.77 | 1.20 | 0.79 | 3.00 | 1.28 | 0.79 | 2.31 |
| 5.65 | 1.03 | 1.01 | 0.74 | 0.83 | 0.70 | 1.04 | 2.32 | 1.30 | 0.72 | 2.29 |
| 5.75 | 0.96 | 0.97 | 0.79 | 0.87 | 0.43 | 1.18 | 1.24 | 1.62 | 0.66 | 1.99 |
| 5.85 | 0.96 | 0.88 | 0.78 | 0.89 | 0.08 | 1.33 | 0.56 | 1.80 | 0.65 | 1.30 |
| 5.95 | 0.98 | 0.70 | 0.74 | 0.90 | 0.03 | 1.45 | 0.28 | 1.98 | 0.71 | 0.56 |

At 1325 K:

| r (Å) | O–O | O–S | O–Mn | O–Sn | S–S | S–Mn | S–Sn | Mn–Mn | Mn–Sn | Sn–Sn |
| --- | --- | --- | --- | --- | --- | --- | --- | --- | --- | --- |
| 1.35 | 0 | 0.10 | 0 | 0 | 0 | 0 | 0 | 0 | 0 | 0 |
| 1.45 | 0 | 4.91 | 0 | 0 | 0 | 0 | 0 | 0 | 0 | 0 |
| 1.55 | 0 | 11.11 | 0 | 0 | 0 | 0 | 0 | 0 | 0 | 0 |
| 1.65 | 0 | 4.35 | 0 | 0 | 0 | 0 | 0 | 0 | 0 | 0 |
| 1.75 | 0 | 0.64 | 0.02 | 0.02 | 0 | 0 | 0 | 0 | 0 | 0 |
| 1.85 | 0 | 0.09 | 0.41 | 0.93 | 0 | 0 | 0 | 0 | 0 | 0 |
| 1.95 | 0 | 0 | 1.80 | 5.44 | 0 | 0 | 0 | 0 | 0 | 0 |
| 2.05 | 0 | 0 | 3.52 | 7.82 | 0 | 0 | 0 | 0 | 0 | 0 |
| 2.15 | 0.03 | 0 | 3.98 | 5.04 | 0 | 0 | 0 | 0 | 0 | 0 |
| 2.25 | 0.21 | 0 | 3.18 | 2.38 | 0 | 0 | 0 | 0 | 0 | 0 |
| 2.35 | 0.58 | 0 | 2.33 | 1.02 | 0 | 0 | 0 | 0 | 0 | 0 |
| 2.45 | 0.74 | 0 | 1.55 | 0.40 | 0 | 0 | 0 | 0 | 0 | 0 |
| 2.55 | 0.88 | 0.05 | 1.15 | 0.18 | 0 | 0.01 | 0 | 0.01 | 0 | 0 |
| 2.65 | 1.22 | 0.14 | 0.82 | 0.08 | 0 | 0.04 | 0 | 0.04 | 0.01 | 0 |
| 2.75 | 1.81 | 0.25 | 0.59 | 0.04 | 0 | 0.24 | 0 | 0.23 | 0.05 | 0.02 |
| 2.85 | 2.25 | 0.43 | 0.48 | 0.02 | 0 | 0.71 | 0 | 0.47 | 0.22 | 0.23 |
| 2.95 | 2.41 | 0.62 | 0.43 | 0.02 | 0.06 | 1.49 | 0.01 | 0.71 | 0.72 | 1.18 |
| 3.05 | 2.30 | 0.70 | 0.39 | 0.03 | 0.44 | 2.24 | 0.03 | 1.23 | 1.61 | 3.67 |
| 3.15 | 1.97 | 0.80 | 0.38 | 0.08 | 0.72 | 3.10 | 0.13 | 1.43 | 2.50 | 5.22 |
| 3.25 | 1.56 | 0.81 | 0.40 | 0.18 | 1.43 | 3.80 | 0.49 | 1.69 | 3.31 | 3.32 |
| 3.35 | 1.21 | 0.90 | 0.43 | 0.36 | 2.53 | 3.89 | 1.15 | 1.60 | 3.62 | 1.61 |
| 3.45 | 0.92 | 0.99 | 0.50 | 0.66 | 3.48 | 3.41 | 1.54 | 1.39 | 3.67 | 0.97 |
| 3.55 | 0.73 | 1.08 | 0.59 | 1.05 | 3.90 | 2.03 | 1.14 | 1.29 | 3.44 | 1.18 |
| 3.65 | 0.61 | 1.13 | 0.70 | 1.40 | 3.48 | 1.43 | 0.87 | 1.06 | 2.86 | 1.50 |
| 3.75 | 0.55 | 1.25 | 0.80 | 1.46 | 3.14 | 0.95 | 0.56 | 1.05 | 2.54 | 1.13 |
| 3.85 | 0.59 | 1.21 | 0.94 | 1.30 | 2.01 | 0.77 | 0.29 | 0.93 | 2.06 | 0.66 |
| 3.95 | 0.66 | 1.13 | 1.12 | 1.01 | 1.30 | 0.64 | 0.33 | 0.89 | 1.78 | 0.30 |
| 4.05 | 0.81 | 1.17 | 1.18 | 0.78 | 0.69 | 0.62 | 0.56 | 0.87 | 1.32 | 0.10 |
| 4.15 | 0.86 | 1.17 | 1.23 | 0.66 | 0.34 | 0.69 | 0.93 | 0.99 | 1.00 | 0.06 |
| 4.25 | 0.86 | 1.21 | 1.25 | 0.68 | 0.09 | 0.73 | 1.20 | 0.89 | 0.66 | 0 |
| 4.35 | 0.80 | 1.19 | 1.28 | 0.78 | 0.03 | 0.81 | 1.60 | 0.94 | 0.39 | 0 |
| 4.45 | 0.74 | 1.26 | 1.23 | 0.99 | 0.08 | 0.67 | 1.59 | 0.90 | 0.24 | 0 |
| 4.55 | 0.70 | 1.25 | 1.22 | 1.27 | 0.03 | 0.71 | 1.71 | 0.82 | 0.13 | 0 |
| 4.65 | 0.70 | 1.24 | 1.28 | 1.62 | 0.02 | 0.60 | 1.61 | 0.78 | 0.09 | 0 |
| 4.75 | 0.78 | 1.20 | 1.31 | 1.93 | 0.07 | 0.50 | 1.51 | 0.56 | 0.11 | 0 |
| 4.85 | 0.88 | 1.21 | 1.38 | 1.92 | 0.19 | 0.37 | 1.37 | 0.51 | 0.15 | 0.01 |
| 4.95 | 1.01 | 1.19 | 1.31 | 1.63 | 0.42 | 0.28 | 1.07 | 0.48 | 0.24 | 0.03 |
| 5.05 | 1.18 | 1.10 | 1.26 | 1.24 | 0.59 | 0.24 | 0.85 | 0.50 | 0.34 | 0.15 |
| 5.15 | 1.33 | 1.11 | 1.15 | 0.90 | 1.15 | 0.20 | 1.18 | 0.64 | 0.47 | 0.46 |
| 5.25 | 1.41 | 1.05 | 1.01 | 0.70 | 1.62 | 0.20 | 1.54 | 0.75 | 0.62 | 1.14 |
| 5.35 | 1.38 | 1.06 | 0.88 | 0.63 | 1.80 | 0.30 | 2.19 | 0.93 | 0.72 | 1.89 |
| 5.45 | 1.29 | 1.00 | 0.81 | 0.67 | 1.58 | 0.51 | 2.50 | 1.05 | 0.80 | 2.19 |
| 5.55 | 1.17 | 1.01 | 0.78 | 0.77 | 1.26 | 0.71 | 2.62 | 1.24 | 0.81 | 2.22 |
| 5.65 | 1.07 | 1.05 | 0.76 | 0.83 | 0.93 | 0.93 | 2.29 | 1.36 | 0.72 | 2.18 |
| 5.75 | 1.00 | 0.97 | 0.77 | 0.86 | 0.62 | 1.16 | 1.64 | 1.53 | 0.69 | 1.84 |
| 5.85 | 0.99 | 0.88 | 0.76 | 0.89 | 0.25 | 1.36 | 0.95 | 1.75 | 0.70 | 1.44 |
| 5.95 | 0.98 | 0.77 | 0.74 | 0.88 | 0.08 | 1.52 | 0.61 | 1.79 | 0.77 | 0.89 |

At 1675 K:

| r (Å) | O–O | O–S | O–Mn | O–Sn | S–S | S–Mn | S–Sn | Mn–Mn | Mn–Sn | Sn–Sn |
| --- | --- | --- | --- | --- | --- | --- | --- | --- | --- | --- |
| 1.35 | 0 | 0.15 | 0 | 0 | 0 | 0 | 0 | 0 | 0 | 0 |
| 1.45 | 0 | 5.54 | 0 | 0 | 0 | 0 | 0 | 0 | 0 | 0 |
| 1.55 | 0 | 10.07 | 0 | 0 | 0 | 0 | 0 | 0 | 0 | 0 |
| 1.65 | 0 | 4.56 | 0 | 0 | 0 | 0 | 0 | 0 | 0 | 0 |
| 1.75 | 0 | 0.99 | 0.05 | 0.06 | 0 | 0 | 0 | 0 | 0 | 0 |
| 1.85 | 0 | 0.11 | 0.56 | 1.25 | 0 | 0 | 0 | 0 | 0 | 0 |
| 1.95 | 0 | 0.03 | 1.98 | 5.32 | 0 | 0 | 0 | 0 | 0 | 0 |
| 2.05 | 0 | 0 | 3.34 | 7.13 | 0 | 0 | 0 | 0 | 0 | 0 |
| 2.15 | 0.05 | 0 | 3.69 | 5.03 | 0 | 0 | 0 | 0 | 0 | 0 |
| 2.25 | 0.23 | 0.01 | 3.10 | 2.53 | 0 | 0 | 0 | 0 | 0 | 0 |
| 2.35 | 0.57 | 0 | 2.21 | 1.11 | 0 | 0 | 0 | 0 | 0 | 0 |
| 2.45 | 0.78 | 0.01 | 1.57 | 0.53 | 0 | 0 | 0 | 0 | 0 | 0 |
| 2.55 | 0.92 | 0.06 | 1.11 | 0.26 | 0 | 0.06 | 0 | 0.02 | 0 | 0 |
| 2.65 | 1.28 | 0.15 | 0.83 | 0.13 | 0 | 0.07 | 0 | 0.07 | 0.02 | 0 |
| 2.75 | 1.76 | 0.31 | 0.69 | 0.07 | 0.03 | 0.43 | 0 | 0.22 | 0.05 | 0.03 |
| 2.85 | 2.06 | 0.38 | 0.57 | 0.07 | 0 | 0.75 | 0 | 0.46 | 0.29 | 0.28 |
| 2.95 | 2.23 | 0.54 | 0.50 | 0.06 | 0.21 | 1.38 | 0.01 | 0.77 | 0.74 | 1.53 |
| 3.05 | 2.20 | 0.68 | 0.43 | 0.06 | 0.33 | 2.05 | 0.06 | 1.16 | 1.49 | 3.20 |
| 3.15 | 1.97 | 0.78 | 0.43 | 0.11 | 1.08 | 2.98 | 0.19 | 1.40 | 2.41 | 4.57 |
| 3.25 | 1.60 | 0.77 | 0.44 | 0.20 | 1.33 | 3.68 | 0.58 | 1.49 | 3.21 | 3.53 |
| 3.35 | 1.29 | 0.89 | 0.44 | 0.37 | 2.13 | 3.45 | 0.99 | 1.55 | 3.45 | 1.81 |
| 3.45 | 0.99 | 1.00 | 0.52 | 0.64 | 2.87 | 3.01 | 1.31 | 1.49 | 3.37 | 1.19 |
| 3.55 | 0.80 | 1.03 | 0.60 | 0.96 | 3.56 | 2.30 | 1.08 | 1.40 | 3.28 | 1.08 |
| 3.65 | 0.67 | 1.12 | 0.73 | 1.21 | 3.01 | 1.59 | 0.87 | 1.19 | 3.01 | 1.31 |
| 3.75 | 0.62 | 1.16 | 0.85 | 1.32 | 2.52 | 1.21 | 0.66 | 1.11 | 2.54 | 1.17 |
| 3.85 | 0.61 | 1.23 | 0.94 | 1.27 | 2.44 | 0.97 | 0.41 | 0.96 | 2.29 | 0.74 |
| 3.95 | 0.71 | 1.26 | 1.02 | 1.07 | 1.82 | 0.69 | 0.47 | 0.99 | 1.82 | 0.46 |
| 4.05 | 0.78 | 1.21 | 1.15 | 0.88 | 0.99 | 0.73 | 0.63 | 0.93 | 1.34 | 0.20 |
| 4.15 | 0.83 | 1.21 | 1.18 | 0.74 | 0.62 | 0.73 | 0.88 | 0.85 | 1.06 | 0.10 |
| 4.25 | 0.84 | 1.14 | 1.19 | 0.74 | 0.39 | 0.68 | 1.18 | 0.90 | 0.75 | 0.04 |
| 4.35 | 0.79 | 1.20 | 1.24 | 0.81 | 0.15 | 0.69 | 1.38 | 0.84 | 0.48 | 0.01 |
| 4.45 | 0.73 | 1.23 | 1.22 | 0.98 | 0.11 | 0.77 | 1.61 | 0.80 | 0.33 | 0.01 |
| 4.55 | 0.70 | 1.27 | 1.29 | 1.24 | 0.05 | 0.73 | 1.65 | 0.76 | 0.23 | 0 |
| 4.65 | 0.72 | 1.23 | 1.26 | 1.56 | 0.01 | 0.56 | 1.60 | 0.70 | 0.16 | 0 |
| 4.75 | 0.78 | 1.22 | 1.28 | 1.77 | 0.10 | 0.53 | 1.44 | 0.67 | 0.16 | 0 |
| 4.85 | 0.87 | 1.17 | 1.33 | 1.80 | 0.14 | 0.40 | 1.25 | 0.61 | 0.17 | 0 |
| 4.95 | 1.00 | 1.14 | 1.32 | 1.61 | 0.51 | 0.34 | 1.21 | 0.52 | 0.23 | 0.07 |
| 5.05 | 1.17 | 1.09 | 1.22 | 1.36 | 0.91 | 0.27 | 1.04 | 0.63 | 0.31 | 0.21 |
| 5.15 | 1.27 | 1.05 | 1.14 | 1.03 | 1.23 | 0.27 | 1.27 | 0.66 | 0.44 | 0.56 |
| 5.25 | 1.34 | 1.06 | 1.03 | 0.83 | 1.47 | 0.26 | 1.52 | 0.77 | 0.58 | 1.12 |
| 5.35 | 1.34 | 1.05 | 0.94 | 0.69 | 1.35 | 0.35 | 1.97 | 0.93 | 0.67 | 1.68 |
| 5.45 | 1.30 | 1.05 | 0.83 | 0.72 | 1.60 | 0.49 | 2.32 | 1.05 | 0.71 | 1.96 |
| 5.55 | 1.20 | 1.03 | 0.80 | 0.76 | 1.25 | 0.71 | 2.37 | 1.14 | 0.74 | 2.02 |
| 5.65 | 1.11 | 1.00 | 0.78 | 0.78 | 0.98 | 0.88 | 2.15 | 1.28 | 0.75 | 1.90 |
| 5.75 | 1.03 | 0.98 | 0.78 | 0.81 | 0.58 | 1.00 | 1.74 | 1.42 | 0.78 | 1.77 |
| 5.85 | 1.00 | 0.89 | 0.76 | 0.86 | 0.34 | 1.17 | 1.23 | 1.59 | 0.74 | 1.56 |
| 5.95 | 0.99 | 0.89 | 0.75 | 0.85 | 0.14 | 1.39 | 0.87 | 1.67 | 0.77 | 1.14 |

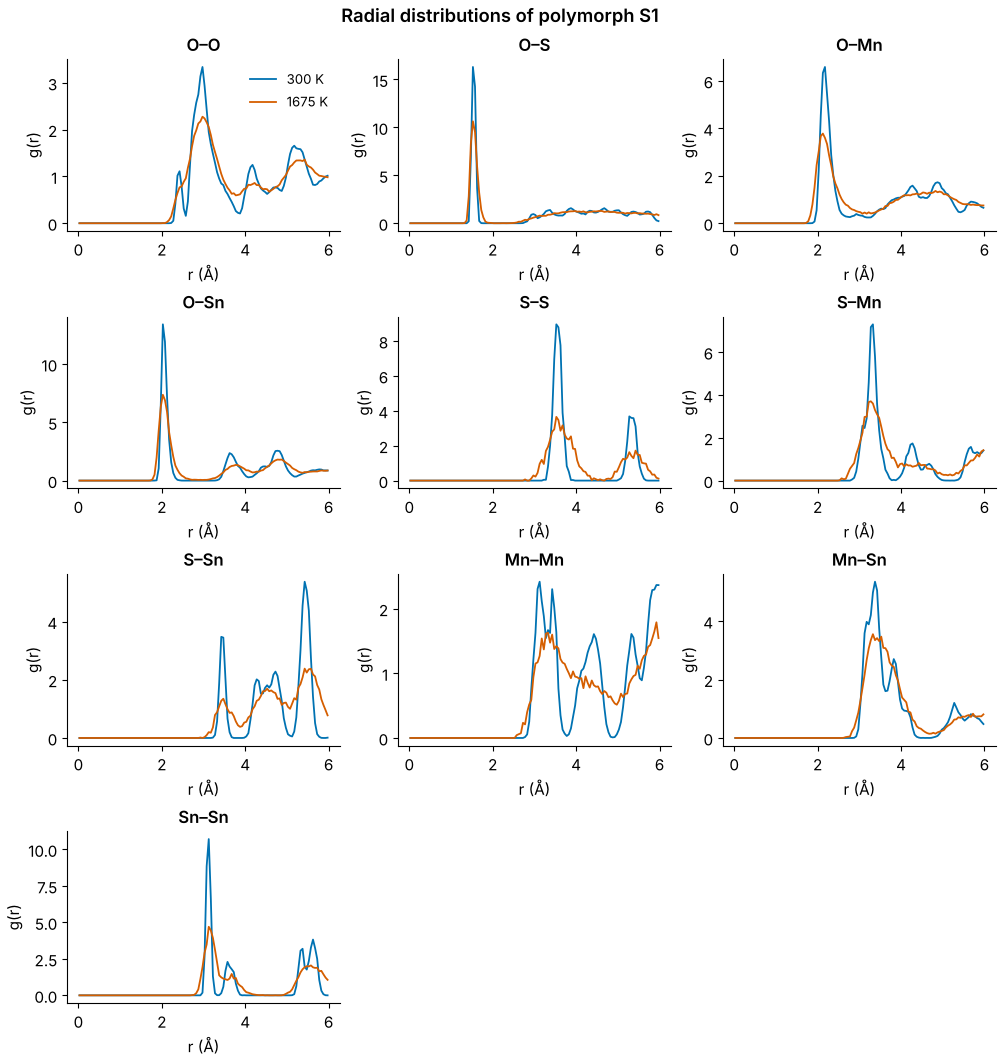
The radial distribution of each pair of elements in polymorph S1, at 300 and 1675 K.

The number of neighbours is the integral of 4πr²ρ g(r) out to the minimum after the first peak, on the finer steps. A peak under 0.8 doesn't count, and a pair is left out unless g(r), smoothed, then falls to under 1 and under 0.6 of the peak within the range gathered.

| T (K) | Pair | Peak (Å) | Height | Minimum (Å) | Of the second round the first | Of the first round the second |
| --- | --- | --- | --- | --- | --- | --- |
| 300 | O–O | 2.98 | 3.3 | 3.85 | 11.12 | 11.12 |
| 650 | O–O | 2.98 | 2.8 | 3.85 | 11.09 | 11.09 |
| 1000 | O–O | 2.93 | 2.7 | 3.80 | 10.86 | 10.86 |
| 1325 | O–O | 2.98 | 2.5 | 3.80 | 10.73 | 10.73 |
| 1675 | O–O | 2.98 | 2.3 | 3.80 | 10.61 | 10.61 |
| 300 | O–S | 1.53 | 16.3 | 1.90 | 0.33 | 3.00 |
| 650 | O–S | 1.53 | 14.4 | 2.00 | 0.33 | 3.00 |
| 1000 | O–S | 1.53 | 12.7 | 2.00 | 0.33 | 3.00 |
| 1325 | O–S | 1.53 | 12.2 | 2.15 | 0.33 | 3.00 |
| 1675 | O–S | 1.53 | 10.6 | 2.15 | 0.33 | 3.00 |
| 300 | O–Mn | 2.18 | 6.6 | 3.25 | 2.22 | 6.67 |
| 650 | O–Mn | 2.12 | 5.3 | 3.15 | 2.17 | 6.50 |
| 1000 | O–Mn | 2.12 | 4.6 | 3.05 | 2.09 | 6.28 |
| 1325 | O–Mn | 2.18 | 4.0 | 3.15 | 2.16 | 6.47 |
| 1675 | O–Mn | 2.12 | 3.8 | 3.20 | 2.18 | 6.53 |
| 300 | O–Sn | 2.02 | 13.4 | 2.65 | 1.33 | 6.00 |
| 650 | O–Sn | 2.02 | 10.7 | 2.90 | 1.33 | 6.00 |
| 1000 | O–Sn | 2.02 | 9.3 | 2.90 | 1.33 | 6.00 |
| 1325 | O–Sn | 2.02 | 8.0 | 2.95 | 1.33 | 6.00 |
| 1675 | O–Sn | 2.02 | 7.4 | 3.00 | 1.33 | 6.00 |
| 300 | S–S | 3.53 | 9.0 | 4.10 | 2.00 | 2.00 |
| 650 | S–S | 3.58 | 6.0 | 4.25 | 2.00 | 2.00 |
| 1000 | S–S | 3.53 | 4.7 | 4.40 | 2.00 | 2.00 |
| 1325 | S–S | 3.53 | 4.0 | 4.65 | 2.00 | 2.00 |
| 1675 | S–S | 3.53 | 3.7 | 4.65 | 2.00 | 2.00 |
| 300 | S–Mn | 3.33 | 7.3 | 3.85 | 5.01 | 1.67 |
| 650 | S–Mn | 3.33 | 5.6 | 3.85 | 5.02 | 1.67 |
| 1000 | S–Mn | 3.33 | 4.5 | 5.20 | 7.97 | 2.66 |
| 1325 | S–Mn | 3.33 | 4.0 | 5.20 | 7.93 | 2.64 |
| 1675 | S–Mn | 3.28 | 3.7 | 5.15 | 7.84 | 2.61 |
| 300 | S–Sn | 3.43 | 3.5 | 3.85 | 1.00 | 0.50 |
| 650 | S–Sn | 3.48 | 2.5 | 3.90 | 1.00 | 0.50 |
| 1000 | S–Sn | 3.48 | 1.9 | 3.90 | 1.00 | 0.50 |
| 1325 | S–Sn | 3.48 | 1.6 | 3.90 | 0.99 | 0.50 |
| 1675 | S–Sn | 3.48 | 1.3 | 3.90 | 0.97 | 0.49 |
| 300 | Mn–Mn | 3.12 | 2.4 | 3.80 | 2.67 | 2.67 |
| 650 | Mn–Mn | 3.18 | 2.1 | 3.85 | 2.72 | 2.72 |
| 1000 | Mn–Mn | 3.23 | 1.9 | 3.85 | 2.76 | 2.76 |
| 1325 | Mn–Mn | 3.28 | 1.8 | 5.00 | 6.18 | 6.18 |
| 1675 | Mn–Mn | 3.33 | 1.6 | 4.95 | 5.99 | 5.99 |
| 650 | Mn–Sn | 3.33 | 4.6 | 4.65 | 5.34 | 8.00 |
| 1000 | Mn–Sn | 3.43 | 4.0 | 4.70 | 5.34 | 8.01 |
| 1325 | Mn–Sn | 3.43 | 3.8 | 4.70 | 5.35 | 8.02 |
| 1675 | Mn–Sn | 3.33 | 3.6 | 4.75 | 5.35 | 8.03 |
| 300 | Sn–Sn | 3.12 | 10.7 | 3.40 | 2.00 | 2.00 |
| 650 | Sn–Sn | 3.12 | 8.0 | 3.40 | 2.01 | 2.01 |
| 1000 | Sn–Sn | 3.12 | 6.4 | 3.45 | 2.05 | 2.05 |
| 1325 | Sn–Sn | 3.12 | 5.7 | 4.55 | 3.00 | 3.00 |
| 1675 | Sn–Sn | 3.12 | 4.7 | 4.70 | 3.00 | 3.00 |

### Vibrational spectra

Each element's spectrum is the power of the Fourier transform of its velocities, in overlapping windows of 4 ps, with the frequencies corrected for the time step. For comparison the 1080 harmonic modes of the same box were found at 0 K by finite displacements, up to 31.7 THz, and none is imaginary beyond 0.3i THz. The difference between the two is from expansion and anharmonic motion.

The spectrum of O in 1/THz, smoothed by a Gaussian of σ = 0.30 THz, up to 36.2 THz and without the empty rows:

| THz | Harmonic | 300 K | 650 K | 1000 K | 1325 K | 1675 K |
| --- | --- | --- | --- | --- | --- | --- |
| 0.25 | 0.001 | 0.000 | 0.000 | 0.000 | 0.001 | 0.001 |
| 0.75 | 0.001 | 0.001 | 0.001 | 0.002 | 0.003 | 0.003 |
| 1.25 | 0.003 | 0.003 | 0.004 | 0.005 | 0.007 | 0.008 |
| 1.75 | 0.007 | 0.008 | 0.008 | 0.011 | 0.013 | 0.015 |
| 2.25 | 0.010 | 0.012 | 0.013 | 0.018 | 0.020 | 0.023 |
| 2.75 | 0.020 | 0.022 | 0.023 | 0.026 | 0.028 | 0.030 |
| 3.25 | 0.034 | 0.032 | 0.032 | 0.033 | 0.035 | 0.037 |
| 3.75 | 0.039 | 0.038 | 0.038 | 0.041 | 0.042 | 0.044 |
| 4.25 | 0.042 | 0.043 | 0.042 | 0.044 | 0.046 | 0.048 |
| 4.75 | 0.036 | 0.038 | 0.038 | 0.041 | 0.046 | 0.049 |
| 5.25 | 0.027 | 0.029 | 0.035 | 0.043 | 0.049 | 0.051 |
| 5.75 | 0.025 | 0.030 | 0.041 | 0.047 | 0.053 | 0.053 |
| 6.25 | 0.037 | 0.042 | 0.052 | 0.055 | 0.057 | 0.055 |
| 6.75 | 0.049 | 0.056 | 0.056 | 0.059 | 0.056 | 0.053 |
| 7.25 | 0.054 | 0.057 | 0.055 | 0.056 | 0.052 | 0.051 |
| 7.75 | 0.051 | 0.054 | 0.053 | 0.053 | 0.050 | 0.050 |
| 8.25 | 0.051 | 0.055 | 0.055 | 0.053 | 0.050 | 0.048 |
| 8.75 | 0.064 | 0.057 | 0.056 | 0.053 | 0.049 | 0.050 |
| 9.25 | 0.061 | 0.060 | 0.056 | 0.053 | 0.050 | 0.051 |
| 9.75 | 0.068 | 0.058 | 0.051 | 0.051 | 0.050 | 0.049 |
| 10.25 | 0.057 | 0.047 | 0.045 | 0.048 | 0.048 | 0.048 |
| 10.75 | 0.031 | 0.039 | 0.045 | 0.048 | 0.049 | 0.048 |
| 11.25 | 0.042 | 0.048 | 0.050 | 0.048 | 0.049 | 0.049 |
| 11.75 | 0.055 | 0.055 | 0.051 | 0.048 | 0.049 | 0.049 |
| 12.25 | 0.059 | 0.056 | 0.050 | 0.048 | 0.048 | 0.048 |
| 12.75 | 0.055 | 0.053 | 0.046 | 0.045 | 0.048 | 0.048 |
| 13.25 | 0.048 | 0.044 | 0.043 | 0.045 | 0.049 | 0.050 |
| 13.75 | 0.035 | 0.039 | 0.043 | 0.047 | 0.051 | 0.054 |
| 14.25 | 0.035 | 0.043 | 0.050 | 0.053 | 0.058 | 0.059 |
| 14.75 | 0.047 | 0.058 | 0.062 | 0.066 | 0.066 | 0.063 |
| 15.25 | 0.073 | 0.075 | 0.072 | 0.072 | 0.067 | 0.062 |
| 15.75 | 0.089 | 0.077 | 0.074 | 0.067 | 0.063 | 0.058 |
| 16.25 | 0.080 | 0.070 | 0.070 | 0.061 | 0.057 | 0.053 |
| 16.75 | 0.069 | 0.067 | 0.060 | 0.054 | 0.052 | 0.051 |
| 17.25 | 0.063 | 0.053 | 0.048 | 0.049 | 0.050 | 0.050 |
| 17.75 | 0.036 | 0.043 | 0.050 | 0.051 | 0.052 | 0.051 |
| 18.25 | 0.045 | 0.059 | 0.061 | 0.056 | 0.052 | 0.050 |
| 18.75 | 0.079 | 0.069 | 0.061 | 0.052 | 0.045 | 0.043 |
| 19.25 | 0.063 | 0.059 | 0.049 | 0.039 | 0.036 | 0.033 |
| 19.75 | 0.052 | 0.042 | 0.030 | 0.028 | 0.027 | 0.026 |
| 20.25 | 0.023 | 0.018 | 0.020 | 0.023 | 0.021 | 0.021 |
| 20.75 | 0.004 | 0.015 | 0.020 | 0.018 | 0.016 | 0.016 |
| 21.25 | 0.021 | 0.019 | 0.013 | 0.012 | 0.012 | 0.013 |
| 21.75 | 0.011 | 0.007 | 0.007 | 0.009 | 0.010 | 0.011 |
| 22.25 | 0.001 | 0.003 | 0.005 | 0.007 | 0.009 | 0.010 |
| 22.75 | 0.000 | 0.002 | 0.005 | 0.007 | 0.008 | 0.010 |
| 23.25 | 0.000 | 0.003 | 0.006 | 0.008 | 0.009 | 0.010 |
| 23.75 | 0.000 | 0.005 | 0.009 | 0.010 | 0.010 | 0.010 |
| 24.25 | 0.009 | 0.012 | 0.012 | 0.011 | 0.010 | 0.010 |
| 24.75 | 0.021 | 0.015 | 0.012 | 0.011 | 0.010 | 0.010 |
| 25.25 | 0.011 | 0.009 | 0.010 | 0.011 | 0.010 | 0.010 |
| 25.75 | 0.003 | 0.007 | 0.010 | 0.011 | 0.010 | 0.010 |
| 26.25 | 0.004 | 0.009 | 0.014 | 0.012 | 0.010 | 0.010 |
| 26.75 | 0.017 | 0.016 | 0.014 | 0.011 | 0.009 | 0.009 |
| 27.25 | 0.025 | 0.014 | 0.009 | 0.007 | 0.007 | 0.008 |
| 27.75 | 0.006 | 0.005 | 0.004 | 0.005 | 0.006 | 0.008 |
| 28.25 | 0.000 | 0.001 | 0.003 | 0.004 | 0.006 | 0.008 |
| 28.75 | 0.000 | 0.001 | 0.002 | 0.004 | 0.007 | 0.008 |
| 29.25 | 0.000 | 0.001 | 0.003 | 0.006 | 0.009 | 0.008 |
| 29.75 | 0.000 | 0.001 | 0.007 | 0.009 | 0.008 | 0.007 |
| 30.25 | 0.000 | 0.004 | 0.014 | 0.011 | 0.007 | 0.005 |
| 30.75 | 0.003 | 0.014 | 0.015 | 0.008 | 0.005 | 0.004 |
| 31.25 | 0.020 | 0.019 | 0.008 | 0.004 | 0.003 | 0.003 |
| 31.75 | 0.024 | 0.006 | 0.003 | 0.002 | 0.002 | 0.002 |
| 32.25 | 0.003 | 0.001 | 0.001 | 0.002 | 0.002 | 0.002 |
| 32.75 | 0.000 | 0.000 | 0.001 | 0.001 | 0.001 | 0.001 |
| 33.25 | 0.000 | 0.000 | 0.001 | 0.001 | 0.001 | 0.001 |
| 33.75 | 0.000 | 0.000 | 0.001 | 0.001 | 0.001 | 0.001 |
| 34.25 | 0.000 | 0.000 | 0.001 | 0.001 | 0.001 | 0.001 |
| 34.75 | 0.000 | 0.000 | 0.000 | 0.001 | 0.001 | 0.001 |
| 35.25 | 0.000 | 0.000 | 0.000 | 0.000 | 0.001 | 0.001 |
| 35.75 | 0.000 | 0.000 | 0.000 | 0.000 | 0.000 | 0.001 |

The spectrum of S in 1/THz, smoothed by a Gaussian of σ = 0.30 THz, up to 36.2 THz and without the empty rows:

| THz | Harmonic | 300 K | 650 K | 1000 K | 1325 K | 1675 K |
| --- | --- | --- | --- | --- | --- | --- |
| 0.25 | 0.002 | 0.000 | 0.000 | 0.001 | 0.001 | 0.001 |
| 0.75 | 0.001 | 0.001 | 0.002 | 0.003 | 0.004 | 0.005 |
| 1.25 | 0.004 | 0.004 | 0.005 | 0.009 | 0.011 | 0.013 |
| 1.75 | 0.011 | 0.012 | 0.013 | 0.019 | 0.024 | 0.027 |
| 2.25 | 0.018 | 0.026 | 0.028 | 0.039 | 0.045 | 0.047 |
| 2.75 | 0.054 | 0.061 | 0.060 | 0.065 | 0.067 | 0.066 |
| 3.25 | 0.091 | 0.081 | 0.080 | 0.077 | 0.079 | 0.079 |
| 3.75 | 0.087 | 0.085 | 0.083 | 0.087 | 0.088 | 0.090 |
| 4.25 | 0.093 | 0.092 | 0.088 | 0.085 | 0.091 | 0.089 |
| 4.75 | 0.080 | 0.081 | 0.075 | 0.070 | 0.077 | 0.077 |
| 5.25 | 0.051 | 0.053 | 0.052 | 0.061 | 0.066 | 0.066 |
| 5.75 | 0.032 | 0.041 | 0.048 | 0.058 | 0.065 | 0.059 |
| 6.25 | 0.038 | 0.044 | 0.054 | 0.061 | 0.061 | 0.055 |
| 6.75 | 0.042 | 0.054 | 0.058 | 0.065 | 0.054 | 0.048 |
| 7.25 | 0.052 | 0.066 | 0.064 | 0.058 | 0.044 | 0.039 |
| 7.75 | 0.068 | 0.068 | 0.057 | 0.045 | 0.034 | 0.032 |
| 8.25 | 0.074 | 0.054 | 0.042 | 0.034 | 0.028 | 0.027 |
| 8.75 | 0.051 | 0.037 | 0.033 | 0.026 | 0.024 | 0.024 |
| 9.25 | 0.027 | 0.031 | 0.026 | 0.023 | 0.021 | 0.022 |
| 9.75 | 0.033 | 0.025 | 0.020 | 0.019 | 0.019 | 0.018 |
| 10.25 | 0.021 | 0.015 | 0.014 | 0.016 | 0.016 | 0.016 |
| 10.75 | 0.007 | 0.009 | 0.011 | 0.013 | 0.014 | 0.015 |
| 11.25 | 0.005 | 0.007 | 0.010 | 0.011 | 0.013 | 0.014 |
| 11.75 | 0.006 | 0.008 | 0.010 | 0.011 | 0.012 | 0.013 |
| 12.25 | 0.006 | 0.008 | 0.009 | 0.010 | 0.011 | 0.013 |
| 12.75 | 0.008 | 0.008 | 0.009 | 0.010 | 0.012 | 0.014 |
| 13.25 | 0.005 | 0.006 | 0.008 | 0.011 | 0.013 | 0.016 |
| 13.75 | 0.003 | 0.006 | 0.010 | 0.014 | 0.017 | 0.020 |
| 14.25 | 0.004 | 0.010 | 0.016 | 0.021 | 0.025 | 0.026 |
| 14.75 | 0.014 | 0.027 | 0.030 | 0.034 | 0.033 | 0.029 |
| 15.25 | 0.054 | 0.049 | 0.036 | 0.037 | 0.032 | 0.028 |
| 15.75 | 0.053 | 0.038 | 0.028 | 0.027 | 0.026 | 0.024 |
| 16.25 | 0.024 | 0.021 | 0.020 | 0.020 | 0.021 | 0.021 |
| 16.75 | 0.010 | 0.014 | 0.015 | 0.017 | 0.020 | 0.023 |
| 17.25 | 0.008 | 0.011 | 0.014 | 0.019 | 0.024 | 0.030 |
| 17.75 | 0.006 | 0.012 | 0.020 | 0.030 | 0.036 | 0.041 |
| 18.25 | 0.016 | 0.031 | 0.045 | 0.046 | 0.047 | 0.047 |
| 18.75 | 0.084 | 0.076 | 0.061 | 0.046 | 0.040 | 0.036 |
| 19.25 | 0.074 | 0.058 | 0.037 | 0.029 | 0.027 | 0.025 |
| 19.75 | 0.014 | 0.018 | 0.015 | 0.016 | 0.017 | 0.019 |
| 20.25 | 0.003 | 0.006 | 0.008 | 0.011 | 0.015 | 0.016 |
| 20.75 | 0.001 | 0.004 | 0.008 | 0.010 | 0.014 | 0.016 |
| 21.25 | 0.003 | 0.005 | 0.007 | 0.010 | 0.014 | 0.017 |
| 21.75 | 0.002 | 0.003 | 0.007 | 0.012 | 0.015 | 0.020 |
| 22.25 | 0.000 | 0.004 | 0.009 | 0.014 | 0.018 | 0.022 |
| 22.75 | 0.000 | 0.005 | 0.013 | 0.019 | 0.022 | 0.027 |
| 23.25 | 0.000 | 0.009 | 0.020 | 0.028 | 0.028 | 0.032 |
| 23.75 | 0.002 | 0.022 | 0.036 | 0.040 | 0.037 | 0.035 |
| 24.25 | 0.045 | 0.060 | 0.055 | 0.045 | 0.041 | 0.036 |
| 24.75 | 0.106 | 0.074 | 0.055 | 0.045 | 0.041 | 0.037 |
| 25.25 | 0.056 | 0.040 | 0.041 | 0.044 | 0.040 | 0.038 |
| 25.75 | 0.017 | 0.029 | 0.041 | 0.046 | 0.040 | 0.037 |
| 26.25 | 0.018 | 0.039 | 0.056 | 0.048 | 0.038 | 0.035 |
| 26.75 | 0.072 | 0.070 | 0.057 | 0.043 | 0.034 | 0.032 |
| 27.25 | 0.106 | 0.059 | 0.036 | 0.027 | 0.027 | 0.028 |
| 27.75 | 0.024 | 0.019 | 0.015 | 0.017 | 0.021 | 0.026 |
| 28.25 | 0.001 | 0.005 | 0.008 | 0.013 | 0.020 | 0.027 |
| 28.75 | 0.000 | 0.003 | 0.007 | 0.014 | 0.026 | 0.029 |
| 29.25 | 0.000 | 0.002 | 0.011 | 0.021 | 0.032 | 0.028 |
| 29.75 | 0.000 | 0.003 | 0.026 | 0.034 | 0.031 | 0.024 |
| 30.25 | 0.000 | 0.015 | 0.058 | 0.042 | 0.025 | 0.018 |
| 30.75 | 0.013 | 0.060 | 0.062 | 0.029 | 0.016 | 0.013 |
| 31.25 | 0.083 | 0.078 | 0.030 | 0.014 | 0.009 | 0.010 |
| 31.75 | 0.102 | 0.025 | 0.009 | 0.007 | 0.006 | 0.007 |
| 32.25 | 0.013 | 0.003 | 0.004 | 0.005 | 0.005 | 0.005 |
| 32.75 | 0.000 | 0.001 | 0.002 | 0.003 | 0.003 | 0.004 |
| 33.25 | 0.000 | 0.001 | 0.002 | 0.002 | 0.003 | 0.003 |
| 33.75 | 0.000 | 0.001 | 0.002 | 0.002 | 0.002 | 0.002 |
| 34.25 | 0.000 | 0.001 | 0.001 | 0.001 | 0.002 | 0.002 |
| 34.75 | 0.000 | 0.001 | 0.001 | 0.001 | 0.001 | 0.001 |
| 35.25 | 0.000 | 0.000 | 0.001 | 0.001 | 0.001 | 0.001 |
| 35.75 | 0.000 | 0.000 | 0.001 | 0.001 | 0.001 | 0.001 |
| 36.25 | 0.000 | 0.000 | 0.000 | 0.001 | 0.001 | 0.001 |

The spectrum of Mn in 1/THz, smoothed by a Gaussian of σ = 0.30 THz, up to 36.2 THz and without the empty rows:

| THz | Harmonic | 300 K | 650 K | 1000 K | 1325 K | 1675 K |
| --- | --- | --- | --- | --- | --- | --- |
| 0.25 | 0.004 | 0.000 | 0.001 | 0.002 | 0.003 | 0.005 |
| 0.75 | 0.003 | 0.003 | 0.006 | 0.011 | 0.016 | 0.023 |
| 1.25 | 0.013 | 0.013 | 0.020 | 0.033 | 0.047 | 0.059 |
| 1.75 | 0.037 | 0.041 | 0.051 | 0.068 | 0.085 | 0.102 |
| 2.25 | 0.057 | 0.076 | 0.092 | 0.116 | 0.126 | 0.144 |
| 2.75 | 0.121 | 0.137 | 0.150 | 0.162 | 0.161 | 0.169 |
| 3.25 | 0.162 | 0.163 | 0.169 | 0.174 | 0.175 | 0.175 |
| 3.75 | 0.171 | 0.181 | 0.175 | 0.173 | 0.179 | 0.176 |
| 4.25 | 0.197 | 0.197 | 0.177 | 0.171 | 0.173 | 0.166 |
| 4.75 | 0.182 | 0.182 | 0.172 | 0.154 | 0.154 | 0.147 |
| 5.25 | 0.163 | 0.155 | 0.153 | 0.141 | 0.134 | 0.129 |
| 5.75 | 0.133 | 0.128 | 0.140 | 0.129 | 0.123 | 0.117 |
| 6.25 | 0.138 | 0.129 | 0.132 | 0.119 | 0.114 | 0.105 |
| 6.75 | 0.137 | 0.126 | 0.109 | 0.108 | 0.101 | 0.092 |
| 7.25 | 0.095 | 0.093 | 0.090 | 0.093 | 0.085 | 0.076 |
| 7.75 | 0.071 | 0.081 | 0.080 | 0.078 | 0.066 | 0.062 |
| 8.25 | 0.078 | 0.076 | 0.068 | 0.061 | 0.051 | 0.049 |
| 8.75 | 0.071 | 0.057 | 0.054 | 0.045 | 0.039 | 0.036 |
| 9.25 | 0.044 | 0.046 | 0.039 | 0.032 | 0.029 | 0.027 |
| 9.75 | 0.047 | 0.032 | 0.024 | 0.022 | 0.022 | 0.020 |
| 10.25 | 0.021 | 0.015 | 0.014 | 0.016 | 0.016 | 0.016 |
| 10.75 | 0.005 | 0.008 | 0.010 | 0.012 | 0.013 | 0.013 |
| 11.25 | 0.005 | 0.007 | 0.009 | 0.009 | 0.011 | 0.011 |
| 11.75 | 0.005 | 0.007 | 0.007 | 0.008 | 0.009 | 0.009 |
| 12.25 | 0.005 | 0.006 | 0.006 | 0.007 | 0.007 | 0.007 |
| 12.75 | 0.004 | 0.005 | 0.005 | 0.006 | 0.006 | 0.006 |
| 13.25 | 0.003 | 0.003 | 0.004 | 0.005 | 0.005 | 0.006 |
| 13.75 | 0.002 | 0.003 | 0.004 | 0.004 | 0.005 | 0.005 |
| 14.25 | 0.002 | 0.002 | 0.003 | 0.004 | 0.004 | 0.005 |
| 14.75 | 0.002 | 0.002 | 0.003 | 0.004 | 0.004 | 0.004 |
| 15.25 | 0.003 | 0.003 | 0.003 | 0.004 | 0.004 | 0.004 |
| 15.75 | 0.003 | 0.003 | 0.003 | 0.003 | 0.004 | 0.004 |
| 16.25 | 0.002 | 0.002 | 0.003 | 0.003 | 0.003 | 0.003 |
| 16.75 | 0.001 | 0.002 | 0.002 | 0.003 | 0.003 | 0.003 |
| 17.25 | 0.001 | 0.002 | 0.002 | 0.002 | 0.003 | 0.003 |
| 17.75 | 0.001 | 0.001 | 0.002 | 0.002 | 0.003 | 0.003 |
| 18.25 | 0.001 | 0.002 | 0.002 | 0.002 | 0.003 | 0.003 |
| 18.75 | 0.003 | 0.003 | 0.003 | 0.002 | 0.002 | 0.002 |
| 19.25 | 0.002 | 0.002 | 0.002 | 0.002 | 0.002 | 0.002 |
| 19.75 | 0.002 | 0.002 | 0.001 | 0.001 | 0.002 | 0.002 |
| 20.25 | 0.001 | 0.001 | 0.001 | 0.001 | 0.001 | 0.001 |
| 20.75 | 0.000 | 0.000 | 0.001 | 0.001 | 0.001 | 0.001 |
| 21.25 | 0.000 | 0.000 | 0.001 | 0.001 | 0.001 | 0.001 |
| 21.75 | 0.000 | 0.000 | 0.000 | 0.001 | 0.001 | 0.001 |
| 22.25 | 0.000 | 0.000 | 0.000 | 0.001 | 0.001 | 0.001 |
| 22.75 | 0.000 | 0.000 | 0.000 | 0.000 | 0.001 | 0.001 |
| 23.25 | 0.000 | 0.000 | 0.000 | 0.000 | 0.001 | 0.001 |
| 23.75 | 0.000 | 0.000 | 0.000 | 0.000 | 0.001 | 0.001 |

The spectrum of Sn in 1/THz, smoothed by a Gaussian of σ = 0.30 THz, up to 36.2 THz and without the empty rows:

| THz | Harmonic | 300 K | 650 K | 1000 K | 1325 K | 1675 K |
| --- | --- | --- | --- | --- | --- | --- |
| 0.25 | 0.009 | 0.001 | 0.001 | 0.002 | 0.003 | 0.003 |
| 0.75 | 0.007 | 0.006 | 0.008 | 0.013 | 0.016 | 0.018 |
| 1.25 | 0.025 | 0.023 | 0.028 | 0.037 | 0.048 | 0.053 |
| 1.75 | 0.067 | 0.067 | 0.070 | 0.082 | 0.085 | 0.096 |
| 2.25 | 0.081 | 0.093 | 0.097 | 0.113 | 0.108 | 0.131 |
| 2.75 | 0.113 | 0.123 | 0.137 | 0.147 | 0.152 | 0.160 |
| 3.25 | 0.162 | 0.155 | 0.174 | 0.169 | 0.180 | 0.170 |
| 3.75 | 0.171 | 0.169 | 0.173 | 0.163 | 0.165 | 0.161 |
| 4.25 | 0.159 | 0.163 | 0.147 | 0.142 | 0.135 | 0.134 |
| 4.75 | 0.131 | 0.131 | 0.120 | 0.113 | 0.114 | 0.111 |
| 5.25 | 0.105 | 0.102 | 0.100 | 0.101 | 0.100 | 0.098 |
| 5.75 | 0.085 | 0.085 | 0.093 | 0.095 | 0.096 | 0.097 |
| 6.25 | 0.089 | 0.088 | 0.095 | 0.096 | 0.098 | 0.095 |
| 6.75 | 0.096 | 0.100 | 0.096 | 0.103 | 0.099 | 0.094 |
| 7.25 | 0.096 | 0.100 | 0.091 | 0.095 | 0.094 | 0.093 |
| 7.75 | 0.087 | 0.092 | 0.089 | 0.092 | 0.087 | 0.085 |
| 8.25 | 0.090 | 0.095 | 0.090 | 0.080 | 0.070 | 0.065 |
| 8.75 | 0.092 | 0.078 | 0.069 | 0.058 | 0.050 | 0.044 |
| 9.25 | 0.049 | 0.045 | 0.044 | 0.040 | 0.035 | 0.033 |
| 9.75 | 0.031 | 0.031 | 0.029 | 0.027 | 0.026 | 0.024 |
| 10.25 | 0.022 | 0.020 | 0.019 | 0.018 | 0.020 | 0.019 |
| 10.75 | 0.009 | 0.013 | 0.015 | 0.015 | 0.016 | 0.015 |
| 11.25 | 0.011 | 0.014 | 0.015 | 0.013 | 0.014 | 0.014 |
| 11.75 | 0.012 | 0.013 | 0.014 | 0.012 | 0.013 | 0.013 |
| 12.25 | 0.014 | 0.014 | 0.012 | 0.012 | 0.012 | 0.011 |
| 12.75 | 0.012 | 0.013 | 0.011 | 0.010 | 0.011 | 0.010 |
| 13.25 | 0.012 | 0.011 | 0.010 | 0.009 | 0.010 | 0.010 |
| 13.75 | 0.008 | 0.009 | 0.009 | 0.009 | 0.009 | 0.009 |
| 14.25 | 0.010 | 0.010 | 0.009 | 0.008 | 0.009 | 0.009 |
| 14.75 | 0.009 | 0.009 | 0.009 | 0.009 | 0.009 | 0.010 |
| 15.25 | 0.008 | 0.009 | 0.010 | 0.010 | 0.010 | 0.010 |
| 15.75 | 0.009 | 0.010 | 0.012 | 0.011 | 0.011 | 0.011 |
| 16.25 | 0.013 | 0.014 | 0.015 | 0.012 | 0.012 | 0.011 |
| 16.75 | 0.018 | 0.018 | 0.015 | 0.013 | 0.012 | 0.011 |
| 17.25 | 0.019 | 0.016 | 0.013 | 0.012 | 0.011 | 0.011 |
| 17.75 | 0.012 | 0.012 | 0.012 | 0.011 | 0.010 | 0.010 |
| 18.25 | 0.011 | 0.013 | 0.012 | 0.009 | 0.009 | 0.009 |
| 18.75 | 0.012 | 0.010 | 0.009 | 0.008 | 0.007 | 0.007 |
| 19.25 | 0.008 | 0.008 | 0.007 | 0.006 | 0.006 | 0.005 |
| 19.75 | 0.006 | 0.005 | 0.004 | 0.004 | 0.004 | 0.004 |
| 20.25 | 0.003 | 0.002 | 0.003 | 0.003 | 0.003 | 0.003 |
| 20.75 | 0.001 | 0.002 | 0.003 | 0.003 | 0.003 | 0.003 |
| 21.25 | 0.003 | 0.003 | 0.002 | 0.002 | 0.002 | 0.002 |
| 21.75 | 0.002 | 0.001 | 0.001 | 0.001 | 0.002 | 0.002 |
| 22.25 | 0.000 | 0.000 | 0.001 | 0.001 | 0.001 | 0.001 |
| 22.75 | 0.000 | 0.000 | 0.001 | 0.001 | 0.001 | 0.001 |
| 23.25 | 0.000 | 0.000 | 0.001 | 0.001 | 0.001 | 0.001 |
| 23.75 | 0.000 | 0.000 | 0.001 | 0.001 | 0.001 | 0.001 |
| 24.25 | 0.000 | 0.000 | 0.001 | 0.001 | 0.001 | 0.001 |
| 24.75 | 0.001 | 0.001 | 0.001 | 0.001 | 0.001 | 0.001 |
| 25.25 | 0.000 | 0.000 | 0.000 | 0.001 | 0.001 | 0.001 |
| 25.75 | 0.000 | 0.000 | 0.000 | 0.000 | 0.001 | 0.001 |
| 26.25 | 0.000 | 0.000 | 0.000 | 0.000 | 0.000 | 0.001 |

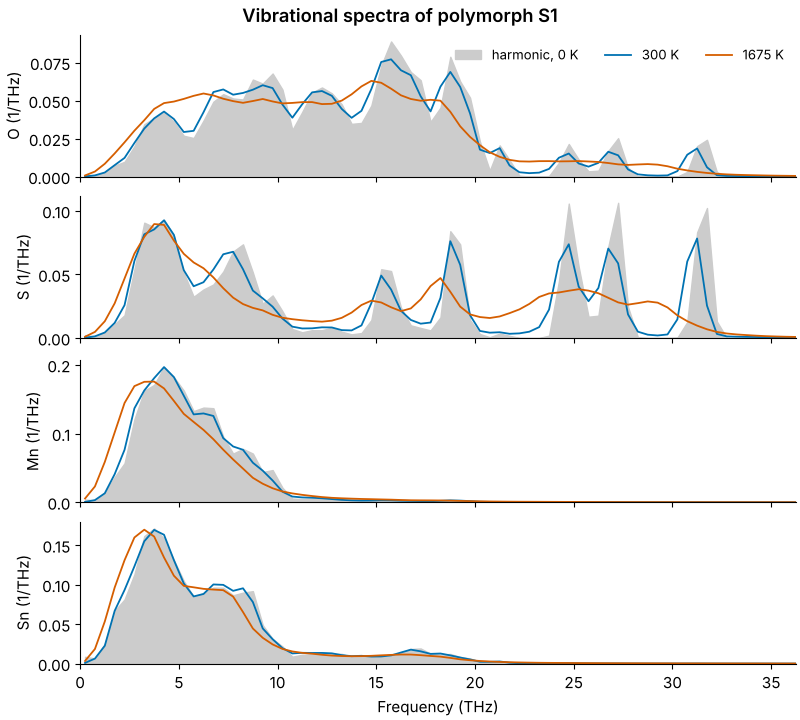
Each element's vibrational spectrum in polymorph S1, from its velocities at 300 and 1675 K, over the harmonic spectrum of the same box at 0 K (grey). Each curve has an area of 1.

Each element's mean frequency is the first moment of its spectrum before smoothing, from 0.2 THz to a quarter above the highest harmonic mode. Broad tails count in it, so it can rise while the peaks fall. The table has it in THz, with the error from the scatter between parts of the run, and its change from the harmonic one.

| Element | Harmonic | 300 K | 650 K | 1000 K | 1325 K | 1675 K |
| --- | --- | --- | --- | --- | --- | --- |
| O | 13.45 | 13.29 ± 0.03 (−1.2%) | 13.26 ± 0.02 (−1.4%) | 12.92 ± 0.05 (−3.9%) | 12.76 ± 0.03 (−5.1%) | 12.66 ± 0.01 (−5.8%) |
| S | 15.25 | 14.90 ± 0.04 (−2.3%) | 15.09 ± 0.03 (−1.1%) | 14.51 ± 0.10 (−4.9%) | 14.24 ± 0.07 (−6.7%) | 14.25 ± 0.07 (−6.6%) |
| Mn | 5.59 | 5.54 ± 0.04 (−1.0%) | 5.47 ± 0.04 (−2.1%) | 5.35 ± 0.03 (−4.3%) | 5.24 ± 0.03 (−6.3%) | 5.12 ± 0.01 (−8.5%) |
| Sn | 6.39 | 6.42 ± 0.06 (+0.5%) | 6.31 ± 0.04 (−1.3%) | 6.12 ± 0.04 (−4.1%) | 6.07 ± 0.03 (−5.0%) | 5.95 ± 0.05 (−6.8%) |

In the heating the potential warned, for 100% of the configurations, that its answers are less reliable.

In the runs beside the melt the potential warned, for 100% of the configurations, that its answers are less reliable.

In the runs at fixed temperatures the potential warned, for 100% of the configurations, that its answers are less reliable.

## Ion migration in Mn3Sn2SO9, polymorph S1

Barriers to a vacancy's hops by the climbing-image nudged elastic band, in a learned interatomic potential that is given the cell's charge. It asks whether any ion moves easily enough to conduct. Only single vacancies are followed. Interstitials, the cost of making a vacancy, its trapping by dopants, grain boundaries and electronic conduction are left out, and the nuclei are classical. No run with vacancies was made. No barrier was checked in DFT.

### The cell

The hops below are between the numbered atoms of the cell as the potential relaxed it.

Relaxed again in the learned potential, the cell has 30 atoms, with a = 5.331, b = 8.484 and c = 8.679 Å, α = 96.9°, β = 90.0° and γ = 108.3°. Its volume is 12.323 Å³ per atom, 0.3% less than in r²SCAN+rVV10. This is the smallest cell with its shortest edges, and all directions below refer to it.

(This table is printed above, under “Molecular dynamics of Mn3Sn2SO9, polymorph S1”.)

### Hops of an O vacancy

Taking out one O ion leaves a cell of charge +2, by the nominal charges, and that was given to the potential. The box was 3×2×2 cells, with 360 sites and a width of 15.2 Å. All energies are differences at one charge. In C2 the cell's 18 O sites are of 10 kinds, with 252 distinct hops of up to 6.5 Å. The shortest, and any others needed to join the sites, were calculated, 48 in all. A longer hop, or a way through another element's sites, can be easier, so the barriers below are upper bounds in that respect.

For each hop both ends were relaxed, and a band of seven images between them was relaxed with its highest image climbing to the saddle, until no nudged force was over 0.03 eV/Å. Each band follows, with the moving ion's fractional coordinates. Energies are measured from the lowest point of all the bands, which is the vacancy's lowest form and can lie between two sites. A band can settle on a ridge or fail to converge, so those that failed, and those within 0.25 eV of the highest crossing, were tried twice more from other starts. The lowest is kept.

Hop 1 takes the ion from the site of atom 13 in cell [0 0 0] to that of atom 11. At the highest image its neighbours are S at 1.57, Mn at 2.01, O at 2.57, O at 2.80, Mn at 2.89, O at 3.08 Å. The tries that converged had saddles at 1.196, 1.196 and 1.196 eV.

| Path (Å) | x | y | z | Energy (eV) |
| --- | --- | --- | --- | --- |
| 0.00 | 0.927 | 0.710 | 0.680 | 0.690 |
| 0.50 | 0.869 | 0.703 | 0.690 | 0.778 |
| 1.01 | 0.799 | 0.682 | 0.712 | 1.053 |
| 1.53 | 0.720 | 0.657 | 0.736 | 1.196 |
| 1.87 | 0.663 | 0.648 | 0.750 | 1.086 |
| 2.20 | 0.610 | 0.644 | 0.759 | 0.774 |
| 2.55 | 0.576 | 0.644 | 0.760 | 0.334 |
| 2.88 | 0.559 | 0.650 | 0.758 | 0.045 |
| 3.20 | 0.552 | 0.659 | 0.758 | 0.002 |

Hop 2 takes the ion from the site of atom 16 in cell [0 0 0] to that of atom 11. At the highest image its neighbours are S at 1.53, Mn at 2.13, O at 2.48, O at 2.81, O at 3.09, Mn at 3.09 Å. The tries that converged had saddles at 1.563, 1.562 and 1.563 eV.

| Path (Å) | x | y | z | Energy (eV) |
| --- | --- | --- | --- | --- |
| 0.00 | 0.561 | 0.720 | 0.493 | 0.689 |
| 0.57 | 0.574 | 0.724 | 0.521 | 0.834 |
| 1.14 | 0.546 | 0.708 | 0.565 | 1.217 |
| 1.70 | 0.519 | 0.703 | 0.616 | 1.562 |
| 2.05 | 0.502 | 0.694 | 0.645 | 1.465 |
| 2.39 | 0.488 | 0.685 | 0.672 | 1.251 |
| 2.72 | 0.479 | 0.681 | 0.689 | 0.922 |
| 3.05 | 0.475 | 0.678 | 0.706 | 0.660 |
| 3.37 | 0.474 | 0.677 | 0.715 | 0.614 |

Hop 3 takes the ion from the site of atom 17 in cell [−1 0 0] to that of atom 14. At the highest image its neighbours are S at 1.57, Mn at 2.13, O at 2.47, O at 2.51, Sn at 2.73, O at 2.74 Å. The tries that converged had saddles at 1.179, 1.165 and 1.180 eV.

| Path (Å) | x | y | z | Energy (eV) |
| --- | --- | --- | --- | --- |
| 0.00 | -0.142 | 0.293 | 0.523 | 0.000 |
| 0.50 | -0.147 | 0.271 | 0.506 | 0.147 |
| 0.99 | -0.133 | 0.248 | 0.486 | 0.623 |
| 1.48 | -0.082 | 0.237 | 0.470 | 1.090 |
| 1.96 | -0.009 | 0.239 | 0.461 | 1.127 |
| 2.44 | 0.045 | 0.245 | 0.449 | 1.057 |
| 2.92 | 0.090 | 0.250 | 0.413 | 1.165 |
| 3.75 | 0.182 | 0.284 | 0.364 | 0.821 |
| 4.60 | 0.234 | 0.307 | 0.347 | 0.614 |

Hop 4 takes the ion from the site of atom 18 in cell [0 0 0] to that of atom 10. At the highest image its neighbours are Sn at 1.88, Sn at 1.91, O at 2.48, O at 2.51, O at 2.60, O at 2.70 Å. The tries that converged had saddles at 2.911, 2.971 and 2.912 eV.

| Path (Å) | x | y | z | Energy (eV) |
| --- | --- | --- | --- | --- |
| 0.00 | 0.289 | 0.271 | 0.709 | 0.982 |
| 0.68 | 0.305 | 0.278 | 0.710 | 1.168 |
| 1.34 | 0.301 | 0.267 | 0.719 | 1.849 |
| 1.99 | 0.256 | 0.225 | 0.744 | 2.390 |
| 2.63 | 0.198 | 0.171 | 0.780 | 2.911 |
| 3.29 | 0.139 | 0.110 | 0.811 | 2.293 |
| 3.95 | 0.093 | 0.061 | 0.839 | 1.443 |
| 4.62 | 0.072 | 0.039 | 0.852 | 0.759 |
| 5.30 | 0.061 | 0.035 | 0.851 | 0.545 |

Hop 5 takes the ion from the site of atom 8 in cell [0 0 0] to that of atom 1. At the highest image its neighbours are Sn at 1.89, Sn at 1.94, O at 2.50, O at 2.53, Mn at 2.65, O at 2.90 Å. The tries that converged had saddles at 2.832, 2.830 and 2.831 eV.

| Path (Å) | x | y | z | Energy (eV) |
| --- | --- | --- | --- | --- |
| 0.00 | 0.503 | 0.980 | 0.350 | 1.412 |
| 0.66 | 0.505 | 0.955 | 0.336 | 1.732 |
| 1.32 | 0.500 | 0.913 | 0.314 | 2.132 |
| 1.97 | 0.486 | 0.848 | 0.287 | 2.531 |
| 2.61 | 0.489 | 0.784 | 0.246 | 2.830 |
| 3.25 | 0.501 | 0.738 | 0.201 | 2.662 |
| 3.88 | 0.521 | 0.706 | 0.156 | 1.573 |
| 4.50 | 0.535 | 0.695 | 0.101 | 0.751 |
| 5.11 | 0.528 | 0.682 | 0.064 | 0.560 |

Hop 6 takes the ion from the site of atom 10 in cell [0 1 −1] to that of atom 2. At the highest image its neighbours are Mn at 1.99, Mn at 2.04, Sn at 2.07, O at 2.65, Sn at 2.67, O at 2.79 Å. The tries that converged had saddles at 2.529 and 3.021 eV.

| Path (Å) | x | y | z | Energy (eV) |
| --- | --- | --- | --- | --- |
| 0.00 | 0.044 | 1.023 | -0.143 | 0.981 |
| 0.34 | 0.048 | 1.023 | -0.141 | 1.020 |
| 0.70 | 0.051 | 1.025 | -0.139 | 1.148 |
| 1.06 | 0.053 | 1.026 | -0.137 | 1.374 |
| 1.43 | 0.055 | 1.028 | -0.131 | 1.670 |
| 1.80 | 0.067 | 1.027 | -0.107 | 2.097 |
| 2.16 | 0.080 | 1.021 | -0.079 | 2.421 |
| 2.53 | 0.098 | 1.011 | -0.048 | 2.529 |
| 4.84 | 0.022 | 0.977 | 0.143 | 0.984 |

Hop 7 takes the ion from the site of atom 18 in cell [0 0 −1] to that of atom 4. At the highest image its neighbours are Sn at 1.94, Mn at 2.05, O at 2.62, O at 2.66, Sn at 2.74, Mn at 2.88 Å. The tries that converged had saddles at 2.098, 2.097 and 2.099 eV.

| Path (Å) | x | y | z | Energy (eV) |
| --- | --- | --- | --- | --- |
| 0.00 | 0.278 | 0.308 | -0.301 | 0.821 |
| 0.58 | 0.291 | 0.307 | -0.279 | 0.988 |
| 1.15 | 0.300 | 0.309 | -0.241 | 1.338 |
| 1.72 | 0.314 | 0.315 | -0.191 | 1.738 |
| 2.30 | 0.343 | 0.335 | -0.132 | 2.097 |
| 2.86 | 0.370 | 0.349 | -0.081 | 1.846 |
| 3.44 | 0.387 | 0.355 | -0.039 | 1.163 |
| 4.00 | 0.385 | 0.347 | -0.010 | 0.669 |
| 4.55 | 0.387 | 0.344 | 0.004 | 0.544 |

Hop 8 takes the ion from the site of atom 15 in cell [0 0 0] to that of atom 8. At the highest image its neighbours are Sn at 1.97, Mn at 2.06, Sn at 2.41, O at 2.64, O at 2.68, O at 2.72 Å. The tries that converged had saddles at 2.611, 2.494 and 2.494 eV.

| Path (Å) | x | y | z | Energy (eV) |
| --- | --- | --- | --- | --- |
| 0.00 | 0.081 | 0.737 | 0.309 | 0.560 |
| 0.47 | 0.116 | 0.757 | 0.315 | 0.631 |
| 0.93 | 0.175 | 0.796 | 0.323 | 1.037 |
| 1.38 | 0.251 | 0.832 | 0.328 | 1.928 |
| 1.85 | 0.332 | 0.853 | 0.330 | 2.494 |
| 2.38 | 0.409 | 0.880 | 0.330 | 1.695 |
| 2.92 | 0.447 | 0.909 | 0.333 | 1.137 |
| 3.46 | 0.467 | 0.934 | 0.335 | 0.665 |
| 3.99 | 0.476 | 0.947 | 0.335 | 0.542 |

Hop 9 takes the ion from the site of atom 2 in cell [1 0 0] to that of atom 1. At the highest image its neighbours are Sn at 1.98, Mn at 2.10, Mn at 2.43, O at 2.58, Sn at 2.61, O at 2.68 Å. The tries that converged had saddles at 2.881, 2.881 and 2.879 eV.

| Path (Å) | x | y | z | Energy (eV) |
| --- | --- | --- | --- | --- |
| 0.00 | 1.016 | 0.971 | 0.146 | 1.412 |
| 0.61 | 1.004 | 0.956 | 0.136 | 1.491 |
| 1.22 | 0.968 | 0.932 | 0.126 | 1.863 |
| 1.83 | 0.889 | 0.902 | 0.119 | 2.613 |
| 2.44 | 0.788 | 0.868 | 0.114 | 2.879 |
| 3.12 | 0.689 | 0.814 | 0.111 | 2.550 |
| 3.79 | 0.621 | 0.758 | 0.107 | 1.782 |
| 4.47 | 0.589 | 0.730 | 0.105 | 1.167 |
| 5.16 | 0.579 | 0.726 | 0.105 | 0.983 |

Hop 11 takes the ion from the site of atom 15 in cell [0 0 0] to that of atom 7. At the highest image its neighbours are Sn at 1.92, Mn at 2.04, Mn at 2.29, O at 2.59, O at 2.76, O at 2.86 Å. The tries that converged had saddles at 2.712 and 2.711 eV.

| Path (Å) | x | y | z | Energy (eV) |
| --- | --- | --- | --- | --- |
| 0.00 | 0.037 | 0.731 | 0.316 | 0.801 |
| 0.70 | 0.073 | 0.754 | 0.336 | 0.938 |
| 1.40 | 0.113 | 0.792 | 0.361 | 1.322 |
| 2.07 | 0.140 | 0.845 | 0.399 | 2.112 |
| 2.73 | 0.126 | 0.892 | 0.442 | 2.711 |
| 3.46 | 0.083 | 0.943 | 0.483 | 1.873 |
| 4.18 | 0.061 | 0.976 | 0.502 | 1.143 |
| 4.89 | 0.058 | 0.984 | 0.505 | 0.671 |
| 5.60 | 0.050 | 0.990 | 0.504 | 0.541 |

Hop 12 takes the ion from the site of atom 8 in cell [0 −1 0] to that of atom 3. At the highest image its neighbours are Sn at 2.04, Mn at 2.06, Mn at 2.12, O at 2.58, Sn at 2.61, O at 2.67 Å. The tries that converged had saddles at 2.847, 2.848 and 2.848 eV.

| Path (Å) | x | y | z | Energy (eV) |
| --- | --- | --- | --- | --- |
| 0.00 | 0.498 | -0.040 | 0.343 | 0.562 |
| 0.61 | 0.511 | -0.036 | 0.353 | 0.704 |
| 1.22 | 0.536 | -0.026 | 0.392 | 1.465 |
| 1.84 | 0.572 | -0.014 | 0.443 | 2.559 |
| 2.46 | 0.605 | 0.000 | 0.496 | 2.777 |
| 3.09 | 0.589 | 0.011 | 0.543 | 2.847 |
| 3.79 | 0.569 | 0.023 | 0.590 | 2.002 |
| 4.51 | 0.547 | 0.036 | 0.642 | 0.794 |
| 5.22 | 0.538 | 0.040 | 0.657 | 0.560 |

Hop 13 takes the ion from the site of atom 6 in cell [0 0 −1] to that of atom 5. At the highest image its neighbours are Sn at 1.93, Mn at 2.04, O at 2.74, O at 2.74, Mn at 2.82, Sn at 2.92 Å. The tries that converged had saddles at 2.796, 2.795 and 2.795 eV.

| Path (Å) | x | y | z | Energy (eV) |
| --- | --- | --- | --- | --- |
| 0.00 | 0.848 | 0.279 | -0.118 | 1.137 |
| 0.82 | 0.833 | 0.241 | -0.095 | 1.529 |
| 1.65 | 0.776 | 0.179 | -0.069 | 2.476 |
| 2.49 | 0.693 | 0.113 | -0.028 | 2.795 |
| 2.91 | 0.649 | 0.081 | -0.010 | 2.700 |
| 3.33 | 0.609 | 0.049 | 0.004 | 2.370 |
| 3.74 | 0.569 | 0.021 | 0.010 | 1.796 |
| 4.14 | 0.558 | 0.006 | 0.008 | 1.477 |
| 4.53 | 0.553 | 0.000 | 0.004 | 1.410 |

Hop 14 takes the ion from the site of atom 15 in cell [1 0 0] to that of atom 1. At the highest image its neighbours are Sn at 1.88, Mn at 1.93, O at 2.69, O at 2.81, O at 2.88, O at 2.92 Å. The tries that converged had saddles at 2.818, 2.642 and 2.818 eV.

| Path (Å) | x | y | z | Energy (eV) |
| --- | --- | --- | --- | --- |
| 0.00 | 1.010 | 0.709 | 0.293 | 1.413 |
| 0.54 | 0.973 | 0.695 | 0.282 | 1.559 |
| 1.10 | 0.916 | 0.678 | 0.274 | 2.056 |
| 1.64 | 0.847 | 0.660 | 0.268 | 2.482 |
| 2.19 | 0.749 | 0.648 | 0.253 | 2.642 |
| 2.91 | 0.654 | 0.664 | 0.211 | 2.318 |
| 3.63 | 0.583 | 0.684 | 0.166 | 1.633 |
| 4.36 | 0.547 | 0.693 | 0.113 | 0.788 |
| 5.09 | 0.513 | 0.681 | 0.070 | 0.543 |

Hop 15 takes the ion from the site of atom 17 in cell [−1 1 0] to that of atom 7. At the highest image its neighbours are S at 1.65, Sn at 2.11, O at 2.43, O at 2.44, Sn at 2.49, O at 2.59 Å.

| Path (Å) | x | y | z | Energy (eV) |
| --- | --- | --- | --- | --- |
| 0.00 | -0.143 | 1.294 | 0.507 | 0.801 |
| 0.60 | -0.136 | 1.269 | 0.489 | 0.977 |
| 1.19 | -0.127 | 1.233 | 0.473 | 1.927 |
| 1.80 | -0.113 | 1.205 | 0.470 | 2.684 |
| 2.40 | -0.073 | 1.161 | 0.456 | 2.834 |
| 3.11 | -0.041 | 1.104 | 0.462 | 2.172 |
| 3.83 | 0.020 | 1.058 | 0.478 | 1.186 |
| 4.55 | 0.046 | 1.015 | 0.493 | 0.740 |
| 5.26 | 0.046 | 1.001 | 0.496 | 0.615 |

Hop 16 takes the ion from the site of atom 7 in cell [0 −1 0] to that of atom 3. At the highest image its neighbours are Mn at 2.00, Mn at 2.07, Sn at 2.27, Sn at 2.31, O at 2.44, O at 2.54 Å.

| Path (Å) | x | y | z | Energy (eV) |
| --- | --- | --- | --- | --- |
| 0.00 | 0.052 | -0.008 | 0.497 | 0.562 |
| 0.57 | 0.076 | -0.009 | 0.513 | 0.738 |
| 1.14 | 0.146 | -0.005 | 0.547 | 1.937 |
| 1.71 | 0.226 | 0.004 | 0.588 | 3.521 |
| 2.27 | 0.302 | 0.011 | 0.620 | 4.042 |
| 2.74 | 0.374 | 0.015 | 0.635 | 3.514 |
| 3.20 | 0.447 | 0.025 | 0.645 | 2.018 |
| 3.68 | 0.514 | 0.030 | 0.654 | 0.948 |
| 4.16 | 0.539 | 0.027 | 0.658 | 0.798 |

Hop 19 takes the ion from the site of atom 9 in cell [0 0 −1] to that of atom 2. At the highest image its neighbours are Sn at 1.89, Mn at 1.94, O at 2.59, O at 2.67, O at 2.79, Sn at 2.87 Å. The tries that converged had saddles at 3.331, 3.582 and 3.332 eV.

| Path (Å) | x | y | z | Energy (eV) |
| --- | --- | --- | --- | --- |
| 0.00 | 0.045 | 0.657 | -0.022 | 0.980 |
| 0.74 | 0.056 | 0.674 | -0.029 | 1.128 |
| 1.49 | 0.041 | 0.693 | -0.024 | 1.724 |
| 2.22 | 0.010 | 0.732 | -0.001 | 2.939 |
| 2.95 | -0.016 | 0.786 | 0.035 | 3.331 |
| 3.74 | -0.026 | 0.861 | 0.083 | 2.623 |
| 4.52 | -0.017 | 0.930 | 0.119 | 1.712 |
| 5.29 | 0.000 | 0.964 | 0.141 | 1.049 |
| 6.07 | 0.013 | 0.982 | 0.154 | 0.821 |

Hop 20 takes the ion from the site of atom 6 in cell [0 0 −1] to that of atom 4. At the highest image its neighbours are Sn at 1.92, Mn at 1.95, Mn at 2.55, O at 2.59, O at 2.77, O at 3.06 Å.

| Path (Å) | x | y | z | Energy (eV) |
| --- | --- | --- | --- | --- |
| 0.00 | 0.875 | 0.297 | -0.120 | 0.818 |
| 0.53 | 0.855 | 0.303 | -0.106 | 1.014 |
| 1.07 | 0.818 | 0.317 | -0.075 | 1.338 |
| 1.62 | 0.763 | 0.315 | -0.053 | 1.441 |
| 2.19 | 0.707 | 0.308 | -0.026 | 1.744 |
| 2.77 | 0.653 | 0.304 | -0.001 | 2.218 |
| 3.34 | 0.576 | 0.303 | 0.020 | 2.430 |
| 4.41 | 0.433 | 0.317 | 0.027 | 1.775 |
| 5.47 | 0.389 | 0.348 | 0.016 | 1.411 |

Hop 21 takes the ion from the site of atom 5 in cell [0 0 1] to that of atom 3. At the highest image its neighbours are Sn at 1.99, Sn at 2.28, Mn at 2.39, O at 2.72, O at 2.79, O at 2.81 Å. The tries that converged had saddles at 3.015 and 3.013 eV.

| Path (Å) | x | y | z | Energy (eV) |
| --- | --- | --- | --- | --- |
| 0.00 | 0.534 | -0.013 | 0.994 | 0.561 |
| 0.56 | 0.509 | -0.035 | 0.967 | 0.700 |
| 1.10 | 0.505 | -0.049 | 0.915 | 1.527 |
| 1.64 | 0.527 | -0.044 | 0.862 | 2.548 |
| 2.18 | 0.550 | -0.031 | 0.811 | 3.013 |
| 2.82 | 0.560 | -0.012 | 0.759 | 2.399 |
| 3.45 | 0.552 | 0.002 | 0.707 | 1.835 |
| 4.07 | 0.546 | 0.016 | 0.683 | 1.323 |
| 4.69 | 0.536 | 0.026 | 0.673 | 1.136 |

Hop 22 takes the ion from the site of atom 7 in cell [0 0 0] to that of atom 2. At the highest image its neighbours are Sn at 1.91, Mn at 2.04, O at 2.64, O at 2.67, Sn at 2.68, O at 2.72 Å.

| Path (Å) | x | y | z | Energy (eV) |
| --- | --- | --- | --- | --- |
| 0.00 | 0.049 | 1.005 | 0.497 | 0.979 |
| 0.55 | 0.058 | 1.010 | 0.490 | 1.157 |
| 1.11 | 0.061 | 1.024 | 0.471 | 1.812 |
| 1.65 | 0.065 | 1.037 | 0.432 | 2.813 |
| 2.21 | 0.086 | 1.043 | 0.378 | 4.065 |
| 2.88 | 0.106 | 1.044 | 0.311 | 3.277 |
| 3.56 | 0.107 | 1.034 | 0.244 | 1.554 |
| 4.24 | 0.075 | 1.011 | 0.193 | 0.948 |
| 4.91 | 0.037 | 0.987 | 0.164 | 0.799 |

Hop 23 takes the ion from the site of atom 13 in cell [−1 0 0] to that of atom 9. At the highest image its neighbours are Mn at 2.16, Mn at 2.18, S at 2.18, Mn at 2.19, O at 2.58, O at 2.89 Å. The tries that converged had saddles at 3.328 and 3.325 eV.

| Path (Å) | x | y | z | Energy (eV) |
| --- | --- | --- | --- | --- |
| 0.00 | -0.050 | 0.687 | 0.656 | 0.824 |
| 0.50 | -0.049 | 0.684 | 0.668 | 0.897 |
| 0.98 | -0.048 | 0.679 | 0.691 | 1.247 |
| 1.46 | -0.031 | 0.676 | 0.721 | 2.169 |
| 1.93 | 0.015 | 0.678 | 0.754 | 3.325 |
| 2.73 | 0.073 | 0.694 | 0.825 | 2.453 |
| 3.52 | 0.100 | 0.703 | 0.907 | 0.854 |
| 4.31 | 0.069 | 0.680 | 0.956 | 0.260 |
| 5.11 | 0.042 | 0.660 | 0.978 | 0.001 |

Hop 25 takes the ion from the site of atom 17 in cell [0 1 0] to that of atom 8. At the highest image its neighbours are Mn at 2.07, S at 2.15, Sn at 2.28, Sn at 2.32, O at 2.55, O at 2.62 Å.

| Path (Å) | x | y | z | Energy (eV) |
| --- | --- | --- | --- | --- |
| 0.00 | 0.851 | 1.276 | 0.498 | 0.561 |
| 0.62 | 0.833 | 1.238 | 0.471 | 0.770 |
| 1.24 | 0.814 | 1.196 | 0.442 | 1.637 |
| 1.87 | 0.771 | 1.141 | 0.425 | 3.234 |
| 2.45 | 0.698 | 1.084 | 0.400 | 2.442 |
| 3.04 | 0.621 | 1.043 | 0.364 | 1.822 |
| 3.62 | 0.554 | 1.003 | 0.338 | 1.036 |
| 4.21 | 0.520 | 0.978 | 0.337 | 0.693 |
| 4.80 | 0.508 | 0.966 | 0.337 | 0.615 |

Hop 26 takes the ion from the site of atom 10 in cell [0 0 −1] to that of atom 5. At the highest image its neighbours are Sn at 1.95, Mn at 2.21, Mn at 2.35, O at 2.43, Sn at 2.62, O at 2.89 Å. The tries that converged had saddles at 2.568, 2.567 and 2.567 eV.

| Path (Å) | x | y | z | Energy (eV) |
| --- | --- | --- | --- | --- |
| 0.00 | 0.033 | 0.016 | -0.154 | 1.136 |
| 1.12 | 0.094 | 0.029 | -0.141 | 1.788 |
| 2.27 | 0.212 | 0.004 | -0.074 | 2.567 |
| 2.78 | 0.270 | -0.013 | -0.056 | 2.439 |
| 3.30 | 0.314 | -0.020 | -0.050 | 2.468 |
| 3.81 | 0.363 | -0.022 | -0.043 | 2.081 |
| 4.32 | 0.435 | -0.018 | -0.032 | 1.469 |
| 4.83 | 0.497 | -0.011 | -0.017 | 1.078 |
| 5.32 | 0.530 | 0.000 | -0.004 | 0.983 |

Hop 27 takes the ion from the site of atom 5 in cell [−1 1 0] to that of atom 2. At the highest image its neighbours are Mn at 2.12, Mn at 2.13, Sn at 2.16, Sn at 2.48, O at 2.59, O at 2.64 Å. The tries that converged had saddles at 3.129, 3.130 and 3.130 eV.

| Path (Å) | x | y | z | Energy (eV) |
| --- | --- | --- | --- | --- |
| 0.00 | -0.457 | 1.016 | 0.006 | 0.981 |
| 0.73 | -0.448 | 1.002 | 0.005 | 1.172 |
| 1.47 | -0.420 | 0.988 | 0.013 | 1.878 |
| 2.22 | -0.367 | 0.963 | 0.043 | 2.770 |
| 2.98 | -0.304 | 0.946 | 0.085 | 3.129 |
| 3.79 | -0.186 | 0.953 | 0.114 | 2.877 |
| 4.60 | -0.062 | 0.953 | 0.130 | 2.149 |
| 5.42 | -0.001 | 0.963 | 0.143 | 1.465 |
| 6.25 | 0.033 | 0.980 | 0.150 | 1.137 |

Hop 28 takes the ion from the site of atom 9 in cell [1 0 −1] to that of atom 1. At the highest image its neighbours are Mn at 1.99, Mn at 1.99, Sn at 2.36, O at 2.51, Sn at 2.61, O at 2.63 Å.

| Path (Å) | x | y | z | Energy (eV) |
| --- | --- | --- | --- | --- |
| 0.00 | 1.029 | 0.659 | -0.020 | 1.412 |
| 0.60 | 0.992 | 0.665 | -0.010 | 1.579 |
| 1.21 | 0.935 | 0.683 | 0.013 | 2.215 |
| 1.81 | 0.867 | 0.699 | 0.045 | 3.234 |
| 2.41 | 0.787 | 0.707 | 0.073 | 3.740 |
| 3.01 | 0.697 | 0.712 | 0.095 | 2.718 |
| 3.60 | 0.611 | 0.718 | 0.113 | 1.505 |
| 4.20 | 0.568 | 0.714 | 0.124 | 0.968 |
| 4.80 | 0.544 | 0.709 | 0.130 | 0.824 |

Hop 30 takes the ion from the site of atom 8 in cell [0 0 0] to that of atom 2. At the highest image its neighbours are Sn at 1.98, Mn at 2.09, Sn at 2.34, O at 2.59, O at 2.63, O at 2.79 Å.

| Path (Å) | x | y | z | Energy (eV) |
| --- | --- | --- | --- | --- |
| 0.00 | 0.508 | 0.966 | 0.335 | 0.979 |
| 0.59 | 0.491 | 0.986 | 0.313 | 1.265 |
| 1.17 | 0.419 | 1.012 | 0.290 | 2.814 |
| 1.75 | 0.336 | 1.027 | 0.268 | 3.827 |
| 2.27 | 0.271 | 1.030 | 0.251 | 3.096 |
| 2.78 | 0.204 | 1.029 | 0.225 | 1.812 |
| 3.29 | 0.140 | 1.018 | 0.197 | 1.002 |
| 3.81 | 0.088 | 0.998 | 0.172 | 0.656 |
| 4.32 | 0.051 | 0.982 | 0.155 | 0.561 |

Hop 31 takes the ion from the site of atom 4 in cell [0 0 0] to that of atom 1. At the highest image its neighbours are Mn at 1.91, Mn at 1.97, O at 3.10, O at 3.10, O at 3.10, Mn at 3.11 Å. The tries that converged had saddles at 3.303, 3.417 and 3.418 eV.

| Path (Å) | x | y | z | Energy (eV) |
| --- | --- | --- | --- | --- |
| 0.00 | 0.390 | 0.351 | 0.018 | 1.409 |
| 0.65 | 0.402 | 0.374 | 0.016 | 1.616 |
| 1.31 | 0.422 | 0.427 | 0.022 | 2.659 |
| 1.97 | 0.437 | 0.496 | 0.042 | 3.303 |
| 2.55 | 0.462 | 0.558 | 0.052 | 2.963 |
| 3.13 | 0.486 | 0.622 | 0.065 | 1.928 |
| 3.72 | 0.523 | 0.670 | 0.093 | 1.350 |
| 4.30 | 0.555 | 0.697 | 0.124 | 0.930 |
| 4.89 | 0.565 | 0.706 | 0.133 | 0.818 |

Hop 33 takes the ion from the site of atom 7 in cell [1 −1 0] to that of atom 3. At the highest image its neighbours are Sn at 1.91, Mn at 2.27, Mn at 2.46, O at 2.48, Sn at 2.56, O at 2.61 Å. The tries that converged had saddles at 3.433 and 3.433 eV.

| Path (Å) | x | y | z | Energy (eV) |
| --- | --- | --- | --- | --- |
| 0.00 | 1.045 | -0.003 | 0.500 | 0.561 |
| 0.72 | 1.027 | -0.007 | 0.507 | 0.795 |
| 1.43 | 0.944 | -0.022 | 0.523 | 1.963 |
| 2.14 | 0.844 | -0.028 | 0.539 | 3.238 |
| 2.84 | 0.749 | -0.025 | 0.555 | 3.240 |
| 3.54 | 0.658 | -0.014 | 0.583 | 3.433 |
| 4.32 | 0.587 | 0.003 | 0.624 | 2.556 |
| 5.10 | 0.543 | 0.022 | 0.657 | 0.986 |
| 5.87 | 0.524 | 0.026 | 0.660 | 0.801 |

Hop 35 takes the ion from the site of atom 8 in cell [−1 0 0] to that of atom 2. At the highest image its neighbours are Sn at 1.90, Mn at 1.99, O at 2.60, O at 2.62, Mn at 2.78, Sn at 2.83 Å.

| Path (Å) | x | y | z | Energy (eV) |
| --- | --- | --- | --- | --- |
| 0.00 | -0.491 | 0.961 | 0.336 | 0.980 |
| 0.86 | -0.456 | 0.985 | 0.322 | 1.309 |
| 1.72 | -0.383 | 1.011 | 0.283 | 2.186 |
| 2.55 | -0.289 | 1.018 | 0.237 | 3.129 |
| 3.39 | -0.172 | 1.017 | 0.205 | 3.597 |
| 4.03 | -0.080 | 0.999 | 0.179 | 3.157 |
| 4.67 | -0.001 | 0.982 | 0.158 | 1.804 |
| 5.32 | 0.032 | 0.979 | 0.147 | 0.767 |
| 5.98 | 0.034 | 0.978 | 0.143 | 0.560 |

Hop 36 takes the ion from the site of atom 15 in cell [0 0 0] to that of atom 1. At the highest image its neighbours are Sn at 1.97, Mn at 2.13, O at 2.60, O at 2.73, Sn at 2.75, O at 2.76 Å.

| Path (Å) | x | y | z | Energy (eV) |
| --- | --- | --- | --- | --- |
| 0.00 | 0.024 | 0.710 | 0.303 | 1.413 |
| 0.62 | 0.054 | 0.715 | 0.303 | 1.644 |
| 1.26 | 0.123 | 0.721 | 0.302 | 2.858 |
| 1.91 | 0.218 | 0.716 | 0.293 | 3.997 |
| 2.55 | 0.322 | 0.716 | 0.281 | 3.550 |
| 3.20 | 0.404 | 0.704 | 0.244 | 2.417 |
| 3.85 | 0.469 | 0.695 | 0.199 | 1.379 |
| 4.49 | 0.525 | 0.702 | 0.156 | 0.750 |
| 5.12 | 0.565 | 0.716 | 0.123 | 0.542 |

Hop 37 takes the ion from the site of atom 12 in cell [0 0 0] to that of atom 4. At the highest image its neighbours are Mn at 1.91, Mn at 2.00, S at 2.60, O at 2.89, Mn at 2.90, Sn at 2.95 Å. The tries that converged had saddles at 2.992, 2.992 and 2.991 eV.

| Path (Å) | x | y | z | Energy (eV) |
| --- | --- | --- | --- | --- |
| 0.00 | 0.865 | 0.349 | 0.245 | 0.818 |
| 0.49 | 0.834 | 0.339 | 0.245 | 0.925 |
| 0.97 | 0.784 | 0.322 | 0.222 | 2.017 |
| 1.46 | 0.737 | 0.307 | 0.187 | 2.991 |
| 2.17 | 0.661 | 0.285 | 0.126 | 2.213 |
| 2.89 | 0.568 | 0.288 | 0.094 | 1.743 |
| 3.62 | 0.472 | 0.301 | 0.075 | 1.297 |
| 4.33 | 0.414 | 0.324 | 0.045 | 0.888 |
| 5.05 | 0.393 | 0.342 | 0.025 | 0.690 |

Hop 39 takes the ion from the site of atom 9 in cell [0 −1 −1] to that of atom 5. At the highest image its neighbours are Sn at 1.92, Mn at 2.17, O at 2.55, Mn at 2.72, O at 2.73, O at 3.02 Å. The tries that converged had saddles at 2.739, 2.739 and 2.743 eV.

| Path (Å) | x | y | z | Energy (eV) |
| --- | --- | --- | --- | --- |
| 0.00 | 0.034 | -0.339 | -0.022 | 1.136 |
| 1.11 | 0.080 | -0.318 | -0.038 | 1.590 |
| 2.24 | 0.205 | -0.264 | -0.059 | 2.408 |
| 3.38 | 0.375 | -0.188 | -0.055 | 2.739 |
| 3.94 | 0.419 | -0.130 | -0.047 | 2.479 |
| 4.52 | 0.457 | -0.076 | -0.037 | 1.822 |
| 5.10 | 0.509 | -0.033 | -0.020 | 1.318 |
| 5.69 | 0.550 | -0.001 | -0.003 | 0.919 |
| 6.28 | 0.561 | 0.015 | 0.001 | 0.825 |

Hop 40 takes the ion from the site of atom 13 in cell [−1 0 0] to that of atom 11. At the highest image its neighbours are Mn at 1.91, Mn at 1.94, S at 2.43, O at 2.75, O at 2.95, O at 3.05 Å. The tries that converged had saddles at 3.407, 3.410 and 3.408 eV.

| Path (Å) | x | y | z | Energy (eV) |
| --- | --- | --- | --- | --- |
| 0.00 | -0.060 | 0.687 | 0.648 | 0.689 |
| 0.61 | -0.037 | 0.667 | 0.649 | 0.881 |
| 1.21 | 0.018 | 0.655 | 0.665 | 2.006 |
| 1.81 | 0.109 | 0.655 | 0.681 | 3.407 |
| 2.43 | 0.197 | 0.651 | 0.692 | 3.302 |
| 3.05 | 0.290 | 0.647 | 0.689 | 2.147 |
| 3.65 | 0.378 | 0.647 | 0.702 | 0.401 |
| 4.25 | 0.451 | 0.655 | 0.734 | 0.115 |
| 4.83 | 0.510 | 0.654 | 0.755 | 0.001 |

Hop 44 takes the ion from the site of atom 11 in cell [0 −1 −1] to that of atom 5. At the highest image its neighbours are Mn at 1.93, Mn at 1.97, O at 2.79, S at 2.83, O at 2.93, Sn at 2.95 Å.

| Path (Å) | x | y | z | Energy (eV) |
| --- | --- | --- | --- | --- |
| 0.00 | 0.515 | -0.348 | -0.245 | 1.137 |
| 0.67 | 0.505 | -0.334 | -0.242 | 1.346 |
| 1.34 | 0.487 | -0.306 | -0.216 | 2.691 |
| 2.03 | 0.455 | -0.277 | -0.166 | 3.757 |
| 2.75 | 0.443 | -0.246 | -0.110 | 3.020 |
| 3.47 | 0.466 | -0.177 | -0.073 | 2.400 |
| 4.20 | 0.490 | -0.104 | -0.055 | 1.663 |
| 4.92 | 0.519 | -0.043 | -0.028 | 0.870 |
| 5.64 | 0.544 | 0.004 | -0.003 | 0.691 |

Hop 45 takes the ion from the site of atom 11 in cell [−1 0 0] to that of atom 9. At the highest image its neighbours are Mn at 1.88, Mn at 2.06, Mn at 2.29, O at 2.67, Mn at 2.68, O at 2.74 Å.

| Path (Å) | x | y | z | Energy (eV) |
| --- | --- | --- | --- | --- |
| 0.00 | -0.471 | 0.657 | 0.766 | 0.822 |
| 0.87 | -0.421 | 0.635 | 0.789 | 1.119 |
| 1.75 | -0.359 | 0.604 | 0.838 | 3.021 |
| 2.62 | -0.319 | 0.587 | 0.908 | 3.587 |
| 3.48 | -0.230 | 0.574 | 0.919 | 3.708 |
| 4.04 | -0.150 | 0.585 | 0.936 | 3.137 |
| 4.61 | -0.063 | 0.613 | 0.961 | 1.954 |
| 5.18 | 0.016 | 0.646 | 0.983 | 0.876 |
| 5.76 | 0.049 | 0.655 | 0.985 | 0.690 |

Hop 46 takes the ion from the site of atom 10 in cell [0 1 0] to that of atom 9. At the highest image its neighbours are Mn at 1.98, Sn at 2.00, O at 2.66, O at 2.67, O at 2.71, Sn at 2.82 Å.

| Path (Å) | x | y | z | Energy (eV) |
| --- | --- | --- | --- | --- |
| 0.00 | 0.056 | 1.025 | 0.847 | 0.821 |
| 0.64 | 0.065 | 1.014 | 0.844 | 0.963 |
| 1.27 | 0.082 | 0.994 | 0.846 | 1.544 |
| 1.90 | 0.119 | 0.958 | 0.873 | 2.802 |
| 2.54 | 0.151 | 0.911 | 0.901 | 3.075 |
| 3.18 | 0.134 | 0.844 | 0.910 | 3.337 |
| 4.12 | 0.113 | 0.774 | 0.924 | 2.532 |
| 5.07 | 0.073 | 0.700 | 0.953 | 1.325 |
| 6.04 | 0.034 | 0.661 | 0.980 | 0.982 |

Hop 48 takes the ion from the site of atom 14 in cell [0 1 0] to that of atom 8. At the highest image its neighbours are Mn at 1.69, O at 2.56, O at 2.72, O at 2.74, Mn at 2.76, O at 2.76 Å.

| Path (Å) | x | y | z | Energy (eV) |
| --- | --- | --- | --- | --- |
| 0.00 | 0.255 | 1.319 | 0.353 | 0.560 |
| 0.72 | 0.258 | 1.271 | 0.326 | 0.904 |
| 1.44 | 0.332 | 1.228 | 0.295 | 3.817 |
| 2.17 | 0.404 | 1.179 | 0.287 | 4.092 |
| 2.77 | 0.424 | 1.124 | 0.290 | 3.936 |
| 3.38 | 0.462 | 1.074 | 0.292 | 3.466 |
| 3.98 | 0.508 | 1.031 | 0.301 | 1.427 |
| 4.59 | 0.516 | 0.992 | 0.322 | 0.201 |
| 5.20 | 0.507 | 0.969 | 0.338 | 0.001 |

A hop's forward barrier is its saddle less its start, and its backward one the saddle less its end. The last column is the furthest that any other atom ends from where it began, which is large when the hop rearranges its surroundings.

| Hop | Length (Å) | Start (eV) | Saddle (eV) | End (eV) | Forward (eV) | Back (eV) | Steps | Others move (Å) |
| --- | --- | --- | --- | --- | --- | --- | --- | --- |
| 1 | 2.38 | 0.690 | 1.196 | 0.002 | 0.506 | 1.194 | 122 | 0.32 |
| 2 | 2.40 | 0.689 | 1.562 | 0.614 | 0.873 | 0.948 | 142 | 0.42 |
| 3 | 2.47 | 0.000 | 1.165 | 0.614 | 1.165 | 0.551 | 75 | 0.64 |
| 4 | 2.70 | 0.982 | 2.911 | 0.545 | 1.929 | 2.366 | 89 | 0.98 |
| 5 | 2.72 | 1.412 | 2.830 | 0.560 | 1.418 | 2.271 | 104 | 0.32 |
| 6 | 2.74 | 0.981 | 2.529 | 0.984 | 1.548 | 1.545 | 251 | 0.70 |
| 7 | 2.74 | 0.821 | 2.097 | 0.544 | 1.276 | 1.553 | 112 | 0.81 |
| 8 | 2.76 | 0.560 | 2.494 | 0.542 | 1.933 | 1.952 | 170 | 0.67 |
| 9 | 2.78 | 1.412 | 2.879 | 0.983 | 1.466 | 1.896 | 111 | 0.73 |
| 10 | 2.78 | did not converge |  |  |  |  |  |  |
| 11 | 2.79 | 0.801 | 2.711 | 0.541 | 1.910 | 2.170 | 152 | 0.77 |
| 12 | 2.81 | 0.562 | 2.847 | 0.560 | 2.285 | 2.287 | 215 | 0.64 |
| 13 | 2.85 | 1.137 | 2.795 | 1.410 | 1.658 | 1.385 | 125 | 0.35 |
| 14 | 2.87 | 1.413 | 2.642 | 0.543 | 1.229 | 2.099 | 109 | 0.42 |
| 15 | 2.89 | 0.801 | 2.834 | 0.615 | 2.033 | 2.220 | 237 | 0.56 |
| 16 | 2.92 | 0.562 | 4.042 | 0.798 | 3.480 | 3.244 | 78 | 0.65 |
| 17 | 2.93 | did not converge |  |  |  |  |  |  |
| 18 | 2.94 | did not converge |  |  |  |  |  |  |
| 19 | 2.94 | 0.980 | 3.331 | 0.821 | 2.351 | 2.510 | 166 | 0.74 |
| 20 | 2.95 | 0.818 | 2.430 | 1.411 | 1.612 | 1.018 | 274 | 0.84 |
| 21 | 2.97 | 0.561 | 3.013 | 1.136 | 2.452 | 1.877 | 365 | 0.54 |
| 22 | 2.99 | 0.979 | 4.065 | 0.799 | 3.086 | 3.266 | 104 | 0.72 |
| 23 | 2.99 | 0.824 | 3.325 | 0.001 | 2.501 | 3.324 | 132 | 0.88 |
| 24 | 2.99 | did not converge |  |  |  |  |  |  |
| 25 | 3.00 | 0.561 | 3.234 | 0.615 | 2.673 | 2.619 | 242 | 0.62 |
| 26 | 3.00 | 1.136 | 2.567 | 0.983 | 1.432 | 1.584 | 133 | 0.68 |
| 27 | 3.00 | 0.981 | 3.129 | 1.137 | 2.148 | 1.992 | 129 | 0.67 |
| 28 | 3.00 | 1.412 | 3.740 | 0.824 | 2.328 | 2.916 | 93 | 0.91 |
| 29 | 3.02 | did not converge |  |  |  |  |  |  |
| 30 | 3.03 | 0.979 | 3.827 | 0.561 | 2.848 | 3.266 | 112 | 0.65 |
| 31 | 3.03 | 1.409 | 3.303 | 0.818 | 1.894 | 2.485 | 166 | 0.81 |
| 32 | 3.09 | did not converge |  |  |  |  |  |  |
| 33 | 3.11 | 0.561 | 3.433 | 0.801 | 2.872 | 2.632 | 124 | 0.80 |
| 34 | 3.12 | did not converge |  |  |  |  |  |  |
| 35 | 3.19 | 0.980 | 3.597 | 0.560 | 2.617 | 3.037 | 134 | 0.60 |
| 36 | 3.20 | 1.413 | 3.997 | 0.542 | 2.584 | 3.455 | 116 | 0.58 |
| 37 | 3.22 | 0.818 | 2.991 | 0.690 | 2.173 | 2.301 | 109 | 0.91 |
| 38 | 3.25 | did not converge |  |  |  |  |  |  |
| 39 | 3.25 | 1.136 | 2.739 | 0.825 | 1.603 | 1.914 | 354 | 0.90 |
| 40 | 3.31 | 0.689 | 3.407 | 0.001 | 2.717 | 3.406 | 73 | 0.31 |
| 41 | 3.36 | did not converge |  |  |  |  |  |  |
| 42 | 3.36 | did not converge |  |  |  |  |  |  |
| 43 | 3.38 | did not converge |  |  |  |  |  |  |
| 44 | 3.38 | 1.137 | 3.757 | 0.691 | 2.620 | 3.065 | 163 | 0.30 |
| 45 | 3.40 | 0.822 | 3.708 | 0.690 | 2.886 | 3.018 | 181 | 0.88 |
| 46 | 3.41 | 0.821 | 3.337 | 0.982 | 2.516 | 2.355 | 231 | 0.87 |
| 47 | 3.51 | did not converge |  |  |  |  |  |  |
| 48 | 3.59 | 0.560 | 4.092 | 0.001 | 3.533 | 4.091 | 171 | 0.63 |

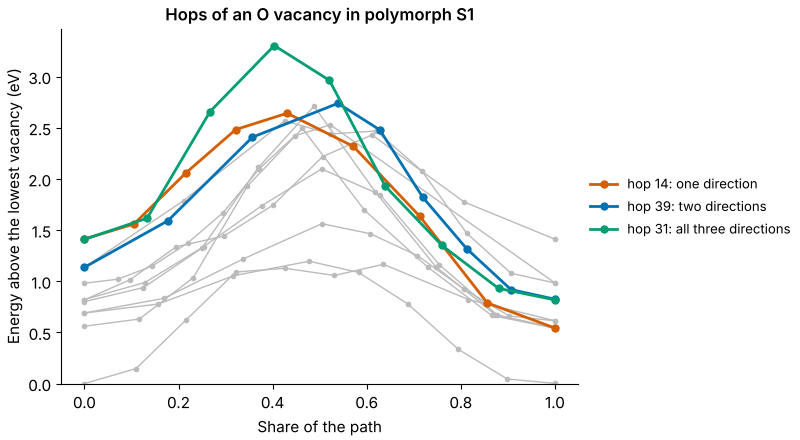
The energy along the ten lowest hops of an O vacancy in polymorph S1, and 2 more that open a way across, with a point for each image of the band. The coloured ones are those that first open a way across the crystal.

The ends also give a vacancy's energy on each kind of site. Where the lowest and highest differ, the vacancy can relax in more than one way.

| Atoms | Lowest end (eV) | Highest end (eV) |
| --- | --- | --- |
| 13 and 14 | 0.000 | 0.002 |
| 15 and 18 | 0.541 | 0.545 |
| 3 and 8 | 0.560 | 0.562 |
| 16 and 17 | 0.614 | 0.615 |
| 11 and 12 | 0.689 | 0.691 |
| 7 | 0.798 | 0.801 |
| 4 and 9 | 0.818 | 0.825 |
| 2 and 10 | 0.979 | 0.984 |
| 5 | 1.136 | 1.137 |
| 1 and 6 | 1.409 | 1.413 |

An easy hop may only rattle a vacancy between two sites. So the hops and their copies under the symmetry were added in order of their saddles, until they joined a site to its own image in another cell. That saddle, measured from the lowest vacancy, is the barrier to crossing the crystal.

| Crosses | Barrier (eV) | Set by hop |
| --- | --- | --- |
| along [1 0 0] | 2.642 | 14 |
| within the (0 1 0) planes | 2.739 | 39 |
| in all three directions | 3.303 | 31 |

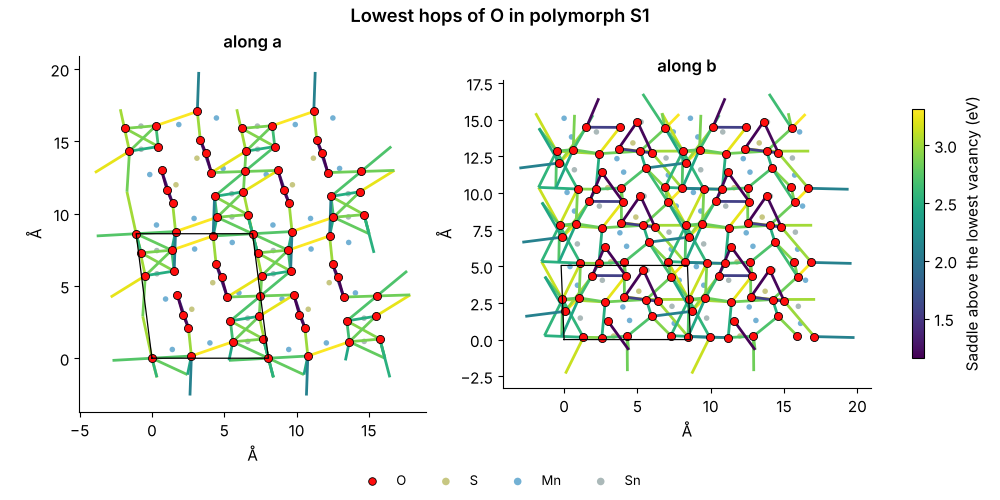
The O sites of polymorph S1 (outlined) and the hops between them whose saddles lie at most 3.30 eV above the lowest vacancy, drawn as straight lines and coloured by that height. They cross the crystal in all three directions. The black outline is the smallest cell (a, b, c = 5.33, 8.48, 8.68 Å; α, β, γ = 97°, 90°, 108°), whose axes needn't be the conventional cell's. Hops that overlap in projection may lie at different depths.

A vacancy's strain and charge reach its images, so the limiting hops were found again in 4×3×2 cells (720 sites, 17.2 Å wide). The largest of the changes in a hop's forward barrier, its backward barrier and its saddle's height above the band's lowest point is taken as the error, or 0.01 eV if it's less.

| Hop | The band's energies in the larger box (eV) | Forward and back there (eV) | In the first box (eV) |
| --- | --- | --- | --- |
| 14 | 0.000, 0.322, 1.176, 1.675, 1.106, 0.453, -0.350, -0.773, -0.862 | 1.675, 2.537 | 1.229, 2.099 |
| 31 | 0.000, 0.212, 1.412, 2.331, 1.809, 0.461, -0.136, -0.499, -0.583 | 2.331, 2.915 | 1.894, 2.485 |
| 39 | 0.000, 0.267, 0.606, 1.247, 1.779, 2.006, 1.552, 0.062, -0.295 | 2.006, 2.301 | 1.603, 1.914 |

An O vacancy crosses the crystal along [1 0 0] over 2.64 ± 0.45 eV, within the (0 1 0) planes over 2.74 ± 0.40 eV and in all three directions over 3.30 ± 0.44 eV. The error is the change in the limiting hop's own barrier in a larger box,
  though a way in more directions may need an earlier row's hop too, and share its error. It leaves out any change in that hop's height above the lowest vacancy, and the potential's own error. Of the 48 bands, 12 did not converge and are left out, so an easier way may exist.

With no vacancies put in, no diffusion of O through the framework was resolved in 40 ps at up to 1675 K.

### Hops of an S vacancy

Taking out one S ion leaves a cell of charge +2, by the nominal charges, and that was given to the potential. The box was 3×2×2 cells, with 360 sites and a width of 15.2 Å. All energies are differences at one charge. In C2 the cell's 2 S sites are of 1 kind, with 2 distinct hops of up to 6.5 Å. All were calculated. A longer hop, or a way through another element's sites, can be easier, so the barriers below are upper bounds in that respect.

For each hop both ends were relaxed, and a band of seven images between them was relaxed with its highest image climbing to the saddle, until no nudged force was over 0.03 eV/Å. Each band follows, with the moving ion's fractional coordinates. Energies are measured from the lowest point of all the bands, which is the vacancy's lowest form and can lie between two sites. A band can settle on a ridge or fail to converge, so those that failed, and those within 0.25 eV of the highest crossing, were tried twice more from other starts. The lowest is kept.

Hop 2 takes the ion from the site of atom 19 in cell [−1 0 0] to that of atom 19. At the highest image its neighbours are O at 1.53, Mn at 2.16, O at 2.63, O at 2.67, O at 2.73, S at 2.75 Å.

| Path (Å) | x | y | z | Energy (eV) |
| --- | --- | --- | --- | --- |
| 0.00 | -0.935 | 0.391 | 0.394 | 0.002 |
| 1.38 | -0.799 | 0.406 | 0.335 | 2.316 |
| 2.75 | -0.587 | 0.442 | 0.310 | 4.806 |
| 4.13 | -0.391 | 0.432 | 0.331 | 5.146 |
| 5.35 | -0.323 | 0.414 | 0.314 | 2.957 |
| 6.57 | -0.257 | 0.393 | 0.361 | 1.711 |
| 7.79 | -0.096 | 0.428 | 0.398 | 3.094 |
| 9.01 | 0.029 | 0.405 | 0.398 | 0.766 |
| 10.24 | 0.062 | 0.398 | 0.391 | 0.000 |

A hop's forward barrier is its saddle less its start, and its backward one the saddle less its end. The last column is the furthest that any other atom ends from where it began, which is large when the hop rearranges its surroundings.

| Hop | Length (Å) | Start (eV) | Saddle (eV) | End (eV) | Forward (eV) | Back (eV) | Steps | Others move (Å) |
| --- | --- | --- | --- | --- | --- | --- | --- | --- |
| 1 | 3.55 | did not converge |  |  |  |  |  |  |
| 2 | 5.33 | 0.002 | 5.146 | 0.000 | 5.144 | 5.146 | 106 | 1.32 |

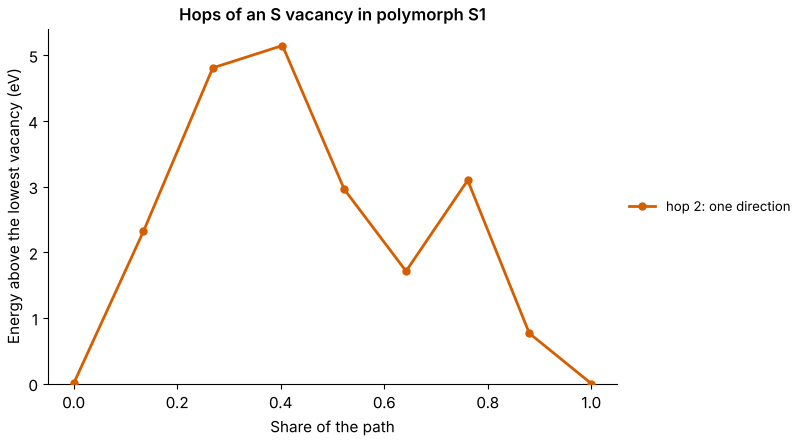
The energy along 1 hop of an S vacancy in polymorph S1, with a point for each image of the band.

The ends also give a vacancy's energy on each kind of site. Where the lowest and highest differ, the vacancy can relax in more than one way.

| Atoms | Lowest end (eV) | Highest end (eV) |
| --- | --- | --- |
| 19 and 20 | 0.000 | 0.002 |

An easy hop may only rattle a vacancy between two sites. So the hops and their copies under the symmetry were added in order of their saddles, until they joined a site to its own image in another cell. That saddle, measured from the lowest vacancy, is the barrier to crossing the crystal.

| Crosses | Barrier (eV) | Set by hop |
| --- | --- | --- |
| along [1 0 0] | 5.146 | 2 |

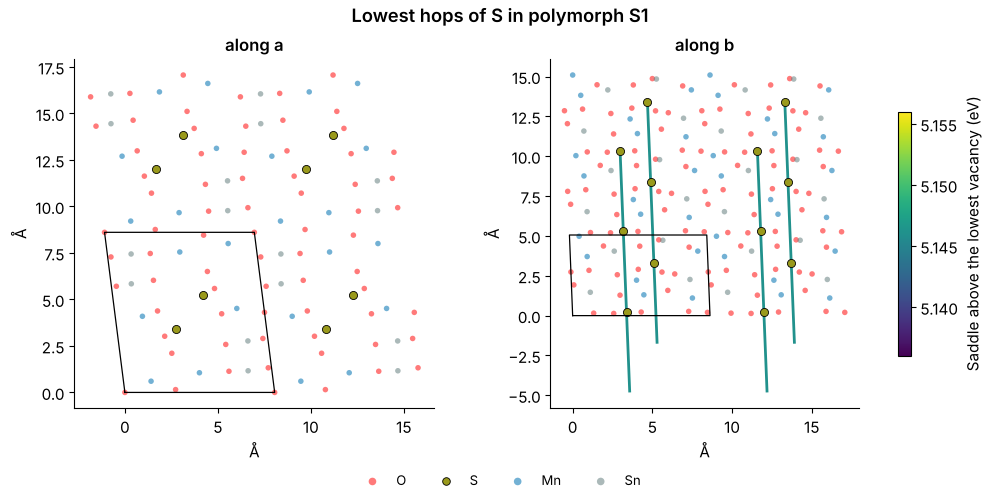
The S sites of polymorph S1 (outlined) and the hops between them whose saddles lie at most 5.15 eV above the lowest vacancy, drawn as straight lines and coloured by that height. They cross the crystal along [1 0 0]. The black outline is the smallest cell (a, b, c = 5.33, 8.48, 8.68 Å; α, β, γ = 97°, 90°, 108°), whose axes needn't be the conventional cell's. Hops that overlap in projection may lie at different depths.

A vacancy's strain and charge reach its images, so the limiting hop was found again in 4×3×2 cells (720 sites, 17.2 Å wide). The largest of the changes in a hop's forward barrier, its backward barrier and its saddle's height above the band's lowest point is taken as the error, or 0.01 eV if it's less.

| Hop | The band's energies in the larger box (eV) | Forward and back there (eV) | In the first box (eV) |
| --- | --- | --- | --- |
| 2 | 0.000, 2.129, 4.588, 4.921, 2.728, 1.501, 3.071, 0.628, -0.030 | 4.921, 4.951 | 5.144, 5.146 |

An S vacancy crosses the crystal along [1 0 0] over 5.15 ± 0.22 eV. The error is the change in the limiting hop's own barrier in a larger box,
  though a way in more directions may need an earlier row's hop too, and share its error. It leaves out any change in that hop's height above the lowest vacancy, and the potential's own error. No chain of the hops tried crosses it in another direction. Of the 2 bands, 1 did not converge and is left out, so an easier way may exist.

With no vacancies put in, no diffusion of S through the framework was resolved in 40 ps at up to 1675 K.

No run with vacancies was made.

In the bands of O the potential warned, for 97% of the configurations, that its answers are less reliable.

In the bands of S the potential warned, for 74% of the configurations, that its answers are less reliable.

S has a bond to O at 2 of its 2 sites, so the cell's charge, taken from its nominal one, needn't be that of a vacancy there.

## Surface energies, cleavage and equilibrium shape of Mn₃Sn₂SO₉, polymorph S1

### Set-up

The slabs are cut from polymorph S1, as DFT relaxed it. Some spins start up and the others down, as in the crystal's lowest order. No other order or filling of the orbitals was tried in the slabs. U is 1.7 eV on Mn, as calculated for this crystal. The crystal's cell and atoms were relaxed without U, and are kept. Miller indices refer to the conventional C2 cell with a = 16.096, b = 5.346 and c = 8.696 Å, α = 90.0°, β = 97.5° and γ = 90.0°.

A face's energy γ is what it costs to make a unit of its area, found from a slab with two faces: γ = (E_slab − N e_crystal)/2A, where the slab has N atoms and A is the area of one side. It sets which faces a crystal shows, where it cleaves, and how much small particles or thin films pay for their surface.

The many faces and cuts are ranked first in PET-OMat, an open machine-learned potential trained on PBE and PBE+U, with the D3 dispersion correction added. D3 alone treats Mn as Cu. The faces tried are the lattice's densest planes and those whose planes of atoms lie furthest apart. Each is cut between every two planes of atoms, through a plane whose atoms can be shared between the two sides, and along the path that breaks the weakest bonds, which needn't be flat. Every slab has the crystal's own composition. The lowest cuts are relaxed with their middle held, first in their own symmetry and then after a random shake of 0.1 Å.

### The ranking in PET-OMat

| Face | Spacing of lattice planes (Å) | Widest empty space between planes of atoms (Å) | Faces of its kind, with their opposites |
| --- | --- | --- | --- |
| (001) | 8.62 | 0.80 | 2 |
| (100) | 7.98 | 0.83 | 2 |
| (2 0 −1) | 6.28 | 0.44 | 2 |
| (201) | 5.51 | 0.60 | 2 |
| (110) | 5.07 | 0.85 | 4 |
| (1 1 −1) | 4.45 | 0.50 | 4 |
| (111) | 4.29 | 0.44 | 4 |
| (1 0 −1) | 4.02 | 0.39 | 2 |
| (4 0 −1) | 3.82 | 0.30 | 2 |
| (310) | 3.77 | 1.02 | 4 |
| (010) | 2.67 | 0.71 | 2 |

For the cuts that were relaxed the program returned the following, with energies in J/m². Each relaxation has at most 90 steps, and a shake is kept only if it gains over 0.02 J/m² and 4%. A result is rejected if an atom moves over 3 Å, atoms come too close, the slab swells by 2.4 Å or its surface energy falls below −0.03 J/m², which may also drop a real reconstruction. Broken bonds are counted for one surface cell, whose area is given. A bond's cutoff is put in the widest gap among that pair's distances in the crystal, between 1.15 and 1.4 times the shortest, which gives 2.57 Å for Mn–O, 1.92 Å for O–S and 2.57 Å for Sn–O.

| Face | Atoms | Area (Å²) | Like sides | Broken bonds | Largest move (Å) | As cut | Relaxed | Shaken |
| --- | --- | --- | --- | --- | --- | --- | --- | --- |
| (100) | 60 | 46.5 | yes | 4 Mn–O | 0.31 | 1.121 | 0.878 | 0.878 |
| (100) | 60 | 46.5 | yes | 6 Mn–O | 0.69 | 1.404 | 0.889 | 0.889 |
| (201) | 120 | 134.7 | no | 2 Sn–O, 14 Mn–O | 0.72 | 1.233 | 0.935 | 0.935 |
| (4 0 −1) | 180 | 194.4 | no | 26 Mn–O, 6 Sn–O | 1.80 | 1.732 | 0.969 | 0.941 |
| (2 0 −1) | 60 | 59.1 | no | 6 Mn–O, 1 O–S, 1 Sn–O | 1.15 | 1.438 | 0.976 | 0.976 |
| (310) | 90 | 98.4 | no | 6 Sn–O, 8 Mn–O | 1.35 | 1.327 | 0.977 | 0.977 |
| (201) | 60 | 67.4 | no | 1 Sn–O, 7 Mn–O | 0.55 | 1.271 | 0.981 | 0.981 |
| (2 0 −1) | 60 | 59.1 | no | 7 Mn–O, 1 Sn–O | 1.28 | 1.460 | 0.990 | 0.990 |
| (1 0 −1) | 90 | 92.3 | no | 12 Mn–O, 4 Sn–O | 1.09 | 1.593 | 1.017 | 1.017 |
| (4 0 −1) | 90 | 97.2 | no | 13 Mn–O, 3 Sn–O | 1.34 | 1.752 | 1.040 | 1.040 |
| (4 0 −1) | 180 | 194.4 | yes | 26 Mn–O, 6 Sn–O | 1.37 | 1.754 | 1.042 | 1.042 |
| (001) | 60 | 43.0 | no | 3 Sn–O, 5 Mn–O | 1.02 | 1.523 | 1.045 | 1.045 |
| (1 0 −1) | 90 | 92.3 | no | 12 Mn–O, 4 Sn–O | 1.10 | 1.567 | 1.048 | 1.048 |
| (001) | 60 | 43.0 | no | 5 Mn–O, 2 Sn–O | 1.36 | 1.583 | 1.062 | 1.062 |
| (1 0 −1) | 180 | 184.6 | no | 24 Mn–O, 8 Sn–O | 1.40 | 1.651 | 1.067 | 1.067 |
| (2 0 −1) | 60 | 59.1 | no | 9 Mn–O, 1 Sn–O | 0.99 | 1.478 | 1.067 | 1.067 |
| (1 1 −1) | 90 | 83.3 | no | 5 Mn–O, 8 Sn–O | 1.57 | 1.715 | 1.094 | 1.094 |
| (110) | 60 | 73.2 | no | 6 Mn–O, 4 Sn–O | 0.72 | 1.386 | 1.096 | 1.096 |
| (1 0 −1) | 90 | 92.3 | no | 14 Mn–O, 4 Sn–O | 1.00 | 1.597 | 1.097 | 1.097 |
| (310) | 90 | 98.4 | no | 6 Sn–O, 8 Mn–O | 1.25 | 1.456 | 1.101 | 1.101 |
| (310) | 180 | 196.8 | no | 12 Sn–O, 16 Mn–O | 1.15 | 1.461 | 1.111 | 1.092 |
| (2 0 −1) | 120 | 118.1 | no | 4 Sn–O, 10 Mn–O, 2 O–S | 1.09 | 1.565 | 1.112 | 1.112 |
| (310) | 90 | 98.4 | no | 6 Sn–O, 8 Mn–O | 1.07 | 1.470 | 1.115 | 1.115 |
| (4 0 −1) | 90 | 97.2 | no | 11 Mn–O, 1 Sn–O | 1.00 | 1.417 | 1.117 | 1.117 |
| (310) | 90 | 98.4 | no | 11 Mn–O, 5 Sn–O | 1.27 | 1.596 | 1.119 | 1.119 |
| (1 1 −1) | 90 | 83.3 | no | 10 Mn–O, 4 Sn–O | 0.43 | 1.473 | 1.127 | 1.127 |
| (1 1 −1) | 90 | 83.3 | no | 6 Sn–O, 7 Mn–O | 1.17 | 1.816 | 1.150 | 1.148 |
| (4 0 −1) | 90 | 97.2 | no | 15 Mn–O, 1 Sn–O | 0.95 | 1.598 | 1.167 | 1.167 |
| (001) | 60 | 43.0 | no | 4 Mn–O, 2 Sn–O, 1 O–S | 1.53 | 1.663 | 1.219 | 1.169 |
| (2 0 −1) | 120 | 118.1 | yes | 4 O–S, 6 Mn–O, 2 Sn–O | 1.70 | 1.800 | 1.181 | 1.181 |
| (111) | 90 | 86.4 | no | 6 Sn–O, 7 Mn–O | 1.40 | 1.651 | 1.182 | 1.182 |
| (010) | 120 | 138.8 | no | 12 Mn–O, 8 Sn–O | 1.17 | 1.467 | 1.194 | 1.194 |
| (1 1 −1) | 90 | 83.3 | no | 1 O–S, 10 Mn–O, 4 Sn–O | 1.13 | 1.788 | 1.204 | 1.204 |
| (1 0 −1) | 90 | 92.3 | no | 12 Mn–O, 3 Sn–O | 1.48 | 1.646 | 1.219 | 1.219 |
| (100) | 60 | 46.5 | no | 5 Mn–O, 1 O–S, 1 Sn–O | 0.72 | 1.875 | 1.220 | 1.220 |
| (001) | 60 | 43.0 | no | 3 Mn–O, 1 O–S, 2 Sn–O | 0.79 | 1.708 | 1.227 | 1.227 |
| (111) | 90 | 86.4 | no | 9 Mn–O, 6 Sn–O | 1.67 | 1.844 | 1.245 | 1.245 |
| (111) | 180 | 172.8 | no | 28 Mn–O, 8 Sn–O | 1.23 | 1.924 | 1.266 | 1.265 |
| (111) | 90 | 86.4 | no | 11 Mn–O, 4 Sn–O | 0.85 | 1.761 | 1.272 | 1.272 |
| (4 0 −1) | 90 | 97.2 | no | 14 Mn–O, 1 Sn–O | 0.97 | 1.658 | 1.273 | 1.273 |
| (100) | 60 | 46.5 | no | 6 Mn–O, 2 Sn–O | 1.01 | 2.044 | 1.274 | 1.274 |
| (100) | 60 | 46.5 | no | 5 Mn–O | 0.62 | 1.647 | 1.296 | 1.296 |
| (1 0 −1) | 90 | 92.3 | yes | 6 Mn–O, 8 Sn–O, 2 O–S | 0.71 | 1.947 | 1.314 | 1.314 |
| (110) | 60 | 73.2 | no | 6 Mn–O, 4 Sn–O, 1 O–S | 1.95 | 1.820 | 1.332 | 1.332 |
| (010) | 120 | 138.8 | no | 16 Mn–O, 8 Sn–O | 1.13 | 1.773 | 1.348 | 1.348 |
| (110) | 120 | 146.4 | no | 12 Mn–O, 12 Sn–O | 1.24 | 1.996 | 1.398 | 1.398 |
| (110) | 60 | 73.2 | no | 6 Mn–O, 6 Sn–O | 1.24 | 1.996 | 1.398 | 1.398 |
| (001) | 120 | 86.1 | no | 14 Mn–O, 6 Sn–O | 1.34 | 2.346 | 1.526 | 1.526 |

A face's best cut is its lowest, though a tie within 5% goes to one with like sides, and then to the one with fewest atoms.

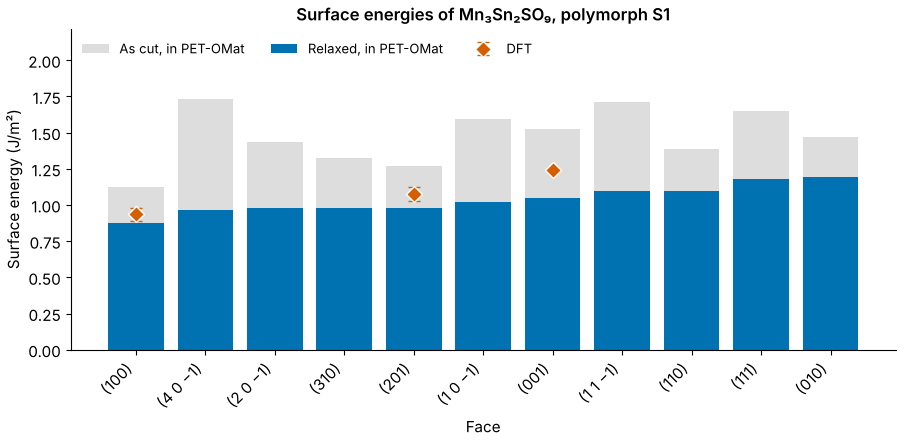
The energy of each face's best cut, before and after relaxing in PET-OMat, and in DFT for the faces that were run there, with their numerical errors where those are larger than the markers.

### The equilibrium shape

By Wulff's construction, the shape of least surface energy for its volume has each face at a distance from the centre in proportion to its γ. A face whose plane lies outside the others' doesn't appear. Where a slab's sides differ, both get their mean energy.

| Face | γ (J/m²) | Share of the area |
| --- | --- | --- |
| (100) | 0.878 | 11% |
| (4 0 −1) | 0.969 | 3% |
| (2 0 −1) | 0.976 | 8% |
| (310) | 0.977 | 23% |
| (201) | 0.981 | 11% |
| (1 0 −1) | 1.017 | 7% |
| (001) | 1.045 | 10% |
| (1 1 −1) | 1.094 | 16% |
| (110) | 1.096 | 6% |
| (111) | 1.182 | 5% |
| (010) | 1.194 | none |

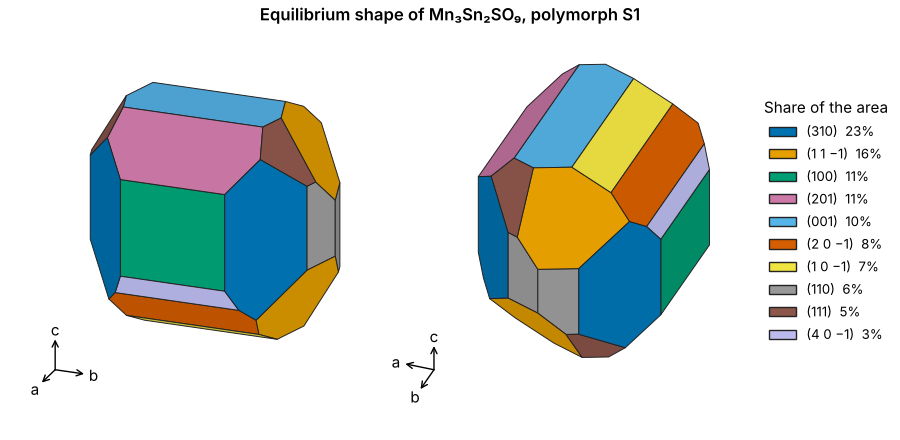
The equilibrium shape by Wulff's construction from PET-OMat's surface energies, seen from two directions. Faces that symmetry makes equal share a colour with their opposites, and the arrows are the cell's edges.

The mean over the area is Σ share × γ = 1.012 J/m², and the faces' spread about it is 7% of that. With the distances in units of γ, the shape has an area of 15.53 and a volume of 5.237, so its shape factor A/V^(2/3) is 5.15, against (36π)^(1/3) = 4.84 for a sphere. The crystal has 12.37 Å³ an atom, so a particle whose volume is that of a cube of side L has a surface energy per atom of 63.14 meV/Å² × 5.15 × 12.37 Å³/L, which is 80 meV for 5 nm, 20 meV for 20 nm and 4 meV for 100 nm.

### Slabs in DFT

The faces (100), (201) and (001) are calculated in r²SCAN+rVV10+U, in VASP with a 600 eV cutoff. Each run starts from PET-OMat's slab. After each DFT point, the next geometry is the least of PET-OMat's energy with its slope corrected to DFT's forces, within 0.2 Å.

#### The (100) face

The slab has 60 atoms in 2 repeats of the crystal, and as cut is 15.7 Å thick between its outermost atoms, with 14.3 Å of vacuum. Its surface cell is 5.346 by 8.696 Å at 90.0°, with an area of 46.49 Å², and its k-mesh is 4×2×1. The cut breaks 4 Mn–O bonds in each surface cell. For speed the projectors are applied in real space, here and in the crystal's run. Its two sides are alike as cut, and stay nearly so. A dipole correction is applied. The 22 atoms nearest the middle are held.

The crystal itself is calculated first, in a cell with the same surface vectors and a 4×2×3 mesh, so that errors of the mesh cancel. VASP printed:

```
  FREE ENERGIE OF THE ION-ELECTRON SYSTEM (eV)
  ---------------------------------------------------
  free  energy   TOTEN  =      -363.34211704 eV

  energy  without entropy=     -363.34211704  energy(sigma->0) =     -363.34211704

 POSITION                                       TOTAL-FORCE (eV/Angst)
 -----------------------------------------------------------------------------------
      3.78000      5.02227      6.33662        -0.067416     -0.043502      0.027564
      2.89679      4.04330      0.49945         0.050663     -0.057147     -0.061140
      5.47416      8.36521      0.90823         0.049389     -0.046017      0.035927
      3.79148      5.59119      3.38984         0.017543     -0.020105     -0.005332
      0.24042      5.40078      0.66243        -0.032703     -0.000000      0.000000
      1.10678      6.83189      2.96707        -0.067416      0.043502     -0.027564
      2.92929      1.05261      0.66243        -0.077556     -0.000000      0.000000
      5.47416      2.43634      0.41663         0.049389      0.046017     -0.035927
      6.46469      6.26298      5.91384         0.017543      0.020105      0.005332
      2.89678      6.75825      0.82541         0.050663      0.057147      0.061140
      3.67629      8.22735      5.86852         0.008710      0.061514      0.007035
      6.34950      3.62681      3.43516         0.008710     -0.061514     -0.007035
      5.85336      9.17922      6.15484        -0.064866     -0.041318     -0.070083
      3.18015      2.67495      3.14884        -0.064866      0.041318      0.070083
      6.26306      3.55308      6.35250        -0.017310      0.002058     -0.020265
      3.82776      1.89611      6.33793         0.053577     -0.017889     -0.042929
      1.15455      1.26171      2.96575         0.053577      0.017889      0.042929
      3.58985      8.30108      2.95118        -0.017310     -0.002058      0.020265
      1.86635      2.38646      3.82650        -0.011217      0.011600     -0.027973
      4.53956      0.77136      5.47718        -0.011217     -0.011600      0.027973
      5.22129      4.89228      4.75928         0.053084      0.009963     -0.039259
      7.21366      1.69534      7.17794        -0.002208      0.045681      0.059969
      4.54045      1.46248      2.12575        -0.002208     -0.045681     -0.059969
      2.54808      6.96189      4.54440         0.053085     -0.009963      0.039259
      4.76872      6.89053      7.16499        -0.012334     -0.028298     -0.021351
      2.09551      4.96363      2.13870        -0.012334      0.028298      0.021351
      1.96493      8.33547      1.74149         0.009774     -0.016761     -0.026788
      4.64933      6.73772      1.92985        -0.012260      0.023253     -0.002951
      7.32253      5.11644      7.37383        -0.012260     -0.023253      0.002951
      4.63814      3.51869      7.56219         0.009774      0.016761      0.026788
 -----------------------------------------------------------------------------------
    total drift:                                0.052588     -0.000942     -0.012268
```

Its 30 atoms have −363.3421 eV, or −12.11140 eV each, and its largest force is 0.104 eV/Å. Those leftover forces are taken off the slab's, and the work that they do is added back to its energy, so that only the face moves the atoms.

The slab's point 1:

```
       N       E                     dE             d eps       ncg     rms          rms(c)
DAV:   1    -0.721145608359E+03   -0.72115E+03   -0.13771E-04  8896   0.238E-01    0.109E-01
DAV:   2    -0.721145659334E+03   -0.50975E-04   -0.24645E-04 10416   0.136E-01    0.874E-02
DAV:   3    -0.721145711404E+03   -0.52070E-04   -0.42114E-05  7016   0.175E-01    0.339E-02
DAV:   4    -0.721145766306E+03   -0.54902E-04   -0.14780E-04  9504   0.874E-02    0.127E-02
DAV:   5    -0.721145806715E+03   -0.40409E-04   -0.42162E-05  6832   0.812E-02    0.940E-03
DAV:   6    -0.721145830721E+03   -0.24006E-04   -0.19301E-05  6488   0.441E-02    0.590E-03
DAV:   7    -0.721145847660E+03   -0.16939E-04   -0.16441E-05  6544   0.598E-02
   1 F= -.72114585E+03 E0= -.72114585E+03  d E =-.566134E-23  mag=     0.0000

  FREE ENERGIE OF THE ION-ELECTRON SYSTEM (eV)
  ---------------------------------------------------
  free  energy   TOTEN  =      -721.14584766 eV

  energy  without entropy=     -721.14584766  energy(sigma->0) =     -721.14584766

 dipolmoment           0.000000      0.000000      0.005933 electrons x Angstroem

 POSITION                                       TOTAL-FORCE (eV/Angst)
 -----------------------------------------------------------------------------------
      3.71463      8.27123      8.08549         0.201157      0.248423      0.064516
      1.00074      6.37059      8.41169        -0.252889     -0.315831     -0.120657
      0.50782      0.65018      8.37612        -0.212184     -0.053047     -0.184858
      3.72923      4.98931      8.66355         0.104276      0.019078     -0.197626
      3.76389      1.95799      8.62703         0.120063     -0.087587     -0.157682
      0.88771      3.59316      8.62955        -0.105494      0.094702     -0.169439
      2.75186      3.50372     10.74161         0.087375      0.065574     -0.123755
      0.19078      5.03330     10.86909         0.077442     -0.100919     -0.216445
      0.25150      2.09264     10.98521        -0.119158      0.024998     -0.122158
      2.92014      6.46957     11.01391        -0.056042     -0.047179     -0.103424
      0.21796      7.80270     11.18123         0.041555      0.043161     -0.003017
      2.80017      0.72633     11.26886         0.044853     -0.039409     -0.059879
      0.91664      0.65735     13.31072        -0.051478      0.031109     -0.069894
      3.82776      2.31431     13.32529         0.068955      0.010978     -0.028862
      3.78000      7.88450     13.32660        -0.074468      0.056394     -0.062773
      0.50694      3.72755     13.50838        -0.077537     -0.008439      0.114429
      1.11827      6.64379     13.74938         0.033947     -0.013500     -0.041829
      3.67629      4.67941     13.79470        -0.005559     -0.062941      0.011785
      1.00308      0.58362     16.22806        -0.004929      0.065047     -0.010973
      3.79148      7.31558     16.27338         0.032391      0.010818      0.042769
      3.18015      1.53548     16.51438        -0.071059      0.011253     -0.108468
      1.10679      6.07488     16.69616        -0.072255     -0.058806      0.066794
      1.15455      2.94872     16.69747         0.067155     -0.005615      0.035622
      3.58985      4.60568     16.71204        -0.053322     -0.036981      0.075771
      0.12694      4.53863     18.75510         0.044279      0.039244      0.050584
      2.89129      6.15643     18.84145         0.041585     -0.042455      0.000450
      2.92344      3.17268     19.04140        -0.116234     -0.035053      0.118738
      0.24390      7.49433     19.00613        -0.053868      0.044369      0.099841
      2.85781      0.23271     19.15579         0.085866      0.093562      0.211757
      0.07661      1.76273     19.28426         0.082863     -0.067160      0.123925
      3.55712      1.66738     21.39712        -0.097615     -0.120035      0.177326
      1.08963      3.31523     21.39398         0.099596      0.079984      0.134152
      1.05190      0.27388     21.36168         0.105361     -0.005932      0.191157
      3.18987      4.59836     21.67669        -0.227082      0.069476      0.156967
      3.67324      7.58174     21.60466        -0.251328      0.338338      0.127921
      1.05376      5.70103     21.93331         0.181800     -0.246027     -0.090459
      4.50564      0.81806      7.72531        -0.029332     -0.129522      0.215869
      4.53956      3.43906     14.18604         0.018996      0.034371     -0.056512
      1.86635      1.82397     15.83672         0.018001     -0.038314      0.057507
      1.82809      4.45136     22.30321         0.020823      0.083218     -0.141764
      5.33045      5.01897      7.39716         0.229365      0.040800      0.810458
      4.64044      6.99977      9.51587        -0.016835      0.055533      0.099894
      1.86443      1.67183      9.51026         0.007107      0.057068      0.173356
      1.86724      2.51509     12.48529        -0.038932      0.022511     -0.252527
      4.76872      6.01624     12.49824         0.051139     -0.063471     -0.183781
      5.22129      8.01449     14.90394         0.042003     -0.005860      0.023062
      2.54808      5.94488     15.11882         0.042015      0.003767     -0.017982
      2.09551      7.94314     17.52453         0.050368      0.075112      0.179700
      4.54045      2.74794     17.53748        -0.040777     -0.019873      0.261463
      4.53382      3.59388     20.51163         0.010662     -0.049861     -0.150628
      1.96321      6.96803     20.49831        -0.031523     -0.048755     -0.106346
      2.65517      0.23115     22.62555         0.229187     -0.028470     -0.811661
      1.94009      5.16929      9.74431        -0.052854     -0.039325      0.208368
      4.59803      3.48592      9.90076         0.032422      0.021205      0.225635
      4.64206      0.69305     12.09132         0.008228     -0.032311      0.059420
      1.97612      7.79032     12.28939        -0.076563      0.149636      0.033261
      4.64932      6.16905     17.73337        -0.071852     -0.139703     -0.039171
      1.96901      4.56965     17.93211        -0.006076      0.036444     -0.068311
      1.92191      1.78079     20.12917         0.016739     -0.018910     -0.238785
      4.60901      0.09619     20.27846        -0.030332      0.035122     -0.212831
 -----------------------------------------------------------------------------------
    total drift:                                0.009516     -0.009839     -0.015045
```

The slab's point 2:

```
       N       E                     dE             d eps       ncg     rms          rms(c)
DAV:   1    -0.647131526976E+03   -0.64713E+03   -0.23176E+03 11980   0.415E+02    0.169E+01
DAV:   2    -0.715332121070E+03   -0.68201E+02   -0.65661E+02 15752   0.145E+02    0.903E+00
DAV:   3    -0.720610692313E+03   -0.52786E+01   -0.51519E+01 15648   0.599E+01    0.605E+00
DAV:   4    -0.721336193829E+03   -0.72550E+00   -0.77743E+00 15400   0.200E+01    0.485E+00
DAV:   5    -0.721195001255E+03    0.14119E+00   -0.18527E+00 15856   0.118E+01    0.209E+00
DAV:   6    -0.721244872115E+03   -0.49871E-01   -0.75109E-01 15800   0.560E+00    0.177E+00
DAV:   7    -0.721250833924E+03   -0.59618E-02   -0.17764E-01 15880   0.346E+00    0.136E+00
DAV:   8    -0.721257306640E+03   -0.64727E-02   -0.13491E-01 15568   0.291E+00    0.522E-01
DAV:   9    -0.721261345464E+03   -0.40388E-02   -0.52278E-02 15688   0.182E+00    0.501E-01
DAV:  10    -0.721262007335E+03   -0.66187E-03   -0.11636E-02 15240   0.755E-01    0.486E-01
DAV:  11    -0.721261471988E+03    0.53535E-03   -0.56829E-03 13168   0.566E-01    0.349E-01
DAV:  12    -0.721262066820E+03   -0.59483E-03   -0.89075E-03 14064   0.538E-01    0.167E-01
DAV:  13    -0.721261887614E+03    0.17921E-03   -0.22840E-03 13896   0.460E-01    0.906E-02
DAV:  14    -0.721261975839E+03   -0.88225E-04   -0.13366E-03 13896   0.167E-01    0.396E-02
DAV:  15    -0.721262001978E+03   -0.26139E-04   -0.33796E-04 12552   0.161E-01    0.224E-02
DAV:  16    -0.721262076290E+03   -0.74312E-04   -0.85324E-05  9144   0.697E-02    0.172E-02
DAV:  17    -0.721262160950E+03   -0.84660E-04   -0.45995E-05  7816   0.502E-02    0.112E-02
DAV:  18    -0.721262194396E+03   -0.33446E-04   -0.47097E-05  7968   0.532E-02    0.608E-03
DAV:  19    -0.721262222816E+03   -0.28420E-04   -0.19989E-05  6744   0.446E-02    0.731E-03
DAV:  20    -0.721262235643E+03   -0.12828E-04   -0.19081E-05  6688   0.431E-02
   1 F= -.72126224E+03 E0= -.72126224E+03  d E =-.320765E-45  mag=     0.0000

  FREE ENERGIE OF THE ION-ELECTRON SYSTEM (eV)
  ---------------------------------------------------
  free  energy   TOTEN  =      -721.26223564 eV

  energy  without entropy=     -721.26223564  energy(sigma->0) =     -721.26223564

 dipolmoment           0.000000      0.000000     -0.007789 electrons x Angstroem
```

The slab's point 3, which is its lowest:

```
       N       E                     dE             d eps       ncg     rms          rms(c)
DAV:   1    -0.691152043561E+03   -0.69115E+03   -0.86831E+02 11044   0.208E+02    0.970E+00
DAV:   2    -0.719137253730E+03   -0.27985E+02   -0.27226E+02 15056   0.813E+01    0.497E+00
DAV:   3    -0.721126688925E+03   -0.19894E+01   -0.21633E+01 15488   0.331E+01    0.375E+00
DAV:   4    -0.721370380732E+03   -0.24369E+00   -0.32228E+00 15152   0.121E+01    0.338E+00
DAV:   5    -0.721232740104E+03    0.13764E+00   -0.73612E-01 15824   0.707E+00    0.171E+00
DAV:   6    -0.721263165452E+03   -0.30425E-01   -0.60272E-01 15824   0.368E+00    0.152E+00
DAV:   7    -0.721258532646E+03    0.46328E-02   -0.10062E-01 15176   0.233E+00    0.119E+00
DAV:   8    -0.721255351481E+03    0.31812E-02   -0.13864E-01 15448   0.192E+00    0.595E-01
DAV:   9    -0.721256216299E+03   -0.86482E-03   -0.39199E-02 14632   0.155E+00    0.467E-01
DAV:  10    -0.721254852406E+03    0.13639E-02   -0.16771E-02 14536   0.841E-01    0.266E-01
DAV:  11    -0.721256401551E+03   -0.15491E-02   -0.14645E-02 15608   0.605E-01    0.258E-01
DAV:  12    -0.721255763184E+03    0.63837E-03   -0.24366E-03 12800   0.414E-01    0.155E-01
DAV:  13    -0.721255727212E+03    0.35972E-04   -0.25094E-03 12776   0.182E-01    0.510E-02
DAV:  14    -0.721255847133E+03   -0.11992E-03   -0.50979E-04 12576   0.162E-01    0.249E-02
DAV:  15    -0.721255925916E+03   -0.78783E-04   -0.88287E-05  9864   0.747E-02    0.178E-02
DAV:  16    -0.721255981156E+03   -0.55240E-04   -0.29470E-05  7912   0.637E-02    0.114E-02
DAV:  17    -0.721256063468E+03   -0.82312E-04   -0.20671E-05  7048   0.443E-02    0.649E-03
DAV:  18    -0.721256101679E+03   -0.38211E-04   -0.15794E-05  6544   0.464E-02    0.466E-03
DAV:  19    -0.721256141962E+03   -0.40282E-04   -0.11343E-05  6432   0.385E-02    0.365E-03
DAV:  20    -0.721256211792E+03   -0.69830E-04   -0.11951E-05  6536   0.422E-02    0.343E-03
DAV:  21    -0.721256231438E+03   -0.19646E-04   -0.15320E-05  6504   0.367E-02    0.307E-03
DAV:  22    -0.721256281489E+03   -0.50051E-04   -0.11552E-05  6464   0.417E-02    0.266E-03
DAV:  23    -0.721256308945E+03   -0.27456E-04   -0.16592E-05  6568   0.291E-02    0.278E-03
DAV:  24    -0.721256316790E+03   -0.78454E-05   -0.99703E-06  6440   0.386E-02
   1 F= -.72125632E+03 E0= -.72125632E+03  d E =-.606766E-45  mag=     0.0000

  FREE ENERGIE OF THE ION-ELECTRON SYSTEM (eV)
  ---------------------------------------------------
  free  energy   TOTEN  =      -721.25631679 eV

  energy  without entropy=     -721.25631679  energy(sigma->0) =     -721.25631679

 dipolmoment           0.000000      0.000000      0.006291 electrons x Angstroem

 POSITION                                       TOTAL-FORCE (eV/Angst)
 -----------------------------------------------------------------------------------
      3.69696      8.30242      8.14067         0.030175      0.055223      0.056345
      0.98352      6.33579      8.48163         0.020220      0.029779     -0.009879
      0.50400      0.63481      8.37612         0.014098      0.020857     -0.057674
      3.73905      4.98510      8.70511        -0.065727     -0.034104      0.009108
      3.77909      1.98457      8.61795         0.060984      0.005760     -0.030658
      0.90639      3.56246      8.67261        -0.008898      0.002799     -0.018125
      2.76733      3.48938     10.77568         0.046434      0.043756     -0.048787
      0.21131      4.99712     10.91091         0.047952     -0.064282     -0.078496
      0.25804      2.06285     10.98374        -0.064041     -0.001434     -0.011196
      2.93126      6.45997     11.03432        -0.032260     -0.002999     -0.009766
      0.21919      7.79161     11.19155         0.052107      0.058868      0.039760
      2.80834      0.71100     11.25439         0.044483     -0.041369      0.023738
      0.91664      0.65735     13.31072         0.030594      0.020713     -0.020517
      3.82776      2.31431     13.32529         0.074992     -0.034962     -0.045420
      3.78000      7.88450     13.32660        -0.100867      0.067081      0.013062
      0.50694      3.72755     13.50838        -0.089500     -0.045925      0.154867
      1.11827      6.64379     13.74938         0.053030     -0.005380     -0.005135
      3.67629      4.67941     13.79470        -0.010627     -0.075018      0.025553
      1.00308      0.58362     16.22806        -0.008223      0.077058     -0.031113
      3.79148      7.31558     16.27338         0.049420      0.001147      0.003028
      3.18015      1.53548     16.51438        -0.085960      0.049860     -0.149402
      1.10679      6.07488     16.69616        -0.095206     -0.063787     -0.018392
      1.15455      2.94872     16.69747         0.078899      0.036893      0.042495
      3.58985      4.60568     16.71204         0.030797     -0.026399      0.003899
      0.13514      4.55162     18.76811         0.045061      0.043145     -0.039045
      2.89572      6.16360     18.83372         0.051383     -0.057842     -0.056540
      2.93216      3.20616     19.04442        -0.069874     -0.002136     -0.002226
      0.25784      7.50326     18.98342        -0.033927      0.001482     -0.003918
      2.88288      0.26493     19.11213         0.045544      0.058126      0.064986
      0.09594      1.77384     19.24393         0.044969     -0.044121      0.040401
      3.58408      1.69676     21.34469        -0.017316     -0.008065      0.021411
      1.10351      3.26539     21.41294         0.049304      0.000893      0.025928
      1.06781      0.27724     21.31660        -0.066086      0.040652     -0.022499
      3.18923      4.58239     21.71058        -0.012466      0.031741      0.046186
      3.65879      7.62216     21.53927         0.023264     -0.026578      0.000174
      1.03227      5.65267     21.82482         0.021013     -0.057330     -0.030757
      4.50255      0.82377      7.74066        -0.086986     -0.115179      0.058281
      4.53956      3.43906     14.18604         0.035739      0.057537     -0.040645
      1.86635      1.82397     15.83672         0.034279     -0.065857      0.034250
      1.81120      4.43934     22.28642        -0.047237      0.064311     -0.028362
      0.01041      4.97557      7.49957         0.028299      0.019626     -0.006150
      4.62133      7.01380      9.54097        -0.014136     -0.006662     -0.049521
      1.87788      1.65091      9.50847        -0.015889      0.036237      0.093342
      1.86724      2.51509     12.48529        -0.076479     -0.014737     -0.183570
      4.76872      6.01624     12.49824         0.046275     -0.072256     -0.101758
      5.22129      8.01449     14.90394         0.051454     -0.014762      0.058381
      2.54808      5.94488     15.11882         0.055069      0.015991     -0.065092
      2.09551      7.94314     17.52453         0.043500      0.079213      0.078541
      4.54045      2.74794     17.53748        -0.074942      0.020844      0.193480
      4.55009      3.61937     20.51561        -0.012470     -0.037990     -0.069250
      1.94892      6.96523     20.46804        -0.012612      0.023218      0.048411
      2.68721      0.28903     22.52128         0.036515     -0.031336      0.010738
      1.95075      5.14778      9.79649        -0.000428     -0.009130      0.043180
      4.60776      3.47210      9.94183        -0.000480      0.001089      0.054901
      4.64042      0.68520     12.10133         0.001572     -0.023047      0.010354
      1.97612      7.79032     12.28939        -0.075823      0.136025      0.115609
      4.64932      6.16905     17.73337        -0.073168     -0.142001     -0.115833
      1.96646      4.57792     17.91960         0.006519      0.019219      0.024797
      1.93506      1.79330     20.08067         0.002917     -0.007371     -0.031756
      4.62522      0.11724     20.22459        -0.005231      0.012916     -0.013721
 -----------------------------------------------------------------------------------
    total drift:                               -0.014798      0.013414     -0.011725

 magnetization (x)

# of ion       s       p       d       f       tot
--------------------------------------------------
    1       -0.003  -0.005  -0.002   0.000  -0.010
    2       -0.008  -0.071  -0.004   0.000  -0.083
    3        0.004   0.014   0.004   0.000   0.021
    4       -0.010  -0.046  -0.003   0.000  -0.060
    5        0.004   0.008   0.002   0.000   0.014
    6       -0.000  -0.018  -0.001   0.000  -0.020
    7       -0.003   0.000  -0.001   0.000  -0.004
    8        0.003   0.008   0.002   0.000   0.014
    9        0.000  -0.001   0.000   0.000  -0.000
   10       -0.000  -0.000  -0.000   0.000  -0.001
   11       -0.001  -0.001  -0.002   0.000  -0.004
   12        0.002  -0.002   0.001   0.000   0.001
   13       -0.001  -0.007  -0.000   0.000  -0.008
   14       -0.004  -0.007  -0.002   0.000  -0.013
   15        0.009   0.035   0.003   0.000   0.047
   16       -0.004  -0.013  -0.003   0.000  -0.020
   17        0.005   0.025   0.001   0.000   0.030
   18       -0.001  -0.007  -0.000   0.000  -0.009
   19        0.001   0.007   0.000   0.000   0.009
   20       -0.005  -0.024  -0.001   0.000  -0.030
   21        0.004   0.013   0.003   0.000   0.020
   22       -0.009  -0.035  -0.003   0.000  -0.047
   23        0.004   0.007   0.002   0.000   0.013
   24        0.001   0.007   0.000   0.000   0.008
   25       -0.002   0.003  -0.001   0.000  -0.001
   26        0.002   0.001   0.002   0.000   0.005
   27       -0.000   0.001  -0.000   0.000   0.000
   28        0.000   0.001   0.000   0.000   0.001
   29       -0.003  -0.008  -0.002   0.000  -0.014
   30        0.003  -0.000   0.001   0.000   0.004
   31        0.000   0.019   0.001   0.000   0.020
   32       -0.004  -0.008  -0.002   0.000  -0.014
   33        0.010   0.047   0.003   0.000   0.060
   34       -0.004  -0.014  -0.004   0.000  -0.022
   35        0.008   0.071   0.004   0.000   0.083
   36        0.003   0.005   0.003   0.000   0.011
   37        0.000   0.003   0.000   0.000   0.003
   38       -0.000  -0.005   0.000   0.000  -0.005
   39        0.000   0.005   0.000   0.000   0.005
   40       -0.000  -0.003   0.000   0.000  -0.003
   41       -0.027  -0.039  -4.267  -0.001  -4.334
   42       -0.019  -0.023  -4.407  -0.001  -4.450
   43        0.017   0.019   4.426   0.000   4.463
   44       -0.017  -0.019  -4.428  -0.001  -4.465
   45        0.018   0.020   4.413   0.000   4.451
   46        0.020   0.021   4.395   0.000   4.437
   47       -0.020  -0.021  -4.395  -0.000  -4.437
   48       -0.018  -0.020  -4.412  -0.000  -4.451
   49        0.017   0.019   4.428   0.001   4.465
   50       -0.017  -0.019  -4.427  -0.000  -4.464
   51        0.019   0.023   4.404   0.001   4.446
   52        0.028   0.039   4.267   0.001   4.335
   53       -0.009  -0.004  -0.000  -0.002  -0.015
   54       -0.003  -0.001  -0.001  -0.000  -0.006
   55        0.002   0.003   0.000  -0.000   0.006
   56        0.002  -0.000  -0.001   0.001   0.002
   57       -0.001   0.000   0.001  -0.001  -0.001
   58       -0.002  -0.003  -0.000   0.000  -0.006
   59        0.003   0.001   0.001   0.000   0.006
   60        0.009   0.004   0.000   0.002   0.015
--------------------------------------------------
tot          0.001   0.003  -0.003   0.000   0.001
```

For each point the relaxation's driver returned the following. Its force is the largest on a free atom, after the crystal's are taken off.

| Point | Energy (eV) | Work added back (eV) | Largest force (eV/Å) | Surface energy (J/m²) | Expected further fall (J/m²) | Electronic cycles |
| --- | --- | --- | --- | --- | --- | --- |
| 1 | −721.1458 | −0.0039 | 0.862 | 0.9536 | 0.0235 | 7 |
| 2 | −721.2622 | 0.0044 | 0.134 | 0.9350 | 0.0031 | 20 |
| 3 | −721.2563 | −0.0033 | 0.133 | 0.9346 | 0.0032 | 24 |

At the lowest point, γ = (E_slab + W − N e_crystal)/2A = (−721.2563 + (−0.0033) − 60 × (−12.11140))/(2 × 46.49) = 0.05834 eV/Å², or 0.935 J/m². PET-OMat gave 0.878. The largest force on a held atom is 0.21 eV/Å. The relaxation ends here, since a further step is expected to gain under 0.004 J/m².

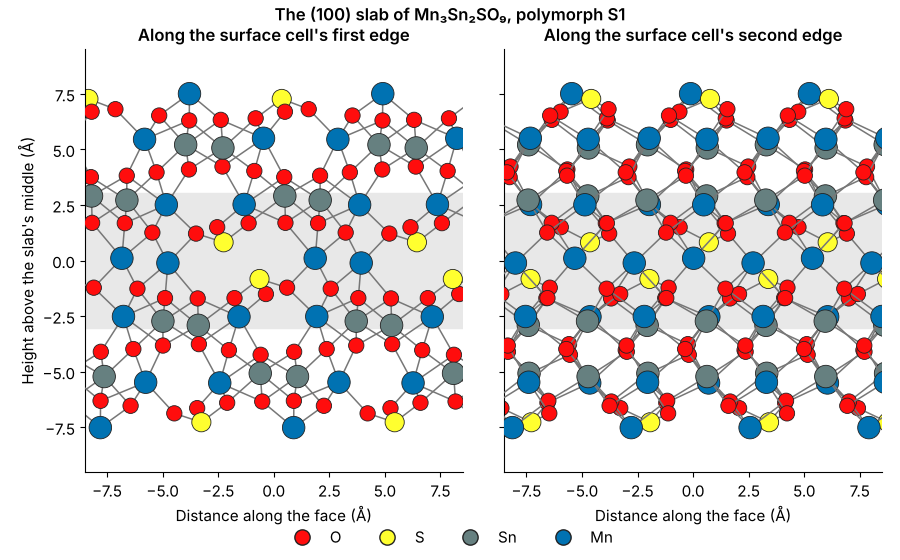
The (100) slab at its lowest point in DFT, seen edge on from two directions, with vacuum above and below. The grey band spans the atoms that were held where the crystal has them.

To test the thickness, the same cut is relaxed in PET-OMat with more repeats and a deeper skin of free atoms, in the cut's own symmetry. It returned:

| Atoms | Thickness (Å) | Energy (eV) | Crystal's energy per atom (eV) | γ (J/m²) |
| --- | --- | --- | --- | --- |
| 60 | 15.74 | −411.8959 | −6.949857 | 0.8779 |
| 90 | 23.72 | −620.5510 | −6.949857 | 0.8505 |
| 120 | 31.70 | −829.1409 | −6.949857 | 0.8343 |

To test the mesh, the first point is run again on 5×3×1, with the crystal on 5×3×3. The crystal's energy and then the slab's:

```
  FREE ENERGIE OF THE ION-ELECTRON SYSTEM (eV)
  ---------------------------------------------------
  free  energy   TOTEN  =      -363.34294495 eV

  energy  without entropy=     -363.34294495  energy(sigma->0) =     -363.34294495

  FREE ENERGIE OF THE ION-ELECTRON SYSTEM (eV)
  ---------------------------------------------------
  free  energy   TOTEN  =      -721.14807129 eV

  energy  without entropy=     -721.14807129  energy(sigma->0) =     -721.14807129
```

With −0.0040 eV of work added back, they give 0.9535 J/m² against 0.9536, a change of −0.0001.

Once relaxed it has Mn and S outermost. The atom that moved most is Mn 52, by 0.40 Å. The atoms are numbered in the order of VASP's output. In the table x and y lie in the face and z is the height above the slab's middle, all in Å. The move is from the atom's place in the crystal, and a positive outward move is away from the middle. Neighbours are counted out to the bonds' cutoffs.

| Atom | x | y | z | Move | Outward | Neighbours in the crystal, as cut and relaxed |
| --- | --- | --- | --- | --- | --- | --- |
| O 1 | 3.697 | 8.302 | −6.871 | 0.134 | +0.109 | 3, 2, 2 |
| O 2 | 0.984 | 6.336 | −6.530 | 0.242 | −0.187 | 4, 3, 3 |
| O 3 | 0.504 | 0.635 | −6.635 | 0.220 | +0.159 | 2, 2, 2 |
| O 4 | 3.739 | 4.985 | −6.306 | 0.057 | +0.012 | 4, 4, 4 |
| O 5 | 3.779 | 1.985 | −6.393 | 0.143 | +0.101 | 3, 3, 3 |
| O 6 | 0.906 | 3.562 | −6.339 | 0.062 | +0.061 | 4, 4, 4 |
| O 7 | 2.767 | 3.489 | −4.236 | 0.034 | 0.000 | 4, 4, 4 |
| O 8 | 0.211 | 4.997 | −4.100 | 0.112 | −0.052 | 4, 4, 3 |
| O 9 | 0.258 | 2.063 | −4.028 | 0.057 | +0.038 | 4, 4, 4 |
| O 10 | 2.931 | 6.460 | −3.977 | 0.023 | −0.012 | 4, 4, 4 |
| O 11 | 0.219 | 7.792 | −3.820 | 0.021 | −0.007 | 4, 4, 4 |
| O 12 | 2.808 | 0.711 | −3.757 | 0.019 | +0.013 | 4, 4, 4 |
| O 13 | 0.917 | 0.657 | −1.701 | held |  | 4, 4, 4 |
| O 14 | 3.828 | 2.314 | −1.686 | held |  | 3, 3, 3 |
| O 15 | 3.780 | 7.885 | −1.685 | held |  | 4, 4, 4 |
| O 16 | 0.507 | 3.728 | −1.503 | held |  | 2, 2, 2 |
| O 17 | 1.118 | 6.644 | −1.262 | held |  | 4, 4, 4 |
| O 18 | 3.676 | 4.679 | −1.217 | held |  | 3, 3, 3 |
| O 19 | 1.003 | 0.584 | 1.217 | held |  | 3, 3, 3 |
| O 20 | 3.791 | 7.316 | 1.262 | held |  | 4, 4, 4 |
| O 21 | 3.180 | 1.535 | 1.503 | held |  | 2, 2, 2 |
| O 22 | 1.107 | 6.075 | 1.685 | held |  | 4, 4, 4 |
| O 23 | 1.155 | 2.949 | 1.686 | held |  | 3, 3, 3 |
| O 24 | 3.590 | 4.606 | 1.701 | held |  | 4, 4, 4 |
| O 25 | 0.135 | 4.552 | 3.757 | 0.018 | +0.013 | 4, 4, 4 |
| O 26 | 2.896 | 6.164 | 3.822 | 0.016 | −0.004 | 4, 4, 4 |
| O 27 | 2.932 | 3.206 | 4.033 | 0.065 | +0.044 | 4, 4, 4 |
| O 28 | 0.258 | 7.503 | 3.972 | 0.025 | −0.017 | 4, 4, 4 |
| O 29 | 2.883 | 0.265 | 4.101 | 0.111 | −0.052 | 4, 4, 3 |
| O 30 | 0.096 | 1.774 | 4.233 | 0.032 | −0.003 | 4, 4, 4 |
| O 31 | 3.584 | 1.697 | 6.333 | 0.057 | +0.055 | 4, 4, 4 |
| O 32 | 1.104 | 3.265 | 6.402 | 0.157 | +0.109 | 3, 3, 3 |
| O 33 | 1.068 | 0.277 | 6.305 | 0.055 | +0.011 | 4, 4, 4 |
| O 34 | 3.189 | 4.582 | 6.699 | 0.298 | +0.223 | 2, 2, 2 |
| O 35 | 3.659 | 7.622 | 6.528 | 0.243 | −0.189 | 4, 3, 3 |
| O 36 | 1.032 | 5.653 | 6.813 | 0.099 | +0.051 | 3, 2, 2 |
| S 37 | 4.503 | 0.824 | −7.271 | 0.134 | +0.117 | 3, 3, 3 |
| S 38 | 4.540 | 3.439 | −0.825 | held |  | 3, 3, 3 |
| S 39 | 1.866 | 1.824 | 0.825 | held |  | 3, 3, 3 |
| S 40 | 1.811 | 4.439 | 7.275 | 0.143 | +0.122 | 3, 3, 3 |
| Mn 41 | 5.357 | 4.976 | −7.512 | 0.393 | −0.360 | 5, 3, 3 |
| Mn 42 | 4.621 | 7.014 | −5.470 | 0.192 | +0.005 | 6, 6, 5 |
| Mn 43 | 1.878 | 1.651 | −5.503 | 0.068 | +0.050 | 6, 6, 6 |
| Mn 44 | 1.867 | 2.515 | −2.526 | held |  | 6, 6, 6 |
| Mn 45 | 4.769 | 6.016 | −2.513 | held |  | 6, 6, 6 |
| Mn 46 | 5.221 | 8.014 | −0.107 | held |  | 5, 5, 5 |
| Mn 47 | 2.548 | 5.945 | 0.107 | held |  | 5, 5, 5 |
| Mn 48 | 2.096 | 7.943 | 2.513 | held |  | 6, 6, 6 |
| Mn 49 | 4.540 | 2.748 | 2.526 | held |  | 6, 6, 6 |
| Mn 50 | 4.550 | 3.619 | 5.504 | 0.074 | +0.052 | 6, 6, 6 |
| Mn 51 | 1.949 | 6.965 | 5.457 | 0.180 | −0.009 | 6, 6, 5 |
| Mn 52 | 2.687 | 0.289 | 7.510 | 0.396 | −0.361 | 5, 3, 3 |
| Sn 53 | 1.951 | 5.148 | −5.215 | 0.058 | −0.042 | 6, 6, 6 |
| Sn 54 | 4.608 | 3.472 | −5.070 | 0.056 | +0.001 | 6, 6, 6 |
| Sn 55 | 4.640 | 0.685 | −2.910 | 0.007 | 0.000 | 6, 6, 6 |
| Sn 56 | 1.976 | 7.790 | −2.722 | held |  | 6, 6, 6 |
| Sn 57 | 4.649 | 6.169 | 2.722 | held |  | 6, 6, 6 |
| Sn 58 | 1.966 | 4.578 | 2.908 | 0.007 | −0.002 | 6, 6, 6 |
| Sn 59 | 1.935 | 1.793 | 5.069 | 0.057 | +0.001 | 6, 6, 6 |
| Sn 60 | 4.625 | 0.117 | 5.213 | 0.058 | −0.044 | 6, 6, 6 |

These are the cut slab's bonds that have an atom within 2 Å of the outermost ones, with the same pairs of atoms after relaxing.

| Bond | Count | Mean and range as cut (Å) | Relaxed (Å) |
| --- | --- | --- | --- |
| Mn–O | 18 | 2.195 (2.09 to 2.33) | 2.119 (1.94 to 2.36) |
| O–S | 6 | 1.551 (1.51 to 1.59) | 1.547 (1.50 to 1.63) |
| Sn–O | 12 | 2.102 (2.03 to 2.19) | 2.116 (2.02 to 2.21) |

The surface stress f is the face's pull on the crystal along it. VASP printed these stresses for the slab's lowest point and then for the crystal, where a negative one is tension. x and y are those of the coordinates above, in which the surface cell's edges are (5.346, 0.000) and (0.000, 8.696) Å.

```
  Direction    XX          YY          ZZ          XY          YZ          ZX
  in kB      -2.35852    -0.25379    -2.96027     0.00538     0.09560    -0.02578

  Direction    XX          YY          ZZ          XY          YZ          ZX
  in kB      -4.77804    -4.11948    -3.57772     0.00000     1.18961    -0.00000
```

With the slab's cell of 1395.9 Å³, and the 741.9 Å³ that its atoms fill in the crystal, f = −0.01 (σ_slab V_slab − σ_crystal V_crystal)/2A in N/m. So f_xx = −0.01 × (−2.359 × 1395.9 − (−4.778) × 741.9)/(2 × 46.49) = −0.03 N/m, and likewise f_yy = −0.29 and f_xy = 0.00. Its principal values are −0.29 and −0.03 N/m. A positive value means that the face would shrink, and each is the mean of the slab's two sides.

At point 2, one step from the lowest, the slab's stress was:

```
  Direction    XX          YY          ZZ          XY          YZ          ZX
  in kB      -3.36209     0.35229    -3.30063    -0.08928     0.03403    -0.00548
```

That step changes a principal value by at most 0.15 N/m.

At the starting geometry the slab's stress on the usual mesh, and then the slab's and the crystal's on the finer mesh, were:

```
  Direction    XX          YY          ZZ          XY          YZ          ZX
  in kB      -6.54312    -6.20192   -11.42246     0.03113     1.29057     0.07737

  Direction    XX          YY          ZZ          XY          YZ          ZX
  in kB      -6.50883    -6.21564   -11.36359     0.03308     1.28998     0.07761

  Direction    XX          YY          ZZ          XY          YZ          ZX
  in kB      -4.72279    -4.14840    -3.52321     0.00000     1.19101    -0.00000
```

There f_xx, f_yy and f_xy are 0.60, 0.60 and 0.00 N/m on the usual mesh, and 0.60, 0.60 and 0.00 on the finer. The largest change of a principal value is 0.00 N/m.

The error bar of this face's principal stresses, in N/m, is 0.151 for the last step and 0.001 for the mesh, which combine as √(0.151² + 0.001²) = 0.151. It leaves out the thickness and the held atoms.

By Tersoff and Hamann's rule, an STM's current follows the density of the states between the Fermi level and the bias, at the tip. The tip is set to follow the density that those states have on average 2.5 Å above the outermost atom, or 8 times their largest near 5 Å if that is more. From VASP's partial densities the program returned:

| States | Window on the slab's zero (eV) | Levels in it | Density followed (e/Å³) | Lowest and highest tip (Å) | Corrugation (Å) |
| --- | --- | --- | --- | --- | --- |
| filled | 0.19 to 0.70 | 56 | 3.11e−05 | −0.34 and 3.01 | at least 3.35 |

The tip is kept between −2.0 and 5 Å. An image that rests on few levels depends on the k-mesh. A crystal with a gap would have to be doped, or be a thin film on a conductor, to be imaged.

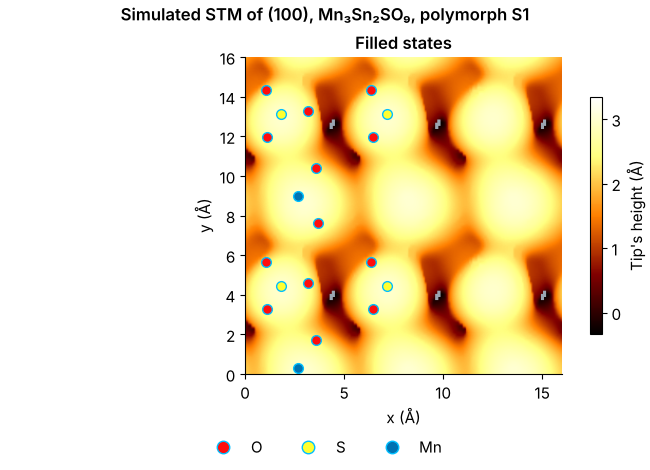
The (100) slab's upper side in a simulated constant-current STM, from its filled states within 0.5 eV of the gap. Heights are from the outermost atom, and the atoms within 1.2 Å of that are marked in the left half. In the grey areas the tip came within 1.5 Å of an atom, or within 0.15 Å of its lowest allowed height, before it reached that current, and gaps of under about 1 Å between such areas are grey too.

#### The (201) face

The slab has 60 atoms in 2 repeats of the crystal, and as cut is 10.5 Å thick between its outermost atoms, with 14.3 Å of vacuum. Its surface cell is 5.346 by 12.878 Å at 102.0°, with an area of 67.35 Å², and its k-mesh is 4×2×1. The cut breaks 1 Sn–O bond and 7 Mn–O bonds in each surface cell. For speed the projectors are applied in real space, here and in the crystal's run. Its two sides differ, so a dipole correction is applied, and the energy is the mean of the two. The 24 atoms nearest the middle are held.

The crystal itself is calculated first, in a cell with the same surface vectors and a 4×2×3 mesh, so that errors of the mesh cancel. VASP printed:

```
  FREE ENERGIE OF THE ION-ELECTRON SYSTEM (eV)
  ---------------------------------------------------
  free  energy   TOTEN  =      -363.34339139 eV

  energy  without entropy=     -363.34339139  energy(sigma->0) =     -363.34339139

 POSITION                                       TOTAL-FORCE (eV/Angst)
 -----------------------------------------------------------------------------------
     -1.56643     12.53372      4.19693        -0.066412     -0.015514      0.049142
      2.89679      8.07915      0.29979         0.052118     -0.082326     -0.011494
      0.12774      4.95283      3.38668         0.051076     -0.013539      0.056424
     -1.55494     11.10763      1.55620         0.017805     -0.018610      0.008148
     -2.43279     15.10085      5.07400        -0.031988      0.000000     -0.000000
      1.10678     11.80000      0.44323        -0.066412      0.015514     -0.049142
      2.92929      5.86798      2.32008        -0.076711      0.000000     -0.000000
      0.12774      6.78313      1.25347         0.051076      0.013539     -0.056424
      1.11827     13.22609      3.08396         0.017805      0.018610     -0.008148
      0.22357     16.25458      4.34036         0.052118      0.082326      0.011494
      1.00308      2.11978      1.80474         0.007852      0.052350     -0.033123
      1.00308      9.61618      2.83541         0.007852     -0.052350      0.033123
      3.18015      3.03774      1.42345        -0.064996     -0.077085     -0.028514
     -2.16627      8.69822      3.21671        -0.064996      0.077085      0.028514
      0.91664     11.40683      5.13974        -0.017958     -0.010764     -0.017172
      1.15455      4.24735      0.67006         0.054566     -0.040451     -0.021302
      1.15455      7.48861      3.97010         0.054566      0.040451      0.021302
     -1.75657      6.19712      5.00827        -0.017958      0.010764      0.017172
      1.86635      8.90417      3.92384        -0.010693     -0.007089     -0.028500
      1.86635      2.83179      0.71631        -0.010693      0.007089      0.028500
     -0.12513     11.43411      3.05862         0.050518     -0.013100     -0.038532
     -0.80597      4.62400      1.44726        -0.002078      0.070602      0.014633
     -0.80597      7.11196      3.19289        -0.002078     -0.070602     -0.014633
     -2.79834     12.89961      1.58154         0.050518      0.013100      0.038532
     -0.57770     14.50415      3.65471        -0.017038     -0.036519      0.006194
      2.09551      9.82958      0.98545        -0.017038      0.036519     -0.006194
      1.96493      5.45757      4.05036         0.011372     -0.029603     -0.010491
     -3.37030     16.93819      5.20806        -0.011781      0.016323     -0.016374
     -3.37031     13.26352      4.93995        -0.011781     -0.016323      0.016374
      1.96493      6.27839      0.58980         0.011372      0.029603      0.010491
 -----------------------------------------------------------------------------------
    total drift:                                0.029292      0.006869      0.007872
```

Its 30 atoms have −363.3434 eV, or −12.11145 eV each, and its largest force is 0.105 eV/Å. Those leftover forces are taken off the slab's, and the work that they do is added back to its energy, so that only the face moves the atoms.

The slab's point 1:

```
       N       E                     dE             d eps       ncg     rms          rms(c)
DAV:   1    -0.717428965427E+03   -0.71743E+03   -0.13787E+01 15104   0.332E+01    0.520E+00
DAV:   2    -0.717511813616E+03   -0.82848E-01   -0.19518E+00 15872   0.157E+01    0.351E+00
DAV:   3    -0.717499575471E+03    0.12238E-01   -0.46526E-01 15936   0.814E+00    0.263E+00
DAV:   4    -0.717504815631E+03   -0.52402E-02   -0.22078E-01 15744   0.592E+00    0.185E+00
DAV:   5    -0.717512801551E+03   -0.79859E-02   -0.13008E-01 15936   0.301E+00    0.109E+00
DAV:   6    -0.717512364941E+03    0.43661E-03   -0.36253E-02 14120   0.283E+00    0.616E-01
DAV:   7    -0.717511982891E+03    0.38205E-03   -0.16809E-02 15832   0.114E+00    0.363E-01
DAV:   8    -0.717512005828E+03   -0.22937E-04   -0.39392E-03 13968   0.966E-01    0.207E-01
DAV:   9    -0.717512229661E+03   -0.22383E-03   -0.37976E-03 15464   0.629E-01    0.151E-01
DAV:  10    -0.717512334404E+03   -0.10474E-03   -0.11586E-03 14128   0.346E-01    0.635E-02
DAV:  11    -0.717512500011E+03   -0.16561E-03   -0.27256E-04 11016   0.224E-01    0.559E-02
DAV:  12    -0.717512599133E+03   -0.99122E-04   -0.21488E-04 10816   0.134E-01    0.320E-02
DAV:  13    -0.717512640720E+03   -0.41587E-04   -0.47291E-05  7208   0.151E-01    0.152E-02
DAV:  14    -0.717512693219E+03   -0.52499E-04   -0.24304E-05  6600   0.780E-02    0.719E-03
DAV:  15    -0.717512719298E+03   -0.26079E-04   -0.20542E-05  6448   0.511E-02    0.781E-03
DAV:  16    -0.717512772210E+03   -0.52913E-04   -0.15970E-05  6464   0.622E-02    0.419E-03
DAV:  17    -0.717512805731E+03   -0.33521E-04   -0.33947E-05  6896   0.433E-02    0.416E-03
DAV:  18    -0.717512818569E+03   -0.12838E-04   -0.22012E-05  6592   0.527E-02
   1 F= -.71751282E+03 E0= -.71751238E+03  d E =-.870671E-03  mag=    -0.0000

  FREE ENERGIE OF THE ION-ELECTRON SYSTEM (eV)
  ---------------------------------------------------
  free  energy   TOTEN  =      -717.51281857 eV

  energy  without entropy=     -717.51194790  energy(sigma->0) =     -717.51238323

 dipolmoment           0.000000      0.000000     -0.083554 electrons x Angstroem

 POSITION                                       TOTAL-FORCE (eV/Angst)
 -----------------------------------------------------------------------------------
      3.04698      5.88002      7.07994         0.327728      0.323043      0.722405
      1.22127      9.76723      7.42178         0.036973     -0.175437      0.340495
      3.67634      0.72317      7.93315        -0.194975     -0.029323      0.223995
      3.26655      8.48833      7.82980        -0.118335     -0.084003      0.024872
      0.07381      5.08753      8.17418        -0.042977      0.239926      0.039014
      0.99970      7.51961      8.36935         0.066643     -0.032991     -0.057467
     -1.54327     12.45144      9.00103         0.001485      0.083036     -0.041154
      2.86184      3.67047      9.13183         0.014054      0.066591     -0.115592
      3.52089      6.21898      9.82677         0.063509      0.082395     -0.175045
      0.24979      2.51866      9.79774        -0.005388     -0.019233     -0.084053
      0.94857     11.39728      9.98281        -0.013693     -0.045303     -0.211234
      2.89679      1.34937     10.62757         0.090915     -0.120060     -0.014882
      1.10678      5.07022     10.77100        -0.315535     -0.064626     -0.554473
     -1.51866     10.11533     10.99783         0.051645      0.025217     -0.016255
      0.12774      0.05335     11.58124         0.003425      0.269424     -0.428325
      0.50694      8.90572     11.75122         0.026725     -0.019588     -0.017973
      3.79148      4.37785     11.88397         0.072244     -0.075656     -0.402685
     -1.67013      7.98777     12.13251         0.015865      0.072149      0.076636
      0.25608     11.73596     12.64785        -0.064551      0.021713      0.036611
      1.00308      2.88639     13.16319         0.131275     -0.170953      0.084366
      1.11827      6.49631     13.41173         0.067224      0.155568      0.301038
      3.18015      1.96844     13.54448        -0.029990      0.076586      0.175275
      2.80095     10.82081     13.71446         0.025019     -0.195936      0.438903
      1.15455      0.75883     14.29787         0.118067      0.117607      0.043145
      3.78000      5.80394     14.52470        -0.118462      0.201441      0.474976
      0.23226      9.52489     14.65920         0.011843      0.123365      0.016423
      0.94143     12.07555     15.32969        -0.021138      0.039177      0.067598
      2.93611      8.36663     15.50449         0.027879      0.083554     -0.017698
      0.82637      4.64151     15.42598         0.315466     -0.127919     -0.335524
      0.22183      7.20460     16.20941         0.123478      0.293434     -0.227425
     -1.54361     11.01966     16.30154        -0.016295     -0.065920     -0.064086
      3.80335      3.25262     16.82357        -0.077453     -0.430873     -0.069033
      2.69384      5.72647     17.09470        -0.261819      0.012312     -0.400841
      0.52983      2.36815     17.77591        -0.117261     -0.130089     -0.255371
      1.00699     10.12750     17.36229        -0.205032      0.074189     -0.266146
      3.81632      1.07910     17.92731        -0.013071     -0.000032     -0.271963
      1.90546      8.86149      8.44122        -0.064016      0.057999     -0.316153
     -0.80686      8.69977     11.04409        -0.010076     -0.140347     -0.197239
      1.86635      2.17439     14.25162        -0.110829     -0.058016     -0.115038
      4.66038      1.91062     16.96115        -0.153661      0.228452      0.396588
      0.16271     11.45915      7.98338         0.223043     -0.007207      0.265653
     -0.93226      6.80903      7.84682        -0.360682     -0.364377      0.111960
      2.06698      1.87737      8.55515         0.103543     -0.080507      0.328780
      2.09551      3.09979     11.31322         0.020174      0.371167     -0.013832
      1.86724     10.49198     11.77504         0.081062      0.007512      0.074126
      2.54808      6.16983     11.90931        -0.067191     -0.077888     -0.115350
     -0.12513      4.70433     13.38639        -0.138195      0.084314      0.092142
      4.54045      0.38218     13.52066         0.072154     -0.058723     -0.069677
     -0.57770      7.77436     13.98248         0.006684     -0.368329     -0.055968
     -0.61304      8.99992     16.72171         0.152850     -0.052604     -0.283040
      1.80794      3.81235     17.11654         0.036579      0.225501     -0.152532
      0.13922     11.97658     17.33526         0.274861      0.116442     -0.244393
      1.95525      5.49394      8.73852         0.107704     -0.083732      0.011222
      4.66995      0.67480      9.70455        -0.092749     -0.055515      0.123212
     -0.71324      4.38031      9.99610         0.016111     -0.012085      0.213385
     -0.70828     12.14637     10.91757        -0.011095     -0.116783      0.140171
     -0.70828     11.32555     14.37813         0.058446      0.099911     -0.090094
      1.97170      6.50925     15.28559        -0.041788     -0.211345      0.350992
      1.99541     10.20825     15.58473        -0.096358     -0.066598      0.085210
     -0.72103      5.38859     16.55219         0.017941     -0.010030      0.421347
 -----------------------------------------------------------------------------------
    total drift:                               -0.006416      0.014557     -0.037472
```

The slab's point 2, which is its lowest:

```
       N       E                     dE             d eps       ncg     rms          rms(c)
DAV:   1    -0.642792205343E+03   -0.64279E+03   -0.23783E+03 12572   0.459E+02    0.188E+01
DAV:   2    -0.711268843449E+03   -0.68477E+02   -0.63790E+02 15832   0.128E+02    0.103E+01
DAV:   3    -0.716616526513E+03   -0.53477E+01   -0.43943E+01 15640   0.550E+01    0.651E+00
DAV:   4    -0.717507594266E+03   -0.89107E+00   -0.74231E+00 15784   0.191E+01    0.443E+00
DAV:   5    -0.717576937225E+03   -0.69343E-01   -0.16089E+00 15936   0.127E+01    0.246E+00
DAV:   6    -0.717582647122E+03   -0.57099E-02   -0.55529E-01 15936   0.729E+00    0.133E+00
DAV:   7    -0.717602698461E+03   -0.20051E-01   -0.21422E-01 15912   0.429E+00    0.724E-01
DAV:   8    -0.717605000944E+03   -0.23025E-02   -0.67521E-02 15736   0.341E+00    0.569E-01
DAV:   9    -0.717607105809E+03   -0.21049E-02   -0.23867E-02 15888   0.132E+00    0.429E-01
DAV:  10    -0.717606453050E+03    0.65276E-03   -0.81874E-03 15104   0.138E+00    0.136E-01
DAV:  11    -0.717606687011E+03   -0.23396E-03   -0.41716E-03 15792   0.594E-01    0.695E-02
DAV:  12    -0.717606868616E+03   -0.18161E-03   -0.13827E-03 15784   0.367E-01    0.522E-02
DAV:  13    -0.717607034239E+03   -0.16562E-03   -0.63096E-04 14928   0.242E-01    0.383E-02
DAV:  14    -0.717607297212E+03   -0.26297E-03   -0.26052E-04 10688   0.232E-01    0.182E-02
DAV:  15    -0.717607567839E+03   -0.27063E-03   -0.26058E-04 10776   0.227E-01    0.164E-02
DAV:  16    -0.717607773724E+03   -0.20588E-03   -0.28831E-04 12456   0.137E-01    0.162E-02
DAV:  17    -0.717607972224E+03   -0.19850E-03   -0.37943E-05  7040   0.876E-02    0.115E-02
DAV:  18    -0.717608357632E+03   -0.38541E-03   -0.72062E-05  8152   0.100E-01    0.682E-03
DAV:  19    -0.717608622675E+03   -0.26504E-03   -0.15457E-04 10040   0.699E-02    0.673E-03
DAV:  20    -0.717608678926E+03   -0.56251E-04   -0.18263E-05  6680   0.568E-02    0.596E-03
DAV:  21    -0.717608835236E+03   -0.15631E-03   -0.11713E-05  6536   0.379E-02    0.367E-03
DAV:  22    -0.717608957497E+03   -0.12226E-03   -0.24457E-05  6936   0.398E-02    0.324E-03
DAV:  23    -0.717609012192E+03   -0.54696E-04   -0.17479E-05  6672   0.394E-02    0.277E-03
DAV:  24    -0.717609085445E+03   -0.73253E-04   -0.16343E-05  6736   0.448E-02    0.214E-03
DAV:  25    -0.717609108615E+03   -0.23170E-04   -0.19247E-05  6648   0.374E-02    0.239E-03
DAV:  26    -0.717609115163E+03   -0.65484E-05   -0.10311E-05  6432   0.437E-02
   1 F= -.71760912E+03 E0= -.71760912E+03  d E =-.169746E-21  mag=    -0.0000

  FREE ENERGIE OF THE ION-ELECTRON SYSTEM (eV)
  ---------------------------------------------------
  free  energy   TOTEN  =      -717.60911516 eV

  energy  without entropy=     -717.60911516  energy(sigma->0) =     -717.60911516

 dipolmoment           0.000000      0.000000     -0.260077 electrons x Angstroem

 POSITION                                       TOTAL-FORCE (eV/Angst)
 -----------------------------------------------------------------------------------
      3.09325      5.92559      7.20325        -0.095083     -0.033174     -0.002697
      1.19115      9.73432      7.50509         0.023137     -0.017770      0.014761
      3.65231      0.71238      7.98257         0.043301      0.017996      0.031603
      3.26061      8.48925      7.87223        -0.074775      0.077196      0.056297
      0.07195      5.11556      8.21108         0.073782     -0.070245      0.169048
      1.01747      7.50044      8.43381         0.025017      0.013007      0.043988
     -1.54050     12.46115      9.00494        -0.079430     -0.015259      0.137113
      2.87217      3.66820      9.12847         0.059864      0.095362      0.115184
      3.53236      6.22258      9.86730        -0.009264     -0.008496      0.129197
      0.25458      2.51684      9.79804        -0.031843      0.013029      0.072719
      0.95617     11.39060      9.99206        -0.023240     -0.018170      0.076367
      2.89679      1.34937     10.62757         0.073742     -0.085109      0.244168
      1.10678      5.07022     10.77100        -0.208203     -0.129870     -0.275505
     -1.51866     10.11533     10.99783         0.067664      0.076352     -0.008509
      0.12774      0.05335     11.58124         0.027249      0.286676     -0.259686
      0.50694      8.90572     11.75122        -0.002304     -0.037565     -0.060310
      3.79148      4.37785     11.88397         0.023000     -0.201658     -0.184111
     -1.67013      7.98777     12.13251         0.031898      0.124265      0.071851
      0.25608     11.73596     12.64785        -0.113733      0.096315     -0.032364
      1.00308      2.88639     13.16319         0.197734     -0.259332      0.139183
      1.11827      6.49631     13.41173         0.113009      0.180039      0.095012
      3.18015      1.96844     13.54448        -0.098478      0.127471      0.254973
      2.80095     10.82081     13.71446         0.056434     -0.202240      0.345743
      1.15455      0.75883     14.29787         0.163122      0.217224      0.106386
      3.78000      5.80394     14.52470        -0.042453      0.188266      0.555786
      0.23921      9.53785     14.60397         0.063655     -0.009313      0.189029
      0.94825     12.07729     15.29971        -0.034059      0.005116      0.161047
      2.94494      8.36523     15.48622        -0.025073     -0.107391      0.109305
      0.80761      4.64048     15.34381        -0.114479      0.037645      0.632319
      0.23415      7.23924     16.11208        -0.056509     -0.425927      0.490223
     -1.54942     11.00579     16.28075        -0.047546     -0.011220      0.036238
      3.76730      3.18543     16.73072         0.070768      0.441950      0.086203
      2.64911      5.67057     17.03320         0.396826     -0.098854      0.277591
      0.53448      2.29892     17.58478        -0.004151      0.126702      0.036637
      0.95937     10.13362     17.29734         0.003709     -0.094294      0.055856
      3.81093      1.05263     17.87360         0.025924      0.128406     -0.060987
      1.91010      8.84620      8.50214         0.014486     -0.007673     -0.006386
     -0.80686      8.69977     11.04409         0.004693     -0.142037     -0.118325
      1.86635      2.17439     14.25162        -0.132701     -0.153873     -0.414937
      4.60917      1.86698     16.85803         0.100876     -0.358281     -0.016909
      0.18659     11.44365      8.03775         0.026257     -0.035524     -0.089905
     -0.92427      6.82931      7.97217        -0.016174     -0.038295     -0.093315
      2.06998      1.86933      8.61310        -0.003303     -0.040665     -0.039569
      2.09551      3.09979     11.31322         0.031973      0.374743      0.040762
      1.86724     10.49198     11.77504         0.067896     -0.076498      0.072566
      2.54808      6.16983     11.90931        -0.026505      0.010927     -0.020094
     -0.12513      4.70433     13.38639        -0.334933      0.197151      0.059370
      4.54045      0.38218     13.52066         0.070752     -0.075991     -0.110237
     -0.57770      7.77436     13.98248        -0.016640     -0.563068     -0.296444
     -0.61454      8.99090     16.64317        -0.025216      0.212703     -0.093266
      1.80009      3.76990     16.95662        -0.025697     -0.117658     -0.068533
      0.14487     11.99349     17.26889        -0.006245     -0.064766     -0.050218
      1.95495      5.48700      8.78911         0.021448      0.040115     -0.146237
      4.67393      0.67257      9.72643        -0.022812     -0.012997     -0.115363
     -0.71115      4.37122     10.01974        -0.006503      0.040752     -0.210851
     -0.70828     12.14637     10.91757         0.026863     -0.256707      0.204277
     -0.70828     11.32555     14.37813        -0.084099      0.200149     -0.513717
      1.98388      6.47781     15.26919         0.132582      0.199629     -0.564214
      1.99194     10.18679     15.56414         0.015830      0.166544     -0.224192
     -0.67765      5.40171     16.65980        -0.292040      0.074189     -1.033921
 -----------------------------------------------------------------------------------
    total drift:                               -0.011802     -0.000025     -0.009153

 magnetization (x)

# of ion       s       p       d       f       tot
--------------------------------------------------
    1       -0.002   0.044  -0.003   0.000   0.039
    2       -0.002  -0.009  -0.003   0.000  -0.015
    3       -0.008  -0.058  -0.004   0.000  -0.070
    4       -0.002   0.007  -0.002   0.000   0.003
    5       -0.000   0.023  -0.001   0.000   0.021
    6       -0.002  -0.003  -0.002   0.000  -0.007
    7       -0.009  -0.026  -0.002   0.000  -0.037
    8       -0.002  -0.004  -0.002   0.000  -0.009
    9       -0.003  -0.041  -0.000   0.000  -0.044
   10       -0.001   0.005  -0.001   0.000   0.004
   11       -0.001  -0.019  -0.000   0.000  -0.020
   12       -0.001  -0.013   0.002   0.000  -0.012
   13        0.008   0.028   0.003   0.000   0.039
   14        0.004   0.007   0.002   0.000   0.013
   15       -0.002   0.001  -0.001   0.000  -0.002
   16        0.004   0.014   0.003   0.000   0.021
   17        0.005   0.029   0.001   0.000   0.035
   18        0.001   0.007   0.000   0.000   0.008
   19       -0.000  -0.001   0.000   0.000  -0.001
   20       -0.002  -0.008  -0.000   0.000  -0.010
   21       -0.006  -0.032  -0.001   0.000  -0.039
   22       -0.004  -0.013  -0.003   0.000  -0.020
   23        0.002  -0.003   0.001   0.000   0.000
   24       -0.004  -0.007  -0.002   0.000  -0.013
   25       -0.009  -0.021  -0.003   0.000  -0.032
   26       -0.000   0.013  -0.002   0.000   0.011
   27        0.001   0.019   0.000   0.000   0.021
   28        0.000  -0.005   0.001   0.000  -0.004
   29       -0.004  -0.066   0.000   0.000  -0.069
   30       -0.003  -0.081   0.002   0.000  -0.081
   31        0.009   0.028   0.002   0.000   0.040
   32        0.002  -0.028   0.003   0.000  -0.022
   33       -0.004  -0.099   0.001   0.000  -0.102
   34        0.003   0.005   0.003   0.000   0.011
   35        0.008   0.056   0.004   0.000   0.068
   36        0.002   0.011   0.003   0.000   0.017
   37       -0.001  -0.004   0.000   0.000  -0.005
   38        0.001   0.005   0.000   0.000   0.006
   39        0.002  -0.003   0.000   0.000  -0.002
   40        0.001   0.006   0.000   0.000   0.007
   41       -0.025  -0.029  -4.350  -0.001  -4.405
   42       -0.023  -0.016  -3.667   0.000  -3.706
   43       -0.027  -0.024  -4.364  -0.001  -4.416
   44        0.018   0.021   4.409   0.000   4.449
   45        0.017   0.019   4.423   0.000   4.459
   46        0.020   0.021   4.389   0.000   4.430
   47       -0.020  -0.021  -4.385  -0.000  -4.427
   48       -0.017  -0.019  -4.422  -0.000  -4.459
   49       -0.019  -0.021  -4.409  -0.000  -4.449
   50        0.028   0.024   4.340   0.001   4.393
   51        0.025   0.027   4.301   0.000   4.353
   52        0.026   0.029   4.341   0.001   4.398
   53       -0.009  -0.007  -0.001  -0.001  -0.018
   54       -0.007  -0.001   0.001  -0.002  -0.009
   55       -0.001  -0.003  -0.000   0.001  -0.004
   56       -0.004  -0.002  -0.000  -0.000  -0.006
   57        0.003   0.001   0.000   0.000   0.005
   58        0.000   0.004  -0.001  -0.001   0.002
   59        0.007   0.001  -0.001   0.002   0.008
   60       -0.111  -0.113  -0.012   0.001  -0.236
--------------------------------------------------
tot         -0.134  -0.345   0.590  -0.001   0.110
```

The slab's point 3:

```
       N       E                     dE             d eps       ncg     rms          rms(c)
DAV:   1    -0.680899922288E+03   -0.68090E+03   -0.19957E+03 12108   0.301E+02    0.142E+01
DAV:   2    -0.714302205794E+03   -0.33402E+02   -0.32643E+02 15864   0.105E+02    0.604E+00
DAV:   3    -0.717222286936E+03   -0.29201E+01   -0.29998E+01 15304   0.500E+01    0.542E+00
DAV:   4    -0.717631893667E+03   -0.40961E+00   -0.48829E+00 15808   0.162E+01    0.543E+00
DAV:   5    -0.717647900775E+03   -0.16007E-01   -0.95712E-01 15760   0.803E+00    0.527E+00
DAV:   6    -0.717773540015E+03   -0.12564E+00   -0.52480E+00 15464   0.263E+01    0.756E+00
DAV:   7    -0.717745188988E+03    0.28351E-01   -0.14383E+00 15776   0.865E+00    0.691E+00
DAV:   8    -0.717514334720E+03    0.23085E+00   -0.35907E-01 15368   0.575E+00    0.292E+00
DAV:   9    -0.717787095974E+03   -0.27276E+00   -0.97909E-01 15632   0.961E+00    0.717E+00
DAV:  10    -0.717533965445E+03    0.25313E+00   -0.27044E-01 15336   0.661E+00    0.683E+00
DAV:  11    -0.717402468910E+03    0.13150E+00   -0.79120E-01 15872   0.727E+00    0.183E+00
DAV:  12    -0.717415311208E+03   -0.12842E-01   -0.11553E-01 15752   0.296E+00    0.157E+00
DAV:  13    -0.717411987969E+03    0.33232E-02   -0.21167E-02 15304   0.179E+00    0.142E+00
DAV:  14    -0.717405093730E+03    0.68942E-02   -0.99269E-03 15120   0.161E+00    0.125E+00
DAV:  15    -0.717401149377E+03    0.39444E-02   -0.28169E-02 15096   0.313E+00    0.103E+00
DAV:  16    -0.717401879387E+03   -0.73001E-03   -0.18207E-02 15568   0.910E-01    0.103E+00
DAV:  17    -0.717400944127E+03    0.93526E-03   -0.36922E-03 15120   0.697E-01    0.908E-01
DAV:  18    -0.717399345911E+03    0.15982E-02   -0.21705E-03 14976   0.104E+00    0.219E-01
DAV:  19    -0.717401154146E+03   -0.18082E-02   -0.27364E-03 15440   0.520E-01    0.353E-01
DAV:  20    -0.717400931590E+03    0.22256E-03   -0.61721E-04 14288   0.515E-01    0.959E-02
DAV:  21    -0.717401422164E+03   -0.49057E-03   -0.49314E-04 13416   0.243E-01    0.107E-01
DAV:  22    -0.717401877733E+03   -0.45557E-03   -0.74014E-04 11784   0.520E-01    0.332E-01
DAV:  23    -0.717402128336E+03   -0.25060E-03   -0.79590E-04 12736   0.516E-01    0.887E-02
DAV:  24    -0.717402197655E+03   -0.69319E-04   -0.40203E-04 12072   0.185E-01    0.355E-02
DAV:  25    -0.717402463482E+03   -0.26583E-03   -0.12063E-04  8440   0.123E-01    0.160E-01
DAV:  26    -0.717402727095E+03   -0.26361E-03   -0.21794E-04 10464   0.166E-01    0.836E-02
DAV:  27    -0.717402871770E+03   -0.14467E-03   -0.15467E-04 10424   0.758E-02    0.530E-02
DAV:  28    -0.717403029392E+03   -0.15762E-03   -0.34761E-05  6920   0.703E-02    0.789E-02
DAV:  29    -0.717403216414E+03   -0.18702E-03   -0.10195E-04  8064   0.732E-02    0.453E-02
DAV:  30    -0.717403261424E+03   -0.45010E-04   -0.39322E-05  7152   0.660E-02    0.121E-02
DAV:  31    -0.717403288154E+03   -0.26730E-04   -0.25489E-05  6688   0.502E-02    0.116E-02
DAV:  32    -0.717403344098E+03   -0.55944E-04   -0.13257E-05  6432   0.518E-02    0.444E-03
DAV:  33    -0.717403386146E+03   -0.42048E-04   -0.22230E-05  6728   0.550E-02    0.176E-02
DAV:  34    -0.717403409111E+03   -0.22965E-04   -0.13011E-05  6432   0.413E-02    0.209E-02
DAV:  35    -0.717403422099E+03   -0.12987E-04   -0.13450E-05  6496   0.369E-02
   1 F= -.71740342E+03 E0= -.71740050E+03  d E =-.584371E-02  mag=    -0.0000

  FREE ENERGIE OF THE ION-ELECTRON SYSTEM (eV)
  ---------------------------------------------------
  free  energy   TOTEN  =      -717.40342210 eV

  energy  without entropy=     -717.39757839  energy(sigma->0) =     -717.40050025

 dipolmoment           0.000000      0.000000     -0.182022 electrons x Angstroem
```

For each point the relaxation's driver returned the following. Its force is the largest on a free atom, after the crystal's are taken off.

| Point | Energy (eV) | Work added back (eV) | Largest force (eV/Å) | Surface energy (J/m²) | Expected further fall (J/m²) | Electronic cycles |
| --- | --- | --- | --- | --- | --- | --- |
| 1 | −717.5124 | −0.0468 | 0.887 | 1.0856 | 0.0302 | 18 |
| 2 | −717.6091 | −0.0508 | 1.085 | 1.0737 | 0.0337 | 26 |
| 3 | −717.4005 | −0.0551 | 1.285 | 1.0980 | 0.0732 | 35 |

At the lowest point, γ = (E_slab + W − N e_crystal)/2A = (−717.6091 + (−0.0508) − 60 × (−12.11145))/(2 × 67.35) = 0.06701 eV/Å², or 1.074 J/m². The later steps didn't lower it. PET-OMat gave 0.981. The largest force on a held atom is 0.64 eV/Å. The relaxation was stopped before it finished, and a further step is expected to gain 0.034 J/m², so this is an upper bound.

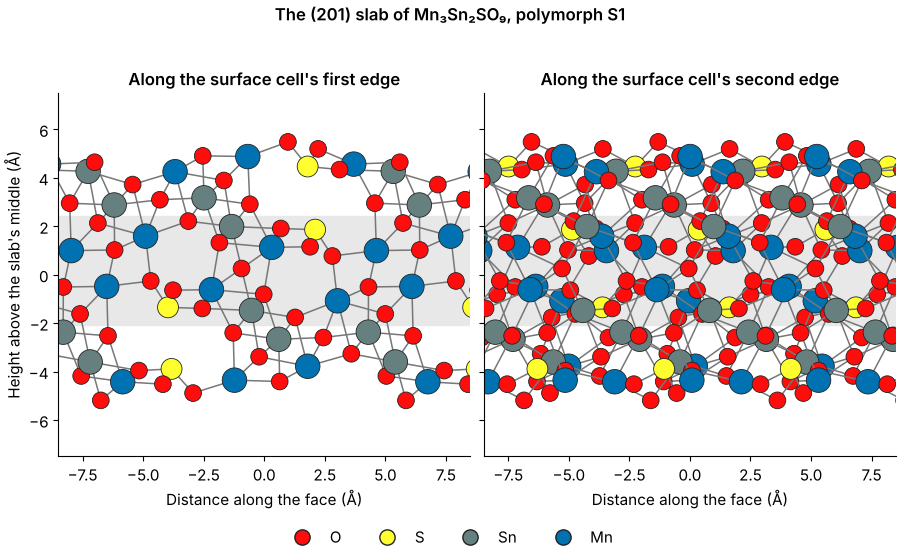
The (201) slab at its lowest point in DFT, seen edge on from two directions, with vacuum above and below. The grey band spans the atoms that were held where the crystal has them.

To test the thickness, the same cut is relaxed in PET-OMat with more repeats and a deeper skin of free atoms, in the cut's own symmetry. It returned:

| Atoms | Thickness (Å) | Energy (eV) | Crystal's energy per atom (eV) | γ (J/m²) |
| --- | --- | --- | --- | --- |
| 60 | 10.50 | −408.7159 | −6.949439 | 0.9813 |
| 90 | 16.01 | −617.4026 | −6.949439 | 0.9571 |
| 120 | 21.52 | −825.9669 | −6.949439 | 0.9474 |

Once relaxed it has O outermost. The atom that moved most is O 6, by 0.38 Å. The atoms are numbered in the order of VASP's output. In the table x and y lie in the face and z is the height above the slab's middle, all in Å. The move is from the atom's place in the crystal, and a positive outward move is away from the middle. Neighbours are counted out to the bonds' cutoffs.

| Atom | x | y | z | Move | Outward | Neighbours in the crystal, as cut and relaxed |
| --- | --- | --- | --- | --- | --- | --- |
| O 1 | 3.093 | 5.926 | −5.187 | 0.185 | −0.063 | 4, 2, 2 |
| O 2 | 1.191 | 9.734 | −4.885 | 0.268 | +0.150 | 3, 2, 2 |
| O 3 | 3.652 | 0.712 | −4.408 | 0.181 | −0.079 | 4, 3, 3 |
| O 4 | 3.261 | 8.489 | −4.518 | 0.278 | +0.164 | 2, 2, 2 |
| O 5 | 0.072 | 5.116 | −4.179 | 0.172 | −0.004 | 4, 3, 3 |
| O 6 | 1.017 | 7.500 | −3.956 | 0.382 | +0.356 | 3, 3, 3 |
| O 7 | −1.540 | 12.461 | −3.385 | 0.078 | +0.012 | 4, 4, 4 |
| O 8 | 2.872 | 3.668 | −3.262 | 0.042 | +0.032 | 4, 4, 4 |
| O 9 | 3.532 | 6.223 | −2.523 | 0.074 | −0.039 | 4, 4, 4 |
| O 10 | 0.255 | 2.517 | −2.592 | 0.098 | +0.096 | 4, 4, 4 |
| O 11 | 0.956 | 11.391 | −2.398 | 0.054 | −0.032 | 4, 4, 4 |
| O 12 | 2.897 | 1.349 | −1.763 | held |  | 4, 4, 4 |
| O 13 | 1.107 | 5.070 | −1.619 | held |  | 4, 4, 4 |
| O 14 | −1.519 | 10.115 | −1.392 | held |  | 3, 3, 3 |
| O 15 | 0.128 | 0.053 | −0.809 | held |  | 4, 4, 4 |
| O 16 | 0.507 | 8.906 | −0.639 | held |  | 2, 2, 2 |
| O 17 | 3.791 | 4.378 | −0.506 | held |  | 4, 4, 4 |
| O 18 | −1.670 | 7.988 | −0.258 | held |  | 3, 3, 3 |
| O 19 | 0.256 | 11.736 | 0.258 | held |  | 4, 4, 4 |
| O 20 | 1.003 | 2.886 | 0.773 | held |  | 3, 3, 3 |
| O 21 | 1.118 | 6.496 | 1.022 | held |  | 4, 4, 4 |
| O 22 | 3.180 | 1.968 | 1.154 | held |  | 2, 2, 2 |
| O 23 | 2.801 | 10.821 | 1.324 | held |  | 4, 4, 4 |
| O 24 | 1.155 | 0.759 | 1.908 | held |  | 3, 3, 3 |
| O 25 | 3.780 | 5.804 | 2.135 | held |  | 4, 4, 4 |
| O 26 | 0.239 | 9.538 | 2.214 | 0.067 | −0.064 | 4, 4, 4 |
| O 27 | 0.948 | 12.077 | 2.910 | 0.050 | −0.036 | 4, 4, 4 |
| O 28 | 2.945 | 8.365 | 3.096 | 0.090 | +0.084 | 4, 4, 4 |
| O 29 | 0.808 | 4.640 | 2.954 | 0.169 | −0.124 | 4, 4, 4 |
| O 30 | 0.234 | 7.239 | 3.722 | 0.034 | −0.023 | 4, 4, 4 |
| O 31 | −1.549 | 11.006 | 3.891 | 0.070 | +0.002 | 4, 4, 4 |
| O 32 | 3.767 | 3.185 | 4.341 | 0.307 | +0.225 | 3, 3, 3 |
| O 33 | 2.649 | 5.671 | 4.643 | 0.298 | −0.056 | 4, 3, 3 |
| O 34 | 0.534 | 2.299 | 5.195 | 0.349 | +0.326 | 2, 2, 2 |
| O 35 | 0.959 | 10.134 | 4.907 | 0.216 | −0.094 | 4, 3, 3 |
| O 36 | 3.811 | 1.053 | 5.483 | 0.339 | +0.233 | 3, 2, 2 |
| S 37 | 1.910 | 8.846 | −3.888 | 0.252 | +0.242 | 3, 3, 3 |
| S 38 | −0.807 | 8.700 | −1.346 | held |  | 3, 3, 3 |
| S 39 | 1.866 | 2.174 | 1.861 | held |  | 3, 3, 3 |
| S 40 | 4.609 | 1.867 | 4.468 | 0.330 | +0.306 | 3, 3, 3 |
| Mn 41 | 0.187 | 11.444 | −4.352 | 0.350 | −0.159 | 5, 4, 4 |
| Mn 42 | −0.924 | 6.829 | −4.418 | 0.309 | +0.041 | 6, 5, 5 |
| Mn 43 | 2.070 | 1.869 | −3.777 | 0.146 | −0.138 | 6, 5, 5 |
| Mn 44 | 2.096 | 3.100 | −1.077 | held |  | 6, 6, 6 |
| Mn 45 | 1.867 | 10.492 | −0.615 | held |  | 6, 6, 6 |
| Mn 46 | 2.548 | 6.170 | −0.481 | held |  | 5, 5, 5 |
| Mn 47 | −0.125 | 4.704 | 0.996 | held |  | 5, 5, 5 |
| Mn 48 | 4.540 | 0.382 | 1.130 | held |  | 6, 6, 6 |
| Mn 49 | −0.578 | 7.774 | 1.592 | held |  | 6, 6, 6 |
| Mn 50 | −0.615 | 8.991 | 4.253 | 0.183 | −0.178 | 6, 5, 5 |
| Mn 51 | 1.800 | 3.770 | 4.566 | 0.333 | −0.326 | 6, 4, 4 |
| Mn 52 | 0.145 | 11.993 | 4.879 | 0.311 | −0.148 | 5, 4, 4 |
| Sn 53 | 1.955 | 5.487 | −3.601 | 0.087 | +0.081 | 6, 6, 6 |
| Sn 54 | 4.674 | 0.673 | −2.664 | 0.042 | +0.033 | 6, 6, 6 |
| Sn 55 | −0.711 | 4.371 | −2.370 | 0.035 | +0.008 | 6, 6, 6 |
| Sn 56 | −0.708 | 12.146 | −1.473 | held |  | 6, 6, 6 |
| Sn 57 | −0.708 | 11.326 | 1.988 | held |  | 6, 6, 6 |
| Sn 58 | 1.984 | 6.478 | 2.879 | 0.056 | +0.001 | 6, 6, 6 |
| Sn 59 | 1.992 | 10.187 | 3.174 | 0.039 | +0.028 | 6, 6, 6 |
| Sn 60 | −0.678 | 5.402 | 4.270 | 0.237 | +0.234 | 6, 5, 5 |

These are the cut slab's bonds that have an atom within 2 Å of the outermost ones, with the same pairs of atoms after relaxing.

| Bond | Count | Mean and range as cut (Å) | Relaxed (Å) |
| --- | --- | --- | --- |
| Mn–O | 29 | 2.234 (2.04 to 2.41) | 2.122 (1.78 to 2.39) |
| O–S | 6 | 1.551 (1.51 to 1.59) | 1.548 (1.52 to 1.62) |
| Sn–O | 21 | 2.079 (2.02 to 2.19) | 2.116 (2.00 to 2.39) |

No surface stress is taken from this slab, since a held atom is under more than 0.5 eV/Å or has lost a neighbour.

#### The (001) face

The slab has 60 atoms in 2 repeats of the crystal, and as cut is 17.4 Å thick between its outermost atoms, with 14.3 Å of vacuum. Its surface cell is 5.346 by 8.480 Å at 108.4°, with an area of 43.03 Å², and its k-mesh is 4×3×1. The cut breaks 3 Sn–O bonds and 5 Mn–O bonds in each surface cell. For speed the projectors are applied in real space, here and in the crystal's run. Its two sides differ, so a dipole correction is applied, and the energy is the mean of the two. The 19 atoms nearest the middle are held.

The crystal itself is calculated first, in a cell with the same surface vectors and a 4×3×2 mesh, so that errors of the mesh cancel. VASP printed:

```
  FREE ENERGIE OF THE ION-ELECTRON SYSTEM (eV)
  ---------------------------------------------------
  free  energy   TOTEN  =      -363.34256319 eV

  energy  without entropy=     -363.34256319  energy(sigma->0) =     -363.34256319

 POSITION                                       TOTAL-FORCE (eV/Angst)
 -----------------------------------------------------------------------------------
      1.10678      5.00724      2.84033        -0.066557      0.022522      0.045882
     -2.44963      7.14013      3.04744         0.050370     -0.068297      0.048291
      0.12774      6.97325      7.43776         0.050200      0.028775      0.050976
      1.11827      2.16018      1.89089         0.016573     -0.007770      0.018302
      0.24042      7.47925      1.72294        -0.032958     -0.000000      0.000000
      3.77999      1.90331      0.60555        -0.066557     -0.022522     -0.045882
     -2.41713      6.91055      6.03376        -0.077608      0.000000      0.000000
      0.12774      6.84784      4.62976         0.050200     -0.028775     -0.050976
     -1.55494      4.75037      1.55499         0.016573      0.007770     -0.018302
     -2.44964      7.81837      0.39844         0.050370      0.068297     -0.048291
      1.00308      3.82495      8.22320         0.006767      0.014932     -0.060038
      3.67629      1.94819      3.84432         0.006767     -0.014932      0.060038
      3.18015      4.23331      7.31696        -0.065863     -0.074323      0.032518
      0.50694      1.53983      4.75056        -0.065863      0.074323     -0.032518
     -1.75657      4.83083      4.29898        -0.018694     -0.020057     -0.005833
      1.15455      4.59967      5.93981         0.053600     -0.044204      0.012578
      3.82776      1.17347      6.12771         0.053600      0.044204     -0.012578
      0.91664      0.94231      7.76854        -0.018694      0.020057      0.005833
     -0.80686      2.17394      5.12520        -0.008406     -0.026211     -0.015931
      1.86635      3.59920      6.94232        -0.008406      0.026211      0.015931
      2.54808      3.42645      2.76291         0.051868     -0.034611     -0.014165
     -0.80597      5.40619      6.24872        -0.001130      0.060444     -0.038916
      1.86724      0.36694      5.81880        -0.001130     -0.060444      0.038916
     -0.12513      3.48410      0.68297         0.051868      0.034611      0.014165
      2.09551      6.07284      1.09647        -0.018352     -0.023870      0.024506
      4.76872      0.83770      2.34941        -0.018352      0.023870     -0.024506
      4.63814     -0.25249      7.57623         0.013937     -0.029021      0.012907
      1.97612      0.86269      0.56325        -0.009031      0.000086     -0.023840
     -0.69710      6.04786      2.88263        -0.009031     -0.000086      0.023840
      1.96493      6.02562      4.49129         0.013937      0.029021     -0.012907
 -----------------------------------------------------------------------------------
    total drift:                               -0.041188     -0.004734     -0.000243
```

Its 30 atoms have −363.3426 eV, or −12.11142 eV each, and its largest force is 0.104 eV/Å. Those leftover forces are taken off the slab's, and the work that they do is added back to its energy, so that only the face moves the atoms.

The slab's point 1:

```
       N       E                     dE             d eps       ncg     rms          rms(c)
DAV:   1    -0.136677226618E+04   -0.13668E+04   -0.11583E+02 17696   0.495E+02    0.151E+02
DAV:   2    -0.487349750141E+04   -0.35067E+04   -0.20467E+04 18192   0.112E+03    0.242E+02
DAV:   3    -0.973002250827E+03    0.39005E+04   -0.79533E+03 16224   0.114E+03    0.155E+02
DAV:   4    -0.666735570710E+02    0.90633E+03   -0.32422E+03 18408   0.587E+02    0.816E+01
DAV:   5    -0.594383012187E+03   -0.52771E+03   -0.41927E+03 18568   0.414E+02    0.912E+01
DAV:   6    -0.747370689469E+03   -0.15299E+03   -0.21358E+03 17848   0.329E+02    0.788E+01
DAV:   7    -0.691467076948E+03    0.55904E+02   -0.80100E+02 17504   0.264E+02    0.704E+01
DAV:   8    -0.708192830195E+03   -0.16726E+02   -0.23738E+02 17848   0.130E+02    0.626E+01
DAV:   9    -0.712584192714E+03   -0.43914E+01   -0.95925E+01 18240   0.820E+01    0.541E+01
DAV:  10    -0.719966286952E+03   -0.73821E+01   -0.39527E+01 18376   0.527E+01    0.496E+01
DAV:  11    -0.724337565556E+03   -0.43713E+01   -0.16443E+01 18544   0.323E+01    0.458E+01
DAV:  12    -0.726374658895E+03   -0.20371E+01   -0.88095E+00 18592   0.220E+01    0.430E+01
DAV:  13    -0.727369076230E+03   -0.99442E+00   -0.52807E+00 18328   0.193E+01    0.399E+01
DAV:  14    -0.727979863923E+03   -0.61079E+00   -0.46755E+00 18456   0.336E+01    0.340E+01
DAV:  15    -0.728042759373E+03   -0.62895E-01   -0.37905E+00 18560   0.156E+01    0.313E+01
DAV:  16    -0.728727119685E+03   -0.68436E+00   -0.87912E+00 18464   0.532E+01    0.207E+01
DAV:  17    -0.728348458861E+03    0.37866E+00   -0.62343E+00 18584   0.191E+01    0.182E+01
DAV:  18    -0.725479873767E+03    0.28686E+01   -0.75669E+00 18400   0.263E+01    0.170E+01
DAV:  19    -0.724603020882E+03    0.87685E+00   -0.17991E+00 18144   0.172E+01    0.146E+01
DAV:  20    -0.723426456638E+03    0.11766E+01   -0.14767E+00 18200   0.131E+01    0.136E+01
DAV:  21    -0.723009677488E+03    0.41678E+00   -0.67157E-01 18328   0.768E+00    0.133E+01
DAV:  22    -0.723367765072E+03   -0.35809E+00   -0.37334E-01 17352   0.995E+00    0.127E+01
DAV:  23    -0.721987012679E+03    0.13808E+01   -0.90597E+00 18216   0.214E+01    0.124E+01
DAV:  24    -0.722318966127E+03   -0.33195E+00   -0.68241E-01 18416   0.754E+00    0.126E+01
DAV:  25    -0.722371982444E+03   -0.53016E-01   -0.24208E-01 18448   0.785E+00    0.125E+01
DAV:  26    -0.722434313116E+03   -0.62331E-01   -0.16464E-01 18592   0.323E+00    0.127E+01
DAV:  27    -0.722642969133E+03   -0.20866E+00   -0.19354E-01 15744   0.132E+01    0.115E+01
DAV:  28    -0.723158781455E+03   -0.51581E+00   -0.71279E-01 18336   0.166E+01    0.909E+00
DAV:  29    -0.723247925580E+03   -0.89144E-01   -0.37859E-01 18568   0.760E+00    0.837E+00
DAV:  30    -0.723126504213E+03    0.12142E+00   -0.23891E-01 18264   0.938E+00    0.726E+00
DAV:  31    -0.722290736650E+03    0.83577E+00   -0.58669E-01 18248   0.115E+01    0.626E+00
DAV:  32    -0.721712709072E+03    0.57803E+00   -0.83327E-01 18504   0.858E+00    0.672E+00
DAV:  33    -0.721654134879E+03    0.58574E-01   -0.19937E-01 18528   0.342E+00    0.676E+00
DAV:  34    -0.721652905534E+03    0.12293E-02   -0.36641E-02 18576   0.180E+00    0.676E+00
DAV:  35    -0.721638909568E+03    0.13996E-01   -0.13902E-02 18568   0.124E+00    0.679E+00
DAV:  36    -0.721630393106E+03    0.85165E-02   -0.19780E-02 17928   0.311E+00    0.629E+00
DAV:  37    -0.721385150463E+03    0.24524E+00   -0.16351E-01 18088   0.102E+01    0.551E+00
DAV:  38    -0.720851378154E+03    0.53377E+00   -0.18460E-01 17872   0.118E+01    0.479E+00
DAV:  39    -0.720281370024E+03    0.57001E+00   -0.22024E+00 18432   0.150E+01    0.759E+00
DAV:  40    -0.720303198141E+03   -0.21828E-01   -0.39351E-01 18368   0.387E+00    0.750E+00
DAV:  41    -0.720300335272E+03    0.28629E-02   -0.57954E-02 18576   0.237E+00    0.757E+00
DAV:  42    -0.720304894361E+03   -0.45591E-02   -0.25558E-02 18528   0.272E+00    0.741E+00
DAV:  43    -0.720295324647E+03    0.95697E-02   -0.12074E-02 18216   0.171E+00    0.722E+00
DAV:  44    -0.720273323099E+03    0.22002E-01   -0.11540E-02 17984   0.255E+00    0.695E+00
DAV:  45    -0.720225072318E+03    0.48251E-01   -0.35353E-02 18160   0.427E+00    0.664E+00
DAV:  46    -0.720226633968E+03   -0.15616E-02   -0.20654E-02 18552   0.969E-01    0.661E+00
DAV:  47    -0.720123267929E+03    0.10337E+00   -0.12734E-01 17320   0.142E+01    0.590E+00
DAV:  48    -0.720144572126E+03   -0.21304E-01   -0.19883E-01 18576   0.583E+00    0.618E+00
DAV:  49    -0.720151869472E+03   -0.72973E-02   -0.73097E-02 18592   0.250E+00    0.621E+00
DAV:  50    -0.720152552014E+03   -0.68254E-03   -0.19042E-02 18296   0.278E+00    0.612E+00
DAV:  51    -0.720224606835E+03   -0.72055E-01   -0.27575E-02 18144   0.805E+00    0.662E+00
DAV:  52    -0.720089810263E+03    0.13480E+00   -0.55373E-01 17488   0.237E+01    0.495E+00
DAV:  53    -0.720137885450E+03   -0.48075E-01   -0.48732E-01 18568   0.510E+00    0.488E+00
DAV:  54    -0.720133644674E+03    0.42408E-02   -0.63152E-02 18528   0.496E+00    0.464E+00
DAV:  55    -0.720126405825E+03    0.72388E-02   -0.51108E-02 18288   0.427E+00    0.445E+00
DAV:  56    -0.720112734434E+03    0.13671E-01   -0.33141E-02 18224   0.290E+00    0.411E+00
DAV:  57    -0.720149697955E+03   -0.36964E-01   -0.49084E-01 17568   0.161E+01    0.390E+00
DAV:  58    -0.720103999474E+03    0.45698E-01   -0.41290E-01 18360   0.473E+00    0.264E+00
DAV:  59    -0.720093804309E+03    0.10195E-01   -0.74696E-02 18576   0.396E+00    0.241E+00
DAV:  60    -0.720062852760E+03    0.30952E-01   -0.48895E-02 18576   0.493E+00    0.266E+00
DAV:  61    -0.720047440299E+03    0.15412E-01   -0.57375E-02 18568   0.544E+00    0.241E+00
DAV:  62    -0.720026609184E+03    0.20831E-01   -0.55650E-02 17816   0.488E+00    0.239E+00
DAV:  63    -0.720023988618E+03    0.26206E-02   -0.45840E-02 18592   0.222E+00    0.229E+00
DAV:  64    -0.720024497180E+03   -0.50856E-03   -0.94246E-03 18112   0.139E+00    0.218E+00
DAV:  65    -0.720026278094E+03   -0.17809E-02   -0.45773E-03 18328   0.103E+00    0.202E+00
DAV:  66    -0.720036258488E+03   -0.99804E-02   -0.16759E-02 17600   0.292E+00    0.195E+00
DAV:  67    -0.720026461331E+03    0.97972E-02   -0.43698E-02 17208   0.842E+00    0.230E+00
DAV:  68    -0.720068478638E+03   -0.42017E-01   -0.15792E-01 18304   0.449E+00    0.214E+00
DAV:  69    -0.720079377359E+03   -0.10899E-01   -0.29252E-02 18184   0.212E+00    0.215E+00
DAV:  70    -0.720089735792E+03   -0.10358E-01   -0.92306E-03 18544   0.876E-01    0.230E+00
DAV:  71    -0.720086699463E+03    0.30363E-02   -0.53095E-03 18200   0.111E+00    0.211E+00
DAV:  72    -0.720078618513E+03    0.80810E-02   -0.69167E-03 17216   0.257E+00    0.231E+00
DAV:  73    -0.720078055167E+03    0.56335E-03   -0.46864E-03 18368   0.448E-01    0.227E+00
DAV:  74    -0.720078235605E+03   -0.18044E-03   -0.83709E-04 17080   0.264E-01    0.229E+00
DAV:  75    -0.720074641815E+03    0.35938E-02   -0.12438E-04 10640   0.302E-01    0.223E+00
DAV:  76    -0.720085638138E+03   -0.10996E-01   -0.38482E-04 12400   0.772E-01    0.243E+00
DAV:  77    -0.720043656188E+03    0.41982E-01   -0.16395E-02 17392   0.416E+00    0.242E+00
DAV:  78    -0.720029526064E+03    0.14130E-01   -0.15352E-02 18336   0.168E+00    0.217E+00
DAV:  79    -0.720017129649E+03    0.12396E-01   -0.14385E-02 17632   0.312E+00    0.180E+00
DAV:  80    -0.720013073354E+03    0.40563E-02   -0.27255E-02 18232   0.321E+00    0.167E+00
DAV:  81    -0.720008624856E+03    0.44485E-02   -0.17233E-02 18432   0.213E+00    0.150E+00
DAV:  82    -0.720007689854E+03    0.93500E-03   -0.15806E-01 17152   0.119E+01    0.180E+00
DAV:  83    -0.720001826651E+03    0.58632E-02   -0.78531E-02 18560   0.389E+00    0.130E+00
DAV:  84    -0.720002584203E+03   -0.75755E-03   -0.29296E-02 18480   0.204E+00    0.119E+00
DAV:  85    -0.720002523747E+03    0.60457E-04   -0.82635E-03 18488   0.136E+00    0.116E+00
DAV:  86    -0.720002872524E+03   -0.34878E-03   -0.56512E-03 18280   0.869E-01    0.111E+00
DAV:  87    -0.719995917392E+03    0.69551E-02   -0.62797E-03 17904   0.306E+00    0.972E-01
DAV:  88    -0.719991833367E+03    0.40840E-02   -0.94969E-03 18152   0.243E+00    0.809E-01
DAV:  89    -0.719986966034E+03    0.48673E-02   -0.69206E-03 17864   0.323E+00    0.592E-01
DAV:  90    -0.719983899912E+03    0.30661E-02   -0.99143E-03 18072   0.346E+00    0.440E-01
DAV:  91    -0.719984148349E+03   -0.24844E-03   -0.17659E-02 18048   0.201E+00    0.361E-01
DAV:  92    -0.719984561378E+03   -0.41303E-03   -0.65046E-03 17728   0.170E+00    0.312E-01
DAV:  93    -0.719984790537E+03   -0.22916E-03   -0.49536E-03 17952   0.987E-01    0.302E-01
DAV:  94    -0.719985058432E+03   -0.26790E-03   -0.88895E-04 15456   0.972E-01    0.253E-01
DAV:  95    -0.719985061303E+03   -0.28709E-05   -0.13554E-03 15736   0.780E-01    0.231E-01
DAV:  96    -0.719986400810E+03   -0.13395E-02   -0.78942E-04 15080   0.115E+00    0.320E-01
DAV:  97    -0.719986112558E+03    0.28825E-03   -0.91460E-04 14032   0.952E-01    0.199E-01
DAV:  98    -0.719986486944E+03   -0.37439E-03   -0.83279E-04 16312   0.387E-01    0.174E-01
DAV:  99    -0.719986822778E+03   -0.33583E-03   -0.26032E-04 13712   0.203E-01    0.148E-01
DAV: 100    -0.719987253106E+03   -0.43033E-03   -0.10038E-04 10336   0.609E-01    0.109E-01
DAV: 101    -0.719987775396E+03   -0.52229E-03   -0.49483E-04 14480   0.495E-01    0.674E-02
DAV: 102    -0.719988264270E+03   -0.48887E-03   -0.62419E-04 14904   0.234E-01    0.522E-02
DAV: 103    -0.719988423235E+03   -0.15897E-03   -0.13684E-04 10656   0.140E-01    0.426E-02
DAV: 104    -0.719988710961E+03   -0.28773E-03   -0.22047E-05  7640   0.896E-02    0.308E-02
DAV: 105    -0.719989043432E+03   -0.33247E-03   -0.34554E-05  8256   0.120E-01    0.189E-02
DAV: 106    -0.719989215727E+03   -0.17230E-03   -0.25722E-05  7976   0.142E-01    0.185E-02
DAV: 107    -0.719989482801E+03   -0.26707E-03   -0.86270E-05  9176   0.104E-01    0.200E-02
DAV: 108    -0.719989617504E+03   -0.13470E-03   -0.10763E-04 10296   0.742E-02    0.216E-02
DAV: 109    -0.719989631754E+03   -0.14250E-04   -0.13721E-05  7504   0.537E-02
   1 F= -.71998963E+03 E0= -.71998949E+03  d E =-.277024E-03  mag=    -1.9984

  FREE ENERGIE OF THE ION-ELECTRON SYSTEM (eV)
  ---------------------------------------------------
  free  energy   TOTEN  =      -719.98963175 eV

  energy  without entropy=     -719.98935473  energy(sigma->0) =     -719.98949324

 dipolmoment           0.000000      0.000000      0.019753 electrons x Angstroem

 POSITION                                       TOTAL-FORCE (eV/Angst)
 -----------------------------------------------------------------------------------
      0.63643      5.83153      7.22473         0.051559     -0.105998      0.352185
     -2.40847      7.93453      7.02966         0.395259     -0.177983      0.600716
      3.04309      5.33142      7.90169        -0.203917      0.189545     -0.118896
      2.78456      0.18837      8.45315        -0.083970     -0.260404     -0.035010
      0.75891      2.12696      8.98803        -0.102368      0.021771     -0.011768
      1.16484      4.92513      9.42398        -0.115478      0.051532     -0.159141
     -2.31745      7.65038      9.98816        -0.005169      0.137321     -0.250327
      3.81655      1.78537     10.34997        -0.082754     -0.003546     -0.181209
     -1.54546      4.72862     11.34970         0.056220     -0.057852     -0.170304
      0.23411      7.46979     11.47348        -0.017299      0.042573     -0.154654
      1.12060      2.11930     11.68878         0.024473     -0.052724     -0.169049
      1.11134      5.00707     12.67283        -0.080873      0.011963     -0.113433
      2.89679      7.14013     12.86927         0.028360      0.185165     -0.473289
      3.67629      1.94819     13.66615         0.014414     -0.053581     -0.161079
      3.58985      4.83083     14.12081         0.015179      0.077459     -0.252948
      0.12774      6.84784     14.45159         0.000580     -0.051431     -0.321744
      0.50694      1.53983     14.57239        -0.062858      0.096277     -0.031116
      1.15455      4.59967     15.76164         0.064234     -0.058113      0.028965
      2.92929      6.91055     15.85559        -0.076578      0.004479      0.014502
      3.82776      1.17347     15.94954         0.066289      0.061955     -0.050484
      3.18015      4.23331     17.13879        -0.050899     -0.033514      0.083152
      0.12774      6.97325     17.25959         0.009794      0.036728      0.230901
      0.91664      0.94231     17.59037         0.075690     -0.052156      0.263254
      1.00308      3.82495     18.04503         0.115888      0.008712     -0.092179
      2.89678      6.68096     18.84191         0.134505     -0.237029      0.603009
      3.79282      0.76905     19.04918        -0.084951     -0.043548     -0.019857
      3.88121      3.66918     19.96740         0.063766      0.056019      0.110266
      0.25730      6.38890     20.24558        -0.029748     -0.003205      0.123755
      1.13666      1.00241     20.39594        -0.013108     -0.070424      0.028049
      1.28085      3.98586     21.25679        -0.157474      0.071283      0.136211
      3.17618      6.24372     21.95496        -0.082670     -0.173642      0.142111
      3.66329      0.71518     22.34184         0.004075     -0.148417      0.092562
      3.59233      3.57773     22.63110        -0.025592      0.211629      0.180999
      0.21200      5.58534     23.14768         0.219986     -0.113337     -0.135075
      0.49463      0.67702     23.62441        -0.229115      0.029345     -0.074541
      1.06622      7.84013     24.57206         0.165276      0.406830     -0.290513
      1.57376      4.81877      7.90660         0.069638      0.039285      0.034654
      4.53956      2.17394     14.94703        -0.002120     -0.064817     -0.055923
      1.86635      3.59920     16.76415        -0.119185     -0.016522     -0.054056
      4.36555      0.96911     23.85274        -0.056551     -0.357382      0.032490
     -1.04478      6.84467      7.62807        -0.175776      0.247904     -0.024146
     -0.15337      3.44846     10.39880         0.045192      0.016289      0.094343
      2.08400      6.07203     10.91123        -0.037919     -0.039673      0.172821
      4.75671      0.83411     12.12274        -0.065809      0.033921      0.208798
      2.52825      3.41533     12.55961         0.093459     -0.023828      0.154075
      1.86724      0.36694     15.64063         0.009802     -0.066091      0.056107
     -0.80597      5.40619     16.07055         0.020650      0.073747     -0.078748
     -0.08932      2.32327     19.15473         0.045042      0.013871     -0.016731
      2.17327      4.88547     19.51649        -0.055851     -0.067345     -0.060723
      2.07757      7.67415     20.85352        -0.034535      0.049929     -0.084157
      2.59809      2.31971     21.26113        -0.051927     -0.192794     -0.154937
     -0.65963      7.39951     23.26077         0.133471      0.368950      0.018972
      4.71633      0.74990      8.58687         0.188748     -0.160464      0.332896
      1.97401      0.90803     10.26628        -0.002463     -0.008088      0.299779
     -0.69264      6.04999     12.67181        -0.001964     -0.042865      0.325360
      1.96493      6.02562     14.31312         0.030537     -0.039289      0.099294
      1.96493      7.79547     17.39806        -0.045527      0.094836      0.076569
     -0.68488      7.77249     19.03344        -0.011518      0.067338     -0.083395
     -0.58873      4.83110     21.41617         0.143561     -0.035589     -0.137418
      2.14649      4.89950     23.24494        -0.119678      0.104997     -0.879946
 -----------------------------------------------------------------------------------
    total drift:                               -0.002911      0.015689      0.087767

 magnetization (x)

# of ion       s       p       d       f       tot
--------------------------------------------------
    1        0.003  -0.013   0.003   0.000  -0.007
    2        0.003  -0.054   0.003   0.000  -0.048
    3        0.003  -0.010   0.003   0.000  -0.004
    4        0.003  -0.014   0.002   0.000  -0.009
    5        0.004   0.014   0.001   0.000   0.020
    6        0.001  -0.000  -0.001   0.000  -0.001
    7       -0.001   0.012  -0.002   0.000   0.008
    8        0.010   0.018   0.003   0.000   0.030
    9       -0.006  -0.033  -0.001   0.000  -0.039
   10       -0.000  -0.001  -0.000   0.000  -0.002
   11        0.005   0.031   0.000   0.000   0.037
   12       -0.009  -0.036  -0.003   0.000  -0.048
   13        0.001   0.001   0.002   0.000   0.004
   14       -0.001  -0.005  -0.000   0.000  -0.007
   15        0.001   0.006   0.000   0.000   0.008
   16       -0.002   0.001  -0.001   0.000  -0.002
   17       -0.004  -0.013  -0.003   0.000  -0.021
   18        0.004   0.006   0.002   0.000   0.013
   19       -0.000  -0.000  -0.000   0.000  -0.000
   20       -0.004  -0.007  -0.002   0.000  -0.013
   21        0.003   0.011   0.003   0.000   0.018
   22        0.002  -0.002   0.001   0.000   0.002
   23       -0.001  -0.006  -0.000   0.000  -0.007
   24        0.001   0.003   0.000   0.000   0.005
   25       -0.001  -0.003  -0.002   0.000  -0.006
   26        0.009   0.033   0.002   0.000   0.044
   27       -0.006  -0.048  -0.000   0.000  -0.055
   28        0.001  -0.003   0.000   0.000  -0.001
   29        0.005   0.025   0.001   0.000   0.031
   30       -0.010  -0.037  -0.003   0.000  -0.050
   31       -0.004  -0.065   0.001   0.000  -0.068
   32       -0.005  -0.029  -0.000   0.000  -0.034
   33       -0.013  -0.190  -0.002   0.000  -0.205
   34       -0.016  -0.161  -0.003   0.000  -0.180
   35       -0.004  -0.020  -0.004   0.000  -0.027
   36       -0.005  -0.024  -0.001   0.000  -0.030
   37        0.000   0.000   0.000   0.000   0.000
   38       -0.000  -0.005   0.000   0.000  -0.006
   39        0.000   0.004   0.000   0.000   0.005
   40       -0.002  -0.006   0.000   0.000  -0.007
   41        0.028   0.019   3.760  -0.000   3.807
   42        0.023   0.021   4.376   0.000   4.420
   43       -0.018  -0.021  -4.407  -0.000  -4.446
   44        0.019   0.022   4.409   0.000   4.451
   45       -0.020  -0.021  -4.398  -0.000  -4.440
   46       -0.017  -0.019  -4.425  -0.001  -4.462
   47        0.017   0.019   4.425   0.001   4.462
   48        0.020   0.021   4.392   0.000   4.434
   49       -0.021  -0.024  -4.390  -0.000  -4.436
   50        0.018   0.019   4.405   0.000   4.443
   51       -0.023  -0.021  -4.385  -0.001  -4.429
   52       -0.025  -0.020  -4.397  -0.001  -4.443
   53        0.011   0.013  -0.000   0.000   0.024
   54        0.003   0.002  -0.001   0.000   0.004
   55       -0.002   0.000   0.001  -0.001  -0.002
   56       -0.002  -0.003  -0.000   0.000  -0.005
   57        0.002   0.003   0.000  -0.000   0.004
   58        0.003   0.001  -0.000   0.001   0.004
   59       -0.004  -0.001  -0.004  -0.003  -0.012
   60       -0.121  -0.121  -0.024  -0.002  -0.268
--------------------------------------------------
tot         -0.145  -0.729  -0.665  -0.006  -1.545
```

For each point the relaxation's driver returned the following. Its force is the largest on a free atom, after the crystal's are taken off.

| Point | Energy (eV) | Work added back (eV) | Largest force (eV/Å) | Surface energy (J/m²) | Expected further fall (J/m²) | Electronic cycles |
| --- | --- | --- | --- | --- | --- | --- |
| 1 | −719.9895 | −0.0079 | 0.885 | 1.2451 | 0.0535 | 109 |

At the lowest point, γ = (E_slab + W − N e_crystal)/2A = (−719.9895 + (−0.0079) − 60 × (−12.11142))/(2 × 43.03) = 0.07771 eV/Å², or 1.245 J/m². PET-OMat gave 1.045. The largest force on a held atom is 0.66 eV/Å. No step was taken in DFT, so this is its energy at PET-OMat's geometry, and a step is expected to gain 0.0535 J/m².

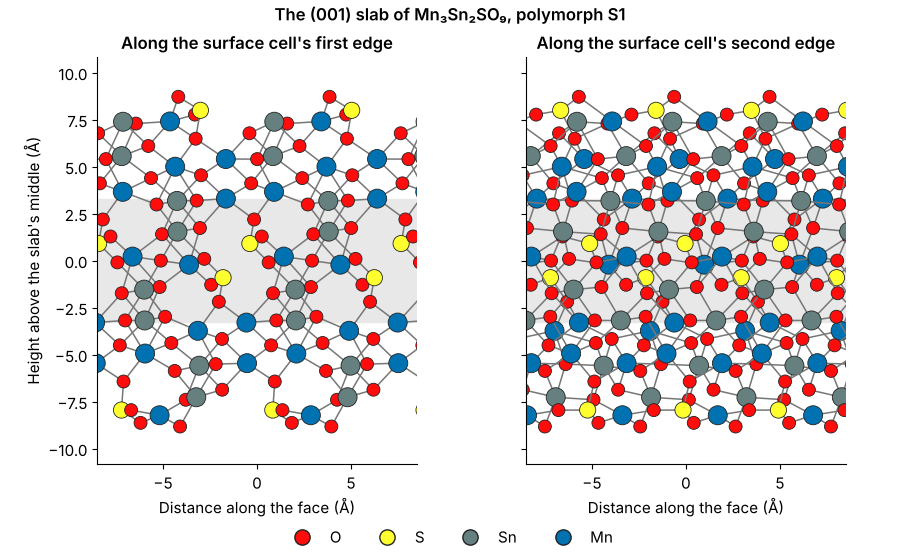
The (001) slab as PET-OMat relaxed it, seen edge on from two directions, with vacuum above and below. The grey band spans the atoms that were held where the crystal has them.

The crystal has a gap of 2.29 eV, but this slab has only 0.10 eV, from 0.535 to 0.630 eV. Its sides differ, so charge may pass between them, which PET-OMat can't test. So this γ is rough and has no error bar.

Once relaxed it has O outermost on top and O and Mn below. The atom that moved most is Mn 52, by 1.02 Å. The atoms are numbered in the order of VASP's output. In the table x and y lie in the face and z is the height above the slab's middle, all in Å. The move is from the atom's place in the crystal, and a positive outward move is away from the middle. Neighbours are counted out to the bonds' cutoffs.

| Atom | x | y | z | Move | Outward | Neighbours in the crystal, as cut and relaxed |
| --- | --- | --- | --- | --- | --- | --- |
| O 1 | 0.636 | 5.832 | −8.631 | 0.533 | −0.085 | 3, 2, 2 |
| O 2 | 0.265 | −0.113 | −8.826 | 0.234 | +0.204 | 4, 2, 2 |
| O 3 | 3.043 | 5.331 | −7.954 | 0.632 | +0.615 | 2, 2, 2 |
| O 4 | 2.785 | 0.188 | −7.402 | 0.224 | +0.185 | 4, 3, 3 |
| O 5 | 0.759 | 2.127 | −6.868 | 0.166 | −0.019 | 4, 3, 3 |
| O 6 | 1.165 | 4.925 | −6.432 | 0.166 | −0.001 | 3, 3, 3 |
| O 7 | −2.317 | 7.650 | −5.867 | 0.316 | +0.232 | 4, 4, 3 |
| O 8 | 3.817 | 1.785 | −5.506 | 0.146 | +0.077 | 4, 4, 4 |
| O 9 | −1.545 | 4.729 | −4.506 | 0.036 | +0.027 | 4, 4, 4 |
| O 10 | 0.234 | 7.470 | −4.382 | 0.072 | +0.071 | 4, 4, 4 |
| O 11 | 1.121 | 2.119 | −4.167 | 0.047 | +0.024 | 4, 4, 4 |
| O 12 | 1.111 | 5.007 | −3.183 | 0.012 | −0.011 | 4, 4, 4 |
| O 13 | 2.897 | 7.140 | −2.986 | held |  | 4, 4, 4 |
| O 14 | 3.676 | 1.948 | −2.189 | held |  | 3, 3, 3 |
| O 15 | 3.590 | 4.831 | −1.735 | held |  | 4, 4, 4 |
| O 16 | 0.128 | 6.848 | −1.404 | held |  | 4, 4, 4 |
| O 17 | 0.507 | 1.540 | −1.283 | held |  | 2, 2, 2 |
| O 18 | 1.155 | 4.600 | −0.094 | held |  | 3, 3, 3 |
| O 19 | 2.929 | 6.911 | 0.000 | held |  | 4, 4, 4 |
| O 20 | 3.828 | 1.173 | 0.094 | held |  | 3, 3, 3 |
| O 21 | 3.180 | 4.233 | 1.283 | held |  | 2, 2, 2 |
| O 22 | 0.128 | 6.973 | 1.404 | held |  | 4, 4, 4 |
| O 23 | 0.917 | 0.942 | 1.735 | held |  | 4, 4, 4 |
| O 24 | 1.003 | 3.825 | 2.189 | held |  | 3, 3, 3 |
| O 25 | 2.897 | 6.681 | 2.986 | held |  | 4, 4, 4 |
| O 26 | 3.793 | 0.769 | 3.194 | 0.013 | 0.000 | 4, 4, 4 |
| O 27 | 3.881 | 3.669 | 4.112 | 0.110 | −0.031 | 4, 4, 4 |
| O 28 | 0.257 | 6.389 | 4.390 | 0.094 | +0.079 | 4, 4, 4 |
| O 29 | 1.137 | 1.002 | 4.540 | 0.067 | +0.062 | 4, 4, 4 |
| O 30 | 1.281 | 3.986 | 5.401 | 0.211 | −0.027 | 4, 4, 4 |
| O 31 | 3.176 | 6.244 | 6.099 | 0.593 | +0.464 | 4, 4, 4 |
| O 32 | 3.663 | 0.715 | 6.486 | 0.111 | +0.054 | 3, 3, 4 |
| O 33 | 3.592 | 3.578 | 6.776 | 0.161 | −0.111 | 4, 3, 3 |
| O 34 | 0.212 | 5.585 | 7.292 | 0.168 | +0.074 | 4, 3, 3 |
| O 35 | 0.495 | 0.677 | 7.769 | 0.511 | +0.430 | 2, 2, 2 |
| O 36 | 3.739 | −0.208 | 8.716 | 0.259 | +0.001 | 3, 2, 2 |
| S 37 | 1.574 | 4.819 | −7.949 | 0.385 | +0.236 | 3, 3, 3 |
| S 38 | 4.540 | 2.174 | −0.909 | held |  | 3, 3, 3 |
| S 39 | 1.866 | 3.599 | 0.909 | held |  | 3, 3, 3 |
| S 40 | 4.366 | 0.969 | 7.997 | 0.340 | +0.284 | 3, 3, 3 |
| Mn 41 | −1.045 | 6.845 | −8.228 | 0.424 | −0.179 | 6, 4, 4 |
| Mn 42 | −0.153 | 3.448 | −5.457 | 0.115 | +0.106 | 5, 5, 5 |
| Mn 43 | 2.084 | 6.072 | −4.944 | 0.014 | +0.007 | 6, 6, 6 |
| Mn 44 | 4.757 | 0.834 | −3.733 | 0.050 | +0.049 | 6, 6, 5 |
| Mn 45 | 2.528 | 3.415 | −3.296 | 0.034 | +0.025 | 5, 5, 5 |
| Mn 46 | 1.867 | 0.367 | −0.215 | held |  | 6, 6, 6 |
| Mn 47 | −0.806 | 5.406 | 0.215 | held |  | 6, 6, 6 |
| Mn 48 | −0.089 | 2.323 | 3.299 | 0.051 | +0.028 | 5, 5, 5 |
| Mn 49 | 2.173 | 4.885 | 3.661 | 0.095 | −0.023 | 6, 6, 5 |
| Mn 50 | 2.078 | 7.674 | 4.998 | 0.097 | +0.061 | 6, 6, 6 |
| Mn 51 | 2.598 | 2.320 | 5.406 | 0.080 | +0.055 | 5, 5, 5 |
| Mn 52 | −0.660 | 7.400 | 7.405 | 1.019 | −1.001 | 6, 3, 5 |
| Sn 53 | 4.716 | 0.750 | −7.269 | 0.246 | +0.190 | 6, 5, 5 |
| Sn 54 | 1.974 | 0.908 | −5.589 | 0.127 | +0.119 | 6, 6, 6 |
| Sn 55 | −0.693 | 6.050 | −3.184 | 0.033 | +0.033 | 6, 6, 6 |
| Sn 56 | 1.965 | 6.026 | −1.542 | held |  | 6, 6, 6 |
| Sn 57 | 1.965 | 7.795 | 1.542 | held |  | 6, 6, 6 |
| Sn 58 | −0.685 | 7.772 | 3.178 | 0.029 | +0.027 | 6, 6, 6 |
| Sn 59 | −0.589 | 4.831 | 5.561 | 0.162 | +0.090 | 6, 6, 6 |
| Sn 60 | 2.146 | 4.899 | 7.389 | 0.360 | +0.310 | 6, 4, 4 |

These are the cut slab's bonds that have an atom within 2 Å of the outermost ones, with the same pairs of atoms after relaxing.

| Bond | Count | Mean and range as cut (Å) | Relaxed (Å) |
| --- | --- | --- | --- |
| Mn–O | 9 | 2.188 (2.09 to 2.33) | 2.039 (1.85 to 2.21) |
| O–S | 6 | 1.551 (1.51 to 1.59) | 1.565 (1.51 to 1.69) |
| Sn–O | 13 | 2.071 (2.02 to 2.15) | 2.100 (1.99 to 2.35) |

No surface stress is taken from this slab, since a held atom is under more than 0.5 eV/Å or has lost a neighbour.

### What the slabs give

| Face | DFT (J/m²) | PET-OMat (J/m²) | Ratio | 2γ in DFT (meV/Å²) |
| --- | --- | --- | --- | --- |
| (100) | 0.935 | 0.878 | 1.06 | 116.7 |
| (201) | 1.074 | 0.981 | 1.09 | 134.0 |
| (001) | 1.245 | 1.045 | 1.19 | 155.4 |

The errors of (100) in J/m² are 0.003 for further relaxation, 0.044 for the thickness and 0.000 for the mesh, which combine as √(0.003² + 0.044² + 0.000²) = 0.044. The errors of (201) in J/m² are 0.034 for further relaxation, 0.034 for the thickness and 0.000 for the mesh, which combine as √(0.034² + 0.034² + 0.000²) = 0.048. The mesh's was found on (100), and is taken for every face. The error bars cover further relaxation, the thickness and the mesh. They don't cover any difference between the slab's and the crystal's filling of the orbitals or the functional's own error.

The least work that parts the crystal along (100) is that of making two faces, 2γ = 1.869 J/m². A real crack takes more.

### Result

Of the 3 faces calculated in r²SCAN+rVV10+U, the lowest is (100) at 0.93 ± 0.04 J/m², with Mn and S outermost. Its cut breaks 4 Mn–O bonds in each surface cell. Making two such faces takes 2γ = 1.87 J/m², or 117 meV/Å². Next come (201) at 1.07 ± 0.05 and (001) at roughly 1.25 J/m². PET-OMat gives 0.88, 0.98 and 1.04 for these. The error bars cover further relaxation, the thickness and the mesh. They don't cover any difference between the slab's and the crystal's filling of the orbitals or the functional's own error. In PET-OMat the 11 faces run from 0.88 to 1.19 J/m².

By PET-OMat's energies the equilibrium crystal has the most area on (310) (23% of its area), (1 1 −1) (16%) and (100) (11%), with a mean of 1.01 J/m².

### Limits

The faces are clean, in vacuum and at 0 K, and have the crystal's own composition. A rearrangement that one shake missed, a reconstruction in a larger cell, another termination or adsorbed molecules could lower them. The relaxation of (201) ended with forces of up to 1.09 eV/Å. Its next step was expected to gain 0.034 J/m², and later ones could gain more. The relaxation of (001) ended with forces of up to 0.88 eV/Å. Its next step was expected to gain 0.054 J/m², and later ones could gain more. (001) has one DFT point, at PET-OMat's geometry. The two sides of (201) differ, so its energy is their mean. The two sides of (001) differ, so its energy is their mean. In the (201) slab 1 moment ended over 0.7 μB from the crystal's. The (001) slab has lost the crystal's gap, so its γ is rough.

## Band edges against the vacuum of Mn₃Sn₂SO₉, polymorph S1

### Set-up

The slabs are cut from polymorph S1, as DFT relaxed it. Some spins start up and the others down, as in the crystal's lowest order. No other order or filling of the orbitals was tried in the slabs. U is 1.7 eV on Mn, as calculated for this crystal. The crystal's cell and atoms were relaxed without U, and are kept. The slabs are those of the surface energies, with the same indices.

A crystal's levels have no zero of their own, so a slab ties them to the vacuum. A thin slab's own levels are moved by its faces and by confinement, so the crystal's edges are carried into it instead, by the potential at the cores of the atoms in its middle. The ionisation energy runs from the valence top to the vacuum, and the electron affinity from the conduction bottom. Both depend on the face, through its dipole.

### The crystal

In r²SCAN+rVV10+U on a 4×2×2 mesh, VASP printed the potential at each atom's core, and the levels at the k-points of the two edges:

```
 average (electrostatic) potential at core
       1-118.4846       2-118.4024       3-118.5268       4-118.0138       5-118.2133
       6-118.4847       7-118.6895       8-118.5268       9-118.0138      10-118.4023
      11-119.6593      12-119.6594      13-119.3814      14-119.3811      15-118.0692
      16-119.7328      17-119.7330      18-118.0691      19-142.5974      20-142.5974
      21 -92.5720      22 -92.4876      23 -92.4876      24 -92.5723      25 -92.4040
      26 -92.4040      27 -80.5947      28 -80.3569      29 -80.3570      30 -80.5946

 spin component 2
 k-point     8 :       0.5000    0.0000    0.5000
  band No.  band energies     occupation 
    131       4.7093      1.00000
    132       4.9127      1.00000
    133       5.0365      1.00000
    134       9.0049      0.00000
    135       9.1753      0.00000
    136       9.2070      0.00000

 spin component 1
 k-point     1 :       0.0000    0.0000    0.0000
  band No.  band energies     occupation 
    131       4.7753      1.00000
    132       4.8926      1.00000
    133       4.9800      1.00000
    134       7.3215      0.00000
    135       8.8311      0.00000
    136       9.3097      0.00000
```

The highest filled level is 5.037 eV and the lowest empty one 7.322, on the crystal's own zero. The gap on this mesh is 2.285 eV.

### The (100) face

The slab has 60 atoms in 2 repeats of the crystal, and as cut is 15.7 Å thick. No thicker one was run in DFT.

This is VASP's electrostatic energy of an electron, averaged over planes, on the slab's own zero. Each pair is a height above the slab's middle in Å and the energy in eV.

```
−14.51 4.985; −14.01 4.986; −13.51 4.986; −13.01 4.986; −12.51 4.986; −12.01 4.986; −11.51 4.986; −11.01 4.986; −10.51 4.985; −10.01 4.980; −9.51 4.959; −9.01 4.874; −8.51 4.502; −8.01 2.845; −7.51 −0.953; −7.01 −2.936; −6.51 −6.458; −6.01 −4.028; −5.51 −6.922; −5.01 −5.785; −4.51 −2.727; −4.01 −6.933; −3.51 −2.977; −3.01 −5.488; −2.51 −7.434; −2.01 −4.966; −1.51 −6.744; −1.01 −3.317; −0.51 −1.581; −0.01 −1.830; 0.49 −1.575; 0.99 −3.176; 1.49 −6.677; 1.99 −5.048; 2.49 −7.334; 2.99 −5.714; 3.49 −2.843; 3.99 −6.981; 4.49 −2.842; 4.99 −5.601; 5.49 −7.030; 5.99 −3.866; 6.49 −6.486; 6.99 −3.082; 7.49 −1.054; 7.99 2.741; 8.49 4.495; 8.99 4.893; 9.49 4.985; 9.99 5.006; 10.49 5.011; 10.99 5.012; 11.49 5.012; 11.99 5.012; 12.49 5.011; 12.99 5.011; 13.49 5.011; 13.99 5.011; 14.49 5.010
```

The vacuum level, read 1.5 Å from the cell's edge, is 4.998 eV. It changes by 0.013 eV over the next 0.7 Å inward.

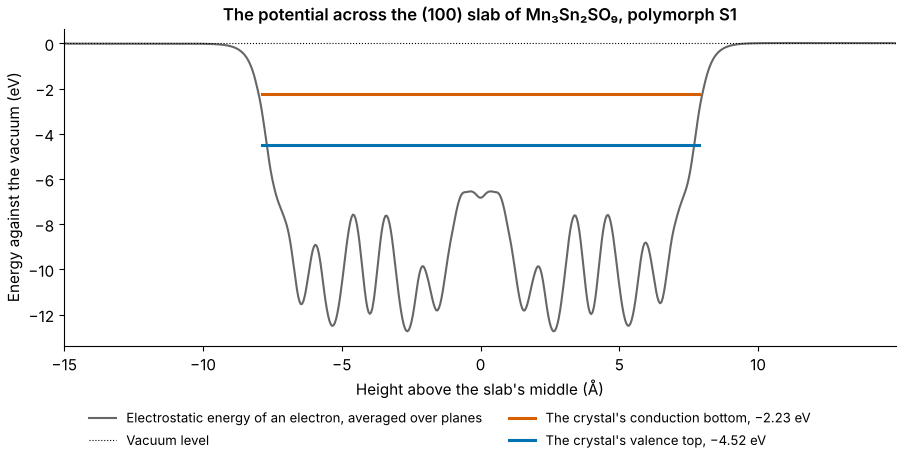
The potential across the (100) slab in r²SCAN+rVV10+U, with the crystal's band edges placed on it.

VASP printed the potential at each atom's core, and the levels at the k-points of the slab's highest filled one and its lowest empty one:

```
 average (electrostatic) potential at core
       1-123.4020       2-122.2466       3-123.4863       4-123.0907       5-123.9202
       6-122.8868       7-123.0291       8-122.7302       9-123.2515      10-122.9409
      11-122.9629      12-123.1025      13-122.6651      14-124.2964      15-123.0515
      16-123.9031      17-122.5783      18-124.1952      19-124.1941      20-122.5770
      21-123.9056      22-123.0563      23-124.3001      24-122.6633      25-123.0932
      26-122.9608      27-123.2519      28-122.9387      29-122.7312      30-123.0090
      31-122.8604      32-123.8928      33-123.0719      34-123.4493      35-122.2220
      36-123.3984      37-146.6779      38-147.1401      39-147.1415      40-146.6486
      41 -98.0118      42 -96.8193      43 -96.9857      44 -97.0503      45 -96.8891
      46 -97.1388      47 -97.1392      48 -96.8917      49 -97.0476      50 -96.9774
      51 -96.7612      52 -97.9937      53 -84.9020      54 -85.1461      55 -85.1638
      56 -84.9589      57 -84.9540      58 -85.1606      59 -85.1318      60 -84.8857

 spin component 1
 k-point     4 :       0.0000    0.5000    0.0000
  band No.  band energies     occupation 
    264       0.3837      1.00000
    265       0.4238      1.00000
    266       0.6911      1.00000
    267       2.1305      0.00000
    268       3.2271      0.00000
    269       3.4518      0.00000

 spin component 2
 k-point     1 :       0.0000    0.0000    0.0000
  band No.  band energies     occupation 
    264       0.3737      1.00000
    265       0.4646      1.00000
    266       0.6325      1.00000
    267       2.0160      0.00000
    268       2.8042      0.00000
    269       3.2034      0.00000
```

The potential at each atom's core, in eV, is compared with that at the same site of the crystal. The atoms marked as inner give the shift between the two zeros, and the others show how far the face's influence reaches.

| Atom | Height (Å) | In the slab | In the crystal | Shift | Inner |
| --- | --- | --- | --- | --- | --- |
| Mn 41 | −7.51 | −98.012 | −92.572 | −5.440 |  |
| S 37 | −7.27 | −146.678 | −142.597 | −4.081 |  |
| O 1 | −6.87 | −123.402 | −119.659 | −3.743 |  |
| O 3 | −6.64 | −123.486 | −119.381 | −4.105 |  |
| O 2 | −6.53 | −122.247 | −118.014 | −4.233 |  |
| O 5 | −6.39 | −123.920 | −119.733 | −4.187 |  |
| O 6 | −6.34 | −122.887 | −118.069 | −4.818 |  |
| O 4 | −6.31 | −123.091 | −118.485 | −4.606 |  |
| Mn 43 | −5.50 | −96.986 | −92.488 | −4.498 |  |
| Mn 42 | −5.47 | −96.819 | −92.404 | −4.415 |  |
| Sn 53 | −5.21 | −84.902 | −80.357 | −4.545 |  |
| Sn 54 | −5.07 | −85.146 | −80.595 | −4.552 |  |
| O 7 | −4.24 | −123.029 | −118.527 | −4.502 |  |
| O 8 | −4.10 | −122.730 | −118.402 | −4.328 |  |
| O 9 | −4.03 | −123.251 | −118.689 | −4.562 |  |
| O 10 | −3.98 | −122.941 | −118.213 | −4.728 |  |
| O 11 | −3.82 | −122.963 | −118.402 | −4.561 |  |
| O 12 | −3.76 | −123.103 | −118.527 | −4.576 |  |
| Sn 55 | −2.91 | −85.164 | −80.595 | −4.569 |  |
| Sn 56 | −2.72 | −84.959 | −80.357 | −4.602 | yes |
| Mn 44 | −2.53 | −97.050 | −92.488 | −4.563 | yes |
| Mn 45 | −2.51 | −96.889 | −92.404 | −4.485 | yes |
| O 13 | −1.70 | −122.665 | −118.069 | −4.596 | yes |
| O 14 | −1.69 | −124.296 | −119.733 | −4.563 | yes |
| O 15 | −1.68 | −123.052 | −118.485 | −4.567 | yes |
| O 16 | −1.50 | −123.903 | −119.381 | −4.522 | yes |
| O 17 | −1.26 | −122.578 | −118.014 | −4.564 | yes |
| O 18 | −1.22 | −124.195 | −119.659 | −4.536 | yes |
| S 38 | −0.83 | −147.140 | −142.597 | −4.543 | yes |
| Mn 46 | −0.11 | −97.139 | −92.572 | −4.567 | yes |
| Mn 47 | 0.11 | −97.139 | −92.572 | −4.567 | yes |
| S 39 | 0.83 | −147.142 | −142.597 | −4.544 | yes |
| O 19 | 1.22 | −124.194 | −119.659 | −4.535 | yes |
| O 20 | 1.26 | −122.577 | −118.014 | −4.563 | yes |
| O 21 | 1.50 | −123.906 | −119.381 | −4.524 | yes |
| O 22 | 1.68 | −123.056 | −118.485 | −4.572 | yes |
| O 23 | 1.69 | −124.300 | −119.733 | −4.567 | yes |
| O 24 | 1.70 | −122.663 | −118.069 | −4.594 | yes |
| Mn 48 | 2.51 | −96.892 | −92.404 | −4.488 | yes |
| Mn 49 | 2.53 | −97.048 | −92.488 | −4.560 | yes |
| Sn 57 | 2.72 | −84.954 | −80.357 | −4.597 | yes |
| Sn 58 | 2.91 | −85.161 | −80.595 | −4.566 |  |
| O 25 | 3.76 | −123.093 | −118.527 | −4.566 |  |
| O 26 | 3.82 | −122.961 | −118.402 | −4.558 |  |
| O 28 | 3.97 | −122.939 | −118.213 | −4.725 |  |
| O 27 | 4.03 | −123.252 | −118.689 | −4.562 |  |
| O 29 | 4.10 | −122.731 | −118.402 | −4.329 |  |
| O 30 | 4.23 | −123.009 | −118.527 | −4.482 |  |
| Sn 59 | 5.07 | −85.132 | −80.595 | −4.537 |  |
| Sn 60 | 5.21 | −84.886 | −80.357 | −4.529 |  |
| Mn 51 | 5.46 | −96.761 | −92.404 | −4.357 |  |
| Mn 50 | 5.50 | −96.977 | −92.488 | −4.490 |  |
| O 33 | 6.31 | −123.072 | −118.485 | −4.587 |  |
| O 31 | 6.33 | −122.860 | −118.069 | −4.791 |  |
| O 32 | 6.40 | −123.893 | −119.733 | −4.160 |  |
| O 35 | 6.53 | −122.222 | −118.014 | −4.208 |  |
| O 34 | 6.70 | −123.449 | −119.381 | −4.068 |  |
| O 36 | 6.81 | −123.398 | −119.659 | −3.739 |  |
| S 40 | 7.28 | −146.649 | −142.597 | −4.051 |  |
| Mn 52 | 7.51 | −97.994 | −92.572 | −5.421 |  |

The 22 inner atoms' mean shift is −4.555 eV, with a scatter of 0.031.

So the crystal's valence top lies at 5.037 + (−4.555) = 0.482 eV on the slab's zero. The ionisation energy is 4.998 − (0.482) = 4.516 eV. The electron affinity is that less the gap, 4.516 − 2.285 = 2.231 eV.

To test the mesh, the slab's starting geometry is run on 4×2×1 and on 5×3×1. The cores' potentials and the planar averages, on each in turn:

```
 average (electrostatic) potential at core
       1-123.3643       2-122.2009       3-123.4283       4-123.0564       5-123.8606
       6-122.8050       7-122.8934       8-122.6412       9-123.1373      10-122.7899
      11-122.8478      12-122.9904      13-122.5531      14-124.1886      15-122.9269
      16-123.8128      17-122.4876      18-124.1033      19-124.1030      20-122.4863
      21-123.8146      22-122.9249      23-124.1907      24-122.5543      25-122.9892
      26-122.8518      27-123.1379      28-122.7866      29-122.6382      30-122.8906
      31-122.7958      32-123.8464      33-123.0502      34-123.4009      35-122.1949
      36-123.3622      37-146.6542      38-147.0435      39-147.0447      40-146.6295
      41 -98.1984      42 -96.7706      43 -96.9061      44 -96.9561      45 -96.8270
      46 -97.0347      47 -97.0342      48 -96.8279      49 -96.9627      50 -96.8989
      51 -96.7496      52 -98.1953      53 -84.8370      54 -85.0628      55 -85.0624
      56 -84.8485      57 -84.8459      58 -85.0630      59 -85.0582      60 -84.8323

−13.51 4.881; −12.01 4.880; −10.51 4.879; −9.01 4.752; −7.51 −0.993; −6.01 −3.863; −4.51 −2.563; −3.01 −5.384; −1.51 −6.633; −0.01 −1.730; 1.49 −6.564; 2.99 −5.614; 4.49 −2.687; 5.99 −3.790; 7.49 −1.120; 8.99 4.763; 10.49 4.902; 11.99 4.903; 13.49 4.904

 average (electrostatic) potential at core
       1-123.3642       2-122.2006       3-123.4284       4-123.0573       5-123.8611
       6-122.8060       7-122.8940       8-122.6423       9-123.1378      10-122.7906
      11-122.8487      12-122.9907      13-122.5535      14-124.1898      15-122.9272
      16-123.8139      17-122.4878      18-124.1044      19-124.1041      20-122.4866
      21-123.8156      22-122.9252      23-124.1918      24-122.5547      25-122.9894
      26-122.8526      27-123.1383      28-122.7875      29-122.6393      30-122.8909
      31-122.7967      32-123.8470      33-123.0510      34-123.4011      35-122.1947
      36-123.3622      37-146.6538      38-147.0447      39-147.0458      40-146.6294
      41 -98.1983      42 -96.7700      43 -96.9059      44 -96.9566      45 -96.8280
      46 -97.0353      47 -97.0348      48 -96.8290      49 -96.9633      50 -96.8989
      51 -96.7493      52 -98.1955      53 -84.8370      54 -85.0630      55 -85.0635
      56 -84.8496      57 -84.8471      58 -85.0643      59 -85.0586      60 -84.8325

−13.51 4.882; −12.01 4.880; −10.51 4.879; −9.01 4.752; −7.51 −0.992; −6.01 −3.862; −4.51 −2.563; −3.01 −5.384; −1.51 −6.633; −0.01 −1.730; 1.49 −6.564; 2.99 −5.614; 4.49 −2.687; 5.99 −3.789; 7.49 −1.119; 8.99 4.763; 10.49 4.900; 11.99 4.901; 13.49 4.902
```

The vacuum level less the inner cores' mean is 4.893 − (−114.799) = 119.692 eV on the first, and 4.892 − (−114.799) = 119.691 on the second.

At each point of the relaxation the driver returned the mean vacuum level and the held cores' mean potential, in eV.

| Point | Vacuum | Cores | Difference |
| --- | --- | --- | --- |
| 1 | 4.892 | −114.799 | 119.691 |
| 2 | 5.015 | −114.947 | 119.962 |
| 3 | 4.998 | −114.897 | 119.895 |

For both energies the error in eV is 0.031 for the inner cores' scatter, 0.067 for the last step of the relaxation and 0.001 for the mesh, which combine as √(0.031² + 0.067² + 0.001²) = 0.074. The slab's highest filled level lies 0.21 eV above the crystal's valence top. Within the atoms' spheres it is 59% Mn d and 37% O p, with 84% on the 40% of the atoms that lie within 2.5 Å of the outermost. The slab's lowest empty level lies 0.75 eV below the crystal's conduction bottom. Within the atoms' spheres it is 32% O p, 18% Mn s and 15% O s, with 74% on the 40% of the atoms that lie within 2.5 Å of the outermost.

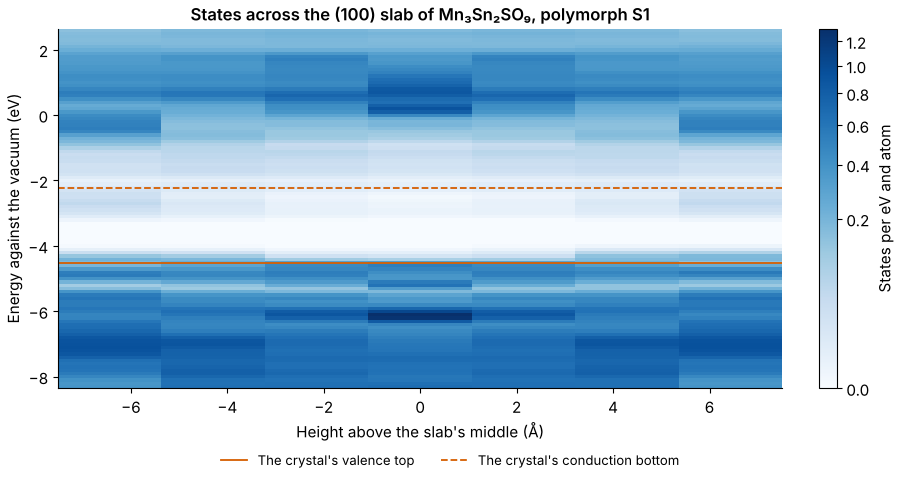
The density of states in slices across the (100) slab in r²SCAN+rVV10+U, counting only what lies within the atoms' spheres, with each atom shared between its two nearest slices. It comes from a 4×2×1 mesh with each level broadened by a Gaussian of 0.1 eV, so edges are blurred and a wide band can show false dips. The colour scale is stretched at its low end, so that faint states show.

These are the states per eV and atom near the edges, by slices of height in Å, for the upper half of the slab. Energies are in eV from the crystal's valence top.

| Energy | −1.1 to 1.1 | 1.1 to 3.2 | 3.2 to 5.4 | 5.4 to 7.5 |
| --- | --- | --- | --- | --- |
| −2.39 | 0.574 | 0.691 | 0.881 | 0.920 |
| −2.19 | 0.488 | 0.605 | 0.644 | 0.784 |
| −1.99 | 0.421 | 0.473 | 0.483 | 0.678 |
| −1.79 | 0.830 | 0.555 | 0.501 | 0.620 |
| −1.59 | 1.313 | 0.872 | 0.575 | 0.468 |
| −1.39 | 0.722 | 0.639 | 0.616 | 0.602 |
| −1.19 | 0.349 | 0.413 | 0.473 | 0.583 |
| −0.99 | 0.286 | 0.392 | 0.388 | 0.557 |
| −0.79 | 0.332 | 0.136 | 0.140 | 0.206 |
| −0.59 | 0.564 | 0.342 | 0.236 | 0.173 |
| −0.39 | 0.377 | 0.523 | 0.431 | 0.488 |
| −0.19 | 0.495 | 0.475 | 0.418 | 0.438 |
| 0.01 | 0.318 | 0.300 | 0.216 | 0.147 |
| 0.21 | 0.018 | 0.031 | 0.143 | 0.181 |
| 0.41 | 0.000 | 0.001 | 0.010 | 0.013 |
| 0.61 | 0.000 | 0.000 | 0.000 | 0.000 |
| 0.81 | 0.000 | 0.000 | 0.000 | 0.000 |
| 1.01 | 0.000 | 0.000 | 0.000 | 0.000 |
| 1.21 | 0.000 | 0.000 | 0.000 | 0.000 |
| 1.41 | 0.000 | 0.001 | 0.002 | 0.005 |
| 1.61 | 0.001 | 0.002 | 0.008 | 0.023 |
| 1.81 | 0.001 | 0.002 | 0.012 | 0.048 |
| 2.01 | 0.000 | 0.001 | 0.005 | 0.027 |
| 2.21 | 0.003 | 0.005 | 0.008 | 0.022 |
| 2.41 | 0.004 | 0.006 | 0.008 | 0.006 |
| 2.61 | 0.005 | 0.007 | 0.009 | 0.006 |
| 2.81 | 0.018 | 0.027 | 0.036 | 0.024 |
| 3.01 | 0.020 | 0.029 | 0.035 | 0.022 |
| 3.21 | 0.032 | 0.045 | 0.053 | 0.040 |
| 3.41 | 0.043 | 0.060 | 0.055 | 0.044 |
| 3.61 | 0.025 | 0.039 | 0.070 | 0.128 |
| 3.81 | 0.087 | 0.110 | 0.150 | 0.209 |
| 4.01 | 0.123 | 0.122 | 0.161 | 0.452 |
| 4.21 | 0.196 | 0.163 | 0.150 | 0.521 |
| 4.41 | 0.247 | 0.203 | 0.181 | 0.487 |
| 4.61 | 0.791 | 0.378 | 0.235 | 0.379 |

### The (201) face

The slab has 60 atoms in 2 repeats of the crystal, and as cut is 10.5 Å thick. No thicker one was run in DFT.

This is VASP's electrostatic energy of an electron, averaged over planes, on the slab's own zero. Each pair is a height above the slab's middle in Å and the energy in eV.

```
−11.89 5.169; −11.39 5.169; −10.89 5.169; −10.39 5.168; −9.89 5.168; −9.39 5.168; −8.89 5.167; −8.39 5.167; −7.89 5.166; −7.39 5.164; −6.89 5.152; −6.39 5.088; −5.89 4.725; −5.39 2.549; −4.89 −1.920; −4.39 −7.686; −3.89 −9.026; −3.39 −6.516; −2.89 −4.876; −2.39 −6.149; −1.89 −5.751; −1.39 −8.374; −0.89 −7.777; −0.39 −5.584; 0.11 −0.997; 0.61 −2.359; 1.11 −7.290; 1.61 −7.896; 2.11 −8.202; 2.61 −5.275; 3.11 −6.086; 3.61 −5.119; 4.11 −8.468; 4.61 −10.053; 5.11 −4.625; 5.61 0.760; 6.11 3.781; 6.61 4.336; 7.11 4.440; 7.61 4.461; 8.11 4.466; 8.61 4.467; 9.11 4.467; 9.61 4.468; 10.11 4.468; 10.61 4.469; 11.11 4.469; 11.61 4.469; 12.11 4.469
```

The vacuum level, read 1.5 Å from the cell's edge, is 5.169 eV below the slab and 4.469 above it. It changes by 0.001 eV over the next 0.7 Å inward.

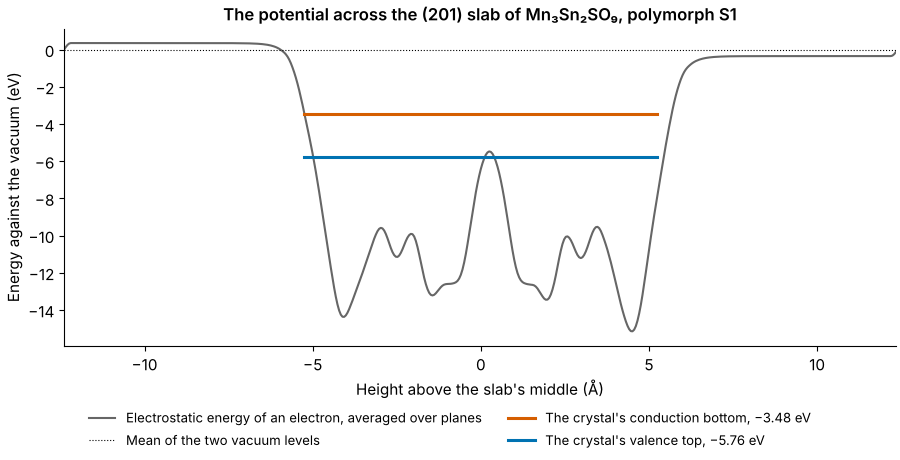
The potential across the (201) slab in r²SCAN+rVV10+U, with the crystal's band edges placed on it. The step at the cell's edge is the dipole correction.

VASP printed the potential at each atom's core, and the levels at the k-points of the slab's highest filled one and its lowest empty one:

```
 average (electrostatic) potential at core
       1-123.6060       2-125.1125       3-123.5490       4-125.1044       5-124.5279
       6-125.4369       7-124.4875       8-124.3192       9-124.0592      10-124.4733
      11-124.3314      12-124.5105      13-124.2839      14-125.6630      15-124.5865
      16-125.2721      17-124.0144      18-125.5394      19-124.7267      20-125.7169
      21-123.9202      22-125.5045      23-124.5771      24-125.8463      25-124.0186
      26-124.5467      27-124.3903      28-124.5631      29-124.3086      30-124.6284
      31-124.6466      32-125.5893      33-124.5661      34-125.2428      35-123.7771
      36-125.2041      37-148.2509      38-148.4753      39-148.8006      40-148.3020
      41 -98.9527      42-100.3818      43 -98.5818      44 -98.4969      45 -98.4529
      46 -98.4278      47 -98.3371      48 -98.5520      49 -98.3977      50 -98.8505
      51 -99.2428      52 -99.0824      53 -86.3683      54 -86.4627      55 -86.4556
      56 -86.6844      57 -86.7110      58 -86.4172      59 -86.5592      60 -86.7324

 spin component 2
 k-point     1 :       0.0000    0.0000    0.0000
  band No.  band energies     occupation 
    264      -0.9875      1.00000
    265      -0.8332      1.00000
    266      -0.6062      1.00000
    267       0.6857      0.00000
    268       1.2977      0.00000
    269       1.7752      0.00000

 spin component 1
 k-point     1 :       0.0000    0.0000    0.0000
  band No.  band energies     occupation 
    264      -1.1128      1.00000
    265      -0.9939      1.00000
    266      -0.7217      1.00000
    267      -0.1473      0.00000
    268       1.3392      0.00000
    269       1.7009      0.00000
```

The potential at each atom's core, in eV, is compared with that at the same site of the crystal. The atoms marked as inner give the shift between the two zeros, and the others show how far the face's influence reaches.

| Atom | Height (Å) | In the slab | In the crystal | Shift | Inner |
| --- | --- | --- | --- | --- | --- |
| O 1 | −5.19 | −123.606 | −118.689 | −4.916 |  |
| O 2 | −4.89 | −125.112 | −119.659 | −5.453 |  |
| O 4 | −4.52 | −125.104 | −119.381 | −5.723 |  |
| Mn 42 | −4.42 | −100.382 | −92.488 | −7.894 |  |
| O 3 | −4.41 | −123.549 | −118.014 | −5.535 |  |
| Mn 41 | −4.35 | −98.953 | −92.572 | −6.381 |  |
| O 5 | −4.18 | −124.528 | −118.527 | −6.001 |  |
| O 6 | −3.96 | −125.437 | −119.733 | −5.704 |  |
| S 37 | −3.89 | −148.251 | −142.597 | −5.654 |  |
| Mn 43 | −3.78 | −98.582 | −92.404 | −6.178 |  |
| Sn 53 | −3.60 | −86.368 | −80.595 | −5.774 |  |
| O 7 | −3.39 | −124.487 | −118.485 | −6.003 |  |
| O 8 | −3.26 | −124.319 | −118.402 | −5.917 |  |
| Sn 54 | −2.66 | −86.463 | −80.357 | −6.106 |  |
| O 10 | −2.59 | −124.473 | −118.213 | −6.260 |  |
| O 9 | −2.52 | −124.059 | −118.069 | −5.990 |  |
| O 11 | −2.40 | −124.331 | −118.069 | −6.262 |  |
| Sn 55 | −2.37 | −86.456 | −80.357 | −6.099 |  |
| O 12 | −1.76 | −124.510 | −118.402 | −6.108 | yes |
| O 13 | −1.62 | −124.284 | −118.485 | −5.799 | yes |
| Sn 56 | −1.47 | −86.684 | −80.595 | −6.090 | yes |
| O 14 | −1.39 | −125.663 | −119.733 | −5.930 | yes |
| S 38 | −1.35 | −148.475 | −142.597 | −5.878 | yes |
| Mn 44 | −1.08 | −98.497 | −92.404 | −6.093 | yes |
| O 15 | −0.81 | −124.587 | −118.527 | −6.060 | yes |
| O 16 | −0.64 | −125.272 | −119.381 | −5.891 | yes |
| Mn 45 | −0.62 | −98.453 | −92.488 | −5.965 | yes |
| O 17 | −0.51 | −124.014 | −118.014 | −6.001 | yes |
| Mn 46 | −0.48 | −98.428 | −92.572 | −5.856 | yes |
| O 18 | −0.26 | −125.539 | −119.659 | −5.880 | yes |
| O 19 | 0.26 | −124.727 | −118.689 | −6.037 | yes |
| O 20 | 0.77 | −125.717 | −119.659 | −6.057 | yes |
| Mn 47 | 1.00 | −98.337 | −92.572 | −5.765 | yes |
| O 21 | 1.02 | −123.920 | −118.014 | −5.906 | yes |
| Mn 48 | 1.13 | −98.552 | −92.488 | −6.064 | yes |
| O 22 | 1.15 | −125.504 | −119.381 | −6.123 | yes |
| O 23 | 1.32 | −124.577 | −118.527 | −6.050 | yes |
| Mn 49 | 1.59 | −98.398 | −92.404 | −5.994 | yes |
| S 39 | 1.86 | −148.801 | −142.597 | −6.203 | yes |
| O 24 | 1.91 | −125.846 | −119.733 | −6.113 | yes |
| Sn 57 | 1.99 | −86.711 | −80.595 | −6.116 | yes |
| O 25 | 2.13 | −124.019 | −118.485 | −5.534 | yes |
| O 26 | 2.21 | −124.547 | −118.402 | −6.144 |  |
| Sn 58 | 2.88 | −86.417 | −80.357 | −6.060 |  |
| O 27 | 2.91 | −124.390 | −118.069 | −6.321 |  |
| O 29 | 2.95 | −124.309 | −118.069 | −6.239 |  |
| O 28 | 3.10 | −124.563 | −118.213 | −6.350 |  |
| Sn 59 | 3.17 | −86.559 | −80.357 | −6.202 |  |
| O 30 | 3.72 | −124.628 | −118.402 | −6.226 |  |
| O 31 | 3.89 | −124.647 | −118.485 | −6.162 |  |
| Mn 50 | 4.25 | −98.850 | −92.404 | −6.447 |  |
| Sn 60 | 4.27 | −86.732 | −80.595 | −6.138 |  |
| O 32 | 4.34 | −125.589 | −119.733 | −5.856 |  |
| S 40 | 4.47 | −148.302 | −142.597 | −5.705 |  |
| Mn 51 | 4.57 | −99.243 | −92.488 | −6.755 |  |
| O 33 | 4.64 | −124.566 | −118.527 | −6.039 |  |
| Mn 52 | 4.88 | −99.082 | −92.572 | −6.510 |  |
| O 35 | 4.91 | −123.777 | −118.014 | −5.763 |  |
| O 34 | 5.19 | −125.243 | −119.381 | −5.861 |  |
| O 36 | 5.48 | −125.204 | −119.659 | −5.545 |  |

The 24 inner atoms' mean shift is −5.980 eV, with a scatter of 0.145 about a slope that, if it went on, would drop 0.03 eV from the middle to a side.

So the crystal's valence top lies at 5.037 + (−5.980) = −0.943 eV on the slab's zero. The ionisation energy is 4.819 − (−0.943) = 5.762 eV, as the mean of 6.11 below and 5.41 above. The electron affinity is that less the gap, 5.762 − 2.285 = 3.477 eV.

At each point of the relaxation the driver returned the mean vacuum level and the held cores' mean potential, in eV.

| Point | Vacuum | Cores | Difference |
| --- | --- | --- | --- |
| 1 | 4.832 | −117.095 | 121.927 |
| 2 | 4.819 | −117.063 | 121.882 |
| 3 | 4.884 | −117.247 | 122.131 |

For both energies the error in eV is 0.145 for the inner cores' scatter, 0.029 for the field inside, 0.045 for the last step of the relaxation and 0.001 for the mesh, which combine as √(0.145² + 0.029² + 0.045² + 0.001²) = 0.155, with the mesh's taken from (100). The slab's highest filled level lies 0.34 eV above the crystal's valence top. Within the atoms' spheres it is 57% Mn d and 39% O p, with 89% on the 45% of the atoms that lie within 2.5 Å of the outermost. The slab's lowest empty level lies 1.49 eV below the crystal's conduction bottom. Within the atoms' spheres it is 51% O p, 17% Sn s and 10% Mn d, with 75% on the 45% of the atoms that lie within 2.5 Å of the outermost.

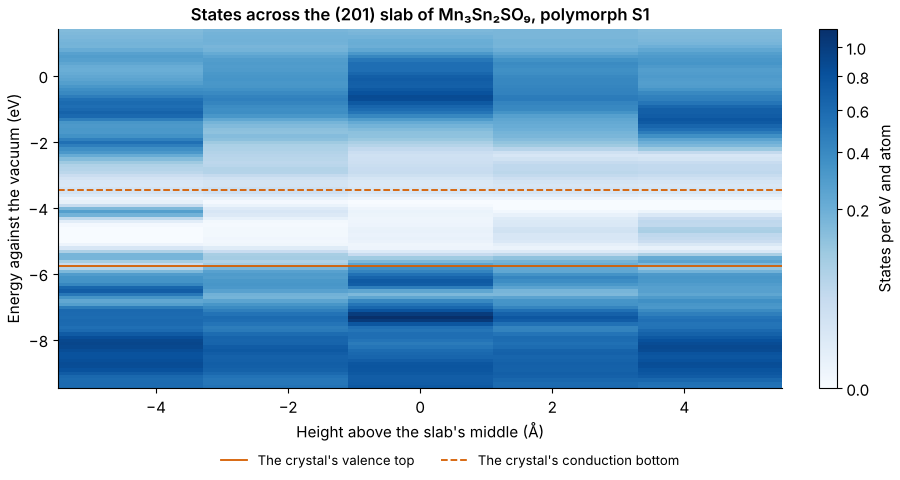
The density of states in slices across the (201) slab in r²SCAN+rVV10+U, counting only what lies within the atoms' spheres, with each atom shared between its two nearest slices. It comes from a 4×2×1 mesh with each level broadened by a Gaussian of 0.1 eV, so edges are blurred and a wide band can show false dips. The colour scale is stretched at its low end, so that faint states show.

These are the states per eV and atom near the edges, by slices of height in Å. Energies are in eV from the crystal's valence top.

| Energy | −5.5 to −3.3 | −3.3 to −1.1 | −1.1 to 1.1 | 1.1 to 3.3 | 3.3 to 5.5 |
| --- | --- | --- | --- | --- | --- |
| −2.46 | 0.899 | 0.715 | 0.526 | 0.591 | 0.892 |
| −2.26 | 0.901 | 0.641 | 0.529 | 0.590 | 0.812 |
| −2.06 | 0.729 | 0.592 | 0.572 | 0.532 | 0.666 |
| −1.86 | 0.567 | 0.477 | 0.566 | 0.434 | 0.540 |
| −1.66 | 0.612 | 0.585 | 1.030 | 0.708 | 0.566 |
| −1.46 | 0.606 | 0.537 | 1.005 | 0.679 | 0.465 |
| −1.26 | 0.482 | 0.391 | 0.630 | 0.428 | 0.310 |
| −1.06 | 0.231 | 0.250 | 0.408 | 0.332 | 0.362 |
| −0.86 | 0.511 | 0.187 | 0.161 | 0.161 | 0.241 |
| −0.66 | 0.628 | 0.310 | 0.475 | 0.254 | 0.276 |
| −0.46 | 0.344 | 0.317 | 0.737 | 0.379 | 0.320 |
| −0.26 | 0.294 | 0.300 | 0.553 | 0.345 | 0.307 |
| −0.06 | 0.057 | 0.167 | 0.355 | 0.229 | 0.115 |
| 0.14 | 0.082 | 0.066 | 0.160 | 0.179 | 0.257 |
| 0.34 | 0.172 | 0.080 | 0.035 | 0.046 | 0.077 |
| 0.54 | 0.012 | 0.005 | 0.001 | 0.001 | 0.002 |
| 0.74 | 0.000 | 0.000 | 0.001 | 0.010 | 0.030 |
| 0.94 | 0.000 | 0.000 | 0.001 | 0.012 | 0.043 |
| 1.14 | 0.000 | 0.000 | 0.002 | 0.018 | 0.071 |
| 1.34 | 0.004 | 0.000 | 0.001 | 0.009 | 0.044 |
| 1.54 | 0.185 | 0.008 | 0.001 | 0.002 | 0.009 |
| 1.74 | 0.159 | 0.007 | 0.000 | 0.000 | 0.000 |
| 1.94 | 0.003 | 0.000 | 0.000 | 0.000 | 0.000 |
| 2.14 | 0.008 | 0.010 | 0.005 | 0.005 | 0.004 |
| 2.34 | 0.017 | 0.023 | 0.013 | 0.017 | 0.014 |
| 2.54 | 0.012 | 0.016 | 0.010 | 0.016 | 0.014 |
| 2.74 | 0.030 | 0.038 | 0.024 | 0.039 | 0.034 |
| 2.94 | 0.058 | 0.061 | 0.032 | 0.044 | 0.041 |
| 3.14 | 0.098 | 0.047 | 0.025 | 0.036 | 0.032 |
| 3.34 | 0.216 | 0.055 | 0.022 | 0.012 | 0.012 |
| 3.54 | 0.364 | 0.068 | 0.041 | 0.056 | 0.102 |
| 3.74 | 0.563 | 0.096 | 0.076 | 0.119 | 0.198 |
| 3.94 | 0.347 | 0.143 | 0.123 | 0.165 | 0.362 |
| 4.14 | 0.320 | 0.131 | 0.150 | 0.194 | 0.566 |
| 4.34 | 0.329 | 0.176 | 0.218 | 0.225 | 0.733 |
| 4.54 | 0.609 | 0.324 | 0.413 | 0.275 | 0.718 |
| 4.74 | 0.609 | 0.369 | 0.593 | 0.400 | 0.689 |

### The (001) face

The slab has 60 atoms in 2 repeats of the crystal, and as cut is 17.4 Å thick. No thicker one was run in DFT.

This is VASP's electrostatic energy of an electron, averaged over planes, on the slab's own zero. Each pair is a height above the slab's middle in Å and the energy in eV.

```
−15.36 6.043; −14.86 6.041; −14.36 6.039; −13.86 6.035; −13.36 6.031; −12.86 6.026; −12.36 6.021; −11.86 6.015; −11.36 6.009; −10.86 5.998; −10.36 5.964; −9.86 5.787; −9.36 4.702; −8.86 −0.422; −8.36 −4.176; −7.86 −7.109; −7.36 −4.438; −6.86 −2.531; −6.36 −1.748; −5.86 −5.368; −5.36 −6.703; −4.86 −4.103; −4.36 −5.792; −3.86 −4.494; −3.36 −7.464; −2.86 −4.940; −2.36 −0.977; −1.86 −3.453; −1.36 −6.909; −0.86 −4.730; −0.36 −5.569; 0.14 −8.021; 0.64 −4.021; 1.14 −6.623; 1.64 −5.184; 2.14 −1.747; 2.64 −2.138; 3.14 −7.979; 3.64 −5.360; 4.14 −4.580; 4.64 −4.550; 5.14 −5.959; 5.64 −5.456; 6.14 −2.889; 6.64 −3.023; 7.14 −5.411; 7.64 −7.488; 8.14 −2.911; 8.64 1.477; 9.14 4.652; 9.64 5.870; 10.14 6.057; 10.64 6.091; 11.14 6.099; 11.64 6.103; 12.14 6.107; 12.64 6.111; 13.14 6.115; 13.64 6.118; 14.14 6.121; 14.64 6.124; 15.14 6.126
```

The vacuum level, read 1.5 Å from the cell's edge, is 6.039 eV below the slab and 6.122 above it. It changes by 0.005 eV over the next 0.7 Å inward.

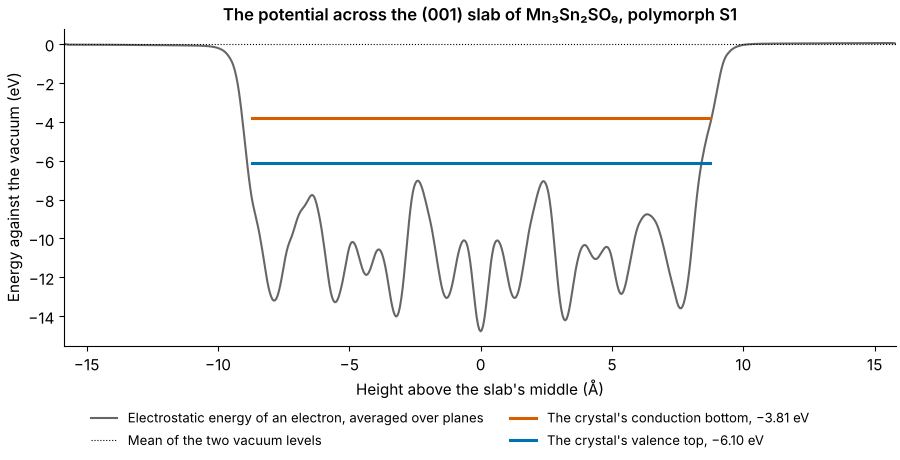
The potential across the (001) slab in r²SCAN+rVV10+U, with the crystal's band edges placed on it.

VASP printed the potential at each atom's core, and the levels at the k-points of the slab's highest filled one and its lowest empty one:

```
 average (electrostatic) potential at core
       1-124.3979       2-123.2508       3-124.4933       4-124.1550       5-123.0631
       6-124.5489       7-123.7686       8-123.6858       9-123.2294      10-123.3226
      11-123.1961      12-123.6108      13-123.5954      14-124.6942      15-123.0876
      16-123.5644      17-124.4115      18-124.7695      19-123.7474      20-124.7607
      21-124.4554      22-123.5580      23-123.1172      24-124.6832      25-123.5846
      26-123.4569      27-123.0676      28-123.2030      29-123.0725      30-123.1542
      31-123.6223      32-124.1438      33-122.8845      34-123.2867      35-124.0525
      36-123.5605      37-147.5446      38-147.6356      39-147.6396      40-146.9531
      41-100.0770      42 -97.7826      43 -97.5906      44 -97.7852      45 -97.7790
      46 -97.5262      47 -97.5297      48 -97.6007      49 -97.6350      50 -97.6371
      51 -97.4105      52 -97.8513      53 -85.9680      54 -85.6301      55 -85.5390
      56 -85.6496      57 -85.6374      58 -85.4343      59 -85.2820      60 -85.5438

 spin component 2
 k-point     6 :       0.5000    0.3333    0.0000
  band No.  band energies     occupation 
    265      -0.1647      1.00000
    266       0.0301      1.00000
    267       0.5348      0.98634
    268       2.3265      0.00000
    269       2.7724      0.00000
    270       3.0846      0.00000

 spin component 1
 k-point     4 :       0.0000    0.3333    0.0000
  band No.  band energies     occupation 
    263      -0.2319      1.00000
    264      -0.1001      1.00000
    265      -0.0065      1.00000
    266       0.6301      0.01116
    267       0.8987      0.00000
    268       2.0779      0.00000
```

The potential at each atom's core, in eV, is compared with that at the same site of the crystal. The atoms marked as inner give the shift between the two zeros, and the others show how far the face's influence reaches.

| Atom | Height (Å) | In the slab | In the crystal | Shift | Inner |
| --- | --- | --- | --- | --- | --- |
| O 2 | −8.83 | −123.251 | −118.689 | −4.561 |  |
| O 1 | −8.63 | −124.398 | −119.733 | −4.665 |  |
| Mn 41 | −8.23 | −100.077 | −92.488 | −7.589 |  |
| O 3 | −7.95 | −124.493 | −119.381 | −5.112 |  |
| S 37 | −7.95 | −147.545 | −142.597 | −4.947 |  |
| O 4 | −7.40 | −124.155 | −118.527 | −5.628 |  |
| Sn 53 | −7.27 | −85.968 | −80.595 | −5.373 |  |
| O 5 | −6.87 | −123.063 | −118.069 | −4.994 |  |
| O 6 | −6.43 | −124.549 | −119.659 | −4.890 |  |
| O 7 | −5.87 | −123.769 | −118.402 | −5.366 |  |
| Sn 54 | −5.59 | −85.630 | −80.357 | −5.273 |  |
| O 8 | −5.51 | −123.686 | −118.485 | −5.201 |  |
| Mn 42 | −5.46 | −97.783 | −92.572 | −5.210 |  |
| Mn 43 | −4.94 | −97.591 | −92.404 | −5.187 |  |
| O 9 | −4.51 | −123.229 | −118.014 | −5.216 |  |
| O 10 | −4.38 | −123.323 | −118.213 | −5.109 |  |
| O 11 | −4.17 | −123.196 | −118.014 | −5.182 |  |
| Mn 44 | −3.73 | −97.785 | −92.404 | −5.381 |  |
| Mn 45 | −3.30 | −97.779 | −92.572 | −5.207 |  |
| Sn 55 | −3.18 | −85.539 | −80.357 | −5.182 |  |
| O 12 | −3.18 | −123.611 | −118.485 | −5.126 |  |
| O 13 | −2.99 | −123.595 | −118.402 | −5.193 | yes |
| O 14 | −2.19 | −124.694 | −119.659 | −5.035 | yes |
| O 15 | −1.73 | −123.088 | −118.069 | −5.018 | yes |
| Sn 56 | −1.54 | −85.650 | −80.595 | −5.055 | yes |
| O 16 | −1.40 | −123.564 | −118.527 | −5.038 | yes |
| O 17 | −1.28 | −124.412 | −119.381 | −5.030 | yes |
| S 38 | −0.91 | −147.636 | −142.597 | −5.038 | yes |
| Mn 46 | −0.21 | −97.526 | −92.488 | −5.039 | yes |
| O 18 | −0.09 | −124.769 | −119.733 | −5.037 | yes |
| O 19 | 0.00 | −123.747 | −118.689 | −5.058 | yes |
| O 20 | 0.09 | −124.761 | −119.733 | −5.028 | yes |
| Mn 47 | 0.21 | −97.530 | −92.488 | −5.042 | yes |
| S 39 | 0.91 | −147.640 | −142.597 | −5.042 | yes |
| O 21 | 1.28 | −124.455 | −119.381 | −5.074 | yes |
| O 22 | 1.40 | −123.558 | −118.527 | −5.031 | yes |
| Sn 57 | 1.54 | −85.637 | −80.595 | −5.043 | yes |
| O 23 | 1.73 | −123.117 | −118.069 | −5.048 | yes |
| O 24 | 2.19 | −124.683 | −119.659 | −5.024 | yes |
| O 25 | 2.99 | −123.585 | −118.402 | −5.182 | yes |
| Sn 58 | 3.18 | −85.434 | −80.357 | −5.077 |  |
| O 26 | 3.19 | −123.457 | −118.485 | −4.972 |  |
| Mn 48 | 3.30 | −97.601 | −92.572 | −5.028 |  |
| Mn 49 | 3.66 | −97.635 | −92.404 | −5.231 |  |
| O 27 | 4.11 | −123.068 | −118.014 | −5.054 |  |
| O 28 | 4.39 | −123.203 | −118.213 | −4.990 |  |
| O 29 | 4.54 | −123.073 | −118.014 | −5.059 |  |
| Mn 50 | 5.00 | −97.637 | −92.404 | −5.233 |  |
| O 30 | 5.40 | −123.154 | −118.485 | −4.670 |  |
| Mn 51 | 5.41 | −97.410 | −92.572 | −4.838 |  |
| Sn 59 | 5.56 | −85.282 | −80.357 | −4.925 |  |
| O 31 | 6.10 | −123.622 | −118.402 | −5.220 |  |
| O 32 | 6.49 | −124.144 | −119.659 | −4.484 |  |
| O 33 | 6.78 | −122.885 | −118.069 | −4.815 |  |
| O 34 | 7.29 | −123.287 | −118.527 | −4.760 |  |
| Sn 60 | 7.39 | −85.544 | −80.595 | −4.949 |  |
| Mn 52 | 7.41 | −97.851 | −92.488 | −5.364 |  |
| O 35 | 7.77 | −124.052 | −119.381 | −4.671 |  |
| S 40 | 8.00 | −146.953 | −142.597 | −4.356 |  |
| O 36 | 8.72 | −123.561 | −119.733 | −3.828 |  |

The 19 inner atoms' mean shift is −5.056 eV, with a scatter of 0.047 about a slope that, if it went on, would drop 0.01 eV from the middle to a side.

So the crystal's valence top lies at 5.037 + (−5.056) = −0.019 eV on the slab's zero. The ionisation energy is 6.080 − (−0.019) = 6.099 eV, as the mean of 6.06 below and 6.14 above. The electron affinity is that less the gap, 6.099 − 2.285 = 3.814 eV.

For both energies the error in eV is 0.047 for the inner cores' scatter, 0.005 for the field inside and 0.001 for the mesh, which combine as √(0.047² + 0.005² + 0.001²) = 0.047, with the mesh's taken from (100). The slab's highest filled level lies 0.55 eV above the crystal's valence top. Within the atoms' spheres it is 45% Mn d, 44% O p and 3% Sn p, with 49% on the 28% of the atoms that lie within 2.5 Å of the outermost. The slab's lowest empty level lies 1.64 eV below the crystal's conduction bottom. Within the atoms' spheres it is 58% Mn d and 34% O p, with 96% on the 28% of the atoms that lie within 2.5 Å of the outermost.

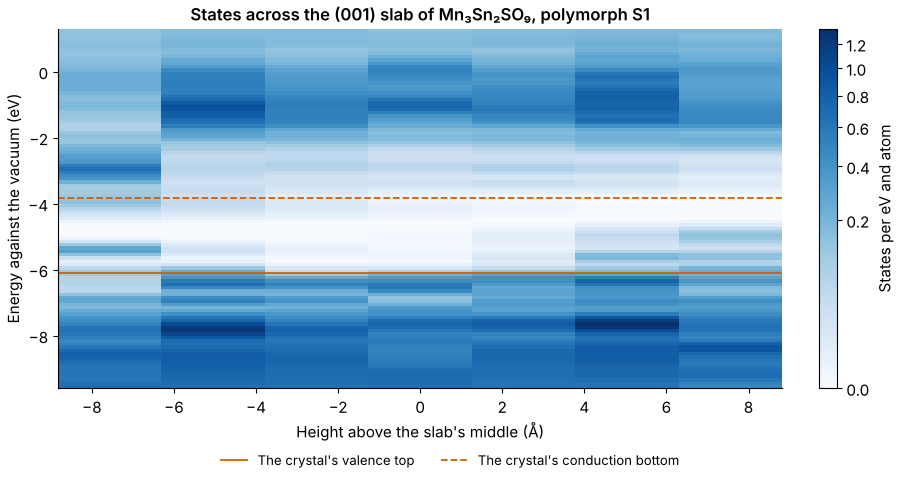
The density of states in slices across the (001) slab in r²SCAN+rVV10+U, counting only what lies within the atoms' spheres, with each atom shared between its two nearest slices. It comes from a 4×3×1 mesh with each level broadened by a Gaussian of 0.1 eV, so edges are blurred and a wide band can show false dips. The colour scale is stretched at its low end, so that faint states show.

These are the states per eV and atom near the edges, by slices of height in Å. Energies are in eV from the crystal's valence top.

| Energy | −8.8 to −6.3 | −6.3 to −3.8 | −3.8 to −1.3 | −1.3 to 1.3 | 1.3 to 3.8 | 3.8 to 6.3 | 6.3 to 8.8 |
| --- | --- | --- | --- | --- | --- | --- | --- |
| −2.45 | 0.788 | 0.826 | 0.738 | 0.518 | 0.730 | 0.820 | 0.756 |
| −2.25 | 0.607 | 0.700 | 0.673 | 0.521 | 0.675 | 0.820 | 0.912 |
| −2.05 | 0.481 | 0.696 | 0.602 | 0.585 | 0.550 | 0.670 | 0.583 |
| −1.85 | 0.604 | 1.090 | 0.746 | 0.522 | 0.528 | 0.759 | 0.551 |
| −1.65 | 0.627 | 1.224 | 0.744 | 0.701 | 0.777 | 1.253 | 0.648 |
| −1.45 | 0.441 | 0.760 | 0.515 | 0.691 | 0.753 | 1.172 | 0.579 |
| −1.25 | 0.302 | 0.432 | 0.370 | 0.404 | 0.396 | 0.567 | 0.430 |
| −1.05 | 0.181 | 0.203 | 0.228 | 0.343 | 0.310 | 0.319 | 0.333 |
| −0.85 | 0.271 | 0.527 | 0.399 | 0.156 | 0.338 | 0.449 | 0.439 |
| −0.65 | 0.146 | 0.220 | 0.202 | 0.236 | 0.292 | 0.377 | 0.191 |
| −0.45 | 0.056 | 0.471 | 0.406 | 0.606 | 0.279 | 0.425 | 0.174 |
| −0.25 | 0.069 | 0.571 | 0.422 | 0.450 | 0.439 | 0.754 | 0.388 |
| −0.05 | 0.110 | 0.322 | 0.128 | 0.217 | 0.304 | 0.288 | 0.210 |
| 0.15 | 0.055 | 0.119 | 0.012 | 0.015 | 0.044 | 0.111 | 0.198 |
| 0.35 | 0.003 | 0.002 | 0.000 | 0.000 | 0.006 | 0.092 | 0.070 |
| 0.55 | 0.146 | 0.010 | 0.001 | 0.001 | 0.010 | 0.181 | 0.150 |
| 0.75 | 0.278 | 0.021 | 0.002 | 0.000 | 0.002 | 0.019 | 0.029 |
| 0.95 | 0.019 | 0.001 | 0.000 | 0.000 | 0.004 | 0.031 | 0.085 |
| 1.15 | 0.000 | 0.000 | 0.000 | 0.000 | 0.004 | 0.044 | 0.142 |
| 1.35 | 0.000 | 0.000 | 0.000 | 0.000 | 0.001 | 0.012 | 0.042 |
| 1.55 | 0.001 | 0.000 | 0.000 | 0.000 | 0.000 | 0.000 | 0.001 |
| 1.75 | 0.019 | 0.008 | 0.003 | 0.001 | 0.000 | 0.000 | 0.000 |
| 1.95 | 0.069 | 0.029 | 0.009 | 0.002 | 0.001 | 0.000 | 0.000 |
| 2.15 | 0.146 | 0.044 | 0.010 | 0.002 | 0.000 | 0.000 | 0.000 |
| 2.35 | 0.116 | 0.026 | 0.005 | 0.001 | 0.001 | 0.000 | 0.000 |
| 2.55 | 0.104 | 0.040 | 0.016 | 0.010 | 0.013 | 0.009 | 0.004 |
| 2.75 | 0.227 | 0.026 | 0.026 | 0.024 | 0.032 | 0.019 | 0.008 |
| 2.95 | 0.450 | 0.047 | 0.027 | 0.016 | 0.021 | 0.016 | 0.007 |
| 3.15 | 0.671 | 0.063 | 0.068 | 0.054 | 0.083 | 0.061 | 0.026 |
| 3.35 | 0.372 | 0.055 | 0.070 | 0.042 | 0.048 | 0.036 | 0.016 |
| 3.55 | 0.316 | 0.046 | 0.051 | 0.026 | 0.034 | 0.032 | 0.028 |
| 3.75 | 0.227 | 0.094 | 0.073 | 0.047 | 0.071 | 0.107 | 0.121 |
| 3.95 | 0.130 | 0.132 | 0.151 | 0.134 | 0.149 | 0.195 | 0.217 |
| 4.15 | 0.152 | 0.296 | 0.227 | 0.175 | 0.189 | 0.219 | 0.208 |
| 4.35 | 0.083 | 0.376 | 0.280 | 0.184 | 0.192 | 0.252 | 0.247 |
| 4.55 | 0.091 | 0.652 | 0.505 | 0.299 | 0.407 | 0.637 | 0.470 |
| 4.75 | 0.134 | 0.799 | 0.532 | 0.396 | 0.492 | 0.642 | 0.457 |

### The hybrid's correction

A semilocal functional usually puts a crystal's filled levels too high and its gap too narrow. The effect of the hybrid HSE06 is found on a thin slab of 30 atoms cut on (100) and relaxed in PET-OMat, and on the crystal. Each is run in both functionals at one geometry, cutoff (500 eV) and mesh, so that those errors cancel. The slab gives the move of the valence top against the vacuum, and the crystal the change of the gap. The hybrid has no U.

The thin slab in r²SCAN+rVV10+U, with its cycles, its levels at the two edges and its planar average:

```
       N       E                     dE             d eps       ncg     rms          rms(c)
DAV:   1    -0.357758078023E+03   -0.35776E+03   -0.69244E+00  4980   0.307E+01    0.344E+00
DAV:   2    -0.357814154881E+03   -0.56077E-01   -0.86996E-01  5280   0.105E+01    0.249E+00
DAV:   3    -0.357795094775E+03    0.19060E-01   -0.19302E-01  5280   0.820E+00    0.148E+00
DAV:   4    -0.357797180451E+03   -0.20857E-02   -0.92049E-02  5280   0.378E+00    0.111E+00
DAV:   5    -0.357792981162E+03    0.41993E-02   -0.25340E-02  5160   0.293E+00    0.384E-01
DAV:   6    -0.357792960272E+03    0.20890E-04   -0.73563E-03  5280   0.744E-01    0.263E-01
DAV:   7    -0.357793067176E+03   -0.10690E-03   -0.18389E-03  5250   0.734E-01    0.164E-01
DAV:   8    -0.357793268989E+03   -0.20181E-03   -0.63017E-04  4560   0.318E-01    0.867E-02
DAV:   9    -0.357793563166E+03   -0.29418E-03   -0.47845E-04  4560   0.335E-01    0.252E-02
DAV:  10    -0.357793734604E+03   -0.17144E-03   -0.15511E-04  4185   0.124E-01    0.242E-02
DAV:  11    -0.357793861763E+03   -0.12716E-03   -0.59748E-05  3210   0.917E-02    0.153E-02
DAV:  12    -0.357794110227E+03   -0.24846E-03   -0.19473E-04  3945   0.903E-02    0.166E-02
DAV:  13    -0.357794209107E+03   -0.98881E-04   -0.89057E-05  3450   0.639E-02    0.107E-02
DAV:  14    -0.357794204470E+03    0.46374E-05   -0.46712E-05  2760   0.636E-02
   1 F= -.35779420E+03 E0= -.35779420E+03  d E =-.890567E-43  mag=    -0.0000

 spin component 1
 k-point     3 :       0.0000    0.5000    0.0000
  band No.  band energies     occupation 
    131      -1.4181      1.00000
    132      -1.2728      1.00000
    133      -0.9068      1.00000
    134       0.3642      0.00000
    135       1.5806      0.00000
    136       2.3344      0.00000

 spin component 2
 k-point     1 :       0.0000    0.0000    0.0000
  band No.  band energies     occupation 
    131      -1.4575      1.00000
    132      -1.3217      1.00000
    133      -0.9568      1.00000
    134       0.2593      0.00000
    135       1.3684      0.00000
    136       2.0831      0.00000

−10.52 3.281; −10.02 3.282; −9.52 3.282; −9.02 3.283; −8.52 3.285; −8.02 3.286; −7.52 3.288; −7.02 3.291; −6.52 3.292; −6.02 3.289; −5.52 3.268; −5.02 3.169; −4.52 2.726; −4.02 0.851; −3.52 −2.740; −3.02 −4.760; −2.52 −7.356; −2.02 −5.381; −1.52 −8.849; −1.02 −7.459; −0.52 −4.134; −0.02 −7.777; 0.48 −4.331; 0.98 −7.030; 1.48 −9.101; 1.98 −5.273; 2.48 −7.248; 2.98 −4.929; 3.48 −2.975; 3.98 0.584; 4.48 2.663; 4.98 3.174; 5.48 3.287; 5.98 3.312; 6.48 3.316; 6.98 3.315; 7.48 3.313; 7.98 3.311; 8.48 3.309; 8.98 3.308; 9.48 3.307; 9.98 3.306; 10.48 3.306
```

The crystal in r²SCAN+rVV10+U:

```
       N       E                     dE             d eps       ncg     rms          rms(c)
DAV:   1    -0.362962811067E+03   -0.36296E+03   -0.64080E+00  3540   0.274E+01    0.329E+00
DAV:   2    -0.363048198166E+03   -0.85387E-01   -0.93538E-01  3960   0.932E+00    0.250E+00
DAV:   3    -0.363033827097E+03    0.14371E-01   -0.16805E-01  3960   0.723E+00    0.159E+00
DAV:   4    -0.363037585339E+03   -0.37582E-02   -0.84716E-02  3960   0.345E+00    0.112E+00
DAV:   5    -0.363036307122E+03    0.12782E-02   -0.18768E-02  3870   0.229E+00    0.412E-01
DAV:   6    -0.363035958358E+03    0.34876E-03   -0.34238E-03  3960   0.527E-01    0.217E-01
DAV:   7    -0.363035811029E+03    0.14733E-03   -0.17897E-03  3780   0.720E-01    0.112E-01
DAV:   8    -0.363035746678E+03    0.64351E-04   -0.38842E-04  3360   0.203E-01    0.459E-02
DAV:   9    -0.363035797085E+03   -0.50407E-04   -0.17007E-04  3150   0.307E-01    0.453E-02
DAV:  10    -0.363035763471E+03    0.33614E-04   -0.53364E-05  2460   0.111E-01    0.141E-02
DAV:  11    -0.363035787088E+03   -0.23617E-04   -0.69095E-06  1800   0.593E-02    0.128E-02
DAV:  12    -0.363035782060E+03    0.50282E-05   -0.46206E-06  1755   0.513E-02
   1 F= -.36303578E+03 E0= -.36303578E+03  d E =-.791467E-30  mag=     0.0000

 spin component 1
 k-point     3 :       0.0000    0.5000    0.0000
  band No.  band energies     occupation 
    131       4.6980      1.00000
    132       4.9398      1.00000
    133       5.0034      1.00000
    134       7.6691      0.00000
    135       8.5551      0.00000
    136       9.1274      0.00000

 spin component 1
 k-point     1 :       0.0000    0.0000    0.0000
  band No.  band energies     occupation 
    131       4.7784      1.00000
    132       4.8971      1.00000
    133       4.9864      1.00000
    134       7.3297      0.00000
    135       8.8379      0.00000
    136       9.3119      0.00000
```

The thin slab in HSE06, with its cycles, its levels at the two edges and its planar average:

```
       N       E                     dE             d eps       ncg     rms          rms(c)
DAV:   1    -0.284736558435E+03   -0.28474E+03   -0.76212E+00  5064   0.441E+01    0.376E+00
DAV:   2    -0.285078373084E+03   -0.34181E+00   -0.20699E+00  5376   0.164E+01    0.346E+00
DAV:   3    -0.285050653490E+03    0.27720E-01   -0.34930E-01  5376   0.820E+00    0.251E+00
DAV:   4    -0.285013784005E+03    0.36869E-01   -0.16363E-01  5316   0.398E+00    0.148E+00
DAV:   5    -0.285000467121E+03    0.13317E-01   -0.70183E-02  5292   0.370E+00    0.507E-01
DAV:   6    -0.285000788636E+03   -0.32152E-03   -0.20727E-02  5364   0.200E+00    0.382E-01
DAV:   7    -0.285000348759E+03    0.43988E-03   -0.11342E-02  4728   0.233E+00    0.198E-01
DAV:   8    -0.285000231041E+03    0.11772E-03   -0.34982E-03  4800   0.102E+00    0.110E-01
DAV:   9    -0.285000691063E+03   -0.46002E-03   -0.29638E-03  5376   0.749E-01    0.712E-02
DAV:  10    -0.285000910503E+03   -0.21944E-03   -0.82990E-04  5376   0.369E-01    0.581E-02
DAV:  11    -0.285000987532E+03   -0.77030E-04   -0.28147E-04  4512   0.295E-01    0.301E-02
DAV:  12    -0.285001388360E+03   -0.40083E-03   -0.62712E-04  5232   0.250E-01    0.458E-02
DAV:  13    -0.285001457131E+03   -0.68771E-04   -0.11291E-04  4224   0.192E-01    0.328E-02
DAV:  14    -0.285001692445E+03   -0.23531E-03   -0.23807E-04  4968   0.163E-01    0.215E-02
DAV:  15    -0.285001834560E+03   -0.14212E-03   -0.53215E-05  4008   0.121E-01    0.128E-02
DAV:  16    -0.285001941792E+03   -0.10723E-03   -0.48641E-05  3216   0.669E-02    0.111E-02
DAV:  17    -0.285001970376E+03   -0.28584E-04   -0.25675E-05  3420   0.658E-02    0.978E-03
DAV:  18    -0.285002005457E+03   -0.35081E-04   -0.15058E-05  3036   0.498E-02    0.446E-03
DAV:  19    -0.285002039809E+03   -0.34352E-04   -0.23778E-05  3396   0.406E-02    0.778E-03
DAV:  20    -0.285002061822E+03   -0.22013E-04   -0.33127E-06  2268   0.310E-02    0.677E-03
DAV:  21    -0.285002157459E+03   -0.95637E-04   -0.12754E-05  2724   0.522E-02    0.532E-03
DAV:  22    -0.285002211607E+03   -0.54148E-04   -0.36895E-06  2304   0.320E-02    0.572E-03
DAV:  23    -0.285002242505E+03   -0.30898E-04   -0.18544E-06  2232   0.204E-02    0.214E-03
DAV:  24    -0.285002274222E+03   -0.31717E-04   -0.21314E-06  2220   0.245E-02    0.163E-03
DAV:  25    -0.285002296688E+03   -0.22465E-04   -0.13690E-06  2184   0.164E-02    0.959E-04
DAV:  26    -0.285002311648E+03   -0.14960E-04   -0.13222E-06  2184   0.173E-02    0.944E-04
DAV:  27    -0.285002317012E+03   -0.53640E-05   -0.10550E-06  2208   0.143E-02    0.872E-04
DAV:  28    -0.285002320295E+03   -0.32834E-05   -0.86278E-07  2184   0.155E-02    0.565E-04
DAV:  29    -0.285002322558E+03   -0.22626E-05   -0.82192E-07  2136   0.128E-02
   1 F= -.28500232E+03 E0= -.28500232E+03  d E =-.478745E-28  mag=     0.0000

 spin component 1
 k-point     3 :       0.0000    0.5000    0.0000
  band No.  band energies     occupation 
    131      -2.1333      1.00000
    132      -1.9592      1.00000
    133      -1.6046      1.00000
    134       0.6834      0.00000
    135       1.6148      0.00000
    136       2.5549      0.00000

 spin component 2
 k-point     1 :       0.0000    0.0000    0.0000
  band No.  band energies     occupation 
    131      -2.1817      1.00000
    132      -2.0107      1.00000
    133      -1.6573      1.00000
    134       0.5716      0.00000
    135       1.4982      0.00000
    136       2.1733      0.00000

−10.52 3.230; −10.02 3.230; −9.52 3.230; −9.02 3.230; −8.52 3.230; −8.02 3.230; −7.52 3.230; −7.02 3.230; −6.52 3.228; −6.02 3.223; −5.52 3.201; −5.02 3.107; −4.52 2.679; −4.02 0.836; −3.52 −2.694; −3.02 −4.665; −2.52 −7.229; −2.02 −5.280; −1.52 −8.740; −1.02 −7.349; −0.52 −4.030; −0.02 −7.642; 0.48 −4.207; 0.98 −6.917; 1.48 −8.982; 1.98 −5.171; 2.48 −7.140; 2.98 −4.829; 3.48 −2.919; 3.98 0.575; 4.48 2.623; 4.98 3.114; 5.48 3.222; 5.98 3.247; 6.48 3.253; 6.98 3.255; 7.48 3.255; 7.98 3.255; 8.48 3.255; 8.98 3.255; 9.48 3.255; 9.98 3.256; 10.48 3.256
```

The crystal in HSE06:

```
       N       E                     dE             d eps       ncg     rms          rms(c)
DAV:   1    -0.288481247658E+03   -0.28848E+03   -0.73277E+00  3795   0.437E+01    0.369E+00
DAV:   2    -0.288803883913E+03   -0.32264E+00   -0.16281E+00  3945   0.135E+01    0.335E+00
DAV:   3    -0.288779348555E+03    0.24535E-01   -0.24369E-01  3960   0.679E+00    0.216E+00
DAV:   4    -0.288768910599E+03    0.10438E-01   -0.98843E-02  3960   0.300E+00    0.147E+00
DAV:   5    -0.288765498304E+03    0.34123E-02   -0.35817E-02  3435   0.352E+00    0.377E-01
DAV:   6    -0.288765965901E+03   -0.46760E-03   -0.89700E-03  3960   0.136E+00    0.311E-01
DAV:   7    -0.288765556615E+03    0.40929E-03   -0.80561E-03  3480   0.199E+00    0.172E-01
DAV:   8    -0.288765372844E+03    0.18377E-03   -0.14962E-03  3690   0.796E-01    0.118E-01
DAV:   9    -0.288765388854E+03   -0.16010E-04   -0.88251E-04  3510   0.447E-01    0.514E-02
DAV:  10    -0.288765409136E+03   -0.20282E-04   -0.19923E-04  3675   0.172E-01    0.258E-02
DAV:  11    -0.288765396926E+03    0.12211E-04   -0.43326E-05  2880   0.985E-02    0.973E-03
DAV:  12    -0.288765401673E+03   -0.47470E-05   -0.43954E-05  3240   0.546E-02    0.114E-02
DAV:  13    -0.288765398790E+03    0.28831E-05   -0.38918E-06  1800   0.561E-02
   1 F= -.28876540E+03 E0= -.28876540E+03  d E =-.237017E-15  mag=    -0.0000

 spin component 2
 k-point     3 :       0.0000    0.5000    0.0000
  band No.  band energies     occupation 
    131       3.8839      1.00000
    132       4.1381      1.00000
    133       4.2136      1.00000
    134       7.9662      0.00000
    135       8.8956      0.00000
    136       9.5177      0.00000

 spin component 1
 k-point     1 :       0.0000    0.0000    0.0000
  band No.  band energies     occupation 
    131       3.9709      1.00000
    132       4.0919      1.00000
    133       4.1923      1.00000
    134       7.6014      0.00000
    135       9.2054      0.00000
    136       9.7184      0.00000
```

| eV | r²SCAN+rVV10+U | HSE06 |
| --- | --- | --- |
| Slab (3×2×1): vacuum level | 3.295 | 3.242 |
| Slab: highest filled level | −0.907 | −1.605 |
| Slab: their difference | 4.202 | 4.847 |
| Crystal (2×2×1): highest filled level | 5.003 | 4.214 |
| Crystal: lowest empty level | 7.330 | 7.601 |
| Crystal: gap on that mesh | 2.327 | 3.387 |

HSE06 changes the ionisation energy by 4.847 − 4.202 = +0.645 eV, and the gap by +1.060 eV, to 3.34. The electron affinity therefore changes by −0.415 eV. These changes are applied to every face, which assumes that the thin slab's levels respond as the crystal's do. As a test, the thin slab's own gap goes from 1.166 to 2.177 eV, a change that differs from the crystal's by 0.049 eV. That is taken as the error of the shift, though it tests the gap and not the valence top alone.

### The alignment

| Face | Ionisation energy, r²SCAN+rVV10+U (eV) | Electron affinity (eV) | Ionisation energy, shifted by HSE06 (eV) | Electron affinity (eV) |
| --- | --- | --- | --- | --- |
| (100) | 4.52 | 2.23 | 5.16 | 1.82 |
| (201) | 5.76 | 3.48 | 6.41 | 3.06 |
| (001) | 6.10 | 3.81 | 6.74 | 3.40 |

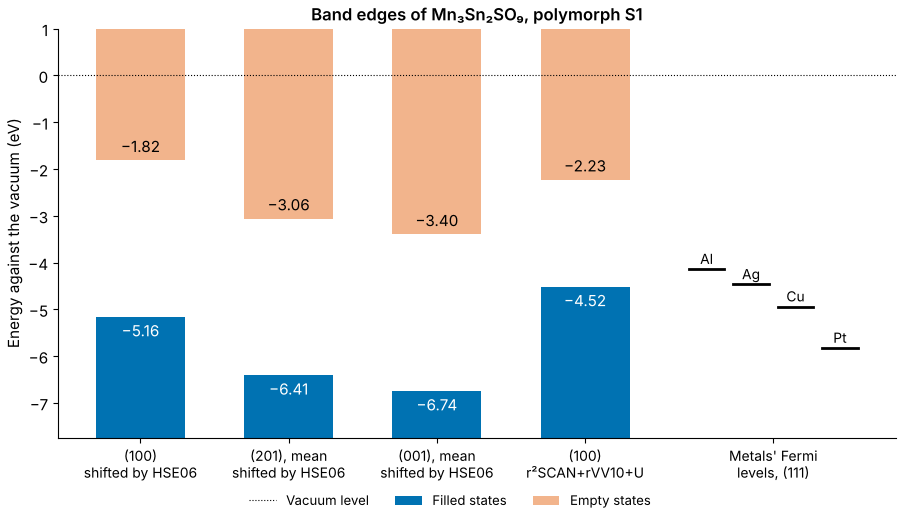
The band edges against the vacuum, face by face, beside the Fermi levels of metals as calculated in r²SCAN+rVV10. A mean is that of a slab's two unlike sides.

In r²SCAN+rVV10+U the (100) slab has a filled level 0.21 eV above the valence top, with 84% of it on the outer 40% of the atoms and an empty level 0.75 eV below the conduction bottom, with 74% of it on the outer 40% of the atoms.

By the Schottky–Mott rule a metal of work function Φ has a barrier of Φ less the affinity for electrons, and of the ionisation energy less Φ for holes. A negative barrier means that carriers spill in. Real interfaces have states of their own, which draw the barriers toward a common value. The metals' work functions come from (111) slabs, calculated in r²SCAN+rVV10 by the same method. For each, the Fermi level and the planar average were:

```
Al, 9 layers, 20×20×1 mesh

 E-fermi :   4.0038     XC(G=0):  -7.6679     alpha+bet : -9.9940

−14.64 8.146; −13.14 8.146; −11.64 8.032; −10.14 3.371; −8.64 −3.695; −7.14 −11.490; −5.64 3.044; −4.14 −6.661; −2.64 −9.401; −1.14 3.188; 0.36 −9.142; 1.86 −6.858; 3.36 3.047; 4.86 −11.383; 6.36 −4.547; 7.86 2.814; 9.36 −13.411; 10.86 7.278; 12.36 8.130; 13.86 8.147; 15.36 8.145
```

So Al has 8.146 − (4.004) = 4.14 eV.

```
Ag, 9 layers, 20×20×1 mesh

 E-fermi :   3.0705     XC(G=0):  -8.9833     alpha+bet : -6.3007

−15.12 7.538; −13.62 7.537; −12.12 7.489; −10.62 5.384; −9.12 −10.134; −7.62 −4.396; −6.12 2.654; −4.62 −13.264; −3.12 0.235; −1.62 −0.237; −0.12 −13.071; 1.38 2.918; 2.88 −5.026; 4.38 −9.917; 5.88 3.656; 7.38 −9.875; 8.88 −4.741; 10.38 3.585; 11.88 7.450; 13.38 7.536; 14.88 7.538
```

So Ag has 7.538 − (3.070) = 4.47 eV.

```
Cu, 10 layers, 22×22×1 mesh

 E-fermi :   1.7365     XC(G=0):  -9.4817     alpha+bet : -7.3724

−14.81 6.679; −13.31 6.674; −11.81 6.627; −10.31 4.255; −8.81 −5.879; −7.31 −8.695; −5.81 −1.137; −4.31 0.255; −2.81 −7.567; −1.31 −7.301; 0.19 0.661; 1.69 −1.623; 3.19 −9.003; 4.69 −5.147; 6.19 1.355; 7.69 −3.765; 9.19 −9.046; 10.69 5.743; 12.19 6.656; 13.69 6.675; 15.19 6.680
```

So Cu has 6.679 − (1.736) = 4.94 eV.

```
Pt, 9 layers, 20×20×1 mesh

 E-fermi :   4.3449     XC(G=0): -10.1580     alpha+bet : -9.2344

−14.69 10.172; −13.19 10.170; −11.69 10.127; −10.19 6.765; −8.69 −10.223; −7.19 −10.721; −5.69 3.965; −4.19 −12.144; −2.69 −10.215; −1.19 3.995; 0.31 −12.902; 1.81 −9.117; 3.31 3.831; 4.81 −13.684; 6.31 −8.427; 7.81 4.113; 9.31 −14.334; 10.81 9.616; 12.31 10.164; 13.81 10.171; 15.31 10.172
```

So Pt has 10.172 − (4.345) = 5.83 eV.

The barriers are those on (100) in the HSE06-shifted levels, whose ionisation energy is 5.16 eV and affinity 1.82 eV. Another face's differ as its edges do.

| Metal | Φ on (111) (eV) | Barrier for electrons (eV) | Barrier for holes (eV) |
| --- | --- | --- | --- |
| Al | 4.14 | 2.33 | 1.02 |
| Ag | 4.47 | 2.65 | 0.69 |
| Cu | 4.94 | 3.13 | 0.22 |
| Pt | 5.83 | 4.01 | −0.67 |



### Result

On (100), the lowest of the faces that give band edges in DFT, the ionisation energy is 5.16 ± 0.09 eV and the electron affinity 1.82 ± 0.09 eV in the HSE06-shifted levels, with a gap of 3.34 eV. The error in eV is 0.031 for the inner cores' scatter, 0.067 for the last step of the relaxation, 0.001 for the mesh and 0.049 for the hybrid's shift, which combine as √(0.031² + 0.067² + 0.001² + 0.049²) = 0.089, and leaves out the functional's own. In r²SCAN+rVV10+U they are 4.52 and 2.23 eV. In the HSE06-shifted levels they are 6.41 and 3.06 eV on (201) and 6.74 and 3.40 eV on (001).

By the Schottky–Mott rule, which ignores the interface's own states, the barrier for electrons from Al is 2.33 eV, and that for holes from Pt is none. Water's redox levels weren't simulated, so nothing is claimed about splitting it.

### Limits

The faces are clean and in vacuum. Water, adsorbates or another termination add dipoles, which would move these levels. Spin–orbit coupling is left out, and would move an edge that lies on a heavy element. An edge that lies in a shell with a U moves with that U, whose own error isn't in the bar, and multiplets are left out. (001) is at PET-OMat's geometry, whose error in the dipole isn't in the error bar.

The relaxation is unfinished on (201) (forces of up to 1.1 eV/Å), so the levels there may still move by more than any ± shows. In DFT 1 moment on (201) ended over 0.7 μB from the crystal's, so the levels there may be those of another spin or charge state.
